# Simulated properties of AlAg10B5Se6S8, polymorph F1 (part 1 of 2)

The nominal charges in AlAg10B5Se6S8 are Al +3, Ag +1, B +3, Se -2 and S -2. A structure search gave the polymorphs and their orderings their names. “The learned potential” is the interatomic potential of that search. PET-MAD and PET-OMat are open learned potentials, and are named wherever they're used. Our DFT code, like VASP, is a plane-wave DFT code. These logs supplement a report on the compound, whose other calculations supply the inputs that aren't derived here.

F1-1, one ordering of polymorph F1, as relaxed in r²SCAN+rVV10 with no U, in fractional coordinates:
P1; a 7.453, b 8.259, c 10.678, α 68.0, β 81.6, γ 76.7
Al 0.399 0.281 0.519
Ag 0.506 0.945 0.280
Ag 0.389 0.808 0.571
Ag 0.584 0.205 0.016
Ag 0.469 0.758 0.070
Ag 0.964 0.162 0.802
Ag 0.877 0.051 0.469
Ag 0.699 0.430 0.121
Ag 0.798 0.420 0.478
Ag 0.297 0.874 0.822
Ag 0.735 0.900 0.760
B 0.105 0.088 0.112
B 0.197 0.716 0.331
B 0.998 0.493 0.966
B 0.766 0.606 0.752
B 0.953 0.765 0.116
Se 0.572 0.201 0.337
Se 0.320 0.089 0.969
Se 0.608 0.236 0.685
Se 0.544 0.562 0.882
Se 0.157 0.107 0.588
Se 0.732 0.670 0.243
S 0.977 0.728 0.944
S 0.997 0.471 0.801
S 0.283 0.578 0.493
S 0.739 0.739 0.578
S 0.173 0.626 0.206
S 0.051 0.321 0.126
S 0.149 0.953 0.301
S 0.906 0.021 0.063
Al has 4 Se/S at 2.33–2.43 Å; Ag has 2 to 4 Se/S at 2.53–2.94 Å; B has 3 or 4 Se/S at 1.78–2.08 Å.
By those neighbours, no two Al share an anion; the Ag polyhedra share corners and edges with one another and form a three-dimensional network; the B polyhedra share corners with one another and form chains. All the bonds between cations and anions together form a three-dimensional network.

F1-5, an ordering of polymorph F1, as relaxed in r²SCAN+rVV10 with no U, in fractional coordinates:
P1; a 7.445, b 8.247, c 10.717, α 68.1, β 80.9, γ 76.3
Al 0.399 0.280 0.519
Ag 0.507 0.949 0.275
Ag 0.377 0.809 0.567
Ag 0.578 0.216 0.004
Ag 0.469 0.765 0.076
Ag 0.958 0.156 0.808
Ag 0.881 0.058 0.468
Ag 0.687 0.432 0.118
Ag 0.803 0.422 0.480
Ag 0.309 0.860 0.824
Ag 0.740 0.901 0.757
B 0.101 0.088 0.112
B 0.195 0.715 0.329
B 0.003 0.491 0.966
B 0.761 0.598 0.764
B 0.954 0.764 0.116
Se 0.574 0.200 0.337
Se 0.316 0.090 0.966
Se 0.606 0.238 0.683
Se 0.156 0.105 0.594
Se 0.737 0.736 0.573
Se 0.733 0.666 0.243
S 0.980 0.727 0.944
S 0.558 0.563 0.885
S 0.997 0.466 0.804
S 0.277 0.577 0.491
S 0.174 0.625 0.204
S 0.045 0.321 0.126
S 0.150 0.953 0.299
S 0.900 0.020 0.067
Al has 4 Se/S at 2.33–2.43 Å; Ag has 3 or 4 Se/S at 2.55–3.02 Å (uncounted ones from 3.00); B has 3 or 4 Se/S at 1.78–2.07 Å; Ag–Ag contacts of 2.75 Å.
By those neighbours, no two Al share an anion; the Ag polyhedra share corners with one another and form a three-dimensional network; the B polyhedra share corners with one another and form chains. All the bonds between cations and anions together form a three-dimensional network.

A calculation below may use another cell or other axes, or relax the structure again.

## Charges and bonding of AlAg10B5Se6S8 in polymorph F1

Values are for ordering F1-1 (P1) alone. It stands for 94% of this polymorph's weight at 300 K, which includes any orderings that have no DFT of their own.

Bader's analysis divides space at the surfaces across which the electron density has no gradient, so that each nucleus has a basin. The basins were found in the density of all electrons, rebuilt from the projector-augmented waves, with the weights of Yu and Trinkle in critic2. The smooth valence density was then added up in them, since a grid can't resolve the cusps at the nuclei.

The cell has 30 atoms, and these vectors in Å, which fix the axes x, y and z and all fractional coordinates: a₁ = (7.4527, -0.0004, 0.0287); a₂ = (1.8937, 8.0390, -0.0013); a₃ = (1.5132, 3.7510, 9.8828). The density is that of r²SCAN+rVV10 in VASP at 600 eV, on a 3×3×2 mesh of k-points, and is tabulated on a grid of 128×144×180 points.

```
       N       E                     dE             d eps       ncg     rms          rms(c)
DAV:   1    -0.387796894713E+03   -0.38780E+03   -0.83465E+00  5256   0.160E+01    0.389E+00
DAV:   2    -0.387593682660E+03    0.20321E+00   -0.91108E-01  5360   0.947E+00    0.251E+00
DAV:   3    -0.387605733199E+03   -0.12051E-01   -0.26350E-01  5704   0.194E+00    0.135E+00
DAV:   4    -0.387606426721E+03   -0.69352E-03   -0.61916E-02  5240   0.254E+00    0.619E-01
DAV:   5    -0.387604606864E+03    0.18199E-02   -0.16325E-02  5120   0.132E+00    0.966E-02
DAV:   6    -0.387604672513E+03   -0.65648E-04   -0.16207E-03  5816   0.265E-01    0.748E-02
DAV:   7    -0.387604683344E+03   -0.10831E-04   -0.18109E-04  4976   0.665E-02    0.302E-02
DAV:   8    -0.387604685459E+03   -0.21156E-05   -0.18055E-05  2856   0.409E-02
   1 F= -.38760469E+03 E0= -.38760469E+03  d E =-.343137E-53
```

This is critic2's table, with the atoms in order of atomic number. Volumes are in bohr³, each of 0.14818 Å³. The last column has the valence electrons in each basin, and the columns cp, ncp and mult, which label the sites, aren't used. Nor are Pop and Lap, the sums of the whole density and its Laplacian, which the cusps spoil.

```
* Integrated atomic properties
# Integrable properties 1 to 4
# Id   cp   ncp   Name  Z   mult     Volume            Pop             Lap          electrons
  1    1    1      B    5   --   2.95610766E+01  3.58313313E+00  1.24457135E-01  1.58510929E+00
  2    2    2      B    5   --   2.87438738E+01  3.25754027E+00  4.81194221E-02  1.25951517E+00
  3    3    3      B    5   --   2.83095476E+01  3.32141372E+00  6.29452759E-01  1.31894669E+00
  4    4    4      B    5   --   3.28829205E+01  3.59823708E+00  1.82804187E+00  1.60003055E+00
  5    5    5      B    5   --   3.04626055E+01  3.59489635E+00  8.49209588E-02  1.58210272E+00
  6    6    6      Al   13  --   4.47225232E+01  1.07589523E+01  2.62691083E-01  8.35451318E-01
  7    7    7      S    16  --   1.51314755E+02  1.81652684E+01 -2.64836992E-01  7.08984930E+00
  8    8    8      S    16  --   1.77516423E+02  1.69830497E+01  8.26655893E-02  7.14553144E+00
  9    9    9      S    16  --   1.97581325E+02  1.73170156E+01  1.03787712E-01  7.25951272E+00
  10   10   10     S    16  --   1.69534481E+02  1.67885295E+01 -1.65320064E-01  6.98944456E+00
  11   11   11     S    16  --   1.72274396E+02  1.74215418E+01  1.11692889E-01  7.12600152E+00
  12   12   12     S    16  --   1.69128294E+02  1.68274932E+01 -1.17733688E-01  7.08963497E+00
  13   13   13     S    16  --   1.50651508E+02  1.70958764E+01  2.26507634E+00  7.09783209E+00
  14   14   14     S    16  --   1.43191799E+02  1.74270089E+01  1.90824655E-01  7.05587625E+00
  15   15   15     Se   34  --   2.00912174E+02  3.53633622E+01 -3.59330377E+00  6.93824712E+00
  16   16   16     Se   34  --   1.65647295E+02  3.38741621E+01 -7.11944893E+00  6.53792075E+00
  17   17   17     Se   34  --   1.97796316E+02  3.64838353E+01  2.50934067E+00  6.92312432E+00
  18   18   18     Se   34  --   1.79295953E+02  3.36285143E+01 -5.22159663E-01  6.57047130E+00
  19   19   19     Se   34  --   1.99753267E+02  3.50155400E+01  7.03689916E-01  6.91990136E+00
  20   20   20     Se   34  --   1.66696704E+02  3.36291771E+01 -7.13962494E-01  6.56583380E+00
  21   21   21     Ag   47  --   1.33280431E+02  4.56400376E+01 -1.24550966E+00  1.86613959E+01
  22   22   22     Ag   47  --   1.44019813E+02  4.65377007E+01 -2.66645234E+00  1.86153996E+01
  23   23   23     Ag   47  --   1.38675522E+02  4.54560631E+01  1.71782126E+00  1.86578258E+01
  24   24   24     Ag   47  --   1.28643470E+02  4.57522194E+01 -1.30731699E+00  1.87074026E+01
  25   25   25     Ag   47  --   1.29101280E+02  4.49779440E+01 -1.39891574E+00  1.86080332E+01
  26   26   26     Ag   47  --   1.38990213E+02  4.50434630E+01  3.91167005E-01  1.86028767E+01
  27   27   27     Ag   47  --   1.23933744E+02  4.52658802E+01  1.37603053E-01  1.86809890E+01
  28   28   28     Ag   47  --   1.55515600E+02  4.53840755E+01 -7.84791836E-01  1.86455641E+01
  29   29   29     Ag   47  --   1.31407011E+02  5.48294785E+01  1.20909208E+01  1.86730765E+01
  30   30   30     Ag   47  --   1.35440446E+02  4.56986958E+01 -3.38252095E+00  1.86571005E+01
------------------------------------------------------------------------------------------------
  Sum                            3.99498477E+03  8.38720105E+02 -8.14148748E-12  2.92000001E+02
```

critic2 took 12.8 s, reading the grids included, with 16 threads (AMD EPYC).

The basins hold 292.000 of the cell's 292 valence electrons, and fill 592.00 of its 592.00 Å³. An atom's charge is the valence count that the calculation gives it, less the electrons N in its basin. Its radius is that of a sphere of the basin's volume.

| Site | Atoms | Fractional position | Valence | N | Charge (e) | Volume (Å³) | Radius (Å) |
| --- | --- | --- | --- | --- | --- | --- | --- |
| Al | 1 | 0.399 0.281 0.519 | 3 | 0.836 | +2.164 | 6.63 | 1.17 |
| Ag1 | 1 | 0.506 0.945 0.280 | 19 | 18.661 | +0.339 | 19.75 | 1.68 |
| Ag2 | 1 | 0.389 0.808 0.571 | 19 | 18.615 | +0.385 | 21.34 | 1.72 |
| Ag3 | 1 | 0.584 0.205 0.016 | 19 | 18.658 | +0.342 | 20.55 | 1.70 |
| Ag4 | 1 | 0.469 0.758 0.070 | 19 | 18.707 | +0.293 | 19.06 | 1.66 |
| Ag5 | 1 | 0.964 0.162 0.802 | 19 | 18.608 | +0.392 | 19.13 | 1.66 |
| Ag6 | 1 | 0.877 0.051 0.469 | 19 | 18.603 | +0.397 | 20.60 | 1.70 |
| Ag7 | 1 | 0.699 0.430 0.121 | 19 | 18.681 | +0.319 | 18.37 | 1.64 |
| Ag8 | 1 | 0.798 0.420 0.478 | 19 | 18.646 | +0.354 | 23.05 | 1.77 |
| Ag9 | 1 | 0.297 0.874 0.822 | 19 | 18.673 | +0.327 | 19.47 | 1.67 |
| Ag10 | 1 | 0.735 0.900 0.760 | 19 | 18.657 | +0.343 | 20.07 | 1.69 |
| B1 | 1 | 0.105 0.088 0.112 | 3 | 1.585 | +1.415 | 4.38 | 1.02 |
| B2 | 1 | 0.197 0.716 0.331 | 3 | 1.260 | +1.740 | 4.26 | 1.01 |
| B3 | 1 | 0.998 0.493 0.966 | 3 | 1.319 | +1.681 | 4.20 | 1.00 |
| B4 | 1 | 0.766 0.606 0.752 | 3 | 1.600 | +1.400 | 4.87 | 1.05 |
| B5 | 1 | 0.953 0.765 0.116 | 3 | 1.582 | +1.418 | 4.51 | 1.03 |
| Se1 | 1 | 0.572 0.201 0.337 | 6 | 6.938 | -0.938 | 29.77 | 1.92 |
| Se2 | 1 | 0.320 0.089 0.969 | 6 | 6.538 | -0.538 | 24.55 | 1.80 |
| Se3 | 1 | 0.608 0.236 0.685 | 6 | 6.923 | -0.923 | 29.31 | 1.91 |
| Se4 | 1 | 0.544 0.562 0.882 | 6 | 6.571 | -0.571 | 26.57 | 1.85 |
| Se5 | 1 | 0.157 0.107 0.588 | 6 | 6.920 | -0.920 | 29.60 | 1.92 |
| Se6 | 1 | 0.732 0.670 0.243 | 6 | 6.566 | -0.566 | 24.70 | 1.81 |
| S1 | 1 | 0.977 0.728 0.944 | 6 | 7.090 | -1.090 | 22.42 | 1.75 |
| S2 | 1 | 0.997 0.470 0.801 | 6 | 7.146 | -1.146 | 26.31 | 1.84 |
| S3 | 1 | 0.283 0.578 0.493 | 6 | 7.260 | -1.260 | 29.28 | 1.91 |
| S4 | 1 | 0.739 0.739 0.578 | 6 | 6.989 | -0.989 | 25.12 | 1.82 |
| S5 | 1 | 0.173 0.626 0.206 | 6 | 7.126 | -1.126 | 25.53 | 1.83 |
| S6 | 1 | 0.051 0.321 0.126 | 6 | 7.090 | -1.090 | 25.06 | 1.82 |
| S7 | 1 | 0.149 0.953 0.301 | 6 | 7.098 | -1.098 | 22.32 | 1.75 |
| S8 | 1 | 0.906 0.021 0.063 | 6 | 7.056 | -1.056 | 21.22 | 1.72 |

For an error bar the charges were found again in r²SCAN with lighter settings: 500 eV, a 2×2×1 mesh, a grid of 108×120×150 points and no rVV10.

```
* Integrated atomic properties
# Integrable properties 1 to 4
# Id   cp   ncp   Name  Z   mult     Volume            Pop             Lap          electrons
  1    1    1      B    5   --   2.96098634E+01  3.58466219E+00  4.82068645E-02  1.58811187E+00
  2    2    2      B    5   --   2.88926972E+01  3.26299273E+00 -3.24971625E-01  1.26635903E+00
  3    3    3      B    5   --   2.83395104E+01  3.33558332E+00  2.02640484E-01  1.32208226E+00
  4    4    4      B    5   --   3.29110009E+01  3.59862292E+00  1.34334252E+00  1.60256558E+00
  5    5    5      B    5   --   3.05307778E+01  3.58477927E+00 -5.78190215E-02  1.58502361E+00
  6    6    6      Al   13  --   4.50427360E+01  1.09026435E+01 -4.71934614E-02  8.42145467E-01
  7    7    7      S    16  --   1.51254768E+02  1.66680838E+01  3.67179801E-01  7.08822916E+00
  8    8    8      S    16  --   1.77551182E+02  1.67803379E+01 -9.97079703E-02  7.14242288E+00
  9    9    9      S    16  --   1.97481294E+02  1.70960049E+01 -2.49209056E-01  7.25593253E+00
  10   10   10     S    16  --   1.69435347E+02  1.66953828E+01  2.76526511E+00  6.98610574E+00
  11   11   11     S    16  --   1.72298756E+02  1.75867113E+01 -3.47245672E-01  7.12599677E+00
  12   12   12     S    16  --   1.69022112E+02  1.67053309E+01  6.50974406E-01  7.08582186E+00
  13   13   13     S    16  --   1.50630218E+02  1.69528682E+01  1.10757685E-01  7.09714326E+00
  14   14   14     S    16  --   1.43190452E+02  1.67348741E+01 -2.60088137E-01  7.05612559E+00
  15   15   15     Se   34  --   2.00866394E+02  3.38015689E+01 -2.87102889E+00  6.93996200E+00
  16   16   16     Se   34  --   1.65821357E+02  3.30543318E+01 -5.11566810E+00  6.54613994E+00
  17   17   17     Se   34  --   1.97745313E+02  3.42097628E+01  1.23060301E+00  6.92222946E+00
  18   18   18     Se   34  --   1.79300614E+02  3.31871468E+01 -4.63471847E-01  6.57846189E+00
  19   19   19     Se   34  --   2.00003004E+02  3.89526451E+01  3.38889965E-01  6.92582238E+00
  20   20   20     Se   34  --   1.66690872E+02  3.32572839E+01  5.43936580E-01  6.56845868E+00
  21   21   21     Ag   47  --   1.33230302E+02  4.52710045E+01  2.62022090E+00  1.86594762E+01
  22   22   22     Ag   47  --   1.43842216E+02  4.57046080E+01 -8.47667908E+00  1.86107859E+01
  23   23   23     Ag   47  --   1.38901540E+02  4.51501122E+01  1.58473820E+00  1.86607672E+01
  24   24   24     Ag   47  --   1.28626729E+02  4.50049408E+01 -1.71514599E+00  1.87042137E+01
  25   25   25     Ag   47  --   1.28982260E+02  4.49996858E+01 -1.23361733E+00  1.86020742E+01
  26   26   26     Ag   47  --   1.38893803E+02  4.49864113E+01  5.20097619E-01  1.85976069E+01
  27   27   27     Ag   47  --   1.23868478E+02  4.50297760E+01 -4.65188546E-01  1.86782263E+01
  28   28   28     Ag   47  --   1.55428610E+02  4.51606849E+01 -3.89502371E-01  1.86420352E+01
  29   29   29     Ag   47  --   1.31283447E+02  5.03706638E+01  1.17127868E+01  1.86661966E+01
  30   30   30     Ag   47  --   1.35309118E+02  4.52806720E+01 -1.92310287E+00  1.86534756E+01
------------------------------------------------------------------------------------------------
  Sum                            3.99498477E+03  8.26910177E+02 -1.91469063E-12  2.91999998E+02
```

critic2 took 5.4 s, reading the grids included, with 16 threads (AMD EPYC).

Then they were found with those settings in the hybrid HSE06.

```
       N       E                     dE             d eps       ncg     rms          rms(c)
DAV:   1    -0.108292710463E+03   -0.10829E+03   -0.31120E+00  1960   0.121E+01    0.524E+00
DAV:   2    -0.108372734634E+03   -0.80024E-01   -0.67812E-01  1944   0.448E+00    0.508E+00
DAV:   3    -0.108362671657E+03    0.10063E-01   -0.33995E-02  2084   0.150E+00    0.444E+00
DAV:   4    -0.108358634707E+03    0.40369E-02   -0.17824E-02  1724   0.892E-01    0.342E+00
DAV:   5    -0.108357984673E+03    0.65003E-03   -0.13893E-03   824   0.364E-01    0.257E+00
DAV:   6    -0.108357995458E+03   -0.10785E-04   -0.50110E-03  1212   0.198E-01    0.189E+00
DAV:   7    -0.108358014631E+03   -0.19173E-04   -0.40771E-04   736   0.133E-01    0.141E+00
DAV:   8    -0.108357994270E+03    0.20361E-04   -0.24305E-04   712   0.110E-01    0.105E+00
DAV:   9    -0.108357989205E+03    0.50653E-05   -0.19039E-04   712   0.113E-01    0.781E-01
DAV:  10    -0.108357998145E+03   -0.89405E-05   -0.14696E-04   688   0.750E-02    0.579E-01
DAV:  11    -0.108358009293E+03   -0.11148E-04   -0.10907E-04   688   0.869E-02    0.427E-01
DAV:  12    -0.108358020951E+03   -0.11659E-04   -0.77749E-05   688   0.560E-02    0.314E-01
DAV:  13    -0.108358030931E+03   -0.99796E-05   -0.58260E-05   688   0.619E-02    0.229E-01
DAV:  14    -0.108358039288E+03   -0.83566E-05   -0.41525E-05   688   0.426E-02
   1 F= -.10835804E+03 E0= -.10835804E+03  d E =-.605510E-80
```

```
* Integrated atomic properties
# Integrable properties 1 to 4
# Id   cp   ncp   Name  Z   mult     Volume            Pop             Lap          electrons
  1    1    1      B    5   --   2.96491161E+01  3.59180972E+00  5.45830346E-02  1.59537145E+00
  2    2    2      B    5   --   2.88880832E+01  3.27126024E+00 -2.90780364E-01  1.27472162E+00
  3    3    3      B    5   --   2.82315761E+01  3.33773646E+00  2.56645781E-01  1.32436365E+00
  4    4    4      B    5   --   3.27646559E+01  3.59980487E+00  2.32962256E+00  1.60399574E+00
  5    5    5      B    5   --   3.05437365E+01  3.59088492E+00 -5.49260272E-02  1.59125906E+00
  6    6    6      Al   13  --   4.59180735E+01  1.09262006E+01 -3.22603954E-02  8.65313208E-01
  7    7    7      S    16  --   1.51332928E+02  1.66608620E+01  3.10431390E-01  7.08107438E+00
  8    8    8      S    16  --   1.77535695E+02  1.67710323E+01 -4.87253421E-01  7.13354159E+00
  9    9    9      S    16  --   1.97439326E+02  1.70857829E+01 -1.95749069E-01  7.24621454E+00
  10   10   10     S    16  --   1.69566364E+02  1.66860276E+01  3.03484941E+00  6.97707800E+00
  11   11   11     S    16  --   1.72192986E+02  1.75752490E+01 -3.33404500E-01  7.11478467E+00
  12   12   12     S    16  --   1.68998740E+02  1.66929900E+01  5.98398598E-01  7.07380476E+00
  13   13   13     S    16  --   1.50518902E+02  1.69427150E+01 -1.09056558E-01  7.08713508E+00
  14   14   14     S    16  --   1.43063514E+02  1.67246092E+01 -2.10517737E-01  7.04595115E+00
  15   15   15     Se   34  --   2.01116104E+02  3.37914070E+01 -3.02357105E+00  6.92988767E+00
  16   16   16     Se   34  --   1.66246125E+02  3.30505760E+01 -4.88174904E+00  6.54220055E+00
  17   17   17     Se   34  --   1.98141202E+02  3.42031329E+01  1.22748415E+00  6.91562088E+00
  18   18   18     Se   34  --   1.79680737E+02  3.31748031E+01 -2.86692305E-01  6.56632581E+00
  19   19   19     Se   34  --   2.00314608E+02  3.89405591E+01  6.91639213E-01  6.91397394E+00
  20   20   20     Se   34  --   1.67024847E+02  3.32516663E+01  5.88867487E-01  6.56268749E+00
  21   21   21     Ag   47  --   1.33071402E+02  4.52795632E+01  2.28963916E+00  1.86677218E+01
  22   22   22     Ag   47  --   1.43280384E+02  4.57064850E+01 -8.66891886E+00  1.86126276E+01
  23   23   23     Ag   47  --   1.38544959E+02  4.51560390E+01  1.70887401E+00  1.86663746E+01
  24   24   24     Ag   47  --   1.28561834E+02  4.50169431E+01 -1.56774350E+00  1.87159259E+01
  25   25   25     Ag   47  --   1.28966113E+02  4.50118766E+01 -7.99063811E-01  1.86138639E+01
  26   26   26     Ag   47  --   1.38723881E+02  4.49955460E+01  7.06514757E-01  1.86064855E+01
  27   27   27     Ag   47  --   1.24057252E+02  4.50502561E+01 -4.73335483E-01  1.86980823E+01
  28   28   28     Ag   47  --   1.54499029E+02  4.51584058E+01 -6.39284170E-01  1.86396333E+01
  29   29   29     Ag   47  --   1.31081544E+02  5.03773236E+01  1.16998945E+01  1.86726813E+01
  30   30   30     Ag   47  --   1.35031052E+02  4.52886455E+01 -3.44313775E+00  1.86612963E+01
------------------------------------------------------------------------------------------------
  Sum                            3.99498477E+03  8.26910193E+02  2.24398278E-12  2.91999998E+02
```

The error bar is the root of the sum of the squares of the two changes in each element's mean. It covers the settings and the choice between these two functionals, and not the choice of how to divide space.

| Element | First run (e) | Lighter settings (e) | HSE06 (e) | ± |
| --- | --- | --- | --- | --- |
| Al | +2.164 | +2.158 | +2.135 | 0.024 |
| Ag | +0.349 | +0.353 | +0.345 | 0.009 |
| B | +1.531 | +1.527 | +1.522 | 0.006 |
| Se | -0.743 | -0.747 | -0.738 | 0.009 |
| S | -1.107 | -1.105 | -1.095 | 0.010 |

Hirshfeld's rule divides space otherwise. It shares the density at each point among the atoms in proportion to their free, neutral densities, and usually gives smaller charges. Here it was applied to the smooth valence density of the first run.

```
* Integrated atomic properties
# Integrable properties 1 to 4
# Id   cp   ncp   Name  Z   mult     Volume            Pop             Lap          electrons
  1    1    1      B    5   --   6.66097433E+01  5.01786482E+00  1.22165019E+00  3.00113372E+00
  2    2    2      B    5   --   7.95132564E+01  4.97793302E+00  1.12979151E+00  2.97147585E+00
  3    3    3      B    5   --   7.57889859E+01  4.98940195E+00  1.18501074E+00  2.97898346E+00
  4    4    4      B    5   --   7.28776656E+01  5.02879551E+00  1.30635091E+00  3.01143345E+00
  5    5    5      B    5   --   6.84699344E+01  5.01958876E+00  1.19820649E+00  2.98913961E+00
  6    6    6      Al   13  --   1.51434683E+02  1.27342885E+01  2.29431305E+00  2.79826016E+00
  7    7    7      S    16  --   1.20696412E+02  1.71305341E+01 -5.96379032E-01  6.06162213E+00
  8    8    8      S    16  --   1.42788800E+02  1.58819876E+01 -6.54604776E-01  6.05053006E+00
  9    9    9      S    16  --   1.47589920E+02  1.61903559E+01 -8.56152496E-01  6.13438439E+00
  10   10   10     S    16  --   1.38690411E+02  1.59484548E+01 -3.33214109E-01  6.15547797E+00
  11   11   11     S    16  --   1.37792815E+02  1.63523387E+01 -6.93913555E-01  6.06242733E+00
  12   12   12     S    16  --   1.37532825E+02  1.57687571E+01 -5.91071670E-01  6.03680819E+00
  13   13   13     S    16  --   1.21798025E+02  1.60463068E+01 -5.59410776E-01  6.05508468E+00
  14   14   14     S    16  --   1.15859233E+02  1.64419679E+01 -4.98817776E-01  6.07731713E+00
  15   15   15     Se   34  --   1.61506208E+02  3.46605966E+01 -2.39947934E-01  6.25924039E+00
  16   16   16     Se   34  --   1.49887411E+02  3.34866162E+01 -4.74669716E-02  6.18145618E+00
  17   17   17     Se   34  --   1.62304960E+02  3.57904341E+01 -3.09674440E-01  6.25107334E+00
  18   18   18     Se   34  --   1.59454262E+02  3.31675454E+01 -1.11136230E-01  6.14139071E+00
  19   19   19     Se   34  --   1.59308346E+02  3.43057440E+01 -2.55695300E-01  6.23332627E+00
  20   20   20     Se   34  --   1.49262131E+02  3.32075524E+01 -1.64174753E-02  6.17565294E+00
  21   21   21     Ag   47  --   1.44591790E+02  4.58383234E+01 -2.58236233E-01  1.88461776E+01
  22   22   22     Ag   47  --   1.57951634E+02  4.67629356E+01 -1.65187565E-01  1.88323382E+01
  23   23   23     Ag   47  --   1.50439032E+02  4.56543515E+01 -2.38087782E-01  1.88428458E+01
  24   24   24     Ag   47  --   1.37047654E+02  4.59281647E+01 -3.04965489E-01  1.88693999E+01
  25   25   25     Ag   47  --   1.42040078E+02  4.52159816E+01 -2.29754437E-01  1.88349525E+01
  26   26   26     Ag   47  --   1.54982720E+02  4.52852520E+01 -1.35478172E-01  1.88336543E+01
  27   27   27     Ag   47  --   1.34008818E+02  4.54377346E+01 -4.44965522E-01  1.88377080E+01
  28   28   28     Ag   47  --   1.68473244E+02  4.55691030E+01 -2.06252756E-01  1.88168281E+01
  29   29   29     Ag   47  --   1.43175722E+02  5.50213654E+01 -1.64424226E-01  1.88523228E+01
  30   30   30     Ag   47  --   1.43108051E+02  4.58598293E+01 -4.24068169E-01  1.88075559E+01
------------------------------------------------------------------------------------------------
  Sum                            3.99498477E+03  8.38720105E+02  9.95649507E-10  2.92000001E+02
```

critic2 took 29.7 s, reading the grids included, with 16 threads (AMD EPYC).

| Element | Valence | Mean N | Hirshfeld charge (e) | Bader charge (e) |
| --- | --- | --- | --- | --- |
| Al | 3 | 2.798 | +0.202 | +2.164 |
| Ag | 19 | 18.837 | +0.163 | +0.349 |
| B | 3 | 2.990 | +0.010 | +1.531 |
| Se | 6 | 6.207 | -0.207 | -0.743 |
| S | 6 | 6.079 | -0.079 | -1.107 |

The nominal charges are oxidation states that were assumed with the composition, and not calculated, so they need not be this structure's. Against them the mean Bader charges are Al +2.16 for +3 (72%), Ag +0.35 for +1 (35%), B +1.53 for +3 (51%), Se -0.74 for -2 (37%) and S -1.11 for -2 (55%).

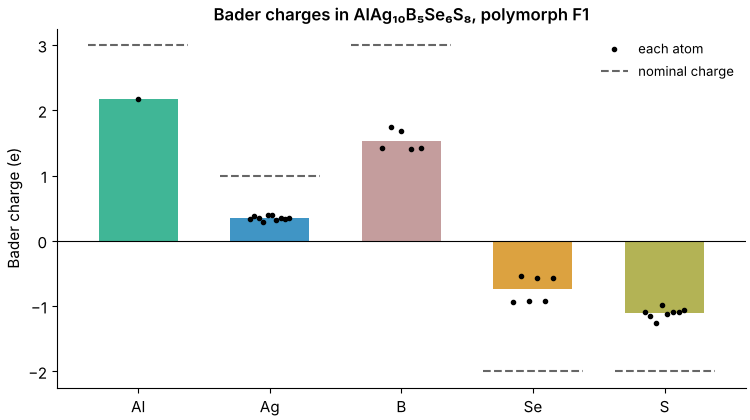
The Bader charge of each atom (dots) and each element's mean (bars), with the assumed nominal charges (dashed).

Neighbours are pairs with no third atom in the sphere that they span, and within 1.2 times either atom's nearest distance, with each distance scaled by the two covalent radii. A contact with under a fifth of the density of the densest one between the same elements is left out, as is one whose line dips twice. Along each pair's straight line the density of all electrons was interpolated, and its least value found. That lies close to the bond critical point of an unbent bond. It is low where closed shells touch, and higher where electrons are shared. Its place divides the distance into two radii.

| Pair | Distance (Å) | In the cell | Least density (e/Å³) | First radius (Å) | Second radius (Å) |
| --- | --- | --- | --- | --- | --- |
| B4–S4 | 1.782 | 1 | 1.089 | 0.53 | 1.25 |
| B3–S6 | 1.788 | 1 | 1.075 | 0.54 | 1.25 |
| B2–S3 | 1.795 | 1 | 1.063 | 0.54 | 1.26 |
| B2–S5 | 1.800 | 1 | 1.063 | 0.54 | 1.26 |
| B2–S7 | 1.821 | 1 | 1.015 | 0.55 | 1.27 |
| B3–S2 | 1.832 | 1 | 1.014 | 0.55 | 1.28 |
| B3–S1 | 1.844 | 1 | 0.983 | 0.55 | 1.29 |
| B4–S2 | 1.853 | 1 | 0.954 | 0.56 | 1.30 |
| B1–S8 | 1.903 | 1 | 0.862 | 0.57 | 1.33 |
| B5–S5 | 1.921 | 1 | 0.854 | 0.58 | 1.34 |
| B1–S6 | 1.929 | 1 | 0.831 | 0.58 | 1.35 |
| B5–S8 | 1.931 | 1 | 0.830 | 0.58 | 1.35 |
| B1–S7 | 1.939 | 1 | 0.820 | 0.58 | 1.36 |
| B5–S1 | 1.945 | 1 | 0.807 | 0.58 | 1.36 |
| B4–Se4 | 2.004 | 1 | 0.835 | 0.74 | 1.26 |
| B1–Se2 | 2.049 | 1 | 0.790 | 0.80 | 1.25 |
| B5–Se6 | 2.077 | 1 | 0.747 | 0.79 | 1.29 |
| Al–Se1 | 2.386 | 1 | 0.395 | 0.86 | 1.53 |
| Al–Se3 | 2.401 | 1 | 0.385 | 0.86 | 1.54 |
| Al–Se5 | 2.425 | 1 | 0.371 | 0.87 | 1.55 |
| Al–S3 | 2.328 | 1 | 0.378 | 0.86 | 1.47 |
| Ag3–Se2 | 2.551 | 1 | 0.431 | 1.22 | 1.33 |
| Ag10–Se3 | 2.565 | 1 | 0.423 | 1.23 | 1.33 |
| Ag4–Se2 | 2.573 | 1 | 0.419 | 1.24 | 1.34 |
| Ag1–Se1 | 2.576 | 1 | 0.406 | 1.24 | 1.34 |
| Ag7–Se1 | 2.595 | 1 | 0.392 | 1.25 | 1.35 |
| Ag8–Se3 | 2.597 | 1 | 0.397 | 1.25 | 1.35 |
| Ag8–Se6 | 2.609 | 1 | 0.382 | 1.25 | 1.36 |
| Ag1–Se6 | 2.618 | 1 | 0.381 | 1.26 | 1.36 |
| Ag5–Se5 | 2.651 | 1 | 0.356 | 1.27 | 1.38 |
| Ag6–Se1 | 2.653 | 1 | 0.358 | 1.27 | 1.38 |
| Ag4–Se6 | 2.682 | 1 | 0.336 | 1.29 | 1.39 |
| Ag7–Se4 | 2.686 | 1 | 0.342 | 1.29 | 1.40 |
| Ag9–Se5 | 2.691 | 1 | 0.327 | 1.29 | 1.40 |
| Ag9–Se4 | 2.714 | 1 | 0.314 | 1.30 | 1.41 |
| Ag2–Se5 | 2.720 | 1 | 0.312 | 1.31 | 1.41 |
| Ag3–Se4 | 2.725 | 1 | 0.304 | 1.31 | 1.42 |
| Ag6–Se5 | 2.798 | 1 | 0.258 | 1.34 | 1.45 |
| Ag7–Se6 | 2.824 | 1 | 0.262 | 1.36 | 1.47 |
| Ag9–Se2 | 2.829 | 1 | 0.256 | 1.36 | 1.47 |
| Ag5–Se3 | 2.936 | 1 | 0.192 | 1.41 | 1.53 |
| Ag4–Se4 | 2.944 | 1 | 0.210 | 1.41 | 1.53 |
| Ag3–S8 | 2.533 | 1 | 0.389 | 1.24 | 1.29 |
| Ag2–S4 | 2.540 | 1 | 0.405 | 1.22 | 1.32 |
| Ag7–S6 | 2.571 | 1 | 0.371 | 1.26 | 1.31 |
| Ag5–S8 | 2.597 | 1 | 0.363 | 1.25 | 1.35 |
| Ag5–S2 | 2.612 | 1 | 0.342 | 1.28 | 1.33 |
| Ag1–S7 | 2.622 | 1 | 0.335 | 1.28 | 1.34 |
| Ag10–S1 | 2.626 | 1 | 0.336 | 1.26 | 1.37 |
| Ag2–S3 | 2.645 | 1 | 0.319 | 1.27 | 1.38 |
| Ag4–S5 | 2.673 | 1 | 0.306 | 1.31 | 1.36 |
| Ag6–S7 | 2.696 | 1 | 0.288 | 1.29 | 1.40 |
| Ag10–S4 | 2.732 | 1 | 0.287 | 1.31 | 1.42 |
| Ag6–S4 | 2.768 | 1 | 0.247 | 1.36 | 1.41 |
| Ag9–S1 | 2.843 | 1 | 0.220 | 1.36 | 1.48 |
| Ag10–B4 | 2.422 | 1 | 0.326 | 1.36 | 1.07 |
| Ag7–B3 | 2.610 | 1 | 0.249 | 1.44 | 1.17 |
| Ag4–Ag7 | 2.759 | 1 | 0.249 | 1.38 | 1.38 |
| Ag3–Ag7 | 2.833 | 1 | 0.220 | 1.42 | 1.42 |
| Ag4–Ag9 | 2.849 | 1 | 0.214 | 1.42 | 1.42 |
| Ag2–Ag9 | 2.884 | 1 | 0.197 | 1.44 | 1.44 |
| Ag1–Ag3 | 2.908 | 1 | 0.185 | 1.45 | 1.45 |
| Ag1–Ag2 | 2.955 | 1 | 0.168 | 1.48 | 1.48 |
| Ag5–Ag9 | 2.988 | 1 | 0.165 | 1.49 | 1.49 |
| Ag6–Ag8 | 3.006 | 1 | 0.155 | 1.50 | 1.50 |
| Ag10–Ag6 | 3.011 | 1 | 0.152 | 1.51 | 1.51 |
| Ag10–Ag5 | 3.226 | 1 | 0.110 | 1.61 | 1.61 |
| Ag1–Ag4 | 3.228 | 1 | 0.117 | 1.61 | 1.61 |
| Ag10–Ag9 | 3.277 | 1 | 0.097 | 1.64 | 1.64 |
| Ag3–Ag5 | 3.410 | 1 | 0.088 | 1.71 | 1.71 |

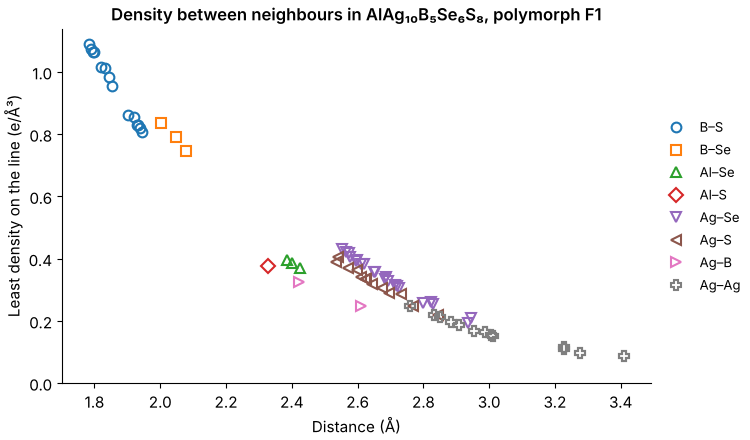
The least electron density on the straight line between each pair of neighbours, against their distance.

This is the density in e/Å³ along the densest contact of each pair of elements, against the share of the way from the first atom to the second.

| Share | B–S, 1.78 Å | B–Se, 2.00 Å | Al–Se, 2.39 Å | Al–S, 2.33 Å | Ag–Se, 2.55 Å | Ag–S, 2.54 Å | Ag–B, 2.42 Å | Ag–Ag, 2.76 Å |
| --- | --- | --- | --- | --- | --- | --- | --- | --- |
| 0.15 | 4.54 | 2.81 | 10.7 | 11.7 | 18.1 | 18.2 | 19.1 | 15.9 |
| 0.20 | 1.68 | 1.14 | 3.12 | 3.51 | 10.6 | 10.8 | 11.8 | 8.36 |
| 0.25 | 1.15 | 0.88 | 1.01 | 1.13 | 4.97 | 5.11 | 6.04 | 3.6 |
| 0.30 | 1.09 | 0.843 | 0.493 | 0.511 | 2.21 | 2.27 | 2.84 | 1.55 |
| 0.35 | 1.11 | 0.835 | 0.396 | 0.382 | 1.06 | 1.08 | 1.39 | 0.738 |
| 0.40 | 1.15 | 0.839 | 0.414 | 0.393 | 0.607 | 0.599 | 0.752 | 0.41 |
| 0.45 | 1.2 | 0.864 | 0.468 | 0.452 | 0.452 | 0.43 | 0.475 | 0.282 |
| 0.50 | 1.26 | 0.924 | 0.547 | 0.544 | 0.436 | 0.409 | 0.361 | 0.249 |
| 0.55 | 1.35 | 1.02 | 0.657 | 0.673 | 0.499 | 0.475 | 0.327 | 0.284 |
| 0.60 | 1.45 | 1.18 | 0.808 | 0.844 | 0.631 | 0.615 | 0.336 | 0.414 |
| 0.65 | 1.55 | 1.5 | 1.02 | 1.05 | 0.837 | 0.823 | 0.375 | 0.744 |
| 0.70 | 1.78 | 2.4 | 1.39 | 1.27 | 1.16 | 1.08 | 0.435 | 1.56 |
| 0.75 | 2.85 | 5.51 | 2.47 | 1.51 | 1.93 | 1.35 | 0.504 | 3.61 |
| 0.80 | 7.76 | 16.5 | 7.05 | 2.37 | 5.05 | 1.84 | 0.611 | 8.37 |
| 0.85 | 26.9 | 50 | 26.9 | 8.48 | 20.3 | 5.54 | 1.22 | 15.9 |

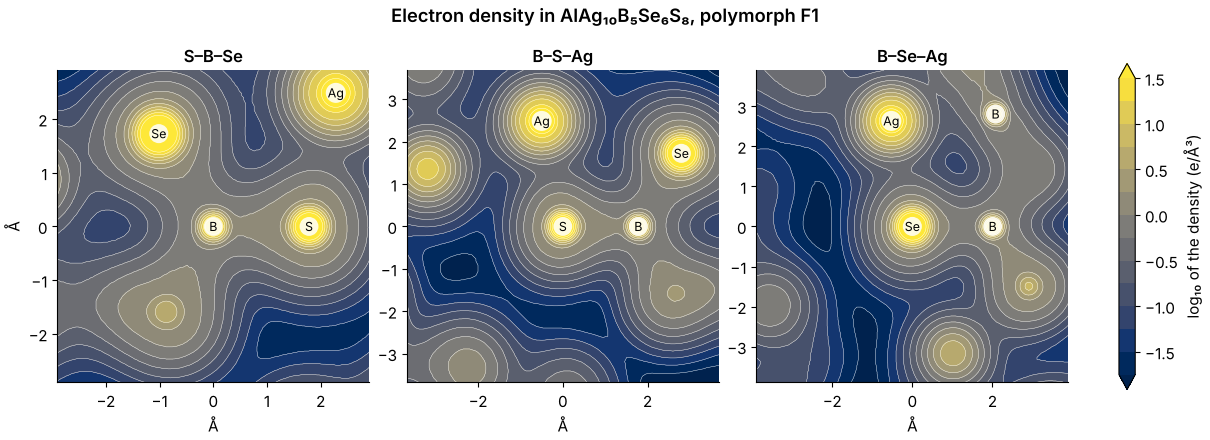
The density of all electrons in planes through S–B–Se, B–S–Ag and B–Se–Ag, with contours a quarter of a decade apart. Atoms within 0.35 Å of a plane are labelled.

The electron localisation function, ELF, is near 1 where electrons pair, 0.5 in a uniform gas, and near 0 between closed shells. It was found from the smooth valence orbitals on a grid of 48×50×64 points, so it is only qualitative near a nucleus, and means nothing inside the cores. These are its values along the same lines.

| Share | B–S | B–Se | Al–Se | Al–S | Ag–Se | Ag–S | Ag–B | Ag–Ag |
| --- | --- | --- | --- | --- | --- | --- | --- | --- |
| 0.25 | 0.69 | 0.71 | 0.63 | 0.53 | 0.57 | 0.58 | 0.59 | 0.55 |
| 0.30 | 0.83 | 0.84 | 0.80 | 0.73 | 0.45 | 0.46 | 0.51 | 0.42 |
| 0.35 | 0.88 | 0.89 | 0.86 | 0.83 | 0.28 | 0.29 | 0.38 | 0.28 |
| 0.40 | 0.90 | 0.90 | 0.89 | 0.88 | 0.17 | 0.17 | 0.27 | 0.20 |
| 0.45 | 0.91 | 0.91 | 0.90 | 0.90 | 0.19 | 0.16 | 0.22 | 0.15 |
| 0.50 | 0.90 | 0.90 | 0.90 | 0.91 | 0.35 | 0.29 | 0.24 | 0.13 |
| 0.55 | 0.89 | 0.89 | 0.90 | 0.92 | 0.62 | 0.58 | 0.32 | 0.15 |
| 0.60 | 0.86 | 0.87 | 0.89 | 0.92 | 0.81 | 0.81 | 0.44 | 0.20 |
| 0.65 | 0.81 | 0.83 | 0.88 | 0.91 | 0.87 | 0.90 | 0.53 | 0.29 |
| 0.70 | 0.71 | 0.78 | 0.85 | 0.89 | 0.88 | 0.91 | 0.53 | 0.42 |
| 0.75 | 0.54 | 0.70 | 0.80 | 0.83 | 0.86 | 0.89 | 0.42 | 0.55 |

| Pair | Mean ELF where the density is least |
| --- | --- |
| B–S | 0.82 |
| B–Se | 0.90 |
| Al–Se | 0.86 |
| Al–S | 0.85 |
| Ag–Se | 0.23 |
| Ag–S | 0.19 |
| Ag–B | 0.30 |
| Ag–Ag | 0.11 |

Only the outer shell of Al and B counts in this ELF, which raises it beside those elements even where a bond is ionic. A high value there doesn't show covalent bonding.

Its maxima above 0.6 that lie over 0.45 Å from every nucleus mark bonding pairs, lone pairs, or the closed outer shell of an anion or a cation. One this close to a heavy atom can lie inside its core. In a void with almost no density the function is unreliable. Those over 0.5 Å beyond the nearest atom's covalent radius aren't listed. This is the highest beside each site.

| Nearest site | ELF | Fractional position | Distance (Å) | Next nearest | Its distance (Å) |
| --- | --- | --- | --- | --- | --- |
| S5 | 0.95 | 0.167 0.520 0.234 | 0.82 | B2 | 2.28 |
| S6 | 0.95 | 0.083 0.340 0.188 | 0.81 | B3 | 2.33 |
| S2 | 0.95 | 0.083 0.500 0.750 | 0.80 | B3 | 2.28 |
| S1 | 0.93 | 0.062 0.760 0.906 | 0.75 | Ag9 | 2.10 |
| S4 | 0.93 | 0.833 0.740 0.531 | 0.80 | B4 | 2.23 |
| S8 | 0.93 | 0.812 0.040 0.109 | 0.82 | Ag3 | 2.04 |
| S7 | 0.93 | 0.083 0.980 0.359 | 0.80 | Ag6 | 1.91 |
| B3 | 0.93 | 0.000 0.480 0.891 | 0.84 | S2 | 0.99 |
| Se2 | 0.93 | 0.292 0.160 0.891 | 0.85 | B1 | 2.50 |
| B2 | 0.93 | 0.167 0.820 0.312 | 0.79 | S7 | 1.04 |
| B1 | 0.92 | 0.125 0.020 0.203 | 0.93 | S7 | 1.01 |
| Se3 | 0.92 | 0.562 0.280 0.750 | 0.89 | Ag3 | 2.69 |
| S3 | 0.92 | 0.292 0.620 0.547 | 0.79 | Ag2 | 1.97 |
| B4 | 0.92 | 0.875 0.540 0.781 | 0.89 | S2 | 0.96 |
| B5 | 0.92 | 0.062 0.700 0.156 | 0.93 | S5 | 0.99 |
| Se4 | 0.92 | 0.458 0.560 0.844 | 0.81 | B4 | 2.41 |
| Al | 0.90 | 0.479 0.260 0.422 | 1.17 | Se1 | 1.23 |
| Se5 | 0.90 | 0.271 0.200 0.547 | 1.20 | Al | 1.23 |
| Se6 | 0.90 | 0.771 0.600 0.312 | 0.79 | Ag8 | 1.84 |
| Se1 | 0.88 | 0.667 0.140 0.375 | 0.83 | Ag6 | 1.84 |
| Ag7 | 0.63 | 0.771 0.420 0.109 | 0.53 | S6 | 2.06 |
| Ag10 | 0.63 | 0.750 0.880 0.719 | 0.52 | B4 | 2.13 |
| Ag1 | 0.63 | 0.438 0.940 0.297 | 0.52 | S7 | 2.12 |
| Ag6 | 0.63 | 0.917 0.020 0.438 | 0.52 | S7 | 2.20 |
| Ag3 | 0.62 | 0.542 0.160 0.031 | 0.50 | Se2 | 2.13 |
| Ag5 | 0.62 | 0.958 0.220 0.812 | 0.52 | S2 | 2.11 |
| Ag2 | 0.62 | 0.438 0.780 0.609 | 0.53 | S4 | 2.19 |
| Ag9 | 0.62 | 0.354 0.820 0.828 | 0.53 | Se4 | 2.19 |
| Ag4 | 0.62 | 0.417 0.720 0.094 | 0.54 | S5 | 2.15 |
| Ag8 | 0.62 | 0.750 0.380 0.500 | 0.51 | Se3 | 2.15 |

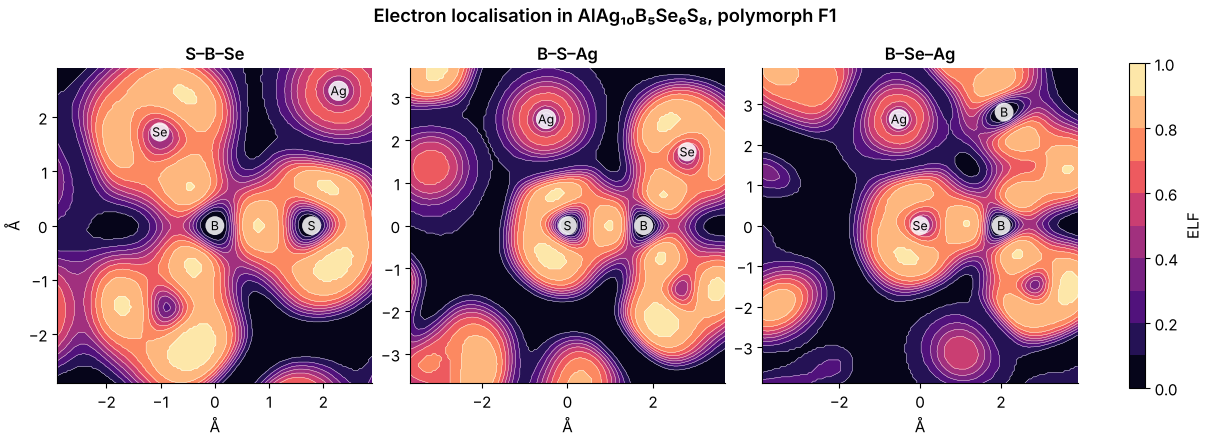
The electron localisation function of the valence electrons in planes through S–B–Se, B–S–Ag and B–Se–Ag. Atoms within 0.35 Å of a plane are labelled, and values inside their cores mean nothing. Any specks or ragged edges where the density is low are numerical noise.

VASP averages an electron's electrostatic energy in the smooth density over a small sphere round each nucleus. Between atoms of one element, a lower energy tends to bind the core electrons more tightly. It isn't a core level, which also feels exchange and correlation, and the true shape of the atom's own shells inside its sphere. So calculated core levels can split by more or less. These are VASP's values in eV, with the atoms in order of atomic number.

```
 average (electrostatic) potential at core
       1 -30.4990       2 -30.5344       3 -30.7625       4 -30.4873       5 -30.6517
       6 -79.3815       7-141.0554       8-140.7791       9-140.3719      10-140.3460
      11-140.6237      12-140.9260      13-140.8978      14-140.8349      15 -57.7399
      16 -57.9510      17 -57.7308      18 -58.4939      19 -58.1064      20 -58.1241
      21 -94.7038      22 -94.6640      23 -94.8618      24 -94.8633      25 -94.7037
      26 -94.5415      27 -95.1377      28 -94.5583      29 -94.8945      30 -95.2567
```

| Site | Energy at the core (eV) | Below the element's mean (eV) | Madelung potential of the Bader charges (V) | Of the nominal charges (V) |
| --- | --- | --- | --- | --- |
| Al | -79.382 | 0.00 | -17.06 | -27.82 |
| Ag1 | -94.704 | -0.11 | -3.70 | -9.62 |
| Ag2 | -94.664 | -0.15 | -4.70 | -10.45 |
| Ag3 | -94.862 | +0.04 | -3.69 | -10.01 |
| Ag4 | -94.863 | +0.04 | -1.39 | -6.32 |
| Ag5 | -94.704 | -0.11 | -4.75 | -10.16 |
| Ag6 | -94.541 | -0.28 | -5.29 | -11.37 |
| Ag7 | -95.138 | +0.32 | -2.13 | -6.96 |
| Ag8 | -94.558 | -0.26 | -3.64 | -10.84 |
| Ag9 | -94.894 | +0.08 | -2.64 | -8.00 |
| Ag10 | -95.257 | +0.44 | -2.05 | -5.38 |
| B1 | -30.499 | -0.09 | -14.88 | -30.57 |
| B2 | -30.534 | -0.05 | -17.91 | -30.25 |
| B3 | -30.762 | +0.18 | -16.59 | -28.26 |
| B4 | -30.487 | -0.10 | -13.60 | -28.39 |
| B5 | -30.652 | +0.06 | -14.49 | -29.60 |
| Se1 | -57.740 | -0.28 | +8.49 | +16.39 |
| Se2 | -57.951 | -0.07 | +6.13 | +18.98 |
| Se3 | -57.731 | -0.29 | +8.42 | +15.73 |
| Se4 | -58.494 | +0.47 | +7.26 | +21.34 |
| Se5 | -58.106 | +0.08 | +8.28 | +16.39 |
| Se6 | -58.124 | +0.10 | +6.52 | +19.60 |
| S1 | -141.055 | +0.33 | +13.57 | +27.31 |
| S2 | -140.779 | +0.05 | +13.68 | +25.78 |
| S3 | -140.372 | -0.36 | +13.98 | +21.46 |
| S4 | -140.346 | -0.38 | +9.70 | +21.04 |
| S5 | -140.624 | -0.11 | +14.11 | +26.01 |
| S6 | -140.926 | +0.20 | +12.70 | +24.59 |
| S7 | -140.898 | +0.17 | +12.74 | +24.91 |
| S8 | -140.835 | +0.11 | +12.36 | +26.09 |

The Madelung potentials are Ewald sums over point charges at the other nuclei. A higher one binds electrons more tightly, but it leaves out the atom's own charge and the shapes of its neighbours, so it need not follow small shifts. Their energy, E = ½ Σ qV, is -5.30 eV per atom with the Bader charges and -20.42 with the nominal ones.

## Elastic constants of AlAg10B5Se6S8, polymorph F1

The elastic tensor says how hard the crystal is to deform in each way, and so whether it is mechanically stable, how stiff a polycrystal or a film of it would be, and how fast sound travels in it. It is found here by straining the cell a little, relaxing the atoms and reading the stress.

This polymorph has several orderings, and the values are for one of them: F1-1, 30 atoms in P1, standing for 94% of the weight at 300 K.

### The set-up

The calculations are in VASP, with the projector augmented-wave method, plane waves up to 600 eV and r²SCAN+rVV10. The cell has 30 atoms, and its k-mesh is 3×3×2, centred on Γ. There is no spin polarisation or spin–orbit coupling. Every distorted cell keeps that mesh and the same Fourier grids, of which the finer is 150×180×216, so that the errors of the grids cancel between cells. VASP calculates one fixed geometry at a time, which is called a point, and a quasi-Newton optimiser outside it moves the atoms between points, with a first guess at the curvatures that it corrects as it goes. The first point of a run starts from rough orbitals in PBE.

These settings move the minimum a little, so the cell was relaxed again, from where an earlier relaxation had ended, and then the atoms alone. The points' volumes were 592.00, 603.91, 591.36, 591.36, 591.36, 591.36, 591.36, 591.36, 591.36, 591.36 and 591.36 Å³. The second is a deliberate change, which tests the stress against the energy. A soft crystal's stress depends strongly on where its atoms sit, so the limit on forces is 3 meV/Å, or 6 after eight points. VASP's input for the last of these points was:

```
ENCUT = 600
PREC = Normal
LASPH = True
GGA_COMPAT = False
LMAXMIX = 6
LREAL = False
ISIF = 2
ALGO = Normal
EDIFF = 1.5e-06
NELM = 100
NELMIN = 14
NBANDS = 173
ISMEAR = 0
SIGMA = 0.03
NGXF = 150
NGYF = 180
NGZF = 216
NGX = 48
NGY = 54
NGZ = 72
AMIX = 0.4
AMIX_MAG = 0.6
BMIX_MAG = 0.3
AMIN = 0.1
METAGGA = R2SCAN
LUSE_VDW = True
IVDW_NL = 2
BPARAM = 11.95
CPARAM = 0.0093
```

At the first point the electrons settled in these cycles, whose columns are the step, the energy in eV, its change, the change of the band energy, the number of evaluations, and the residuals of the orbitals and of the density:

```
DAV:   1    -0.387797083461E+03   -0.38780E+03   -0.83470E+00  5256   0.160E+01    0.389E+00
DAV:   2    -0.387593859804E+03    0.20322E+00   -0.91111E-01  5360   0.947E+00    0.251E+00
DAV:   3    -0.387605909417E+03   -0.12050E-01   -0.26351E-01  5704   0.194E+00    0.135E+00
DAV:   4    -0.387606601828E+03   -0.69241E-03   -0.61917E-02  5240   0.254E+00    0.619E-01
DAV:   5    -0.387604781738E+03    0.18201E-02   -0.16326E-02  5120   0.132E+00    0.966E-02
DAV:   6    -0.387604847354E+03   -0.65615E-04   -0.16208E-03  5816   0.265E-01    0.748E-02
DAV:   7    -0.387604858470E+03   -0.11116E-04   -0.18357E-04  5968   0.665E-02    0.301E-02
DAV:   8    -0.387604862724E+03   -0.42542E-05   -0.36414E-05  4888   0.367E-02    0.124E-02
DAV:   9    -0.387604871442E+03   -0.87176E-05   -0.60000E-06  3320   0.165E-02    0.462E-03
DAV:  10    -0.387604874774E+03   -0.33321E-05   -0.23995E-06  2288   0.131E-02    0.233E-03
DAV:  11    -0.387604874598E+03    0.17583E-06   -0.13934E-06  2240   0.853E-03
```

For each point the next listing has VASP's last cycle, its energy in eV and its stress, and then the largest force. The stress is in kbar, in the order xx, yy, zz, xy, yz, zx, and is positive in compression. Below, stresses are multiplied by −0.1, to be in GPa and positive in tension, and are put in the order xx, yy, zz, yz, xz, xy.

```
point 1
DAV:  11    -0.387604874598E+03    0.17583E-06   -0.13934E-06  2240   0.853E-03
   1 F= -.38760487E+03 E0= -.38760487E+03  d E =-.365966E-49
  in kB      -3.93845    -3.69206    -3.69974     0.06458     0.04200     0.20040
  largest force 52.1 meV/Å
point 2
DAV:  13    -0.387570779680E+03    0.30064E-06   -0.72485E-07  2128   0.801E-03
   1 F= -.38757078E+03 E0= -.38757078E+03  d E =-.869356E-28
  in kB     -12.18902   -12.04820   -12.09565    -0.00222     0.18732    -0.09675
  largest force 39.8 meV/Å
point 3
DAV:  12    -0.387607455326E+03    0.41001E-06   -0.79030E-07  2240   0.102E-02
   1 F= -.38760746E+03 E0= -.38760746E+03  d E =-.729559E-17
  in kB      -3.15218    -3.01886    -3.03939    -0.02171     0.08468    -0.00322
  largest force 13.9 meV/Å
point 4
DAV:   5    -0.387607455848E+03   -0.18917E-07   -0.21584E-07  2000   0.354E-03
   1 F= -.38760746E+03 E0= -.38760746E+03  d E =-.347473E-16
  in kB      -3.14286    -3.00862    -3.03173    -0.02203     0.08565    -0.00287
  largest force 13.7 meV/Å
point 5
DAV:  11    -0.387607835853E+03   -0.16140E-06   -0.25668E-06  2296   0.120E-02
   1 F= -.38760784E+03 E0= -.38760784E+03  d E =-.739936E-15
  in kB      -3.27585    -3.07164    -3.18121     0.01829     0.17085     0.17055
  largest force 6.4 meV/Å
point 6
DAV:  12    -0.387607521094E+03   -0.87971E-06   -0.76364E-06  3616   0.195E-02
   1 F= -.38760752E+03 E0= -.38760752E+03  d E =-.659533E-13
  in kB      -3.50949    -3.08500    -3.41511     0.14622     0.45605     0.20301
  largest force 10.8 meV/Å
point 7
DAV:  13    -0.387607956984E+03   -0.13046E-06   -0.17550E-06  2056   0.103E-02
   1 F= -.38760796E+03 E0= -.38760796E+03  d E =-.563676E-14
  in kB      -3.38319    -3.09326    -3.26125     0.05209     0.26646     0.15844
  largest force 6.2 meV/Å
point 8
DAV:  14    -0.387608011681E+03   -0.64458E-07   -0.33145E-07  2000   0.582E-03
   1 F= -.38760801E+03 E0= -.38760801E+03  d E =-.287712E-13
  in kB      -3.49321    -3.08041    -3.33103     0.10931     0.40075     0.09245
  largest force 5.6 meV/Å
point 9
DAV:  14    -0.387607600683E+03   -0.31250E-07   -0.27506E-07  2000   0.419E-03
   1 F= -.38760760E+03 E0= -.38760760E+03  d E =-.620257E-12
  in kB      -3.74079    -3.20233    -3.49827     0.15817     0.61289     0.02579
  largest force 11.1 meV/Å
point 10
DAV:  14    -0.387608004285E+03   -0.50546E-07   -0.20506E-07  2000   0.355E-03
   1 F= -.38760800E+03 E0= -.38760800E+03  d E =-.890896E-13
  in kB      -3.54819    -3.10681    -3.34233     0.10589     0.46019     0.04991
  largest force 3.0 meV/Å
point 11
DAV:  14    -0.387608004247E+03   -0.13533E-08   -0.48520E-09  1984   0.302E-04
   1 F= -.38760800E+03 E0= -.38760800E+03  d E =-.898412E-13
  in kB      -3.55166    -3.10889    -3.34539     0.10585     0.45980     0.04997
  largest force 3.4 meV/Å
```

The last point's cell, and its atoms' positions in Å and forces in eV/Å, follow. The atoms are in the order 5 B, 1 Al, 8 S, 6 Se and 10 Ag.

```
  volume of cell :      591.36
      direct lattice vectors                 reciprocal lattice vectors
     7.442842026  0.000212743 -0.002717519     0.134354885 -0.031600242 -0.009028694
     1.890984826  8.038634388  0.004459175    -0.000020774  0.124430284 -0.047155198
     1.545546301  3.746671892  9.885810280     0.000036942 -0.000064813  0.101173875

 POSITION                                       TOTAL-FORCE (eV/Angst)
 -----------------------------------------------------------------------------------
      1.11644      1.14009      1.10499         0.000578     -0.000211      0.000415
      3.33595      6.99502      3.26124         0.000446      0.000546     -0.000199
      9.86414      7.58698      9.53666         0.000083     -0.000315     -0.000338
      7.99676      7.69628      7.44125         0.000321     -0.000529      0.000466
      8.73249      6.58693      1.13732         0.000308      0.000270     -0.000018
      4.31593      4.20360      5.11953        -0.000874      0.000431     -0.000071
     10.10964      9.40042      9.32772        -0.001145      0.000866      0.000446
      9.54554      6.79697      7.91525        -0.002599     -0.000812      0.001269
      3.94967      6.48893      4.86974         0.000305     -0.000537      0.000319
      7.76083      8.12440      5.72885         0.000160      0.000240      0.000866
      2.81331      5.80919      2.01291        -0.000595     -0.000133      0.000129
      1.17314      3.06338      1.23558        -0.000540      0.000730      0.000494
      3.37659      8.79206      2.97282         0.000993     -0.000498      0.000101
      6.87795      0.40387      0.59388        -0.000741      0.000173     -0.000688
      5.17703      2.86353      3.34614        -0.000580     -0.000231     -0.000078
      4.05097      4.36495      9.58032        -0.000460      0.000256      0.000074
      6.03687      4.48337      6.76446         0.000085      0.000580     -0.000757
      6.46862      7.82778      8.73215        -0.000285      0.000470      0.000198
      2.28602      3.06908      5.80572         0.000687      0.000482      0.001094
      7.11871      6.29682      2.41557        -0.000399      0.000169     -0.000401
      5.99015      8.62891      2.79297         0.000013     -0.001079      0.000063
      5.26958      8.62208      5.66469         0.002909      0.000782     -0.001639
      4.75224      1.71243      0.19137         0.000431      0.000292     -0.000425
      5.06640      6.38213      0.68460         0.000111     -0.001345      0.001018
      8.71591      4.32017      7.90661        -0.000071     -0.000037     -0.000118
      7.35211      2.09658      4.67536        -0.000320      0.000967     -0.001957
      6.18314      3.92403      1.21076         0.000554     -0.001443     -0.000037
      7.50991      5.06919      4.69082        -0.000036      0.001186      0.000273
      5.12971     10.11529      8.13211        -0.000750     -0.000915     -0.000565
      8.30954     10.10409      7.53739         0.001411     -0.000357      0.000065
 -----------------------------------------------------------------------------------
    total drift:                               -0.001494     -0.000422      0.000892
```

This is the unstrained structure of polymorph F1. Reduced by its symmetry, with the conventional cell in Å and degrees and one atom of each site, it is:

```
P1; a 7.443, b 8.258, c 10.684, α 68.0, β 81.7, γ 76.8
Al 0.401 0.282 0.518
Ag 0.507 0.942 0.282
Ag 0.384 0.806 0.573
Ag 0.583 0.204 0.019
Ag 0.473 0.762 0.069
Ag 0.963 0.165 0.800
Ag 0.879 0.040 0.473
Ag 0.696 0.431 0.122
Ag 0.806 0.409 0.475
Ag 0.296 0.875 0.822
Ag 0.729 0.902 0.762
B 0.104 0.090 0.112
B 0.198 0.717 0.330
B 0.999 0.494 0.965
B 0.764 0.607 0.753
B 0.955 0.766 0.115
Se 0.575 0.198 0.339
Se 0.320 0.091 0.969
Se 0.608 0.239 0.684
Se 0.543 0.562 0.883
Se 0.158 0.108 0.587
Se 0.736 0.669 0.244
S 0.977 0.730 0.943
S 0.996 0.472 0.801
S 0.282 0.578 0.492
S 0.734 0.741 0.579
S 0.176 0.628 0.203
S 0.050 0.323 0.125
S 0.149 0.954 0.300
S 0.906 0.022 0.060
Al has 4 Se/S at 2.33–2.42 Å; Ag has 2 to 4 Se/S at 2.53–2.95 Å; B has 3 or 4 Se/S at 1.78–2.08 Å; Ag–Ag contacts of 2.75 Å.
```

Tensors and directions refer to the frame that has x along a and y in the plane of a and b. In it the conventional cell's vectors, in Å, are:

```
a = 7.4428 0.0002 -0.0027
b = 1.8910 8.0386 0.0045
c = 1.5455 3.7467 9.8858
```

### The strained cells

Hooke's law in Voigt's notation is σ = C ε, where the indices 1 to 6 stand for xx, yy, zz, yz, xz and xy, and a shear is the engineering strain, twice the tensor's entry. The symmetry of this cell leaves 21 independent constants. Each strain gives six stresses, and 6 strains fix them all. Each is taken with both signs, and half the difference of the two stresses is used, which cancels the stress at rest and the term of second order. In each run the first point has the atoms carried along by the strain, and the later ones relax them at a fixed cell. The last geometry is calculated again, from its own orbitals, since the stress settles later than the energy. The forces' change between such repeats is their noise, and can take them a little over the limit.

Strain 1 is ε₁ = 1%.

```
point 1
DAV:  11    -0.387586084299E+03    0.16927E-06   -0.14000E-06  2240   0.863E-03
   1 F= -.38758608E+03 E0= -.38758608E+03  d E =-.239140E-35
  in kB     -14.76805    -6.83458    -8.16706     0.57136     0.51859    -0.29579
  largest force 209.3 meV/Å
point 2
DAV:  13    -0.387595115938E+03   -0.37660E-07   -0.17224E-06  2352   0.941E-03
   1 F= -.38759512E+03 E0= -.38759512E+03  d E =-.434397E-28
  in kB      -8.88446    -5.88940    -6.30081    -0.28472    -0.32414    -0.35028
  largest force 59.7 meV/Å
point 3
DAV:  12    -0.387595784631E+03    0.10604E-06   -0.10024E-05  3944   0.169E-02
   1 F= -.38759578E+03 E0= -.38759578E+03  d E =-.217130E-19
  in kB      -8.86382    -5.98060    -6.06156    -0.00832     0.27118    -0.14547
  largest force 39.0 meV/Å
point 4
DAV:  11    -0.387596555289E+03    0.47652E-06   -0.45601E-06  2616   0.130E-02
   1 F= -.38759656E+03 E0= -.38759656E+03  d E =-.253844E-16
  in kB      -9.48545    -6.08283    -6.35408    -0.07383     0.00247    -0.22347
  largest force 8.2 meV/Å
point 5
DAV:  14    -0.387596643928E+03   -0.12635E-06   -0.33529E-07  2000   0.353E-03
   1 F= -.38759664E+03 E0= -.38759664E+03  d E =-.374471E-15
  in kB      -9.45132    -6.08169    -6.34478    -0.07453     0.01461    -0.22403
  largest force 5.4 meV/Å
point 6
DAV:  14    -0.387592675191E+03    0.40878E-06   -0.12547E-06  2216   0.201E-02
   1 F= -.38759268E+03 E0= -.38759268E+03  d E =-.241630E-15
  in kB      -8.98943    -6.09946    -6.10190    -0.08032    -0.00002    -0.18070
  largest force 35.9 meV/Å
point 7
DAV:  14    -0.387596563430E+03    0.33429E-06   -0.17425E-06  2088   0.101E-02
   1 F= -.38759656E+03 E0= -.38759656E+03  d E =-.649097E-15
  in kB      -9.38318    -6.20328    -6.34010    -0.10423     0.01023    -0.15997
  largest force 5.0 meV/Å
point 8
DAV:  14    -0.387596549460E+03   -0.28274E-07   -0.10230E-07  2000   0.236E-03
   1 F= -.38759655E+03 E0= -.38759655E+03  d E =-.592787E-15
  in kB      -9.27203    -6.11037    -6.23116    -0.10897    -0.01632    -0.19553
  largest force 6.2 meV/Å
point 9
DAV:  14    -0.387596596621E+03   -0.34612E-07   -0.18475E-07  1984   0.391E-03
   1 F= -.38759660E+03 E0= -.38759660E+03  d E =-.803732E-15
  in kB      -9.32457    -6.12274    -6.24341    -0.10322     0.00175    -0.18880
  largest force 6.7 meV/Å
point 10
DAV:  14    -0.387596613918E+03    0.11278E-08   -0.89681E-08  1960   0.239E-03
   1 F= -.38759661E+03 E0= -.38759661E+03  d E =-.910269E-15
  in kB      -9.37523    -6.14243    -6.24718    -0.10219    -0.00290    -0.21694
  largest force 6.8 meV/Å
point 11
DAV:  14    -0.387596644475E+03    0.24520E-08   -0.72830E-08  1984   0.219E-03
   1 F= -.38759664E+03 E0= -.38759664E+03  d E =-.770254E-15
  in kB      -9.35413    -6.15454    -6.26650    -0.10850    -0.03083    -0.23417
  largest force 5.3 meV/Å
point 12
DAV:  14    -0.387596657955E+03   -0.33979E-08   -0.76597E-08  2000   0.207E-03
   1 F= -.38759666E+03 E0= -.38759666E+03  d E =-.327754E-15
  in kB      -9.28152    -6.16431    -6.30014    -0.11784    -0.08210    -0.19426
  largest force 4.3 meV/Å
point 13
DAV:  14    -0.387596657902E+03    0.26921E-09   -0.11953E-09  1952   0.243E-04
   1 F= -.38759666E+03 E0= -.38759666E+03  d E =-.332617E-15
  in kB      -9.28506    -6.16859    -6.30407    -0.11781    -0.08236    -0.19458
  largest force 3.1 meV/Å
```

The last point's cell, positions and forces are:

```
  volume of cell :      597.27
      direct lattice vectors                 reciprocal lattice vectors
     7.517270400  0.000212700 -0.002717500     0.133024640 -0.031600240 -0.009028695
     1.909894600  8.038634400  0.004459200    -0.000020567  0.124430283 -0.047155198
     1.561001800  3.746671900  9.885810300     0.000036576 -0.000064813  0.101173875

 POSITION                                       TOTAL-FORCE (eV/Angst)
 -----------------------------------------------------------------------------------
      1.12029      1.13692      1.10876        -0.000118      0.000142      0.000126
      3.36247      6.99571      3.26849         0.000536     -0.000597      0.000058
      9.95364      7.58266      9.53700        -0.000060      0.000174      0.000303
      8.08175      7.69531      7.44338         0.000650     -0.000857     -0.001355
      8.80993      6.58794      1.13814         0.000113     -0.000030      0.000672
      4.36438      4.19879      5.12692         0.000435      0.000153     -0.000474
     10.21272      9.39443      9.32868         0.000734     -0.000648      0.000654
      9.62746      6.78923      7.91852         0.000778     -0.000325     -0.000307
      4.01930      6.48840      4.86190         0.001744      0.000773     -0.000479
      7.85261      8.12649      5.73010         0.001106      0.000637      0.000287
      2.80613      5.80732      2.03517         0.000277     -0.000213      0.000717
      1.16464      3.06093      1.23794         0.000039      0.000343      0.000309
      3.40349      8.79357      2.97814         0.000525      0.000352      0.000353
      6.95289      0.40293      0.59089        -0.001194      0.000294     -0.000553
      5.22934      2.85622      3.35293        -0.000731     -0.000063      0.000013
      4.08801      4.35611      9.59840         0.000191     -0.000137     -0.001086
      6.10283      4.47168      6.76717         0.000576      0.000794      0.000341
      6.55246      7.83056      8.73450        -0.000637      0.000239     -0.000152
      2.33058      3.05929      5.80732         0.000111      0.000391      0.000568
      7.17565      6.30661      2.39664        -0.000238      0.000028      0.000099
      6.02898      8.64294      2.76327        -0.000264     -0.000416     -0.000006
      5.36375      8.62778      5.64549        -0.002924     -0.000393      0.000858
      4.80241      1.69379      0.16007        -0.000057      0.000265      0.000559
      5.07231      6.36184      0.72309        -0.000184      0.001003     -0.000005
      8.82619      4.29907      7.90362         0.000561      0.001049      0.000087
      7.43690      2.14626      4.65995         0.000592     -0.000190     -0.000159
      6.24005      3.91194      1.21467        -0.000788     -0.000666     -0.000861
      7.53223      5.14208      4.70232        -0.000700     -0.001610     -0.000442
      5.19882     10.10651      8.13120         0.000855     -0.000935     -0.000416
      8.43692     10.09525      7.52413        -0.001928      0.000440      0.000291
 -----------------------------------------------------------------------------------
    total drift:                               -0.000507     -0.001395      0.000507
```

Strain 1 reversed is ε₁ = −1%.

```
point 1
DAV:  11    -0.387586909648E+03    0.14716E-06   -0.13653E-06  2240   0.856E-03
   1 F= -.38758691E+03 E0= -.38758691E+03  d E =-.174527E-22
  in kB       8.71171     1.01783     1.96059    -0.39128     0.39140     0.41869
  largest force 219.5 meV/Å
point 2
DAV:  10    -0.387596932665E+03    0.36831E-07   -0.10947E-05  3992   0.220E-02
   1 F= -.38759693E+03 E0= -.38759693E+03  d E =-.177430E-13
  in kB       2.88050     0.06046     0.03815     0.23384     0.64014     0.28732
  largest force 15.2 meV/Å
point 3
DAV:  10    -0.387596884827E+03   -0.17603E-06   -0.29590E-06  2632   0.196E-02
   1 F= -.38759688E+03 E0= -.38759688E+03  d E =-.676029E-13
  in kB       3.14447     0.48508     0.33979     0.23255     0.58536     0.36328
  largest force 7.4 meV/Å
point 4
DAV:   9    -0.387597084471E+03   -0.87002E-06   -0.42295E-06  2816   0.201E-02
   1 F= -.38759708E+03 E0= -.38759708E+03  d E =-.767880E-13
  in kB       3.08126     0.35874     0.25565     0.22885     0.62424     0.35652
  largest force 16.6 meV/Å
point 5
DAV:  14    -0.387596981639E+03   -0.15221E-07   -0.15448E-07  2000   0.358E-03
   1 F= -.38759698E+03 E0= -.38759698E+03  d E =-.825103E-13
  in kB       3.14186     0.35536     0.24994     0.22299     0.59446     0.35428
  largest force 4.7 meV/Å
point 6
DAV:  14    -0.387597057488E+03   -0.47039E-07   -0.15620E-07  2000   0.317E-03
   1 F= -.38759706E+03 E0= -.38759706E+03  d E =-.867639E-13
  in kB       3.14096     0.40796     0.32107     0.23115     0.61489     0.35269
  largest force 6.5 meV/Å
point 7
DAV:  14    -0.387597075672E+03    0.33979E-08   -0.27304E-08  1984   0.118E-03
   1 F= -.38759708E+03 E0= -.38759708E+03  d E =-.971454E-13
  in kB       3.06636     0.36091     0.24621     0.24148     0.62330     0.34107
  largest force 4.4 meV/Å
point 8
DAV:  14    -0.387597086916E+03   -0.68176E-08   -0.11448E-07  1952   0.239E-03
   1 F= -.38759709E+03 E0= -.38759709E+03  d E =-.878390E-13
  in kB       3.02817     0.34191     0.21553     0.23424     0.61125     0.34530
  largest force 5.0 meV/Å
point 9
DAV:  14    -0.387597070647E+03   -0.10695E-06   -0.24463E-07  2000   0.553E-03
   1 F= -.38759707E+03 E0= -.38759707E+03  d E =-.639531E-13
  in kB       2.95962     0.31096     0.17661     0.22650     0.58972     0.34784
  largest force 3.3 meV/Å
point 10
DAV:  14    -0.387596925085E+03   -0.16589E-08   -0.21753E-07  2000   0.341E-03
   1 F= -.38759693E+03 E0= -.38759693E+03  d E =-.281481E-13
  in kB       2.88434     0.31598     0.25534     0.23720     0.57641     0.36450
  largest force 5.8 meV/Å
point 11
DAV:  14    -0.387597073120E+03   -0.77707E-08   -0.20284E-07  2000   0.397E-03
   1 F= -.38759707E+03 E0= -.38759707E+03  d E =-.462768E-13
  in kB       2.95248     0.32040     0.23794     0.23335     0.58904     0.35619
  largest force 3.8 meV/Å
point 12
DAV:  14    -0.387597073007E+03    0.55807E-08   -0.26391E-09  1832   0.306E-04
   1 F= -.38759707E+03 E0= -.38759707E+03  d E =-.462509E-13
  in kB       2.95284     0.32050     0.23820     0.23416     0.58903     0.35601
  largest force 3.0 meV/Å
```

The last point's cell, positions and forces are:

```
  volume of cell :      585.44
      direct lattice vectors                 reciprocal lattice vectors
     7.368413600  0.000212700 -0.002717500     0.135712005 -0.031600242 -0.009028694
     1.872075000  8.038634400  0.004459200    -0.000020983  0.124430283 -0.047155198
     1.530090800  3.746671900  9.885810300     0.000037315 -0.000064813  0.101173875

 POSITION                                       TOTAL-FORCE (eV/Angst)
 -----------------------------------------------------------------------------------
      1.11430      1.13570      1.10451         0.000070     -0.000522     -0.000223
      3.30240      6.99379      3.26275        -0.000522     -0.000367      0.000589
      2.40715      7.58567      9.54331         0.000108      0.000025     -0.000181
      7.92103      7.69493      7.43850        -0.000115     -0.000478      0.000690
      8.64680      6.58527      1.14029         0.000007      0.000118     -0.000106
      4.26723      4.21020      5.11511        -0.000620      0.000525      0.000094
     10.00610      9.40189      9.33141         0.000425     -0.000042     -0.000285
      9.46809      6.79764      7.91706        -0.001099      0.000161     -0.000214
      3.88060      6.49032      4.88317        -0.000243      0.000325     -0.000174
      7.68637      8.12247      5.72609         0.000012     -0.000162     -0.000469
      2.80327      5.80746      2.00712        -0.000593      0.000462      0.000182
      1.19056      3.05864      1.23529         0.000423     -0.000407     -0.000603
      3.34545      8.78839      2.97263         0.000313     -0.000008     -0.000734
      6.80177      0.40291      0.59992         0.001073      0.000034      0.000435
      5.11547      2.87474      3.33695         0.000155      0.000859     -0.000673
      4.01608      4.35530      9.57127         0.001116     -0.000250      0.001012
      5.97083      4.49258      6.76712        -0.000424     -0.000982     -0.000162
      6.39052      7.82025      8.72645         0.001006      0.000260     -0.000321
      2.24773      3.07246      5.80777        -0.000269     -0.000111     -0.000522
      7.04298      6.29015      2.42427        -0.000269      0.000323     -0.001038
      5.94631      8.62289      2.80798         0.000119     -0.000300      0.000176
      5.19729      8.61842      5.66876        -0.001390     -0.000339      0.000240
      4.70205      1.72983      0.20457        -0.000662     -0.000247      0.000208
      5.02788      6.36676      0.64652         0.001664      0.002475     -0.000069
      8.61364      4.33337      7.91421         0.000562      0.000597     -0.000535
      7.27480      2.10223      4.67054         0.001074     -0.002023      0.001690
      6.13930      3.92198      1.20711        -0.001934      0.001378      0.000312
      7.46174      5.07630      4.70133         0.000649     -0.002776     -0.000637
      5.05459     10.10859      8.12528         0.000315      0.000083      0.000640
      8.21070     10.10718      7.53423        -0.000953      0.001389      0.000679
 -----------------------------------------------------------------------------------
    total drift:                               -0.001126      0.001073      0.000240
```

Strain 2 is ε₂ = 1%.

```
point 1
DAV:  11    -0.387579012494E+03    0.16919E-06   -0.13187E-06  2240   0.811E-03
   1 F= -.38757901E+03 E0= -.38757901E+03  d E =-.369018E-18
  in kB      -7.26773   -18.75429    -8.28098     0.12645     0.90575    -0.70511
  largest force 256.1 meV/Å
point 2
DAV:  13    -0.387591671649E+03   -0.66211E-08   -0.10094E-06  2104   0.788E-03
   1 F= -.38759167E+03 E0= -.38759167E+03  d E =-.122917E-12
  in kB      -6.31745   -11.10809    -6.52517     0.14140     0.82164    -0.91232
  largest force 25.2 meV/Å
point 3
DAV:  11    -0.387592232027E+03   -0.55552E-06   -0.28191E-06  2408   0.130E-02
   1 F= -.38759223E+03 E0= -.38759223E+03  d E =-.316412E-12
  in kB      -6.47674   -11.94239    -6.60706     0.08743     0.91244    -0.57919
  largest force 10.3 meV/Å
point 4
DAV:  10    -0.387592340272E+03   -0.84379E-07   -0.70181E-06  3008   0.157E-02
   1 F= -.38759234E+03 E0= -.38759234E+03  d E =-.221847E-12
  in kB      -6.51426   -12.00314    -6.60447     0.11831     0.89669    -0.68617
  largest force 11.2 meV/Å
point 5
DAV:  14    -0.387592358962E+03   -0.81971E-07   -0.26873E-07  2000   0.345E-03
   1 F= -.38759236E+03 E0= -.38759236E+03  d E =-.371127E-12
  in kB      -6.48509   -11.96804    -6.58088     0.11283     0.87950    -0.66371
  largest force 5.0 meV/Å
point 6
DAV:  14    -0.387592349443E+03   -0.48349E-07   -0.14999E-07  2000   0.380E-03
   1 F= -.38759235E+03 E0= -.38759235E+03  d E =-.237781E-12
  in kB      -6.50207   -11.91591    -6.53783     0.11441     0.87060    -0.63430
  largest force 4.0 meV/Å
point 7
DAV:  14    -0.387592076326E+03   -0.88621E-08   -0.21678E-07  2000   0.328E-03
   1 F= -.38759208E+03 E0= -.38759208E+03  d E =-.629842E-13
  in kB      -6.55872   -11.82974    -6.48766     0.13036     0.86888    -0.56291
  largest force 10.9 meV/Å
point 8
DAV:  14    -0.387592359359E+03   -0.30894E-07   -0.40370E-07  2000   0.470E-03
   1 F= -.38759236E+03 E0= -.38759236E+03  d E =-.165110E-12
  in kB      -6.53911   -11.90812    -6.55091     0.11342     0.87148    -0.60704
  largest force 4.6 meV/Å
point 9
DAV:  14    -0.387592381422E+03   -0.33404E-07   -0.23383E-07  2000   0.306E-03
   1 F= -.38759238E+03 E0= -.38759238E+03  d E =-.175004E-12
  in kB      -6.53902   -11.90436    -6.56428     0.11404     0.87553    -0.60518
  largest force 5.2 meV/Å
point 10
DAV:  14    -0.387592347987E+03   -0.49469E-07   -0.36198E-07  2000   0.491E-03
   1 F= -.38759235E+03 E0= -.38759235E+03  d E =-.205210E-12
  in kB      -6.58216   -11.93265    -6.65204     0.11707     0.88424    -0.60975
  largest force 3.6 meV/Å
point 11
DAV:  14    -0.387592347883E+03   -0.19136E-08   -0.31426E-09  1952   0.393E-04
   1 F= -.38759235E+03 E0= -.38759235E+03  d E =-.205326E-12
  in kB      -6.58832   -11.93893    -6.65845     0.11752     0.88381    -0.61048
  largest force 4.1 meV/Å
```

The last point's cell, positions and forces are:

```
  volume of cell :      597.27
      direct lattice vectors                 reciprocal lattice vectors
     7.442842000  0.000214800 -0.002717500     0.134354886 -0.031287368 -0.009028694
     1.890984800  8.119020700  0.004459200    -0.000020773  0.123198301 -0.047155198
     1.545546300  3.784138600  9.885810300     0.000036942 -0.000064172  0.101173875

 POSITION                                       TOTAL-FORCE (eV/Angst)
 -----------------------------------------------------------------------------------
      1.11819      1.13725      1.10712        -0.001043     -0.000503      0.000204
      3.33605      7.06375      3.26572         0.000237     -0.001611      0.000840
      9.85398      7.65869      9.55094        -0.000134     -0.000307     -0.000245
      7.98445      7.78591      7.45474        -0.000313      0.000053      0.000013
      8.72434      6.65234      1.13806        -0.001014     -0.000736      0.000966
      4.32325      4.25427      5.12290         0.000485      0.000186      0.000104
     10.10354      9.47896      9.33765         0.000090     -0.000438      0.001115
      9.52781      6.87347      7.92694         0.000294     -0.001125     -0.000317
      3.97604      6.55031      4.86316         0.000377      0.000231     -0.000076
      7.75983      8.24258      5.74858        -0.000692      0.001762      0.000272
      2.80040      5.87717      2.02248         0.000138     -0.002096      0.000088
      1.17690      3.07215      1.23879        -0.000234      0.001294      0.000388
      3.37500      8.86438      2.97928         0.000257      0.002400     -0.000281
      6.87993      0.39348      0.58751        -0.000590      0.001523     -0.000456
      5.17283      2.89606      3.34964         0.000109     -0.000019      0.000400
      4.06457      4.38926      9.59736        -0.000043     -0.000086     -0.001561
      6.05572      4.51284      6.76290        -0.000163      0.000804      0.000938
      6.45480      7.90819      8.74764        -0.000746     -0.000719     -0.000518
      2.29373      3.11009      5.80742        -0.000109      0.000774      0.000552
      7.09925      6.37743      2.40638         0.001019     -0.001352      0.001327
      6.00173      8.73222      2.77977        -0.000257      0.000822      0.001293
      5.26906      8.73070      5.64544        -0.000692      0.000510     -0.000061
      4.76385      1.73896      0.17445        -0.000656      0.001162      0.003456
      5.04866      6.41144      0.65947        -0.000671     -0.000303      0.001373
      8.75505      4.37095      7.91228         0.000565     -0.001147     -0.000064
      7.36083      2.13663      4.66529         0.002736      0.000789     -0.002233
      6.19504      3.95906      1.22196         0.001328      0.000084     -0.000570
      7.47378      5.11106      4.65816        -0.003552     -0.000539     -0.001925
      5.11289     10.20300      8.12314         0.001845      0.000421     -0.001698
      8.32380     10.20559      7.53362         0.001428     -0.001834     -0.003324
 -----------------------------------------------------------------------------------
    total drift:                               -0.000397     -0.000185      0.001169
```

Strain 2 reversed is ε₂ = −1%.

```
point 1
DAV:  11    -0.387575904232E+03    0.83252E-07   -0.14611E-06  2240   0.915E-03
   1 F= -.38757590E+03 E0= -.38757590E+03  d E =-.998122E-38
  in kB       0.56417    14.03220     2.05134     0.09052    -0.03824     0.86564
  largest force 283.4 meV/Å
point 2
DAV:  13    -0.387589577264E+03    0.62355E-08   -0.25688E-06  2336   0.949E-03
   1 F= -.38758958E+03 E0= -.38758958E+03  d E =-.269305E-22
  in kB      -0.39987     5.74504     0.15491     0.03189    -0.08946     0.96687
  largest force 22.4 meV/Å
point 3
DAV:  10    -0.387589929558E+03    0.22388E-07   -0.27813E-06  2560   0.205E-02
   1 F= -.38758993E+03 E0= -.38758993E+03  d E =-.251709E-16
  in kB      -0.14884     6.17652     0.42205     0.09727    -0.09545     0.86244
  largest force 12.7 meV/Å
point 4
DAV:   9    -0.387589974970E+03   -0.86148E-06   -0.34137E-06  2536   0.128E-02
   1 F= -.38758997E+03 E0= -.38758997E+03  d E =-.143155E-14
  in kB      -0.04151     6.29290     0.47480     0.10302    -0.06934     0.85407
  largest force 18.3 meV/Å
point 5
DAV:  14    -0.387590058995E+03   -0.17797E-07   -0.24600E-07  2000   0.312E-03
   1 F= -.38759006E+03 E0= -.38759006E+03  d E =-.355959E-14
  in kB      -0.17249     6.22735     0.36609     0.09384    -0.00644     0.88750
  largest force 6.3 meV/Å
point 6
DAV:  14    -0.387590038915E+03   -0.64269E-07   -0.24436E-07  2000   0.426E-03
   1 F= -.38759004E+03 E0= -.38759004E+03  d E =-.565912E-14
  in kB      -0.14551     6.01582     0.30841     0.00936    -0.10309     0.90620
  largest force 4.7 meV/Å
point 7
DAV:  14    -0.387589533357E+03   -0.74913E-07   -0.20829E-07  2000   0.454E-03
   1 F= -.38758953E+03 E0= -.38758953E+03  d E =-.110256E-13
  in kB      -0.15554     5.63739     0.23140    -0.11104    -0.20542     0.97053
  largest force 10.8 meV/Å
point 8
DAV:  14    -0.387590007295E+03    0.14865E-07   -0.22973E-07  2000   0.397E-03
   1 F= -.38759001E+03 E0= -.38759001E+03  d E =-.719476E-14
  in kB      -0.16734     5.88195     0.28515    -0.01173    -0.10662     0.91703
  largest force 9.5 meV/Å
point 9
DAV:  14    -0.387590054116E+03   -0.15694E-07   -0.73408E-08  2000   0.205E-03
   1 F= -.38759005E+03 E0= -.38759005E+03  d E =-.696994E-14
  in kB      -0.17697     5.89617     0.28218     0.00737    -0.09304     0.89799
  largest force 6.5 meV/Å
point 10
DAV:  14    -0.387590101494E+03   -0.94966E-07   -0.16379E-07  2000   0.323E-03
   1 F= -.38759010E+03 E0= -.38759010E+03  d E =-.470008E-14
  in kB      -0.10033     6.10499     0.35303     0.04251    -0.08809     0.89825
  largest force 5.0 meV/Å
point 11
DAV:  14    -0.387589752299E+03   -0.50699E-07   -0.22147E-07  2000   0.300E-03
   1 F= -.38758975E+03 E0= -.38758975E+03  d E =-.838398E-15
  in kB       0.05940     6.53060     0.53301     0.13882    -0.08091     0.84972
  largest force 10.7 meV/Å
point 12
DAV:  14    -0.387590086523E+03    0.11139E-07   -0.32795E-07  2000   0.673E-03
   1 F= -.38759009E+03 E0= -.38759009E+03  d E =-.281462E-14
  in kB      -0.08054     6.16095     0.37658     0.07046    -0.07579     0.87432
  largest force 8.6 meV/Å
point 13
DAV:  14    -0.387590108578E+03   -0.18154E-07   -0.16505E-07  2000   0.304E-03
   1 F= -.38759011E+03 E0= -.38759011E+03  d E =-.340233E-14
  in kB      -0.11126     6.09919     0.34357     0.05624    -0.06635     0.88225
  largest force 4.1 meV/Å
point 14
DAV:  14    -0.387590108604E+03    0.37835E-09   -0.13614E-09  1928   0.289E-04
   1 F= -.38759011E+03 E0= -.38759011E+03  d E =-.340526E-14
  in kB      -0.11246     6.09783     0.34244     0.05628    -0.06623     0.88217
  largest force 1.2 meV/Å
```

The last point's cell, positions and forces are:

```
  volume of cell :      585.44
      direct lattice vectors                 reciprocal lattice vectors
     7.442842000  0.000210600 -0.002717500     0.134354886 -0.031919435 -0.009028694
     1.890984800  7.958248100  0.004459200    -0.000020774  0.125687154 -0.047155198
     1.545546300  3.709205200  9.885810300     0.000036942 -0.000065468  0.101173875

 POSITION                                       TOTAL-FORCE (eV/Angst)
 -----------------------------------------------------------------------------------
      1.11606      1.13990      1.10561        -0.000035     -0.000098     -0.000315
      3.33579      6.92742      3.26055        -0.000066      0.000196     -0.000142
      2.43233      7.51300      9.52705        -0.000250     -0.000092     -0.000328
      8.01360      7.60701      7.42648         0.000206      0.000571     -0.000184
      8.73843      6.52082      1.14017        -0.000197     -0.000303     -0.000107
      4.30696      4.15427      5.11668         0.000117     -0.000462      0.000120
     10.11628      9.32067      9.32117         0.000212      0.000102      0.000473
      9.56547      6.71910      7.90547        -0.000173     -0.000910     -0.000193
      3.92666      6.42914      4.87846         0.000051     -0.000024      0.000443
      7.77041      8.00551      5.70768        -0.000238     -0.000363      0.000380
      2.82259      5.74145      2.00960        -0.000215     -0.001150     -0.000149
      1.17139      3.05228      1.23328         0.000272      0.000770      0.000354
      3.37862      8.72020      2.96962        -0.000023      0.000487     -0.000050
      6.87534      0.41367      0.60586         0.000226      0.000408      0.000025
      5.17693      2.83156      3.34280         0.000035      0.000363     -0.000273
      4.03513      4.33253      9.56524         0.000006     -0.000398     -0.000064
      6.01792      4.45205      6.76578        -0.000042      0.000492     -0.000174
      6.48513      7.74570      8.71408        -0.000170     -0.000396     -0.000343
      2.27825      3.02926      5.80682        -0.000179      0.000002     -0.000080
      7.13122      6.21440      2.42052         0.000006     -0.000153      0.000054
      5.97951      8.52696      2.79612        -0.000332     -0.000363     -0.000398
      5.28363      8.52100      5.67197         0.001128      0.000172     -0.000258
      4.74109      1.67838      0.19078        -0.000030     -0.000175     -0.000027
      5.07784      6.34018      0.70300         0.000644      0.000852      0.000361
      8.67616      4.27060      7.90539        -0.000145      0.000089     -0.000192
      7.34346      2.07807      4.68451         0.000285      0.000237      0.000272
      6.17168      3.87910      1.19845        -0.000824     -0.000005     -0.000234
      7.54440      5.05568      4.73264         0.000043      0.000682      0.000952
      5.13061     10.01517      8.13903         0.000066     -0.000189     -0.000100
      8.29954     10.00357      7.54667        -0.000378     -0.000342      0.000179
 -----------------------------------------------------------------------------------
    total drift:                               -0.001237     -0.000493     -0.000246
```

Strain 3 is ε₃ = 1%.

```
point 1
DAV:  11    -0.387578715422E+03    0.17921E-06   -0.13401E-06  2240   0.841E-03
   1 F= -.38757872E+03 E0= -.38757872E+03  d E =-.564744E-22
  in kB      -8.33954    -8.04438   -18.88284     0.13159     1.15749    -1.20112
  largest force 347.9 meV/Å
point 2
DAV:  13    -0.387596303040E+03   -0.18600E-06   -0.28638E-06  2352   0.109E-02
   1 F= -.38759630E+03 E0= -.38759630E+03  d E =-.822704E-22
  in kB      -6.40186    -6.02266    -8.66548    -0.01466     0.56786     0.12466
  largest force 21.3 meV/Å
point 3
DAV:   9    -0.387596758326E+03   -0.72092E-06   -0.13264E-05  4808   0.405E-02
   1 F= -.38759676E+03 E0= -.38759676E+03  d E =-.125741E-17
  in kB      -6.57946    -6.39389    -9.43855    -0.02589     0.66212     0.17286
  largest force 18.1 meV/Å
point 4
DAV:  11    -0.387596599642E+03   -0.22740E-06   -0.11386E-05  3344   0.213E-02
   1 F= -.38759660E+03 E0= -.38759660E+03  d E =-.277433E-15
  in kB      -6.64810    -6.30518    -9.59212    -0.00013     0.61685     0.10762
  largest force 6.9 meV/Å
point 5
DAV:  14    -0.387596759662E+03   -0.32400E-07   -0.17196E-07  2000   0.351E-03
   1 F= -.38759676E+03 E0= -.38759676E+03  d E =-.149527E-13
  in kB      -6.57146    -6.31386    -9.43575    -0.02471     0.64114     0.14107
  largest force 5.8 meV/Å
point 6
DAV:  14    -0.387596770501E+03   -0.51223E-08   -0.49514E-08  2000   0.173E-03
   1 F= -.38759677E+03 E0= -.38759677E+03  d E =-.310077E-13
  in kB      -6.50070    -6.25417    -9.40643    -0.02241     0.62962     0.11229
  largest force 3.0 meV/Å
point 7
DAV:  14    -0.387596781800E+03   -0.22585E-07   -0.16035E-07  1976   0.263E-03
   1 F= -.38759678E+03 E0= -.38759678E+03  d E =-.255404E-13
  in kB      -6.52546    -6.29846    -9.47764    -0.02182     0.62259     0.12515
  largest force 4.1 meV/Å
point 8
DAV:  14    -0.387596699891E+03   -0.70817E-07   -0.66068E-07  2000   0.570E-03
   1 F= -.38759670E+03 E0= -.38759670E+03  d E =-.153344E-13
  in kB      -6.56210    -6.36299    -9.55849    -0.02547     0.60073     0.15631
  largest force 5.9 meV/Å
point 9
DAV:  14    -0.387596314224E+03   -0.26361E-07   -0.15904E-07  2000   0.309E-03
   1 F= -.38759631E+03 E0= -.38759631E+03  d E =-.558734E-14
  in kB      -6.62967    -6.44691    -9.61829    -0.03266     0.55808     0.21753
  largest force 14.4 meV/Å
point 10
DAV:  14    -0.387596653278E+03    0.70839E-07   -0.25453E-07  2000   0.403E-03
   1 F= -.38759665E+03 E0= -.38759665E+03  d E =-.920680E-14
  in kB      -6.60858    -6.35039    -9.43509    -0.03610     0.57393     0.19722
  largest force 11.4 meV/Å
point 11
DAV:  14    -0.387596723739E+03   -0.10914E-08   -0.76043E-08  2000   0.234E-03
   1 F= -.38759672E+03 E0= -.38759672E+03  d E =-.124716E-13
  in kB      -6.57816    -6.34785    -9.49334    -0.03199     0.58728     0.16341
  largest force 5.1 meV/Å
point 12
DAV:  14    -0.387596723752E+03   -0.65484E-10   -0.16598E-09  1808   0.263E-04
   1 F= -.38759672E+03 E0= -.38759672E+03  d E =-.124760E-13
  in kB      -6.57692    -6.34657    -9.49216    -0.03191     0.58735     0.16333
  largest force 5.0 meV/Å
```

The last point's cell, positions and forces are:

```
  volume of cell :      597.27
      direct lattice vectors                 reciprocal lattice vectors
     7.442842000  0.000212700 -0.002744700     0.134354886 -0.031600241 -0.008939301
     1.890984800  8.038634400  0.004503800    -0.000020773  0.124430283 -0.046688315
     1.545546300  3.746671900  9.984668400     0.000036942 -0.000064814  0.100172154

 POSITION                                       TOTAL-FORCE (eV/Angst)
 -----------------------------------------------------------------------------------
      1.12180      1.13184      1.11077        -0.000295     -0.000045     -0.000334
      3.33386      6.99585      3.28292        -0.000227      0.000204     -0.000136
      9.86454      7.57951      9.63363         0.000079      0.000231     -0.000250
      8.00021      7.70221      7.53697        -0.000055      0.000052      0.000311
      8.72463      6.58248      1.15228        -0.000279      0.000219      0.000008
      4.31987      4.20650      5.17600        -0.000048     -0.000597     -0.000234
     10.10218      9.39558      9.43747        -0.000477     -0.000495     -0.000381
      9.54624      6.79368      8.00927        -0.000367     -0.000776      0.000184
      3.94904      6.49392      4.89536         0.000465     -0.000045      0.000186
      7.77359      8.14723      5.82622        -0.000249      0.001163     -0.000978
      2.80042      5.80564      2.04088        -0.000176     -0.000046     -0.000244
      1.16750      3.05668      1.23516         0.000071     -0.000565      0.000014
      3.38294      8.79182      2.98413        -0.000113      0.000020     -0.000067
      6.88090      0.39694      0.60158        -0.000144     -0.000043      0.000049
      5.19321      2.86548      3.40309         0.000336     -0.000109      0.000062
      4.05256      4.34725      9.68245        -0.000817     -0.001775      0.000176
      6.04210      4.49870      6.82256         0.000030      0.000347      0.000305
      6.47258      7.82196      8.83227         0.000167      0.000625     -0.000420
      2.29646      3.06460      5.88459        -0.000510      0.000457      0.000171
      7.09677      6.30139      2.41790        -0.000569      0.000528      0.000138
      6.00116      8.64595      2.81476        -0.000105     -0.001338      0.001189
      5.28284      8.62236      5.70223        -0.000418     -0.001893     -0.000031
      4.75677      1.69480      0.17615        -0.001054      0.001358      0.003040
      5.03683      6.34770      0.67262         0.000421      0.001290      0.001390
      8.72086      4.30543      8.00325         0.001559     -0.000660     -0.000280
      7.38712      2.13530      4.71510         0.000820     -0.001051      0.000356
      6.16525      3.90315      1.23543        -0.001007      0.001586     -0.000433
      7.45473      5.12729      4.72328        -0.002633     -0.000042     -0.000521
      5.11589     10.08943      8.20454         0.004634      0.001640     -0.001161
      8.34245     10.11787      7.59981         0.000961     -0.000239     -0.002109
 -----------------------------------------------------------------------------------
    total drift:                               -0.000665     -0.000697     -0.000332
```

Strain 3 reversed is ε₃ = −1%.

```
point 1
DAV:  11    -0.387577691370E+03    0.86293E-07   -0.14620E-06  2240   0.903E-03
   1 F= -.38757769E+03 E0= -.38757769E+03  d E =-.945170E-23
  in kB       1.77647     2.29666    13.49534     0.07191    -0.30815     1.38088
  largest force 375.8 meV/Å
point 2
DAV:  12    -0.387595277678E+03   -0.38306E-06   -0.47165E-06  2904   0.187E-02
   1 F= -.38759528E+03 E0= -.38759528E+03  d E =-.187875E-14
  in kB      -0.13641     0.42300     3.09085     0.23098     0.14743     0.00702
  largest force 22.2 meV/Å
point 3
DAV:  10    -0.387595459922E+03   -0.56254E-06   -0.42774E-06  2840   0.132E-02
   1 F= -.38759546E+03 E0= -.38759546E+03  d E =-.204733E-14
  in kB       0.04773     0.64313     3.49149     0.22383     0.10888    -0.00735
  largest force 19.5 meV/Å
point 4
DAV:  10    -0.387595681194E+03    0.45301E-06   -0.17294E-06  2176   0.106E-02
   1 F= -.38759568E+03 E0= -.38759568E+03  d E =-.309760E-14
  in kB       0.06500     0.70231     3.56686     0.24486     0.15206     0.02149
  largest force 8.8 meV/Å
point 5
DAV:  14    -0.387595675138E+03   -0.13555E-07   -0.13744E-07  2000   0.430E-03
   1 F= -.38759568E+03 E0= -.38759568E+03  d E =-.420412E-14
  in kB      -0.02020     0.53643     3.50631     0.20511     0.10854     0.01992
  largest force 4.0 meV/Å
point 6
DAV:  14    -0.387595710893E+03   -0.21573E-07   -0.14998E-07  2000   0.271E-03
   1 F= -.38759571E+03 E0= -.38759571E+03  d E =-.560640E-14
  in kB      -0.00583     0.56915     3.46478     0.22387     0.13764     0.00561
  largest force 5.0 meV/Å
point 7
DAV:  14    -0.387582024864E+03   -0.31982E-06   -0.19235E-06  2280   0.105E-02
   1 F= -.38758202E+03 E0= -.38758202E+03  d E =-.209178E-11
  in kB       0.54949     1.32690     2.78024     0.75739     1.01459    -0.43767
  largest force 97.9 meV/Å
point 8
DAV:  14    -0.387595671822E+03   -0.19930E-06   -0.94600E-07  2032   0.887E-03
   1 F= -.38759567E+03 E0= -.38759567E+03  d E =-.928567E-14
  in kB       0.06320     0.64172     3.46130     0.23403     0.17957    -0.00698
  largest force 6.0 meV/Å
point 9
DAV:  14    -0.387595708317E+03   -0.22046E-08   -0.90361E-08  2000   0.247E-03
   1 F= -.38759571E+03 E0= -.38759571E+03  d E =-.865638E-14
  in kB       0.01517     0.59099     3.43655     0.23385     0.17831    -0.01684
  largest force 7.2 meV/Å
point 10
DAV:  14    -0.387592816585E+03    0.81558E-06   -0.16368E-06  2240   0.164E-02
   1 F= -.38759282E+03 E0= -.38759282E+03  d E =-.565403E-15
  in kB      -0.09795     0.45481     3.48955     0.22541     0.10154    -0.18866
  largest force 65.8 meV/Å
point 11
DAV:  14    -0.387595702569E+03   -0.37257E-06   -0.11526E-06  2080   0.870E-03
   1 F= -.38759570E+03 E0= -.38759570E+03  d E =-.423689E-14
  in kB      -0.01055     0.56122     3.45280     0.21415     0.12813    -0.00050
  largest force 4.6 meV/Å
point 12
DAV:  14    -0.387595147034E+03   -0.36525E-07   -0.41161E-07  2000   0.571E-03
   1 F= -.38759515E+03 E0= -.38759515E+03  d E =-.754485E-15
  in kB      -0.02960     0.59428     3.58694     0.20583     0.05779    -0.03507
  largest force 15.1 meV/Å
point 13
DAV:  14    -0.387595626136E+03   -0.48574E-07   -0.12308E-07  2000   0.304E-03
   1 F= -.38759563E+03 E0= -.38759563E+03  d E =-.268646E-14
  in kB      -0.00424     0.58315     3.48806     0.21736     0.11833    -0.01464
  largest force 8.2 meV/Å
point 14
DAV:  14    -0.387595671288E+03   -0.63592E-08   -0.71974E-08  2000   0.191E-03
   1 F= -.38759567E+03 E0= -.38759567E+03  d E =-.300730E-14
  in kB       0.00510     0.58888     3.48970     0.21912     0.12315    -0.00370
  largest force 6.6 meV/Å
point 15
DAV:  14    -0.387595700258E+03    0.11940E-07   -0.10135E-07  2000   0.361E-03
   1 F= -.38759570E+03 E0= -.38759570E+03  d E =-.722072E-14
  in kB       0.02200     0.56691     3.42227     0.22667     0.16859     0.01924
  largest force 3.7 meV/Å
point 16
DAV:  14    -0.387595700226E+03   -0.30559E-09   -0.16981E-09  1976   0.264E-04
   1 F= -.38759570E+03 E0= -.38759570E+03  d E =-.726194E-14
  in kB       0.02410     0.57017     3.42463     0.22727     0.16812     0.01902
  largest force 3.7 meV/Å
```

The last point's cell, positions and forces are:

```
  volume of cell :      585.44
      direct lattice vectors                 reciprocal lattice vectors
     7.442842000  0.000212700 -0.002690300     0.134354886 -0.031600241 -0.009119893
     1.890984800  8.038634400  0.004414600    -0.000020773  0.124430283 -0.047631513
     1.545546300  3.746671900  9.786952200     0.000036942 -0.000064813  0.102195834

 POSITION                                       TOTAL-FORCE (eV/Angst)
 -----------------------------------------------------------------------------------
      1.11343      1.14421      1.10142        -0.000228      0.000010      0.000150
      3.33651      6.99463      3.24446        -0.000015     -0.000106      0.000359
      9.86407      7.59207      9.44281        -0.000647     -0.000997      0.000703
      7.99706      7.69108      7.34743        -0.001246      0.000629     -0.000424
      8.73546      6.59059      1.12641         0.000602      0.000015      0.000034
      4.31336      4.20342      5.06569        -0.000269      0.000241     -0.000032
     10.11607      9.40358      9.22176         0.000346      0.000612      0.000369
      9.54596      6.79769      7.82498        -0.000779      0.000243      0.000889
      3.95622      6.48606      4.84674        -0.001275      0.000652     -0.001075
      7.75822      8.10815      5.63457         0.000831     -0.002852      0.000310
      2.81669      5.81068      1.99571         0.001076      0.000880     -0.000286
      1.18377      3.06629      1.23752        -0.000895      0.000602     -0.001339
      3.37174      8.79155      2.96403        -0.000620     -0.000510     -0.000616
      6.87449      0.40975      0.59186         0.000673     -0.000541      0.000216
      5.15540      2.86277      3.29005         0.000495      0.000807      0.000141
      4.04876      4.37077      9.48135        -0.000447      0.001450      0.000197
      6.03554      4.46953      6.70672        -0.000255     -0.000317     -0.000434
      6.46482      7.82899      8.63145         0.000700      0.000460      0.000174
      2.27947      3.07418      5.72969        -0.000639      0.000150      0.000273
      7.12848      6.29151      2.40641         0.000225     -0.000586      0.000230
      5.97972      8.61497      2.76009        -0.000185      0.000734      0.000575
      5.27049      8.62731      5.61511         0.000021      0.000271      0.000497
      4.74930      1.72315      0.18871         0.000336      0.000369     -0.000193
      5.07836      6.39271      0.68817        -0.000678     -0.001083      0.000485
      8.71116      4.33401      7.81451         0.000042     -0.000224     -0.000662
      7.32280      2.09076      4.62475         0.001617      0.001216      0.000002
      6.20548      3.93246      1.18763         0.003343     -0.001500      0.000373
      7.55856      5.04747      4.66520        -0.000056      0.000492      0.000040
      5.12680     10.12672      8.05654        -0.003322     -0.001118      0.001251
      8.28712     10.09148      7.47314         0.001248     -0.000002     -0.002207
 -----------------------------------------------------------------------------------
    total drift:                               -0.001083      0.000116     -0.000360
```

Strain 4 is ε₄ = 1.5%.

```
point 1
DAV:  11    -0.387589377042E+03    0.15592E-06   -0.13551E-06  2240   0.837E-03
   1 F= -.38758938E+03 E0= -.38758938E+03  d E =-.190389E-28
  in kB      -3.30237    -2.16356    -1.99976    -1.17034    -7.22654     0.15457
  largest force 229.5 meV/Å
point 2
DAV:  12    -0.387601309092E+03    0.14170E-06   -0.38343E-06  2616   0.155E-02
   1 F= -.38760131E+03 E0= -.38760131E+03  d E =-.215705E-20
  in kB      -3.88541    -2.28202    -2.86624    -0.72193    -2.54583    -0.12852
  largest force 16.6 meV/Å
point 3
DAV:  11    -0.387601444462E+03   -0.43249E-06   -0.40073E-06  2608   0.999E-03
   1 F= -.38760144E+03 E0= -.38760144E+03  d E =-.430345E-14
  in kB      -3.87958    -2.38298    -2.91623    -0.83225    -2.68843    -0.09151
  largest force 9.5 meV/Å
point 4
DAV:  11    -0.387601210823E+03   -0.18039E-06   -0.33310E-06  2560   0.138E-02
   1 F= -.38760121E+03 E0= -.38760121E+03  d E =-.134265E-12
  in kB      -4.02407    -2.42327    -3.04838    -0.84479    -2.84706    -0.08812
  largest force 12.4 meV/Å
point 5
DAV:  14    -0.387601536746E+03   -0.48378E-07   -0.25207E-07  2000   0.339E-03
   1 F= -.38760154E+03 E0= -.38760154E+03  d E =-.131549E-12
  in kB      -3.92058    -2.39023    -2.95154    -0.82394    -2.80247    -0.08672
  largest force 7.5 meV/Å
point 6
DAV:  14    -0.387601515381E+03   -0.31599E-07   -0.30416E-07  2000   0.437E-03
   1 F= -.38760152E+03 E0= -.38760152E+03  d E =-.184835E-12
  in kB      -3.88600    -2.32298    -2.91753    -0.80934    -2.89641    -0.10787
  largest force 10.5 meV/Å
point 7
DAV:  14    -0.387601551316E+03   -0.50873E-07   -0.14716E-07  2000   0.331E-03
   1 F= -.38760155E+03 E0= -.38760155E+03  d E =-.195086E-12
  in kB      -3.88247    -2.25395    -2.87858    -0.79555    -2.77154    -0.16276
  largest force 5.2 meV/Å
point 8
DAV:  14    -0.387601467710E+03   -0.56672E-07   -0.17745E-07  2000   0.411E-03
   1 F= -.38760147E+03 E0= -.38760147E+03  d E =-.221724E-12
  in kB      -3.85839    -2.20775    -2.83779    -0.77977    -2.60311    -0.22379
  largest force 9.8 meV/Å
point 9
DAV:  14    -0.387601559134E+03    0.40454E-08   -0.91352E-08  2000   0.205E-03
   1 F= -.38760156E+03 E0= -.38760156E+03  d E =-.198453E-12
  in kB      -3.86921    -2.25787    -2.87938    -0.79626    -2.70935    -0.16869
  largest force 2.9 meV/Å
point 10
DAV:  14    -0.387601402394E+03   -0.37468E-06   -0.48096E-07  2000   0.682E-03
   1 F= -.38760140E+03 E0= -.38760140E+03  d E =-.935249E-13
  in kB      -3.89998    -2.37542    -2.94536    -0.84398    -2.90722    -0.02235
  largest force 5.5 meV/Å
point 11
DAV:  14    -0.387601402257E+03   -0.38053E-08   -0.59517E-09  1976   0.406E-04
   1 F= -.38760140E+03 E0= -.38760140E+03  d E =-.934492E-13
  in kB      -3.91124    -2.38649    -2.95536    -0.84404    -2.90798    -0.02159
  largest force 6.5 meV/Å
```

The last point's cell, positions and forces are:

```
  volume of cell :      591.32
      direct lattice vectors                 reciprocal lattice vectors
     7.442842000  0.000192300 -0.002715900     0.134354886 -0.031534300 -0.008792187
     1.890984800  8.038667800  0.064749000    -0.000020773  0.124790968 -0.048091131
     1.545546300  3.820815500  9.913910300     0.000036942 -0.000823664  0.101180053

 POSITION                                       TOTAL-FORCE (eV/Angst)
 -----------------------------------------------------------------------------------
      1.11930      1.15309      1.10670         0.000163     -0.000408     -0.000420
      3.32862      7.00854      3.31357         0.000223     -0.002290     -0.002746
      9.87044      7.67922      9.59148        -0.000117      0.000932     -0.001680
      7.99266      7.76125      7.49915         0.001669      0.000753     -0.000226
      8.73211      6.60197      1.18309         0.000064     -0.001520      0.000224
      4.32363      4.22775      5.14882         0.000099     -0.000440     -0.002420
     10.11074      9.49346      9.39574         0.000303      0.002159      0.000442
      9.55683      6.88981      7.96762         0.000636      0.003130      0.003712
      3.94007      6.50743      4.92240        -0.000004     -0.002322      0.002829
      7.73901      8.15985      5.78369        -0.000697      0.001690     -0.000175
      2.81127      5.82273      2.06153         0.000620      0.002027      0.003868
      1.18322      3.07353      1.25499         0.000289     -0.001281      0.000733
      3.37001      8.80411      3.03355         0.000060      0.000109     -0.001335
      6.88385      0.41847      0.57830         0.000727      0.001403     -0.000857
      5.17257      2.88308      3.37244        -0.002993      0.000699      0.001474
      4.05443      4.45089      9.61085        -0.001804      0.000120     -0.000818
      6.03640      4.53096      6.79638        -0.000007      0.001074      0.000608
      6.47099      7.89987      8.79841        -0.000608      0.000085      0.001249
      2.27838      3.10991      5.82095        -0.000620      0.002328      0.002115
      7.11773      6.31011      2.45987        -0.000187      0.000019      0.000408
      5.99174      8.64006      2.87903         0.000541      0.000439      0.002050
      5.24169      8.64921      5.74363        -0.000689     -0.000047     -0.000096
      4.75275      1.71186      0.22360         0.000153      0.001363      0.001679
      5.06452      6.38634      0.73353        -0.003466      0.000259      0.002722
      8.74541      4.40749      7.91217         0.000412     -0.002957     -0.004252
      7.34947      2.10706      4.69798         0.004983     -0.003554     -0.002151
      6.19558      3.92938      1.24078        -0.002215      0.001705     -0.000581
      7.53583      5.07947      4.72999        -0.001272     -0.004779     -0.002580
      5.13205     10.18518      8.20928         0.000855      0.001741     -0.000483
      8.28398     10.15438      7.61655         0.002880     -0.002435     -0.003292
 -----------------------------------------------------------------------------------
    total drift:                                0.000526      0.000829     -0.000088
```

Strain 4 reversed is ε₄ = −1.5%.

```
point 1
DAV:  11    -0.387584320553E+03    0.15577E-06   -0.14686E-06  2240   0.905E-03
   1 F= -.38758432E+03 E0= -.38758432E+03  d E =-.285326E-50
  in kB      -3.50530    -3.57143    -4.19266     1.37481     8.12217    -0.00376
  largest force 243.3 meV/Å
point 2
DAV:  13    -0.387596394454E+03   -0.46509E-06   -0.23635E-06  2480   0.106E-02
   1 F= -.38759639E+03 E0= -.38759639E+03  d E =-.292480E-23
  in kB      -2.80041    -3.72294    -3.52059     0.78747     3.01567     0.22824
  largest force 39.1 meV/Å
point 3
DAV:  13    -0.387596994846E+03    0.17567E-06   -0.23492E-06  2320   0.112E-02
   1 F= -.38759699E+03 E0= -.38759699E+03  d E =-.203819E-15
  in kB      -3.05854    -3.75855    -3.61315     1.01346     3.37726     0.29656
  largest force 27.5 meV/Å
point 4
DAV:  11    -0.387597637887E+03    0.27937E-06   -0.67929E-06  3144   0.126E-02
   1 F= -.38759764E+03 E0= -.38759764E+03  d E =-.210198E-16
  in kB      -2.95291    -3.74152    -3.65710     0.95376     3.55009     0.28215
  largest force 4.2 meV/Å
point 5
DAV:  14    -0.387597745561E+03   -0.20482E-07   -0.29074E-07  2000   0.445E-03
   1 F= -.38759775E+03 E0= -.38759775E+03  d E =-.430684E-17
  in kB      -2.89837    -3.79486    -3.59619     0.92253     3.41025     0.33415
  largest force 4.4 meV/Å
point 6
DAV:  14    -0.387595254916E+03   -0.43958E-06   -0.28377E-06  2360   0.122E-02
   1 F= -.38759525E+03 E0= -.38759525E+03  d E =-.213676E-22
  in kB      -2.34100    -3.82024    -3.12913     0.77613     2.49277     0.57950
  largest force 28.2 meV/Å
point 7
DAV:  14    -0.387597727693E+03   -0.18164E-06   -0.13045E-06  2080   0.931E-03
   1 F= -.38759773E+03 E0= -.38759773E+03  d E =-.202024E-18
  in kB      -2.72410    -3.79737    -3.44438     0.87256     3.16382     0.42892
  largest force 5.6 meV/Å
point 8
DAV:  14    -0.387597197807E+03   -0.15047E-06   -0.97979E-07  2000   0.550E-03
   1 F= -.38759720E+03 E0= -.38759720E+03  d E =-.352055E-20
  in kB      -2.48542    -3.76605    -3.26946     0.80796     2.90193     0.51346
  largest force 9.5 meV/Å
point 9
DAV:  14    -0.387597652499E+03   -0.10319E-06   -0.83826E-07  2000   0.707E-03
   1 F= -.38759765E+03 E0= -.38759765E+03  d E =-.729952E-19
  in kB      -2.65637    -3.78649    -3.39464     0.85332     3.11343     0.43087
  largest force 7.4 meV/Å
point 10
DAV:  14    -0.387597718314E+03    0.11401E-07   -0.20339E-07  2000   0.468E-03
   1 F= -.38759772E+03 E0= -.38759772E+03  d E =-.160958E-18
  in kB      -2.70208    -3.78642    -3.42892     0.86659     3.15936     0.42642
  largest force 5.6 meV/Å
point 11
DAV:  14    -0.387597719216E+03   -0.44332E-07   -0.13649E-07  2000   0.339E-03
   1 F= -.38759772E+03 E0= -.38759772E+03  d E =-.189325E-18
  in kB      -2.74155    -3.78281    -3.47095     0.86942     3.25631     0.39427
  largest force 10.6 meV/Å
point 12
DAV:  14    -0.387597650847E+03   -0.65280E-07   -0.33412E-07  2000   0.282E-03
   1 F= -.38759765E+03 E0= -.38759765E+03  d E =-.424489E-18
  in kB      -2.79141    -3.73592    -3.53220     0.88220     3.35590     0.37071
  largest force 12.4 meV/Å
point 13
DAV:  14    -0.387597773862E+03    0.32363E-07   -0.11359E-07  2000   0.372E-03
   1 F= -.38759777E+03 E0= -.38759777E+03  d E =-.286492E-18
  in kB      -2.75447    -3.75245    -3.49827     0.87317     3.26716     0.40467
  largest force 3.3 meV/Å
point 14
DAV:  14    -0.387597773868E+03    0.74942E-09   -0.15914E-09  1848   0.267E-04
   1 F= -.38759777E+03 E0= -.38759777E+03  d E =-.286542E-18
  in kB      -2.75633    -3.75454    -3.49989     0.87323     3.26707     0.40447
  largest force 2.4 meV/Å
```

The last point's cell, positions and forces are:

```
  volume of cell :      591.32
      direct lattice vectors                 reciprocal lattice vectors
     7.442842000  0.000233100 -0.002719100     0.134354886 -0.031669738 -0.009266218
     1.890984800  8.038601000 -0.055830600    -0.000020773  0.124083598 -0.046224570
     1.545546300  3.672528300  9.857710300     0.000036942  0.000694030  0.101179080

 POSITION                                       TOTAL-FORCE (eV/Angst)
 -----------------------------------------------------------------------------------
      1.11421      1.12020      1.10852         0.000504     -0.000077     -0.000181
      3.33727      6.98208      3.21824        -0.000173      0.000585      0.000132
      9.86037      7.48906      9.48548         0.000300      0.000005      0.000046
      8.01200      7.62366      7.37845         0.000399      0.000101     -0.000821
      8.72521      6.57024      1.09565         0.000634      0.000378      0.000330
      4.30758      4.18031      5.09142         0.000197      0.000038      0.000820
     10.10965      9.30251      9.26411        -0.000437     -0.000071     -0.000134
      9.54258      6.69712      7.86610        -0.000763      0.001126     -0.000577
      3.96604      6.47130      4.82201        -0.001035      0.000401     -0.000151
      7.80375      8.07685      5.66710        -0.000454     -0.000082      0.001577
      2.79951      5.79266      1.98066        -0.000247      0.000227     -0.000550
      1.16897      3.04681      1.21869         0.000361      0.000207     -0.000751
      3.37724      8.77907      2.91934        -0.000377      0.000333     -0.000412
      6.87076      0.38676      0.61332         0.000036      0.000173     -0.000054
      5.17288      2.84592      3.31666        -0.000347      0.000474     -0.000570
      4.04717      4.26152      9.55846         0.000495      0.000550      0.000179
      6.03716      4.42791      6.73770         0.001022     -0.000302     -0.000728
      6.47366      7.74834      8.65778        -0.000330      0.000274      0.000478
      2.30038      3.02056      5.79592         0.000028     -0.000040     -0.000947
      7.10041      6.28343      2.35907         0.000060      0.000344      0.000345
      5.98214      8.62331      2.68780        -0.000043      0.000181      0.000160
      5.32573      8.60134      5.56780        -0.000549     -0.000051     -0.000889
      4.75330      1.70430      0.13361        -0.000775      0.000129      0.000398
      5.04014      6.34526      0.63251         0.000469      0.000184      0.000208
      8.69656      4.22909      7.90543        -0.001466     -0.000632      0.000612
      7.36185      2.15948      4.64234         0.000015     -0.000581      0.000842
      6.17868      3.90162      1.17710        -0.001341     -0.000365      0.001190
      7.46121      5.16155      4.68612         0.001156     -0.001929     -0.000966
      5.11203     10.02364      8.05105         0.001027     -0.000114      0.000263
      8.34682     10.04471      7.45307         0.001635     -0.001469      0.000151
 -----------------------------------------------------------------------------------
    total drift:                               -0.001162     -0.000470      0.000593
```

Strain 5 is ε₅ = 1.5%.

```
point 1
DAV:  11    -0.387590577144E+03    0.83506E-07   -0.13761E-06  2240   0.853E-03
   1 F= -.38759058E+03 E0= -.38759058E+03  d E =-.871894E-29
  in kB      -3.85082    -4.14934    -4.99380     0.30223     0.53341    -6.41043
  largest force 195.8 meV/Å
point 2
DAV:  12    -0.387601958034E+03    0.13781E-05   -0.11686E-05  4472   0.336E-02
   1 F= -.38760196E+03 E0= -.38760196E+03  d E =-.796796E-25
  in kB      -3.74587    -4.58980    -3.16573    -0.02918     0.14345    -1.79527
  largest force 19.1 meV/Å
point 3
DAV:  12    -0.387602211054E+03   -0.40108E-06   -0.16423E-06  2232   0.131E-02
   1 F= -.38760221E+03 E0= -.38760221E+03  d E =-.179384E-19
  in kB      -3.89438    -4.10441    -3.10511     0.15332     0.24576    -1.98831
  largest force 17.5 meV/Å
point 4
DAV:  10    -0.387602651108E+03   -0.32830E-06   -0.10982E-06  2256   0.737E-03
   1 F= -.38760265E+03 E0= -.38760265E+03  d E =-.308622E-16
  in kB      -3.90727    -4.21555    -3.19502     0.09565     0.19699    -2.17253
  largest force 5.9 meV/Å
point 5
DAV:  14    -0.387602694903E+03   -0.31272E-07   -0.21377E-07  2000   0.469E-03
   1 F= -.38760269E+03 E0= -.38760269E+03  d E =-.168219E-16
  in kB      -3.78295    -4.27184    -3.13899     0.06267     0.10910    -2.06419
  largest force 4.3 meV/Å
point 6
DAV:  14    -0.387602726260E+03    0.87311E-10   -0.67534E-08  2000   0.205E-03
   1 F= -.38760273E+03 E0= -.38760273E+03  d E =-.178838E-16
  in kB      -3.79434    -4.24273    -3.11501     0.07465     0.11914    -2.03658
  largest force 2.8 meV/Å
point 7
DAV:  14    -0.387602614760E+03   -0.47694E-07   -0.23355E-07  2000   0.255E-03
   1 F= -.38760261E+03 E0= -.38760261E+03  d E =-.129609E-16
  in kB      -3.81203    -4.12400    -3.02473     0.09899     0.13884    -2.01040
  largest force 8.4 meV/Å
point 8
DAV:  14    -0.387602728813E+03   -0.56811E-07   -0.22353E-07  2000   0.519E-03
   1 F= -.38760273E+03 E0= -.38760273E+03  d E =-.160824E-16
  in kB      -3.78288    -4.19871    -3.07693     0.07906     0.12041    -2.03633
  largest force 3.3 meV/Å
point 9
DAV:  14    -0.387602727412E+03   -0.11714E-08   -0.48096E-08  1984   0.169E-03
   1 F= -.38760273E+03 E0= -.38760273E+03  d E =-.199739E-16
  in kB      -3.79998    -4.22753    -3.09428     0.07527     0.12140    -2.03877
  largest force 1.0 meV/Å
point 10
DAV:  14    -0.387602727423E+03    0.29831E-09   -0.40173E-09  1880   0.324E-04
   1 F= -.38760273E+03 E0= -.38760273E+03  d E =-.200395E-16
  in kB      -3.80321    -4.23026    -3.09745     0.07536     0.12141    -2.03886
  largest force 1.1 meV/Å
```

The last point's cell, positions and forces are:

```
  volume of cell :      591.32
      direct lattice vectors                 reciprocal lattice vectors
     7.442821600  0.000212700  0.053103800     0.134430163 -0.031600241 -0.010036921
     1.891018200  8.038634400  0.018641600     0.000332910  0.124430283 -0.047157695
     1.619689900  3.746671900  9.897401900    -0.000721902 -0.000064814  0.101179290

 POSITION                                       TOTAL-FORCE (eV/Angst)
 -----------------------------------------------------------------------------------
      1.12336      1.13864      1.11530         0.000226      0.000132     -0.000032
      3.34803      6.99717      3.28520         0.000096      0.000308     -0.000149
      9.93834      7.58759      9.60739         0.000012      0.000021      0.000034
      8.07165      7.69234      7.49808        -0.000328      0.000238      0.000327
      8.73068      6.58650      1.20644        -0.000084      0.000198     -0.000215
      4.35283      4.20247      5.15349        -0.000094      0.000033     -0.000166
     10.19092      9.40179      9.40454        -0.000093      0.000214     -0.000193
      9.62170      6.79998      7.98309         0.000045     -0.000044     -0.000067
      3.99440      6.48798      4.88318         0.000217      0.000107      0.000161
      7.82930      8.10634      5.78402        -0.000006     -0.000015     -0.000157
      2.80162      5.80875      2.04873         0.000114     -0.000199     -0.000234
      1.17926      3.06281      1.23749         0.000025      0.000124      0.000068
      3.38429      8.79459      2.99823         0.000107      0.000137      0.000009
      6.88398      0.40508      0.65823         0.000031     -0.000028     -0.000093
      5.21037      2.84909      3.39195        -0.000085      0.000175     -0.000019
      4.13210      4.35704      9.60696        -0.000151      0.000303      0.000114
      6.08450      4.47469      6.79666         0.000103      0.000065     -0.000129
      6.54157      7.82352      8.78682         0.000172      0.000114     -0.000274
      2.33285      3.05377      5.83940        -0.000016      0.000054     -0.000119
      7.09929      6.29692      2.45488         0.000192      0.000054      0.000168
      5.99396      8.63960      2.83219         0.000122     -0.000192      0.000281
      5.33626      8.60744      5.70050        -0.000376     -0.000775     -0.000344
      4.75973      1.70011      0.21411        -0.000069      0.000066      0.000395
      5.05509      6.36324      0.70416        -0.000658     -0.000811      0.000085
      8.77890      4.32592      7.98588         0.000423      0.000088      0.000211
      7.38656      2.14015      4.75365         0.000401      0.000506      0.000528
      6.18489      3.91338      1.24935         0.000060      0.000073      0.000154
      7.53169      5.13593      4.74566         0.000082      0.000432     -0.000176
      5.20158     10.10980      8.16194        -0.000332     -0.001042      0.000053
      8.37348     10.10594      7.62416        -0.000137     -0.000333     -0.000223
 -----------------------------------------------------------------------------------
    total drift:                               -0.000816     -0.000925      0.001450
```

Strain 5 reversed is ε₅ = −1.5%.

```
point 1
DAV:  11    -0.387590347654E+03    0.17287E-06   -0.14552E-06  2240   0.891E-03
   1 F= -.38759035E+03 E0= -.38759035E+03  d E =-.613276E-15
  in kB      -2.77995    -1.80058    -1.11294    -0.10188     0.37345     6.49316
  largest force 184.8 meV/Å
point 2
DAV:  12    -0.387601681003E+03   -0.11091E-06   -0.19673E-06  2576   0.123E-02
   1 F= -.38760168E+03 E0= -.38760168E+03  d E =-.321153E-13
  in kB      -2.93165    -1.68288    -3.22048     0.13232     0.57460     1.92988
  largest force 20.2 meV/Å
point 3
DAV:  10    -0.387602118861E+03    0.14931E-05   -0.49150E-06  2936   0.315E-02
   1 F= -.38760212E+03 E0= -.38760212E+03  d E =-.731158E-13
  in kB      -3.02007    -2.08416    -3.45411     0.04011     0.56533     2.20673
  largest force 11.8 meV/Å
point 4
DAV:  12    -0.387599692835E+03   -0.59798E-06   -0.92144E-06  3912   0.283E-02
   1 F= -.38759969E+03 E0= -.38759969E+03  d E =-.508994E-12
  in kB      -3.25281    -2.62674    -3.73369    -0.09592     0.51511     2.60133
  largest force 30.9 meV/Å
point 5
DAV:  14    -0.387602022429E+03    0.66691E-07   -0.13602E-06  2000   0.915E-03
   1 F= -.38760202E+03 E0= -.38760202E+03  d E =-.199022E-12
  in kB      -3.04616    -2.08477    -3.41412     0.01147     0.56010     2.36178
  largest force 4.9 meV/Å
point 6
DAV:  14    -0.387602123616E+03   -0.82357E-07   -0.31272E-07  2000   0.388E-03
   1 F= -.38760212E+03 E0= -.38760212E+03  d E =-.111494E-12
  in kB      -3.02622    -2.03719    -3.41460     0.03027     0.54145     2.29125
  largest force 8.2 meV/Å
point 7
DAV:  14    -0.387602107925E+03   -0.19209E-08   -0.45524E-08  2000   0.158E-03
   1 F= -.38760211E+03 E0= -.38760211E+03  d E =-.126948E-12
  in kB      -3.00242    -1.88449    -3.29740     0.03100     0.49188     2.40570
  largest force 12.2 meV/Å
point 8
DAV:  14    -0.387602205904E+03   -0.99571E-07   -0.20794E-07  2000   0.358E-03
   1 F= -.38760221E+03 E0= -.38760221E+03  d E =-.143081E-12
  in kB      -2.97939    -1.91358    -3.28179     0.05034     0.56734     2.29426
  largest force 4.7 meV/Å
point 9
DAV:  14    -0.387602164435E+03   -0.16356E-07   -0.25716E-07  2000   0.545E-03
   1 F= -.38760216E+03 E0= -.38760216E+03  d E =-.192681E-12
  in kB      -2.98070    -1.93635    -3.31607     0.09109     0.67454     2.14948
  largest force 8.3 meV/Å
point 10
DAV:  14    -0.387602218867E+03   -0.74724E-08   -0.12893E-07  2000   0.225E-03
   1 F= -.38760222E+03 E0= -.38760222E+03  d E =-.164286E-12
  in kB      -3.00646    -1.95994    -3.36522     0.06431     0.61867     2.18090
  largest force 3.6 meV/Å
point 11
DAV:  14    -0.387602084302E+03   -0.26019E-07   -0.24184E-07  2000   0.385E-03
   1 F= -.38760208E+03 E0= -.38760208E+03  d E =-.110994E-12
  in kB      -3.06194    -1.94173    -3.37705     0.02764     0.52588     2.32600
  largest force 8.9 meV/Å
point 12
DAV:  14    -0.387602230191E+03   -0.16429E-07   -0.12162E-07  2000   0.290E-03
   1 F= -.38760223E+03 E0= -.38760223E+03  d E =-.147188E-12
  in kB      -3.02228    -1.94816    -3.35257     0.05356     0.58956     2.23780
  largest force 4.4 meV/Å
point 13
DAV:  14    -0.387602230145E+03   -0.50932E-09   -0.26886E-09  1832   0.408E-04
   1 F= -.38760223E+03 E0= -.38760223E+03  d E =-.147276E-12
  in kB      -3.02043    -1.94594    -3.35037     0.05389     0.58966     2.23781
  largest force 1.6 meV/Å
```

The last point's cell, positions and forces are:

```
  volume of cell :      591.32
      direct lattice vectors                 reciprocal lattice vectors
     7.442862400  0.000212700 -0.058538800     0.134294724 -0.031600242 -0.008021483
     1.890951400  8.038634400 -0.009723200    -0.000374458  0.124430283 -0.047158006
     1.471402700  3.746671900  9.874218700     0.000795791 -0.000064813  0.101179844

 POSITION                                       TOTAL-FORCE (eV/Angst)
 -----------------------------------------------------------------------------------
      1.11005      1.13874      1.09707         0.000780     -0.000283      0.000005
      3.32010      6.99321      3.24201         0.000189      0.000672     -0.000167
      9.79048      7.58388      9.46782         0.000318     -0.000116      0.000149
      7.92682      7.69796      7.38207        -0.000536      0.000326      0.000589
      8.73071      6.58699      1.06973        -0.000224     -0.000020      0.000576
      4.27756      4.20558      5.08582        -0.000441     -0.000089     -0.000165
     10.02931      9.39674      9.25301        -0.000228      0.000327      0.000110
      9.47203      6.79068      7.84954         0.000324      0.000267      0.000073
      3.90383      6.49039      4.85960         0.000662      0.000037      0.000659
      7.70134      8.13855      5.67024         0.000123     -0.000242     -0.000081
      2.81718      5.80856      1.98499         0.000058     -0.000453     -0.000117
      1.16966      3.06133      1.23507        -0.000059     -0.000190      0.000320
      3.36671      8.78916      2.95062         0.000238     -0.000033      0.000368
      6.87157      0.40179      0.53116        -0.000268     -0.000086     -0.000134
      5.13848      2.87959      3.29850        -0.000106      0.000089      0.000234
      3.97005      4.36541      9.55763        -0.001094      0.000097      0.000145
      5.98915      4.48809      6.73305         0.000266     -0.000302      0.000513
      6.39888      7.82932      8.67402         0.000468     -0.000136     -0.000422
      2.24165      3.08109      5.77427         0.000198      0.000474      0.000336
      7.12957      6.29734      2.37046         0.000418     -0.000002     -0.000407
      5.98438      8.62127      2.74616        -0.000447      0.000342     -0.000300
      5.21482      8.63834      5.62098        -0.000618      0.000099     -0.000432
      4.74606      1.72136      0.15748         0.000062      0.000088      0.000519
      5.06403      6.38713      0.66569        -0.001118     -0.000629      0.000152
      8.65875      4.31111      7.82898        -0.000259     -0.000241     -0.000181
      7.31779      2.08072      4.59196         0.000992     -0.000738     -0.001021
      6.18457      3.92759      1.17111        -0.000442     -0.000348      0.000115
      7.47961      5.04539      4.64907        -0.000544     -0.001111     -0.000571
      5.05579     10.11183      8.09881         0.000668      0.000781     -0.000696
      8.25642     10.09942      7.44899         0.000621      0.001419     -0.000170
 -----------------------------------------------------------------------------------
    total drift:                               -0.003696      0.000649     -0.000792
```

Strain 6 is ε₆ = 1.5%.

```
point 1
DAV:  11    -0.387594161005E+03    0.14307E-06   -0.14567E-06  2240   0.896E-03
   1 F= -.38759416E+03 E0= -.38759416E+03  d E =-.875212E-26
  in kB      -2.63574    -2.88662    -3.16530    -5.05423    -0.81432     0.27498
  largest force 188.0 meV/Å
point 2
DAV:  11    -0.387600555102E+03    0.68037E-06   -0.12923E-05  4392   0.409E-02
   1 F= -.38760056E+03 E0= -.38760056E+03  d E =-.167468E-16
  in kB      -3.79855    -2.90800    -3.53672    -2.40648    -0.23745     0.01579
  largest force 17.2 meV/Å
point 3
DAV:  11    -0.387600355314E+03    0.33404E-07   -0.28322E-06  2336   0.153E-02
   1 F= -.38760036E+03 E0= -.38760036E+03  d E =-.665937E-15
  in kB      -3.70278    -2.72062    -3.41956    -2.25753    -0.33129    -0.05051
  largest force 16.5 meV/Å
point 4
DAV:  11    -0.387600770521E+03    0.97755E-06   -0.31541E-06  2352   0.193E-02
   1 F= -.38760077E+03 E0= -.38760077E+03  d E =-.358332E-14
  in kB      -3.71966    -2.93321    -3.45752    -2.44893    -0.32845     0.06048
  largest force 10.9 meV/Å
point 5
DAV:  14    -0.387600792385E+03   -0.46071E-07   -0.30761E-07  2000   0.395E-03
   1 F= -.38760079E+03 E0= -.38760079E+03  d E =-.254371E-14
  in kB      -3.62785    -3.00405    -3.38860    -2.56715    -0.50603     0.12132
  largest force 20.1 meV/Å
point 6
DAV:  14    -0.387600881452E+03    0.30377E-07   -0.52889E-07  2000   0.635E-03
   1 F= -.38760088E+03 E0= -.38760088E+03  d E =-.185576E-14
  in kB      -3.62967    -2.91611    -3.36430    -2.59172    -0.57977     0.06525
  largest force 13.4 meV/Å
point 7
DAV:  14    -0.387600567181E+03    0.60259E-07   -0.30955E-07  2000   0.458E-03
   1 F= -.38760057E+03 E0= -.38760057E+03  d E =-.445966E-15
  in kB      -3.74261    -2.86802    -3.40266    -2.61843    -0.63032     0.00101
  largest force 13.3 meV/Å
point 8
DAV:  14    -0.387600949049E+03    0.28645E-07   -0.26874E-07  2000   0.680E-03
   1 F= -.38760095E+03 E0= -.38760095E+03  d E =-.175124E-14
  in kB      -3.71175    -2.93141    -3.39102    -2.58840    -0.53268     0.06458
  largest force 4.6 meV/Å
point 9
DAV:  14    -0.387600920518E+03    0.91604E-08   -0.54151E-08  2000   0.173E-03
   1 F= -.38760092E+03 E0= -.38760092E+03  d E =-.930177E-15
  in kB      -3.65148    -2.86603    -3.35763    -2.59838    -0.59066     0.06176
  largest force 6.0 meV/Å
point 10
DAV:  14    -0.387600920500E+03   -0.58935E-09   -0.16050E-09  1904   0.262E-04
   1 F= -.38760092E+03 E0= -.38760092E+03  d E =-.931867E-15
  in kB      -3.65233    -2.86700    -3.35832    -2.59835    -0.59084     0.06168
  largest force 6.9 meV/Å
```

The last point's cell, positions and forces are:

```
  volume of cell :      591.32
      direct lattice vectors                 reciprocal lattice vectors
     7.442843600  0.056034000 -0.002717500     0.134599459 -0.032609738 -0.009028694
     1.951274600  8.052816800  0.004459200    -0.000954054  0.124437438 -0.047155198
     1.573646300  3.758263500  9.885810300     0.000037430 -0.000065094  0.101173875

 POSITION                                       TOTAL-FORCE (eV/Angst)
 -----------------------------------------------------------------------------------
      1.12618      1.14274      1.10413        -0.000088     -0.000233      0.000164
      3.38820      7.01507      3.26352         0.001319      0.000558     -0.000292
      9.92536      7.66245      9.54284         0.000105     -0.000272     -0.000125
      8.05922      7.75891      7.44653         0.001096      0.001702      0.000351
      8.78208      6.65372      1.14235        -0.000294     -0.000150      0.000830
      4.34674      4.24044      5.12676         0.000259      0.000612      0.000196
     10.18296      9.47488      9.33248         0.000326      0.000439     -0.000461
      9.60841      6.86486      7.92419         0.002578      0.001603     -0.002514
      3.99737      6.52407      4.87608        -0.000132      0.000191      0.000455
      7.82512      8.19361      5.73573         0.000403     -0.002177     -0.000541
      2.86178      5.82264      2.02176        -0.001152      0.000166      0.000333
      1.19881      3.06683      1.24125        -0.000551      0.000477     -0.000003
      3.44533      8.81017      2.97012        -0.000075      0.000554      0.000091
      6.88187      0.45924      0.60008        -0.000116     -0.000296     -0.000303
      5.19417      2.90906      3.34314         0.000278      0.000173     -0.000086
      4.09068      4.38249      9.58187        -0.000466      0.000781     -0.001171
      6.07650      4.52707      6.75971        -0.000873     -0.000910     -0.000351
      6.52547      7.87736      8.73332        -0.000130     -0.000654     -0.000360
      2.30890      3.11018      5.79814         0.000007     -0.000945      0.000103
      7.16058      6.35839      2.41143         0.000324     -0.000835     -0.000803
      6.05687      8.69826      2.78936        -0.000556      0.000122      0.001170
      5.32955      8.65962      5.65265        -0.005476     -0.003270      0.002705
      4.75054      1.75971      0.17825        -0.001117     -0.000840      0.001236
      5.10368      6.39397      0.67377        -0.000706      0.000257      0.000965
      8.73945      4.39589      7.91681         0.001710      0.000735      0.000259
      7.36919      2.14328      4.67549        -0.000314      0.001289     -0.001416
      6.21994      3.95585      1.21537        -0.001351     -0.000243     -0.000473
      7.54516      5.11303      4.67703         0.001529     -0.000168     -0.000619
      5.18982     10.15637      8.12066         0.002021      0.001257     -0.000195
      8.39260     10.16127      7.53400         0.001441      0.000075      0.000854
 -----------------------------------------------------------------------------------
    total drift:                                0.000713      0.000457     -0.000847
```

Strain 6 reversed is ε₆ = −1.5%.

```
point 1
DAV:  11    -0.387593379306E+03    0.14254E-06   -0.14978E-06  2240   0.923E-03
   1 F= -.38759338E+03 E0= -.38759338E+03  d E =-.826176E-22
  in kB      -4.07205    -2.94545    -3.24748     5.26519     1.73963    -0.13623
  largest force 181.4 meV/Å
point 2
DAV:  12    -0.387600381463E+03   -0.59877E-06   -0.40346E-06  2688   0.268E-02
   1 F= -.38760038E+03 E0= -.38760038E+03  d E =-.225801E-14
  in kB      -3.19515    -3.17706    -3.11193     2.61923     1.22465     0.12477
  largest force 14.6 meV/Å
point 3
DAV:  11    -0.387599756208E+03   -0.10896E-05   -0.27766E-06  2504   0.203E-02
   1 F= -.38759976E+03 E0= -.38759976E+03  d E =-.408936E-14
  in kB      -2.99597    -3.36339    -3.02100     2.22758     0.96667     0.15277
  largest force 23.8 meV/Å
point 4
DAV:  11    -0.387600444065E+03   -0.17889E-06   -0.14863E-06  2272   0.102E-02
   1 F= -.38760044E+03 E0= -.38760044E+03  d E =-.541337E-13
  in kB      -3.12884    -3.15737    -3.00226     2.60664     1.20369     0.04240
  largest force 10.0 meV/Å
point 5
DAV:  14    -0.387600505538E+03    0.35652E-09   -0.95630E-08  2000   0.235E-03
   1 F= -.38760051E+03 E0= -.38760051E+03  d E =-.147014E-12
  in kB      -3.16445    -3.13040    -3.02593     2.67783     1.24240     0.02685
  largest force 5.5 meV/Å
point 6
DAV:  14    -0.387600473280E+03   -0.12081E-06   -0.38046E-07  2000   0.362E-03
   1 F= -.38760047E+03 E0= -.38760047E+03  d E =-.246610E-12
  in kB      -3.13266    -3.07608    -2.99593     2.78346     1.26645     0.08745
  largest force 3.4 meV/Å
point 7
DAV:  14    -0.387600239398E+03   -0.53638E-07   -0.18116E-07  2000   0.264E-03
   1 F= -.38760024E+03 E0= -.38760024E+03  d E =-.349872E-12
  in kB      -3.05930    -2.93856    -2.90133     2.84929     1.29874     0.10421
  largest force 8.5 meV/Å
point 8
DAV:  14    -0.387600468870E+03   -0.15044E-06   -0.28960E-07  2000   0.284E-03
   1 F= -.38760047E+03 E0= -.38760047E+03  d E =-.308986E-12
  in kB      -3.12704    -3.04778    -2.97531     2.77759     1.27857     0.08427
  largest force 7.8 meV/Å
point 9
DAV:  14    -0.387600487399E+03   -0.27721E-08   -0.76608E-08  2000   0.235E-03
   1 F= -.38760049E+03 E0= -.38760049E+03  d E =-.252775E-12
  in kB      -3.10280    -2.99013    -2.93221     2.74957     1.28671     0.07666
  largest force 4.9 meV/Å
point 10
DAV:  14    -0.387600494603E+03    0.98880E-08   -0.16122E-07  2000   0.420E-03
   1 F= -.38760049E+03 E0= -.38760049E+03  d E =-.134705E-12
  in kB      -3.11864    -2.98315    -2.94405     2.74085     1.24440     0.07124
  largest force 5.6 meV/Å
point 11
DAV:  14    -0.387600399602E+03   -0.43343E-07   -0.30190E-07  2000   0.305E-03
   1 F= -.38760040E+03 E0= -.38760040E+03  d E =-.503308E-13
  in kB      -3.14420    -3.00309    -2.96987     2.74585     1.17674     0.07317
  largest force 3.4 meV/Å
point 12
DAV:  14    -0.387600399523E+03    0.20373E-09   -0.11092E-09  1976   0.481E-04
   1 F= -.38760040E+03 E0= -.38760040E+03  d E =-.508001E-13
  in kB      -3.14890    -3.00850    -2.97451     2.74588     1.17652     0.07293
  largest force 7.0 meV/Å
```

The last point's cell, positions and forces are:

```
  volume of cell :      591.32
      direct lattice vectors                 reciprocal lattice vectors
     7.442840400 -0.055608600 -0.002717500     0.134125429 -0.030594300 -0.009028695
     1.830695000  8.024452000  0.004459200     0.000912505  0.124437127 -0.047155198
     1.517446300  3.735080300  9.885810300     0.000036458 -0.000064540  0.101173875

 POSITION                                       TOTAL-FORCE (eV/Angst)
 -----------------------------------------------------------------------------------
      1.11173      1.13162      1.10825         0.000230     -0.000289     -0.000028
      3.28261      6.97569      3.26625         0.000410     -0.000359     -0.000500
      9.80327      7.50790      9.53429        -0.000052     -0.000024     -0.000017
      7.93888      7.63413      7.43730         0.001027     -0.000115     -0.000706
      8.67751      6.51932      1.13830        -0.000294     -0.000333      0.000650
      4.28599      4.17239      5.11746        -0.000510     -0.000126     -0.000229
     10.03426      9.32373      9.32862        -0.000485     -0.000229      0.000261
      9.48355      6.72520      7.91085        -0.000097     -0.000160     -0.000004
      3.90989      6.45894      4.86833         0.000724      0.000366      0.000001
      7.70879      8.06090      5.72369         0.000553     -0.000199     -0.000056
      2.75394      5.79345      2.01832        -0.000437     -0.000025      0.000820
      1.15751      3.05452      1.23089        -0.000024     -0.000282     -0.000426
      3.31148      8.77305      2.97840         0.000166     -0.000082      0.000154
      6.87491      0.34742      0.59493        -0.000836      0.000060      0.000572
      5.15767      2.82263      3.35326        -0.000228     -0.000141     -0.000227
      4.01218      4.33009      9.58320        -0.001387     -0.001901     -0.001835
      5.99953      4.44093      6.77477        -0.000440     -0.000285     -0.000010
      6.41306      7.77422      8.73025        -0.000464      0.000235     -0.000312
      2.26510      3.03279      5.81686         0.000246      0.001165      0.001038
      7.06185      6.23756      2.41236        -0.000799     -0.000343     -0.000398
      5.92649      8.56939      2.78019        -0.000913     -0.001717      0.000285
      5.23081      8.60268      5.65670        -0.002702     -0.001742      0.000565
      4.75746      1.65580      0.17743        -0.000427      0.000576      0.002580
      5.00899      6.33755      0.68482         0.000574      0.003636      0.001568
      8.68737      4.24388      7.90272         0.001319     -0.001298     -0.001086
      7.34379      2.07940      4.66514        -0.000030      0.000587     -0.000070
      6.15614      3.87371      1.20623        -0.003907      0.002158     -0.000146
      7.45617      5.06630      4.71149         0.001461     -0.000174      0.000511
      5.04127     10.05463      8.14155         0.006093      0.002461     -0.002281
      8.23583     10.04580      7.53593         0.001229     -0.001419     -0.000671
 -----------------------------------------------------------------------------------
    total drift:                               -0.001296      0.000094      0.002467
```

### From the stresses to their changes

With a finite basis, VASP's normal stresses carry an offset, which its energies don't, and which falls as one over the volume. It can be read from any strain that changes the volume, provided that both its cells settled and stayed in the same state. Between the two signs, Simpson's rule gives the work per volume as (σ₊ + 4σ₀ + σ₋)·ε/3, and the excess of that over the rise in energy per volume, divided by the change in relative volume, is the offset.

| strain | work (MPa) | rise in energy (MPa) | change in relative volume | offset (GPa) |
| --- | --- | --- | --- | --- |
| 1 | 6.85 | 0.11 | 0.020 | 0.337 |
| 2 | 6.09 | -0.61 | 0.020 | 0.335 |
| 3 | 6.48 | -0.28 | 0.020 | 0.338 |

Their median, 0.337 GPa, times the unstrained volume over the cell's own, is taken off every normal stress from here on. The values span 0.003 GPa. That leaves the unstrained cell with a stress of 0.018 -0.026 -0.002 -0.046 -0.005 -0.011 GPa.

Strain 1. Less the offset, the relaxed stress is 0.595 0.284 0.297 0.008 0.019 0.012 GPa, and the opposite strain's -0.635 -0.372 -0.364 -0.059 -0.036 -0.023. Half their difference is 0.615 0.328 0.330 0.034 0.028 0.018 GPa. From the first points, with the atoms clamped, it is 1.177 0.396 0.510 -0.006 0.036 -0.048 GPa. The atoms relaxed away from where the strain put them. Taking half the difference between the two signs, the root mean square and the largest shift of each element are, in mÅ: B 6.8 and 9.9; Al 9.8 and 9.8; S 19.2 and 31.7; Se 15.8 and 19.7; Ag 32.6 and 51.7.

Strain 2. Less the offset, the relaxed stress is 0.325 0.861 0.332 -0.088 0.061 -0.012 GPa, and the opposite strain's -0.329 -0.950 -0.374 0.007 -0.088 -0.006. Half their difference is 0.327 0.905 0.353 -0.048 0.075 -0.003 GPa. From the first points, with the atoms clamped, it is 0.395 1.643 0.520 -0.047 0.079 -0.002 GPa. The atoms relaxed away from where the strain put them. Taking half the difference between the two signs, the root mean square and the largest shift of each element are, in mÅ: B 14.8 and 23.8; Al 11.8 and 11.8; S 24.2 and 42.9; Se 20.9 and 26.6; Ag 29.3 and 56.2.

Strain 3. Less the offset, the relaxed stress is 0.324 0.301 0.616 -0.059 -0.016 0.003 GPa, and the opposite strain's -0.343 -0.397 -0.683 -0.017 -0.002 -0.023. Half their difference is 0.333 0.349 0.649 -0.021 -0.007 0.013 GPa. From the first points, with the atoms clamped, it is 0.509 0.520 1.622 -0.073 0.129 -0.003 GPa. The atoms relaxed away from where the strain put them. Taking half the difference between the two signs, the root mean square and the largest shift of each element are, in mÅ: B 12.8 and 21.2; Al 5.4 and 5.4; S 21.9 and 43.9; Se 21.0 and 29.9; Ag 33.0 and 67.9.

Strain 4. Less the offset, the relaxed stress is 0.054 -0.098 -0.041 0.291 0.002 0.084 GPa, and the opposite strain's -0.061 0.039 0.013 -0.327 -0.040 -0.087. Half their difference is 0.058 -0.068 -0.027 0.309 0.021 0.086 GPa. From the first points, with the atoms clamped, it is -0.010 -0.070 -0.110 0.767 -0.008 0.127 GPa. The atoms relaxed away from where the strain put them. Taking half the difference between the two signs, the root mean square and the largest shift of each element are, in mÅ: B 16.1 and 24.4; Al 17.0 and 17.0; S 23.9 and 37.7; Se 14.5 and 24.0; Ag 45.4 and 86.4.

Strain 5. Less the offset, the relaxed stress is 0.044 0.086 -0.027 -0.012 0.204 -0.008 GPa, and the opposite strain's -0.035 -0.142 -0.002 -0.059 -0.224 -0.005. Half their difference is 0.039 0.114 -0.013 0.023 0.214 -0.001 GPa. From the first points, with the atoms clamped, it is 0.054 0.117 0.194 -0.008 0.645 -0.020 GPa. The atoms relaxed away from where the strain put them. Taking half the difference between the two signs, the root mean square and the largest shift of each element are, in mÅ: B 10.2 and 17.0; Al 2.3 and 2.3; S 17.9 and 26.5; Se 20.6 and 35.1; Ag 25.9 and 46.9.

Strain 6. Less the offset, the relaxed stress is 0.029 -0.050 -0.001 0.059 -0.006 0.260 GPa, and the opposite strain's -0.022 -0.036 -0.039 -0.118 -0.007 -0.275. Half their difference is 0.025 -0.007 0.019 0.088 0.001 0.267 GPa. From the first points, with the atoms clamped, it is -0.072 -0.003 -0.004 0.128 -0.021 0.516 GPa. The atoms relaxed away from where the strain put them. Taking half the difference between the two signs, the root mean square and the largest shift of each element are, in mÅ: B 5.3 and 6.8; Al 5.1 and 5.1; S 8.9 and 13.4; Se 11.7 and 23.5; Ag 19.9 and 37.8.

### Checks

The energies give a second estimate of each strain's stiffness, ε·Cε/|ε|², which owes nothing to the stresses. It can be much noisier, since the number of plane waves changes in steps with the cell, and so is only a check against gross errors. The sag is the work done on a cell, by the trapezoid rule, less its rise in energy, as a mean over the two signs. It is near zero if the response is linear, and large if the atoms or electrons fell into another state.

| strain | stiffness from the stresses (GPa) | from the energies (GPa) | mean sag (meV/atom) | largest shift of an atom (mÅ) | largest stress that the fit misses (GPa) |
| --- | --- | --- | --- | --- | --- |
| 1 | 61.5 | 60.4 | 0.007 | 90.7 | 0.003 |
| 2 | 90.5 | 90.9 | -0.002 | 65.7 | 0.002 |
| 3 | 64.9 | 63.9 | 0.006 | 81.4 | 0.002 |
| 4 | 20.6 | 20.3 | 0.004 | 140.5 | 0.002 |
| 5 | 14.3 | 13.3 | 0.013 | 68.1 | 0.001 |
| 6 | 17.8 | 17.7 | 0.002 | 59.4 | 0.001 |

To test the k-mesh, strain 1's relaxed cells were calculated again on a 4×4×3 mesh, without relaxing further. Less the offset, the stress came out, in GPa, as:

```
strain 1          0.6016 0.2873 0.3030 0.0116 0.0212 0.0146
strain 1 reversed -0.6300 -0.3687 -0.3582 -0.0561 -0.0337 -0.0212
```

Divided by the strain's smallest component, 1%, the change in half their difference moves a constant by at most 0.06 GPa.

To test the strain's size, strain 6 was repeated at half of it.

For ε₆ = 0.75%, the points were:

```
point 1
DAV:  11    -0.387604771278E+03    0.14275E-06   -0.13425E-06  2240   0.843E-03
   1 F= -.38760477E+03 E0= -.38760477E+03  d E =-.244552E-33
  in kB      -3.08315    -2.98824    -3.23545    -2.47238    -0.17916     0.16318
  largest force 92.3 meV/Å
point 2
DAV:  11    -0.387606390897E+03    0.12633E-05   -0.26784E-06  2072   0.234E-02
   1 F= -.38760639E+03 E0= -.38760639E+03  d E =-.302177E-17
  in kB      -3.63346    -3.00423    -3.42477    -1.18396     0.05713     0.02571
  largest force 8.3 meV/Å
point 3
DAV:   9    -0.387606421774E+03   -0.43153E-06   -0.42157E-06  2896   0.153E-02
   1 F= -.38760642E+03 E0= -.38760642E+03  d E =-.844031E-15
  in kB      -3.52708    -3.01414    -3.35683    -1.19483    -0.12161     0.03292
  largest force 13.3 meV/Å
point 4
DAV:   9    -0.387606480524E+03    0.21062E-06   -0.16701E-06  2112   0.190E-02
   1 F= -.38760648E+03 E0= -.38760648E+03  d E =-.724120E-14
  in kB      -3.57416    -3.05489    -3.37888    -1.23549    -0.04145     0.06838
  largest force 14.2 meV/Å
point 5
DAV:  14    -0.387606472055E+03    0.14115E-07   -0.89002E-08  2000   0.315E-03
   1 F= -.38760647E+03 E0= -.38760647E+03  d E =-.770608E-14
  in kB      -3.53730    -3.01227    -3.35130    -1.27007    -0.06228     0.06358
  largest force 5.6 meV/Å
point 6
DAV:  14    -0.387606475541E+03   -0.68467E-08   -0.85552E-08  2000   0.244E-03
   1 F= -.38760648E+03 E0= -.38760648E+03  d E =-.515731E-14
  in kB      -3.52731    -3.02588    -3.34355    -1.25641    -0.11134     0.07596
  largest force 1.6 meV/Å
point 7
DAV:  14    -0.387606475563E+03   -0.88767E-09   -0.89064E-10  1976   0.317E-04
   1 F= -.38760648E+03 E0= -.38760648E+03  d E =-.530237E-14
  in kB      -3.52863    -3.02782    -3.34482    -1.25671    -0.11151     0.07579
  largest force 2.3 meV/Å
```

For ε₆ = −0.75%, the points were:

```
point 1
DAV:  11    -0.387604246654E+03    0.12689E-06   -0.14199E-06  2240   0.867E-03
   1 F= -.38760425E+03 E0= -.38760425E+03  d E =-.165621E-19
  in kB      -3.80486    -3.02456    -3.26944     2.68529     1.10028    -0.04710
  largest force 92.5 meV/Å
point 2
DAV:  11    -0.387606073322E+03   -0.55523E-07   -0.17061E-06  2360   0.144E-02
   1 F= -.38760607E+03 E0= -.38760607E+03  d E =-.100804E-13
  in kB      -3.33312    -3.11313    -3.19928     1.34921     0.78303     0.07505
  largest force 6.4 meV/Å
point 3
DAV:   9    -0.387606112358E+03    0.86431E-07   -0.15654E-06  2104   0.190E-02
   1 F= -.38760611E+03 E0= -.38760611E+03  d E =-.433397E-13
  in kB      -3.36364    -3.08646    -3.17858     1.41712     0.84215     0.02543
  largest force 8.1 meV/Å
point 4
DAV:   9    -0.387606094520E+03   -0.20629E-06   -0.19565E-06  2088   0.137E-02
   1 F= -.38760609E+03 E0= -.38760609E+03  d E =-.539756E-13
  in kB      -3.38950    -3.10795    -3.19010     1.44303     0.83587     0.03482
  largest force 8.7 meV/Å
point 5
DAV:  14    -0.387606099925E+03   -0.63446E-08   -0.91284E-08  2000   0.339E-03
   1 F= -.38760610E+03 E0= -.38760610E+03  d E =-.908866E-13
  in kB      -3.34794    -3.11870    -3.19175     1.38472     0.81343     0.06297
  largest force 2.3 meV/Å
point 6
DAV:  14    -0.387606113576E+03   -0.29147E-07   -0.94097E-08  1976   0.264E-03
   1 F= -.38760611E+03 E0= -.38760611E+03  d E =-.877941E-13
  in kB      -3.32451    -3.11055    -3.15935     1.37839     0.79181     0.05367
  largest force 2.4 meV/Å
point 7
DAV:  14    -0.387605770369E+03    0.24025E-07   -0.37863E-07  2000   0.471E-03
   1 F= -.38760577E+03 E0= -.38760577E+03  d E =-.107681E-13
  in kB      -3.12777    -3.03878    -2.93779     1.36447     0.63282     0.03996
  largest force 11.2 meV/Å
point 8
DAV:  14    -0.387606112267E+03   -0.73123E-08   -0.25142E-07  2000   0.382E-03
   1 F= -.38760611E+03 E0= -.38760611E+03  d E =-.633332E-13
  in kB      -3.29566    -3.11248    -3.12626     1.39008     0.77364     0.06660
  largest force 2.2 meV/Å
point 9
DAV:  14    -0.387606118524E+03   -0.33462E-07   -0.23021E-07  2000   0.401E-03
   1 F= -.38760612E+03 E0= -.38760612E+03  d E =-.778221E-13
  in kB      -3.30651    -3.10556    -3.13138     1.40087     0.79363     0.06054
  largest force 6.0 meV/Å
point 10
DAV:  14    -0.387606043072E+03   -0.11395E-06   -0.27730E-07  2000   0.534E-03
   1 F= -.38760604E+03 E0= -.38760604E+03  d E =-.257891E-12
  in kB      -3.38548    -3.08124    -3.19198     1.45085     0.89870     0.01705
  largest force 2.8 meV/Å
point 11
DAV:  14    -0.387606043000E+03    0.69849E-09   -0.13721E-09  1952   0.299E-04
   1 F= -.38760604E+03 E0= -.38760604E+03  d E =-.258064E-12
  in kB      -3.39018    -3.08561    -3.19590     1.45166     0.89801     0.01679
  largest force 3.7 meV/Å
```

Less the offset, the relaxed stress is 0.016 -0.034 -0.002 0.011 -0.008 0.126 GPa, and the opposite strain's 0.002 -0.028 -0.017 -0.090 -0.002 -0.145. Half their difference is 0.007 -0.003 0.007 0.050 -0.003 0.135 GPa. Doubled, that is 0.014 -0.006 0.015 0.101 -0.006 0.271 GPa, against the whole strain's 0.025 -0.007 0.019 0.088 0.001 0.267. The difference has a part of 0.0048 GPa that is common to the three normal stresses, and at most 0.0126 GPa besides. The first is read as noise in the pressure, which any strain would have, and over a normal strain of 1% it is 0.48 GPa in a constant. The second holds noise as well as any curvature, and over the whole strain's smallest component, 1.5%, it is 0.84 GPa.

### The tensor

A least-squares fit of a tensor with the crystal's symmetry to all these stresses has 15 to spare. It leaves at most 0.34 GPa unexplained in a constant, and a standard deviation of 0.17 GPa. With the atoms relaxed it is, in GPa:

```
    61.5     32.7     33.2      3.7      2.7      1.7
    32.7     90.5     35.1     -4.6      7.6     -0.4
    33.2     35.1     64.9     -1.9     -0.8      1.3
     3.7     -4.6     -1.9     20.6      1.5      5.8
     2.7      7.6     -0.8      1.5     14.3      0.0
     1.7     -0.4      1.3      5.8      0.0     17.8
```

With the atoms clamped it is:

```
   117.7     39.5     50.9     -0.7      3.6     -4.8
    39.5    164.3     52.0     -4.7      7.8     -0.2
    50.9     52.0    162.2     -7.3     12.9     -0.3
    -0.7     -4.7     -7.3     51.2     -0.5      8.5
     3.6      7.8     12.9     -0.5     43.0     -1.4
    -4.8     -0.2     -0.3      8.5     -1.4     34.4
```

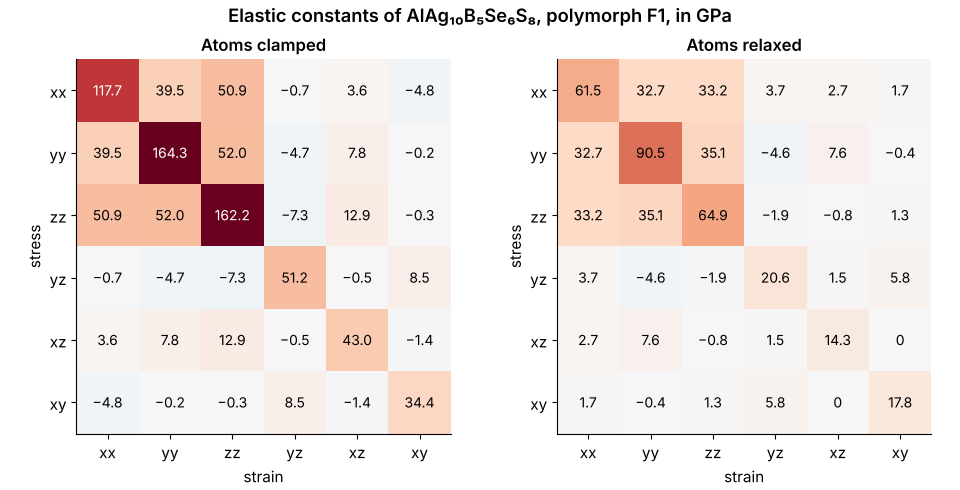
The elastic constants of polymorph F1 in GPa, with the atoms carried along by the strain (left) and after they relax (right). The atoms' own relaxation lowers the six diagonal constants by 45 to 67%.

The error bar of a constant is taken as the root of the summed squares of the fit's scatter, the change with the mesh and the change with the size of the strain, which is √(0.17² + 0.06² + 0.84²) = 0.86 GPa. A constant with an index of 1, 2 or 3 also has the noise in the pressure, which makes √(0.86² + 0.48²) = 0.98 GPa. It covers those alone, as far as the runs here test them. It leaves out the cutoff, the Fourier grids, the limit on forces, the stress left in the unstrained cell, the functional's error and the effect of temperature.

A crystal is mechanically stable if every strain costs energy, which needs all six eigenvalues to be positive in Kelvin's form, where each shear's row and column is multiplied by √2. They are 23.0, 24.5, 32.2, 44.9, 55.2 and 142.4 GPa. It is mechanically stable, since the tensor's least eigenvalue is 23.0 GPa, for a strain in the proportions ε₁ = 0.06, ε₂ = −0.25, ε₃ = 0.14, ε₄ = −0.61, ε₅ = 1, ε₆ = 0.5. This tests uniform strains only. The atoms relax within each strained cell's own size and symmetry, so an unstable vibration need not show.

### A polycrystal's moduli

The compliance is the tensor's inverse. In 1/TPa it is:

```
   25.01    -5.30   -10.14    -6.60    -1.72     0.36
   -5.30    16.26    -6.05     4.72    -8.48    -0.22
  -10.14    -6.05    24.05     2.75     6.17    -1.80
   -6.60     4.72     2.75    56.65    -7.07   -17.93
   -1.72    -8.48     6.17    -7.07    76.06     1.90
    0.36    -0.22    -1.80   -17.93     1.90    62.07
```

Voigt's bound gives every grain the same strain. With A = C₁₁ + C₂₂ + C₃₃ = 217.0, B = C₁₂ + C₁₃ + C₂₃ = 101.1 and D = C₄₄ + C₅₅ + C₆₆ = 52.7 GPa, the bulk modulus is (A + 2B)/9 = 46.6 GPa and the shear modulus (A − B + 3D)/15 = 18.3 GPa. Reuss's bound gives every grain the same stress. The same sums of the compliance are A′ = 65.32, B′ = -21.49 and D′ = 194.79 per TPa, so the bulk modulus is 1/(A′ + 2B′) = 44.8 GPa and the shear modulus 15/(4A′ − 4B′ + 3D′) = 16.1 GPa.

Hill's means of the two bounds are K = 45.7 GPa and G = 17.2 GPa. Young's modulus is then 9KG/(3K + G) = 45.8 GPa, and Poisson's ratio (3K − 2G)/(6K + 2G) = 0.333. The universal index of anisotropy comes from the ratios of the bounds, as 5 × 18.257/16.101 + 46.569/44.767 − 6 = 0.71, where an isotropic solid has 0.

Pugh's ratio K/G is 2.66. The larger it is, the more easily the crystal shears for its resistance to compression.

### How it depends on direction

Written with four indices, C_ijkl is the entry of Voigt's matrix, and S_ijkl is that of the compliance above, halved for each of its two pairs of indices that is a shear. Along a unit vector n, Young's modulus is 1/(S_ijkl n_i n_j n_k n_l), and the linear compressibility, by which a pressure shortens that direction, is S_ijkk n_i n_j. The shear modulus and Poisson's ratio also depend on a second direction at right angles, so the table has their ranges. The squares of the three sound speeds are the eigenvalues of C_ijkl n_j n_l over the density. The directions are those of the conventional cell.

| direction | Young's modulus (GPa) | linear compressibility (1/TPa) | shear modulus (GPa) | Poisson's ratio | sound speeds (km/s) |
| --- | --- | --- | --- | --- | --- |
| [1 0 0] | 40.0 | 9.57 | 13.1 to 16.2 | 0.15 to 0.47 | 1.63, 1.83, 3.41 |
| [0 1 0] | 58.3 | 4.78 | 12.9 to 26.4 | 0.14 to 0.58 | 1.58, 2.24, 4.08 |
| [0 0 1] | 39.5 | 7.19 | 11.6 to 22.6 | 0.17 to 0.55 | 1.49, 2.06, 3.55 |
| [1 1 0] | 41.9 | 6.76 | 16.4 to 19.3 | 0.24 to 0.48 | 1.79, 1.99, 3.72 |
| [1 −1 0] | 46.8 | 7.19 | 13.9 to 19.8 | 0.30 to 0.36 | 1.69, 1.92, 3.89 |
| [1 0 1] | 40.6 | 6.38 | 13.5 to 18.9 | 0.24 to 0.50 | 1.62, 1.92, 3.67 |
| [1 0 −1] | 37.7 | 10.06 | 13.3 to 15.8 | 0.17 to 0.45 | 1.60, 1.80, 3.36 |
| [0 1 1] | 50.5 | 5.88 | 12.8 to 17.2 | 0.26 to 0.45 | 1.60, 1.90, 3.88 |
| [0 1 −1] | 47.8 | 7.18 | 12.8 to 20.8 | 0.16 to 0.50 | 1.57, 2.08, 3.70 |
| [1 1 1] | 58.5 | 5.74 | 12.4 to 15.2 | 0.15 to 0.52 | 1.53, 1.77, 3.94 |
| [1 1 −1] | 42.8 | 9.38 | 13.8 to 17.1 | 0.21 to 0.39 | 1.66, 1.94, 3.46 |
| [1 −1 1] | 37.1 | 6.43 | 16.0 to 23.4 | 0.32 to 0.45 | 1.75, 2.13, 3.62 |
| [1 −1 −1] | 33.9 | 7.69 | 15.7 to 22.8 | 0.31 to 0.43 | 1.79, 2.08, 3.53 |

Over all directions, given as Cartesian unit vectors, Young's modulus runs from 31.4 GPa along (-0.52, 0.65, 0.56) to 75.9 GPa along (-0.23, 0.90, -0.37), and the linear compressibility runs from 4.76 per TPa along (0.15, 0.99, -0.04) to 11.04 per TPa along (0.83, -0.15, -0.54). The shear modulus runs from 11.5 to 26.5 GPa, and Poisson's ratio from 0.06 to 0.62.

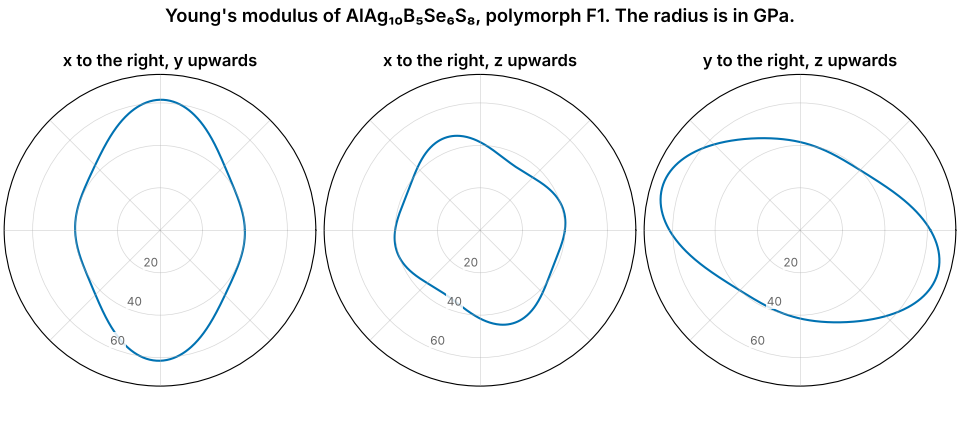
Young's modulus of polymorph F1 along each direction in the three Cartesian planes. An isotropic solid would give three equal circles. Over all directions, in these planes or not, it runs from 31.4 to 75.9 GPa.

### Sound and the Debye temperature

With the standard atomic masses, the cell's 1890.02 u in 591.36 Å³ make a density ρ of 5.307 g/cm³. In a polycrystal the longitudinal speed is √((K + 4G/3)/ρ) = 3.595 km/s and the transverse √(G/ρ) = 1.799 km/s. With these as v_l and v_t, Debye's mean speed is v = [(2/v_t³ + 1/v_l³)/3]^(−1/3) = 2.018 km/s. Averaging the single crystal's own 1/v³ over directions gives 1.990 km/s instead. With 30 atoms in the cell, Debye's wave number is k_D = (6π² N/V)^(1/3) = 1.4429 per Å, and the Debye temperature is ħ k_D v/k_B = 222 K. It governs the lattice's heat capacity at low temperatures, and ignores the optical branches.

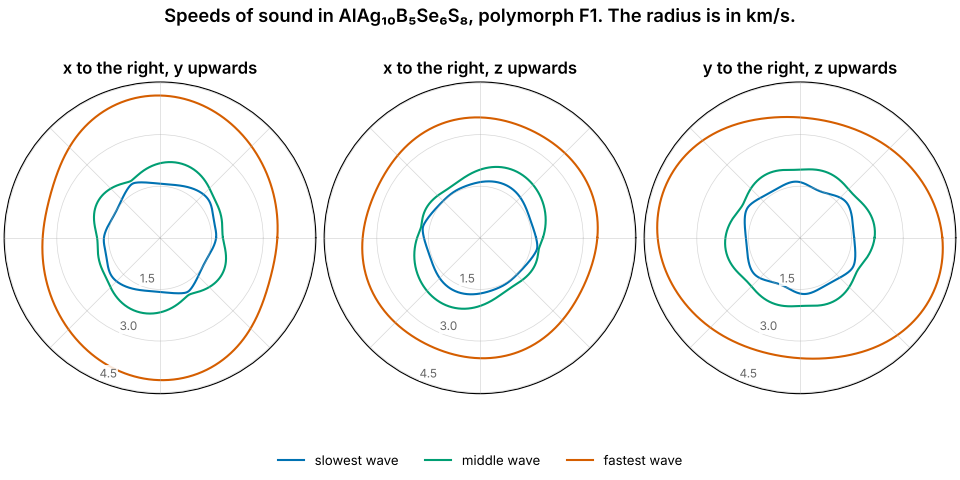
The phase speeds of the three sound waves of polymorph F1 along each direction in the three Cartesian planes. In these planes the slowest falls to 1.47 km/s, and the fastest reaches 4.19 km/s.

For error bars, the working above was repeated on 1,000 tensors. In each, every independent constant was shifted by a Gaussian draw with a standard deviation of 0.86 GPa. The noise in the pressure, 0.48 GPa, was drawn once for all the constants whose indices are both at most 3, and separately for each that has one such index. Half the range that holds the middle 68% of the results gives K = 45.7 ± 0.6 GPa, G = 17.2 ± 0.4 GPa, a Young's modulus of 45.8 ± 0.9 GPa, a Poisson's ratio of 0.333 ± 0.004, a longitudinal speed of 3.59 ± 0.02 km/s, a transverse speed of 1.80 ± 0.02 km/s and a Debye temperature of 222 ± 3 K. These leave out the uncertainty of Hill's mean itself, which the bounds put within ±0.9 GPa for K and ±1.1 GPa for G.

### Films

A film that is held to a substrate has an equal strain e in its plane and no stress on its faces. Its energy per volume is M e², where M is the plane's biaxial modulus, and its strain along the normal is proportional to e. The tensor gives these for the low-index planes:

| plane | biaxial modulus (GPa) | normal strain over e | energy at a misfit of 2% (meV/atom) |
| --- | --- | --- | --- |
| (1 0 0) | 75.4 | -1.09 | 3.7 |
| (0 1 0) | 74.0 | -0.72 | 3.6 |
| (0 0 1) | 68.5 | -1.06 | 3.4 |
| (1 1 0) | 59.8 | -1.16 | 2.9 |
| (1 0 1) | 58.7 | -1.16 | 2.9 |
| (1 0 −1) | 83.2 | -1.08 | 4.1 |
| (1 −1 0) | 74.7 | -0.89 | 3.7 |
| (0 1 1) | 62.7 | -0.96 | 3.1 |
| (0 1 −1) | 76.7 | -0.82 | 3.8 |
| (1 1 1) | 75.3 | -0.89 | 3.7 |
| (1 1 −1) | 69.4 | -1.08 | 3.4 |
| (1 −1 1) | 72.3 | -0.90 | 3.6 |
| (1 −1 −1) | 58.8 | -1.19 | 2.9 |

### How far to trust it

These are the constants of a perfect crystal at 0 K without vibrations. Warming usually softens a crystal, and pores soften a polycrystal much more. No error bar here covers the functional's own error. The cell has no centre of inversion, so a strain may polarise it. These constants are at zero electric field, and the sound speeds leave out the stiffening that such a polarisation would bring.

## Compression and biaxial strain of AlAg10B5Se6S8, polymorph F1

The elastic constants hold for small strains. These calculations go further, to see how the crystal stiffens under pressure, which of its bonds give way, and what it would cost to hold it to a substrate. They also follow its gap.

This polymorph has several orderings, and the values are for one of them: F1-1, 30 atoms in P1, standing for 94% of the weight at 300 K.

### The set-up

The settings and the unstrained structure are those of the elastic constants: VASP with plane waves up to 600 eV and r²SCAN+rVV10, in a cell of 30 atoms with a 3×3×2 k-mesh. There is no spin polarisation or spin–orbit coupling. Normal stresses first have the finite basis's offset taken off, which the strained cells put at 0.337 GPa, with tension positive, times the unstrained volume over the cell's own. The unstrained cell keeps a stress of 0.018 -0.026 -0.002 -0.046 -0.005 -0.011 GPa, with tension positive and in the order xx, yy, zz, yz, xz, xy. All pressures, stresses and energies here are counted from the unstrained cell's. A gap is the least over the k-mesh and the two k-points at which an earlier k-mesh had its band edges, so an edge that moved elsewhere, or to another k-point that was equivalent before the strain, would be missed. The k-points are in the calculated cell's reciprocal vectors. A relaxation starts from a guess in the open learned potential PET-OMat, as far as that stays near the start, and DFT takes it to forces under 10 meV/Å, or 20 after eight points. One that doesn't get there may end by repeating its best geometry. For each point the listings have VASP's last cycle, its energy in eV and its stress, and then the largest force. The stress is in kbar, in the order xx, yy, zz, xy, yz, zx, and is positive in compression, so a tenth of the mean of the first three is a pressure in GPa. The unstrained cell's last point was:

```
DAV:  14    -0.387608004247E+03   -0.13533E-08   -0.48520E-09  1984   0.302E-04
   1 F= -.38760800E+03 E0= -.38760800E+03  d E =-.898412E-13
  in kB      -3.55166    -3.10889    -3.34539     0.10585     0.45980     0.04997
```

The levels, in eV, are:

```
on the mesh  k = 0.0000 0.0000 0.5000  highest filled 4.1560  lowest empty 5.7540
on the mesh  k = 0.0000 0.0000 0.0000  highest filled 3.9977  lowest empty 5.3505
at an edge   k = 0.0000 0.0000 -0.5000  highest filled 4.1560  lowest empty 5.7540
at an edge   k = 0.0000 0.0000 0.0000  highest filled 3.9977  lowest empty 5.3505
```

The gap is 5.3505 − 4.1560 = 1.1945 eV.

### Under pressure

At each pressure the cell and the atoms relax to the least enthalpy, E + PV. The cell keeps its atoms and whatever symmetry it has, so a transition that needs a larger or less symmetric one would not show. Space groups are those found within 0.01 Å.

At a target of -1.00 GPa the points were:

```
point 1
DAV:  11    -0.387559630810E+03    0.15651E-06   -0.14238E-06  2240   0.877E-03
   1 F= -.38755963E+03 E0= -.38755963E+03  d E =-.129111E-19
  in kB     -13.06353   -12.72561   -13.10156    -0.03876     0.48640    -0.03810
  largest force 28.5 meV/Å
point 2
DAV:  11    -0.387562912994E+03   -0.30390E-06   -0.15515E-06  2160   0.198E-02
   1 F= -.38756291E+03 E0= -.38756291E+03  d E =-.113121E-13
  in kB     -13.47686   -13.09140   -13.38064     0.15499     0.44252     0.06794
  largest force 17.3 meV/Å
point 3
DAV:  12    -0.387562570254E+03    0.12258E-05   -0.20064E-06  2224   0.219E-02
   1 F= -.38756257E+03 E0= -.38756257E+03  d E =-.405576E-14
  in kB     -13.57400   -13.15330   -13.26792     0.27711     0.41756     0.05520
  largest force 22.9 meV/Å
point 4
DAV:  12    -0.387562364221E+03    0.54656E-06   -0.81048E-06  3152   0.183E-02
   1 F= -.38756236E+03 E0= -.38756236E+03  d E =-.197995E-13
  in kB     -13.45699   -13.01337   -13.24106     0.14735     0.44003     0.03677
  largest force 5.4 meV/Å
```

The last point's cell, positions and forces are:

```
  volume of cell :      605.72
      direct lattice vectors                 reciprocal lattice vectors
     7.518040771 -0.008607960 -0.017056752     0.132957896 -0.031276378 -0.008670630
     1.900572948  8.077469700  0.007171393     0.000035528  0.123834368 -0.046835564
     1.537672162  3.771752669  9.973772051     0.000227354 -0.000142528  0.100281817

 POSITION                                       TOTAL-FORCE (eV/Angst)
 -----------------------------------------------------------------------------------
      1.12030      1.13629      1.11045         0.000328      0.000535      0.001641
      3.35104      7.02873      3.28071         0.000254     -0.000161      0.000245
      9.91997      7.61523      9.61639         0.000420      0.000395      0.000061
      8.04293      7.74373      7.52788         0.000912     -0.001082     -0.001059
      8.79891      6.61086      1.13215        -0.000158     -0.000546     -0.002008
      4.35741      4.21988      5.16705         0.001604     -0.000169     -0.000712
     10.17117      9.43142      9.41340        -0.000718     -0.001376      0.000282
      9.58795      6.82772      7.99441        -0.002964     -0.001939     -0.000334
      4.00484      6.51660      4.87686         0.002667      0.000386     -0.001103
      7.82196      8.19927      5.81875        -0.000860      0.002371      0.000061
      2.79683      5.84192      2.04261        -0.000153      0.001559      0.000829
      1.15179      3.06627      1.24061        -0.001029     -0.001158     -0.001317
      3.39249      8.82915      2.98881         0.000581     -0.000594     -0.001049
      6.95683      0.38635      0.56749         0.000098      0.000547     -0.000257
      5.23250      2.86848      3.39329        -0.001137     -0.000898      0.000520
      4.07030      4.37924      9.68933         0.000662     -0.001427      0.002254
      6.09796      4.50098      6.80607         0.001345     -0.001247     -0.000662
      6.51815      7.87004      8.82783        -0.000350     -0.001259     -0.000729
      2.32572      3.07464      5.86931         0.000001      0.000100     -0.000242
      7.16017      6.34336      2.39533        -0.000180      0.000145      0.000854
      6.03079      8.68815      2.79339         0.001676      0.002077      0.002115
      5.32995      8.66983      5.68648        -0.004505      0.000621     -0.001801
      4.80805      1.69524      0.17022        -0.001462      0.000565      0.001341
      5.05934      6.37961      0.70075        -0.001843     -0.000092      0.002550
      8.84023      4.30850      7.96568         0.000847     -0.000181      0.000393
      7.45116      2.15197      4.68537         0.002877     -0.004542      0.000021
      6.22018      3.92538      1.23556        -0.000840      0.001028      0.002035
      7.47110      5.14307      4.69095        -0.003608      0.001427     -0.001314
      5.17307     10.14567      8.19409         0.003014      0.001158     -0.001374
      8.42512     10.15762      7.57147         0.002524      0.003759     -0.001239
 -----------------------------------------------------------------------------------
    total drift:                                0.000653     -0.002635      0.004530
```

The levels, in eV, are:

```
on the mesh  k = 0.0000 0.0000 0.5000  highest filled 3.8760  lowest empty 5.5375
on the mesh  k = 0.0000 0.0000 0.0000  highest filled 3.7368  lowest empty 5.1068
at an edge   k = 0.0000 0.0000 -0.5000  highest filled 3.8760  lowest empty 5.5375
at an edge   k = 0.0000 0.0000 0.0000  highest filled 3.7368  lowest empty 5.1069
```

The gap is 5.1068 − 3.8760 = 1.2308 eV.

At a target of 1.00 GPa the points were:

```
point 1
DAV:  11    -0.387562444915E+03    0.13125E-06   -0.15163E-06  2240   0.930E-03
   1 F= -.38756244E+03 E0= -.38756244E+03  d E =-.517596E-22
  in kB       6.38921     6.67578     6.76357     0.37544     0.37910     0.11580
  largest force 42.4 meV/Å
point 2
DAV:  12    -0.387572346848E+03    0.11986E-06   -0.23304E-06  2576   0.778E-03
   1 F= -.38757235E+03 E0= -.38757235E+03  d E =-.227624E-18
  in kB       6.09552     6.89336     6.36735     0.25410     0.58494    -0.14843
  largest force 26.7 meV/Å
point 3
DAV:   9    -0.387571943463E+03    0.31819E-06   -0.28350E-06  2312   0.247E-02
   1 F= -.38757194E+03 E0= -.38757194E+03  d E =-.288652E-17
  in kB       6.31537     6.82817     6.52413     0.10125     0.45352     0.02872
  largest force 20.8 meV/Å
point 4
DAV:   9    -0.387570229303E+03   -0.10242E-05   -0.60172E-06  2920   0.271E-02
   1 F= -.38757023E+03 E0= -.38757023E+03  d E =-.223622E-15
  in kB       6.50005     6.73912     6.72835    -0.00694     0.39354     0.14294
  largest force 18.8 meV/Å
point 5
DAV:   9    -0.387571663154E+03    0.14030E-05   -0.80352E-06  3600   0.381E-02
   1 F= -.38757166E+03 E0= -.38757166E+03  d E =-.393300E-15
  in kB       6.35835     6.80185     6.54603     0.09810     0.44353     0.01916
  largest force 15.4 meV/Å
point 6
DAV:   9    -0.387570970863E+03   -0.26011E-06   -0.82256E-07  2080   0.115E-02
   1 F= -.38757097E+03 E0= -.38757097E+03  d E =-.165057E-14
  in kB       6.41097     6.81087     6.60834     0.07452     0.48364     0.06039
  largest force 13.4 meV/Å
point 7
DAV:   8    -0.387571200169E+03   -0.26009E-06   -0.35364E-06  2424   0.104E-02
   1 F= -.38757120E+03 E0= -.38757120E+03  d E =-.186870E-14
  in kB       6.39008     6.78594     6.57453     0.08320     0.46518     0.04738
  largest force 5.8 meV/Å
```

The last point's cell, positions and forces are:

```
  volume of cell :      579.21
      direct lattice vectors                 reciprocal lattice vectors
     7.378874065  0.005291785  0.013598046     0.135562241 -0.031864546 -0.009419400
     1.880283313  7.999005620  0.001139513    -0.000002363  0.125022843 -0.047371314
     1.556406095  3.719579625  9.816673816    -0.000187780  0.000029626  0.101886045

 POSITION                                       TOTAL-FORCE (eV/Angst)
 -----------------------------------------------------------------------------------
      1.11231      1.14178      1.10293        -0.000618      0.000432      0.000194
      3.31769      6.95919      3.24495        -0.000429     -0.000557     -0.000027
      2.43927      7.54486      9.46799         0.000175      0.000405      0.000091
      7.96381      7.64166      7.37663        -0.000672     -0.000289     -0.000415
      8.67244      6.55972      1.14393        -0.000256      0.000308     -0.000465
      4.28005      4.18065      5.08077        -0.000142     -0.000199     -0.000344
     10.05768      9.36053      9.26421         0.000098     -0.000854      0.000432
      2.13404      6.75012      7.84883         0.000338     -0.000027     -0.000277
      3.89547      6.45482      4.86361         0.000247     -0.000209      0.000044
      7.72090      8.04300      5.66011         0.000201     -0.000055     -0.000056
      2.82198      5.77578      1.98724         0.000831     -0.000181      0.000031
      1.19162      3.05854      1.23464        -0.000055     -0.000123     -0.000235
      3.35447      8.75297      2.96171         0.000377      0.000435     -0.000408
      6.81069      0.41661      0.61844        -0.000031      0.000252     -0.000022
      5.12428      2.85035      3.30605        -0.000515     -0.000914      0.000200
      4.03777      4.34586      9.49574         0.000137      0.000807     -0.000140
      5.98638      4.46150      6.72803         0.000341     -0.000875      0.000303
      6.43145      7.77638      8.65797         0.000326      0.000165     -0.000649
      2.26171      3.04414      5.76105         0.000324     -0.000034     -0.000007
      7.07594      6.24951      2.42929         0.001341     -0.000521      0.001098
      5.94394      8.56444      2.79625         0.001461      0.001715     -0.001033
      5.23247      8.55557      5.64897        -0.000401      0.000812      0.000010
      4.70075      1.72334      0.22269         0.001051      0.000568     -0.002855
      5.06583      6.37480      0.66657        -0.001731     -0.002944     -0.000215
      8.62433      4.31221      7.86660        -0.001135      0.002406      0.000865
      7.27069      2.08655      4.66731        -0.002614     -0.000676      0.001484
      6.15029      3.91699      1.19390         0.003367     -0.002094     -0.001548
      7.53572      5.05212      4.70823         0.000949     -0.000854     -0.001054
      5.10178     10.06689      8.08062        -0.003297      0.000391     -0.000094
      8.22571     10.04634      7.50800         0.000331      0.002710      0.005094
 -----------------------------------------------------------------------------------
    total drift:                               -0.000190     -0.000009     -0.001176
```

The levels, in eV, are:

```
on the mesh  k = 0.0000 0.0000 0.5000  highest filled 4.4021  lowest empty 5.9482
on the mesh  k = 0.0000 0.0000 0.0000  highest filled 4.2276  lowest empty 5.5692
at an edge   k = 0.0000 0.0000 -0.5000  highest filled 4.4021  lowest empty 5.9482
at an edge   k = 0.0000 0.0000 0.0000  highest filled 4.2276  lowest empty 5.5692
```

The gap is 5.5692 − 4.4021 = 1.1671 eV.

At a target of 2.00 GPa the points were:

```
point 1
DAV:  11    -0.387447954375E+03    0.78093E-07   -0.12018E-06  2240   0.806E-03
   1 F= -.38744795E+03 E0= -.38744795E+03  d E =-.619170E-40
  in kB      16.49478    16.47343    16.60285     0.35127     0.41659     0.19120
  largest force 70.7 meV/Å
point 2
DAV:  12    -0.387469857656E+03   -0.46442E-06   -0.12371E-06  2368   0.805E-03
   1 F= -.38746986E+03 E0= -.38746986E+03  d E =-.566866E-31
  in kB      15.74101    16.95419    16.34841     0.49909     0.44209    -0.09923
  largest force 53.4 meV/Å
point 3
DAV:  10    -0.387471791418E+03    0.99833E-07   -0.21252E-06  2248   0.112E-02
   1 F= -.38747179E+03 E0= -.38747179E+03  d E =-.325411E-23
  in kB      16.04174    16.85156    16.57829     0.23238     0.32334     0.02395
  largest force 28.2 meV/Å
point 4
DAV:  11    -0.387467449311E+03   -0.58304E-06   -0.18845E-06  2320   0.218E-02
   1 F= -.38746745E+03 E0= -.38746745E+03  d E =-.190569E-17
  in kB      16.47694    16.72028    16.64151     0.02631     0.27572     0.10240
  largest force 21.8 meV/Å
point 5
DAV:  10    -0.387470966184E+03   -0.95295E-06   -0.36681E-06  2560   0.154E-02
   1 F= -.38747097E+03 E0= -.38747097E+03  d E =-.148805E-17
  in kB      16.29700    16.75821    16.57445     0.14089     0.40776     0.04315
  largest force 11.6 meV/Å
point 6
DAV:   9    -0.387469762124E+03   -0.24703E-06   -0.36932E-06  2672   0.265E-02
   1 F= -.38746976E+03 E0= -.38746976E+03  d E =-.478082E-17
  in kB      16.42254    16.59138    16.53470     0.07657     0.43986     0.11319
  largest force 33.2 meV/Å
point 7
DAV:   9    -0.387470889252E+03    0.16517E-06   -0.29767E-06  2584   0.250E-02
   1 F= -.38747089E+03 E0= -.38747089E+03  d E =-.311895E-17
  in kB      16.26760    16.69082    16.47697     0.11285     0.44859     0.05309
  largest force 9.4 meV/Å
point 8
DAV:   9    -0.387470562835E+03    0.26374E-06   -0.93658E-07  2080   0.108E-02
   1 F= -.38747056E+03 E0= -.38747056E+03  d E =-.389541E-17
  in kB      16.33419    16.76168    16.58686     0.11912     0.41119     0.05269
  largest force 9.5 meV/Å
```

The last point's cell, positions and forces are:

```
  volume of cell :      568.42
      direct lattice vectors                 reciprocal lattice vectors
     7.322842728  0.009808938  0.034985689     0.136649304 -0.032120282 -0.009898180
     1.871028319  7.959675410  0.000778040     0.000058999  0.125624045 -0.047570326
     1.575330471  3.694652404  9.758817426    -0.000489897  0.000105137  0.102510710

 POSITION                                       TOTAL-FORCE (eV/Angst)
 -----------------------------------------------------------------------------------
      1.10742      1.14374      1.10534         0.000782     -0.000907     -0.000661
      3.30365      6.92566      3.23479        -0.000095     -0.000373     -0.000611
      2.46505      7.50532      9.40982         0.000374     -0.000494     -0.000269
      7.94773      7.59125      7.32645         0.000237      0.000342     -0.000211
      8.61793      6.53228      1.16101         0.000707     -0.000982     -0.000165
      4.25400      4.15620      5.04918        -0.000439      0.000448     -0.000046
     10.02436      9.32209      9.22195        -0.000058     -0.000971      0.000108
      2.17425      6.70847      7.79142        -0.000307     -0.001015      0.000185
      3.85955      6.42055      4.85793        -0.001185      0.000068     -0.000060
      7.69620      7.96094      5.60613         0.001677      0.002868      0.000645
      2.82661      5.74376      1.97203         0.000725     -0.000047     -0.000600
      1.20745      3.05371      1.23584         0.001256     -0.000732     -0.000675
      3.33201      8.71669      2.95901         0.000880     -0.000875     -0.000644
      6.75080      0.42862      0.65119         0.000077     -0.000097      0.000329
      5.08150      2.83213      3.27590        -0.002501     -0.000322      0.000177
      4.03303      4.32609      9.42801        -0.000052     -0.002180      0.000072
      5.95176      4.43817      6.69459         0.000350      0.000903     -0.000275
      6.41010      7.72806      8.59757         0.000150     -0.000526      0.000522
      2.24733      3.01913      5.72796         0.000255      0.000557      0.000688
      7.03277      6.20232      2.44537        -0.000024     -0.000723     -0.000357
      5.89978      8.50434      2.79835         0.001767      0.001274      0.001810
      5.21155      8.49136      5.63969         0.000032     -0.000478     -0.000258
      4.65571      1.72758      0.24080         0.000351      0.003167      0.005494
      5.05979      6.35871      0.65362        -0.000912      0.001528      0.002428
      8.55271      4.30760      7.84664         0.002685     -0.000634     -0.003471
      7.19606      2.08414      4.68455         0.000273     -0.003853      0.000674
      6.11873      3.90237      1.18307         0.003053      0.005738     -0.006971
      7.57039      5.04489      4.72815        -0.003309     -0.001015     -0.003318
      5.08688     10.02048      8.03831        -0.002059      0.000974      0.003977
      8.16439      9.99680      7.50972        -0.004692     -0.001643      0.001483
 -----------------------------------------------------------------------------------
    total drift:                               -0.003229      0.000869      0.003622
```

The levels, in eV, are:

```
on the mesh  k = 0.0000 0.0000 0.5000  highest filled 4.6251  lowest empty 6.1248
on the mesh  k = 0.0000 0.0000 0.0000  highest filled 4.4368  lowest empty 5.7659
at an edge   k = 0.0000 0.0000 -0.5000  highest filled 4.6252  lowest empty 6.1248
at an edge   k = 0.0000 0.0000 0.0000  highest filled 4.4369  lowest empty 5.7658
```

The gap is 5.7658 − 4.6252 = 1.1406 eV.

At a target of 4.00 GPa the points were:

```
point 1
DAV:  11    -0.387017368455E+03    0.97389E-07   -0.94261E-07  2240   0.679E-03
   1 F= -.38701737E+03 E0= -.38701737E+03  d E =-.176326E-35
  in kB      37.07597    36.18071    36.79400     0.95497     0.38124     0.31281
  largest force 116.7 meV/Å
point 2
DAV:  12    -0.387085594744E+03    0.75095E-07   -0.34750E-06  2672   0.157E-02
   1 F= -.38708559E+03 E0= -.38708559E+03  d E =-.424104E-28
  in kB      35.46657    36.80583    36.08948     0.52049     0.34777    -0.27635
  largest force 74.3 meV/Å
point 3
DAV:  12    -0.387113983811E+03   -0.10432E-06   -0.30546E-06  2496   0.148E-02
   1 F= -.38711398E+03 E0= -.38711398E+03  d E =-.196753E-18
  in kB      35.61599    36.56801    35.75234     0.10594     0.05153     0.07687
  largest force 34.4 meV/Å
point 4
DAV:  12    -0.387135098467E+03   -0.87560E-06   -0.60820E-06  3032   0.164E-02
   1 F= -.38713510E+03 E0= -.38713510E+03  d E =-.182042E-24
  in kB      35.87390    36.35701    35.42169    -0.11453     0.24532     0.04511
  largest force 91.2 meV/Å
point 5
DAV:  12    -0.387118295634E+03   -0.59039E-06   -0.38470E-06  2584   0.162E-02
   1 F= -.38711830E+03 E0= -.38711830E+03  d E =-.336392E-23
  in kB      36.47373    36.53768    36.36938     0.02611     0.46168     0.21988
  largest force 34.8 meV/Å
point 6
DAV:   9    -0.387124044435E+03   -0.21848E-06   -0.46899E-06  2872   0.180E-02
   1 F= -.38712404E+03 E0= -.38712404E+03  d E =-.240485E-23
  in kB      36.18568    36.60503    36.30207     0.06709     0.44994     0.08136
  largest force 20.8 meV/Å
point 7
DAV:   9    -0.387124885675E+03   -0.44645E-06   -0.16498E-06  2320   0.180E-02
   1 F= -.38712489E+03 E0= -.38712489E+03  d E =-.475790E-23
  in kB      36.12207    36.57813    36.28508     0.10039     0.47069     0.05337
  largest force 14.5 meV/Å
point 8
DAV:   9    -0.387123278781E+03    0.23261E-06   -0.17002E-06  2200   0.180E-02
   1 F= -.38712328E+03 E0= -.38712328E+03  d E =-.695425E-23
  in kB      36.16463    36.61579    36.40137     0.08188     0.46691     0.06376
  largest force 8.8 meV/Å
point 9
DAV:   9    -0.387123255575E+03   -0.43758E-07   -0.11784E-06  2000   0.849E-03
   1 F= -.38712326E+03 E0= -.38712326E+03  d E =-.118698E-22
  in kB      36.21162    36.64005    36.47319     0.10112     0.43426     0.09648
  largest force 26.9 meV/Å
point 10
DAV:   8    -0.387124801582E+03   -0.52896E-08   -0.81058E-06  3112   0.156E-02
   1 F= -.38712480E+03 E0= -.38712480E+03  d E =-.163964E-22
  in kB      36.18122    36.60559    36.38264     0.12383     0.45678     0.06130
  largest force 6.6 meV/Å
```

The last point's cell, positions and forces are:

```
  volume of cell :      549.81
      direct lattice vectors                 reciprocal lattice vectors
     7.199756310  0.005586643  0.043005667     0.138979121 -0.032315315 -0.010121276
     1.836343835  7.894443355  0.010080326     0.000188927  0.126688830 -0.048086610
     1.559369279  3.673361062  9.683951908    -0.000617392  0.000011635  0.103358630

 POSITION                                       TOTAL-FORCE (eV/Angst)
 -----------------------------------------------------------------------------------
      1.10500      1.15023      1.07708        -0.000972     -0.000857     -0.000345
      3.24171      6.85551      3.18887        -0.003374     -0.004434     -0.002691
      2.44348      7.46978      9.33932         0.000051      0.000562      0.000934
      7.80435      7.52730      7.27721        -0.000918      0.001410     -0.001923
      8.50383      6.49553      1.13830        -0.000299     -0.000261      0.000651
      4.16339      4.09981      4.99200         0.001020      0.002781      0.000078
      9.85701      9.27672      9.13462         0.000206      0.000236      0.001975
      2.16250      6.66881      7.72582        -0.001432     -0.000196     -0.001825
      3.63819      6.33048      4.84838         0.000497      0.001019      0.000817
      7.53268      7.89413      5.56009         0.002741     -0.003742      0.001382
      2.85882      5.70121      1.87655         0.000984      0.002291      0.002996
      1.25178      3.04755      1.23162         0.000368     -0.000733     -0.000184
      3.25558      8.64244      2.93734        -0.000136      0.001966      0.003407
      6.63226      0.44812      0.61805        -0.001658      0.000673      0.000047
      4.96614      2.80688      3.20491        -0.001641     -0.001436     -0.001049
      3.99417      4.34021      9.30488        -0.000307     -0.003233      0.001037
      5.83919      4.44766      6.61965        -0.001000     -0.001277     -0.000563
      6.27886      7.64234      8.54967         0.000958     -0.000437      0.000048
      2.20377      2.92279      5.68223        -0.000800      0.002068      0.000775
      6.97509      6.13773      2.47620         0.000200     -0.000304     -0.001424
      5.78230      8.36291      2.92423         0.003685      0.003717      0.000383
      5.01688      8.27472      5.72835         0.000046     -0.001822     -0.001307
      4.53088      1.76623      0.43673         0.001282      0.000442      0.000381
      5.09346      6.38691      0.62032        -0.001040      0.000946     -0.000883
      8.40134      4.29162      7.74841        -0.000399     -0.000392     -0.000574
      7.04705      2.06587      4.64259         0.003249     -0.003902     -0.004212
      6.06842      3.91672      1.17070         0.001836      0.000566      0.000490
      7.58584      5.00009      4.74120        -0.001721     -0.000242      0.001446
      5.02801      9.95098      8.01199         0.000070      0.000436      0.001408
      7.99439      9.93672      7.44650        -0.001495      0.004155     -0.001274
 -----------------------------------------------------------------------------------
    total drift:                               -0.000291     -0.001337      0.002948
```

The levels, in eV, are:

```
on the mesh  k = 0.0000 0.0000 0.5000  highest filled 5.0521  lowest empty 6.4562
on the mesh  k = 0.0000 0.0000 0.0000  highest filled 4.8384  lowest empty 6.1549
at an edge   k = 0.0000 0.0000 -0.5000  highest filled 5.0522  lowest empty 6.4562
at an edge   k = 0.0000 0.0000 0.0000  highest filled 4.8385  lowest empty 6.1549
```

The gap is 6.1549 − 5.0522 = 1.1027 eV.

At a target of 7.00 GPa the points were:

```
point 1
DAV:  11    -0.386291680511E+03    0.13965E-06   -0.65715E-07  2240   0.562E-03
   1 F= -.38629168E+03 E0= -.38629168E+03  d E =-.724477E-42
  in kB      66.11819    65.66911    65.52821     0.53214     1.21408    -0.39816
  largest force 185.6 meV/Å
point 2
DAV:  12    -0.386376564019E+03    0.21537E-07   -0.31295E-06  2840   0.143E-02
   1 F= -.38637656E+03 E0= -.38637656E+03  d E =-.347966E-26
  in kB      64.77087    66.44268    65.76961     0.43973     0.93477    -0.63141
  largest force 70.6 meV/Å
point 3
DAV:  13    -0.386349259886E+03   -0.12914E-05   -0.17201E-06  2272   0.131E-02
   1 F= -.38634926E+03 E0= -.38634926E+03  d E =-.467662E-30
  in kB      65.41702    66.23911    65.90462     0.15692     0.76027    -0.23727
  largest force 133.5 meV/Å
point 4
DAV:  13    -0.386282435034E+03   -0.66104E-06   -0.75884E-07  2216   0.934E-03
   1 F= -.38628244E+03 E0= -.38628244E+03  d E =-.639569E-47
  in kB      66.27998    65.94652    66.10395    -0.03008     0.44576     0.16045
  largest force 98.2 meV/Å
point 5
DAV:  12    -0.386303960568E+03   -0.38213E-06   -0.14097E-06  2280   0.990E-03
   1 F= -.38630396E+03 E0= -.38630396E+03  d E =-.558447E-40
  in kB      66.47568    66.48682    66.99247    -0.40411     0.14625     0.27551
  largest force 134.9 meV/Å
point 6
DAV:  12    -0.386319200462E+03   -0.51899E-07   -0.18126E-06  2064   0.150E-02
   1 F= -.38631920E+03 E0= -.38631920E+03  d E =-.232765E-40
  in kB      66.05516    66.35491    65.74546     0.33201     0.71897    -0.04658
  largest force 97.3 meV/Å
point 7
DAV:  11    -0.386309296157E+03    0.26464E-06   -0.13156E-06  2160   0.172E-02
   1 F= -.38630930E+03 E0= -.38630930E+03  d E =-.279523E-42
  in kB      65.85172    66.38057    66.13095     0.11755     0.47119     0.01954
  largest force 14.8 meV/Å
point 8
DAV:  11    -0.386290938968E+03    0.22486E-06   -0.67006E-06  3664   0.319E-02
   1 F= -.38629094E+03 E0= -.38629094E+03  d E =-.201489E-46
  in kB      66.05592    66.29741    66.22544     0.05766     0.41606     0.10063
  largest force 19.0 meV/Å
point 9
DAV:  11    -0.386280566450E+03   -0.66333E-06   -0.35333E-06  2696   0.265E-02
   1 F= -.38628057E+03 E0= -.38628057E+03  d E =-.779572E-50
  in kB      66.04990    66.26285    66.25628     0.08507     0.40871     0.06565
  largest force 22.1 meV/Å
point 10
DAV:  10    -0.386290068027E+03   -0.10081E-05   -0.15564E-06  2224   0.973E-03
   1 F= -.38629007E+03 E0= -.38629007E+03  d E =-.690315E-47
  in kB      66.08892    66.44524    66.25886     0.09102     0.43611     0.07284
  largest force 9.9 meV/Å
point 11
DAV:   9    -0.386288821585E+03   -0.94211E-06   -0.37316E-06  2776   0.261E-02
   1 F= -.38628882E+03 E0= -.38628882E+03  d E =-.313288E-48
  in kB      65.90213    66.47747    66.26036     0.11272     0.55255    -0.01176
  largest force 26.3 meV/Å
point 12
DAV:   9    -0.386291618184E+03   -0.26912E-06   -0.23593E-06  2408   0.213E-02
   1 F= -.38629162E+03 E0= -.38629162E+03  d E =-.163889E-46
  in kB      65.92924    66.38612    66.07821     0.11633     0.44804     0.04833
  largest force 7.7 meV/Å
```

The last point's cell, positions and forces are:

```
  volume of cell :      525.19
      direct lattice vectors                 reciprocal lattice vectors
     6.999479298 -0.040171053  0.077266549     0.142802840 -0.031725470 -0.010612219
     1.733146919  7.779527943  0.064936759     0.001279821  0.128666752 -0.049043206
     1.534258898  3.671017545  9.671094408    -0.001149507 -0.000610467  0.103815001

 POSITION                                       TOTAL-FORCE (eV/Angst)
 -----------------------------------------------------------------------------------
      1.09973      1.15535      1.03515        -0.000154      0.000032     -0.000727
      3.11531      6.72396      3.15415         0.000334      0.000427     -0.000753
      2.35236      7.44058      9.34293         0.000190     -0.000200     -0.000623
      7.52258      7.44991      7.32802         0.000454     -0.000260     -0.000158
      8.25559      6.37888      1.18523         0.000067      0.000994     -0.000952
      4.01353      3.98461      4.99449        -0.000013      0.001438      0.000628
      9.51842      9.19568      9.17200        -0.000023      0.000097     -0.000297
      2.09955      6.65864      7.72040        -0.000047      0.000451     -0.000455
      3.23391      6.13653      4.84200         0.000771     -0.001506     -0.002201
      7.23235      7.87364      5.62880         0.001221      0.000765      0.000015
      2.86209      5.62810      1.77141         0.000382     -0.000154      0.001022
      1.24919      3.03431      1.23237        -0.000203      0.000272      0.000342
      3.11440      8.50520      2.95013        -0.000599      0.000589      0.000508
      6.43241      0.43139      0.61654        -0.000631      0.000508      0.001574
      4.79557      2.72776      3.20725         0.000101      0.000743     -0.000658
      3.90674      4.38593      9.18906        -0.000340      0.001018     -0.000259
      5.68445      4.51457      6.54522        -0.000765      0.000422     -0.001020
      6.02225      7.46987      8.60948        -0.000063      0.000100      0.000366
      2.16090      2.72514      5.75717         0.001708      0.000575      0.000669
      6.80804      5.96294      2.58639         0.001408      0.000010      0.000866
      5.57076      8.09030      3.24996         0.001145      0.001372      0.005248
      4.63465      7.89102      6.00187        -0.003600     -0.000406      0.002599
      4.31770      1.68640      0.72949         0.000885     -0.001803      0.003991
      5.12710      6.45828      0.62956        -0.000643      0.002576      0.003303
      8.16557      4.23291      7.73426         0.001592     -0.000021     -0.001072
      6.91643      2.12289      4.57447         0.003081     -0.003319     -0.001850
      5.84782      3.88740      1.17122        -0.003692      0.001032     -0.004904
      7.65275      5.02009      4.86928        -0.005486     -0.004282     -0.003261
      4.92604      9.80152      8.14726         0.001067      0.002787      0.001406
      7.73528      9.86525      7.41731         0.001851     -0.004257     -0.003348
 -----------------------------------------------------------------------------------
    total drift:                               -0.001187     -0.004325      0.019021
```

The levels, in eV, are:

```
on the mesh  k = 0.0000 0.0000 0.5000  highest filled 5.5665  lowest empty 6.9369
on the mesh  k = 0.0000 0.0000 0.0000  highest filled 5.3654  lowest empty 6.7721
at an edge   k = 0.0000 0.0000 -0.5000  highest filled 5.5665  lowest empty 6.9370
at an edge   k = 0.0000 0.0000 0.0000  highest filled 5.3654  lowest empty 6.7721
```

The gap is 6.7721 − 5.5665 = 1.2056 eV.

Together, the points are:

| pressure (GPa) | volume (Å³/atom) | energy (meV/atom) | a, b, c (Å) | space group | gap (eV) | Ag–S (Å) | Ag–Se (Å) | Al–S (Å) | Al–Se (Å) | B–S (Å) | B–Se (Å) |
| --- | --- | --- | --- | --- | --- | --- | --- | --- | --- | --- | --- |
| -0.998 | 20.191 | 1.52 | 7.5181, 8.2981, 10.7734 | P1 | 1.231 | 2.6640 | 2.7037 | 2.3417 | 2.4128 | 1.8665 | 2.0494 |
| 0.000 | 19.712 | 0.00 | 7.4428, 8.2581, 10.6844 | P1 | 1.194 | 2.6453 | 2.6931 | 2.3279 | 2.4018 | 1.8626 | 2.0437 |
| 0.999 | 19.307 | 1.23 | 7.3789, 8.2170, 10.6125 | P1 | 1.167 | 2.6331 | 2.6834 | 2.3167 | 2.3919 | 1.8589 | 2.0388 |
| 2.003 | 18.947 | 4.58 | 7.3229, 8.1766, 10.5530 | P1 | 1.141 | 2.6241 | 2.6749 | 2.3064 | 2.3827 | 1.8554 | 2.0344 |
| 3.998 | 18.327 | 16.11 | 7.1999, 8.1052, 10.4740 | P1 | 1.103 | 2.6024 | 2.6633 | 2.2962 | 2.3657 | 1.8497 | 2.0277 |
| 6.989 | 17.506 | 43.88 | 7.0000, 7.9705, 10.4576 | P1 | 1.206 | 2.5938 | 2.6564 | 2.2939 | 2.3425 | 1.8432 | 2.0197 |

By 6.99 GPa the crystal's lengths have changed by -3.88% on average, and its mean bond lengths by -1.95% for Ag–S, -1.36% for Ag–Se, -1.46% for Al–S, -2.47% for Al–Se, -1.04% for B–S and -1.17% for B–Se. The columns of bonds follow the same pairs of atoms at every pressure, those that at rest are within 1.2 times an atom's nearest distance and under 1 Å longer than the sum of the covalent radii, or else under 1.1 times that sum, counting only a cation's distances to anions. No kind of bond shortens nearly as much as the cell, so the volume is lost largely by bending or from the spaces between the polyhedra.

The Birch–Murnaghan equation of third order is P = (3K/2)(x⁷ − x⁵)[1 + (3/4)(K′ − 4)(x² − 1)], with x = (V₀/V)^(1/3). With V₀ held at 19.712 Å³/atom, a fit to 6 points gives K = 46.8 ± 1.1 GPa and K′ = 3.94 ± 0.43, where the error bars are the standard errors of the fit. It returns the pressures -1.071 0.000 1.011 2.001 3.934 7.013 GPa, and misses none by more than 0.073. The same equation fitted to the energies, with V₀ free, gives V₀ = 19.717 Å³/atom, K = 46.8 GPa and K′ = 3.90. A single crystal under pressure has the same stress everywhere, so K should equal Reuss's bound from the elastic tensor, which is 44.8 GPa.

The parabola through the three points nearest to zero pressure gives the gap a slope of -31.9 ± 10.4 meV/GPa. Against the logarithm of the volume the slope, which is the gap's deformation potential, is +1.41 ± 0.60 eV. The error bar is the largest change as further points join the fit.

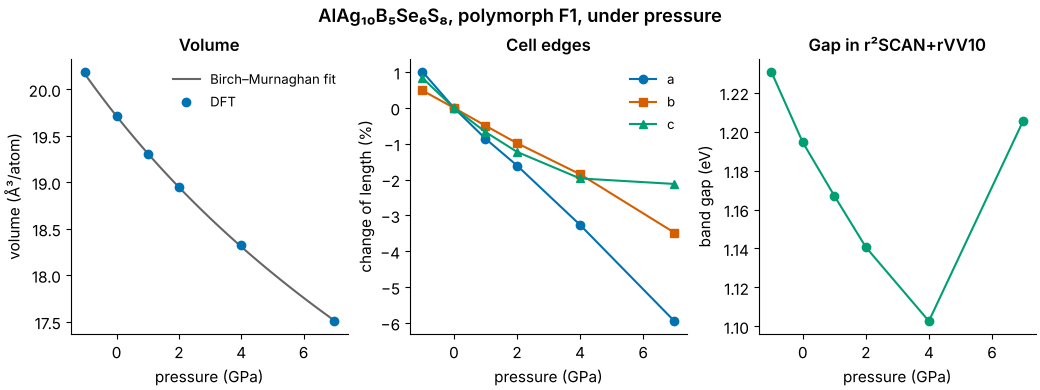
The volume of polymorph F1 against pressure (left), and the change in its cell's edges (middle) and its gap in DFT (right). That is the conventional P1 cell of these runs, whose a, b and c at rest are 7.44, 8.26 and 10.68 Å. At 6.99 GPa the volume is 11.2% smaller than at rest.

### As a strained film

The (0 0 1) planes are the lattice's most widely spaced, with the normal (0.00, 0.00, 1.00), and are the one orientation tried for a film. That plane is stretched or squeezed equally in all directions, as a substrate would hold it, with a positive misfit for a stretch, while the atoms, the thickness and the tilt of the cell's third axis relax. The cell is bulk crystal, with no surface or interface.

At a misfit of -3.0% the points were:

```
point 1
DAV:  11    -0.387353229834E+03   -0.31177E-07   -0.11169E-06  2240   0.767E-03
   1 F= -.38735323E+03 E0= -.38735323E+03  d E =-.184342E-34
  in kB      16.51572    20.85519    -4.00232    -0.09259     1.24830     0.15831
  largest force 83.3 meV/Å
point 2
DAV:  12    -0.387360403981E+03   -0.14043E-05   -0.38124E-06  2856   0.146E-02
   1 F= -.38736040E+03 E0= -.38736040E+03  d E =-.510135E-23
  in kB      16.30151    23.12014    -3.62182     0.07104     0.51485    -0.07198
  largest force 30.7 meV/Å
point 3
DAV:   9    -0.387360922090E+03   -0.11813E-05   -0.13417E-05  4504   0.416E-02
   1 F= -.38736092E+03 E0= -.38736092E+03  d E =-.659902E-17
  in kB      16.18239    22.49304    -3.42766    -0.01276     0.45595     0.11203
  largest force 32.1 meV/Å
point 4
DAV:   9    -0.387361029171E+03   -0.97512E-06   -0.78738E-06  3344   0.235E-02
   1 F= -.38736103E+03 E0= -.38736103E+03  d E =-.392320E-14
  in kB      16.22279    22.92220    -3.43605     0.10436     0.51976     0.07043
  largest force 8.7 meV/Å
point 5
DAV:   9    -0.387361200842E+03    0.52394E-07   -0.24286E-06  2480   0.210E-02
   1 F= -.38736120E+03 E0= -.38736120E+03  d E =-.446360E-14
  in kB      16.10664    22.69343    -3.39127     0.09434     0.49996     0.11687
  largest force 15.4 meV/Å
point 6
DAV:   9    -0.387361103941E+03    0.24059E-06   -0.38362E-06  2840   0.205E-02
   1 F= -.38736110E+03 E0= -.38736110E+03  d E =-.632789E-14
  in kB      16.14796    22.81629    -3.45395     0.10350     0.50327     0.03383
  largest force 14.1 meV/Å
point 7
DAV:   8    -0.387361166835E+03   -0.79931E-06   -0.70788E-06  2832   0.139E-02
   1 F= -.38736117E+03 E0= -.38736117E+03  d E =-.719980E-14
  in kB      16.08421    22.72383    -3.44331     0.11316     0.50222     0.07358
  largest force 8.7 meV/Å
```

The last point's cell, positions and forces are:

```
  volume of cell :      574.18
      direct lattice vectors                 reciprocal lattice vectors
     7.219537243  0.000301594  0.078360947     0.138625508 -0.032571345 -0.010237205
     1.834257178  7.797481116  0.029342336     0.000491410  0.128303174 -0.045768319
     1.610106286  3.640063383 10.221544389    -0.001064149 -0.000118612  0.098042439

 POSITION                                       TOTAL-FORCE (eV/Angst)
 -----------------------------------------------------------------------------------
      1.12409      1.12429      1.12871         0.002442      0.000607      0.003947
      3.27898      6.79340      3.33666         0.005979      0.006244     -0.001241
      2.51709      7.36561      9.82661         0.001287     -0.001203      0.000462
      7.89058      7.45593      7.78910         0.001107     -0.001486     -0.000772
      8.50497      6.36004      1.29809        -0.000590     -0.001676      0.000031
      4.21543      4.07762      5.32267         0.001553     -0.000311      0.001601
      9.91144      9.17422      9.77374         0.000018      0.001800      0.001170
      2.23907      6.59427      8.18985        -0.000666      0.001099      0.001303
      3.73654      6.32117      5.01021        -0.000968     -0.000223      0.002875
      7.61833      7.81873      6.06417         0.000553      0.003654     -0.000522
      2.83523      5.60080      2.06422        -0.003277     -0.002698     -0.000518
      1.16994      3.01885      1.21458        -0.001448     -0.001926     -0.000781
      3.33758      8.57694      3.02363        -0.005295     -0.002769      0.001005
      6.65722      0.41183      0.78073        -0.000835      0.002243      0.000304
      5.11978      2.76434      3.57541         0.002019      0.000744     -0.000466
      3.99966      4.24096      9.83895        -0.000711     -0.000357     -0.000705
      5.86573      4.46756      6.99844         0.000936     -0.000553     -0.000015
      6.38080      7.57205      9.09275        -0.001996      0.001609      0.000941
      2.22679      2.96594      6.10906         0.001478     -0.000042     -0.000356
      6.92354      6.01614      2.58480        -0.000837     -0.002474      0.001037
      5.88896      8.33323      3.00939         0.000184     -0.001729     -0.001508
      5.13715      8.30022      5.91896         0.000573      0.000890     -0.000406
      4.59263      1.59120      0.23492         0.000164     -0.001385     -0.003007
      5.03293      6.23100      0.65184        -0.002004     -0.001375     -0.000570
      8.36845      4.21625      8.35490        -0.000792      0.000338      0.000544
      7.22889      2.01998      4.98133         0.002401      0.000797     -0.002073
      5.89421      3.75958      1.32403         0.000448     -0.001703     -0.001664
      7.43722      5.02599      4.96814        -0.001320      0.003471     -0.000362
      5.02706      9.79192      8.44072         0.001041     -0.002570      0.000654
      8.09156      9.87396      7.90289        -0.001442      0.000984     -0.000908
 -----------------------------------------------------------------------------------
    total drift:                                0.002099      0.003447      0.001391
```

The levels, in eV, are:

```
on the mesh  k = 0.0000 0.0000 0.5000  highest filled 4.5308  lowest empty 6.0319
on the mesh  k = 0.0000 0.0000 0.0000  highest filled 4.3516  lowest empty 5.6752
at an edge   k = 0.0000 0.0000 -0.5000  highest filled 4.5307  lowest empty 6.0318
at an edge   k = 0.0000 0.0000 0.0000  highest filled 4.3515  lowest empty 5.6751
```

The gap is 5.6751 − 4.5308 = 1.1443 eV.

At a misfit of -1.5% the points were:

```
point 1
DAV:  11    -0.387546730790E+03    0.33950E-07   -0.12344E-06  2240   0.835E-03
   1 F= -.38754673E+03 E0= -.38754673E+03  d E =-.197682E-26
  in kB       5.84544     8.71235    -3.69121    -0.00912     0.70604     0.14078
  largest force 43.9 meV/Å
point 2
DAV:  10    -0.387548116382E+03    0.50941E-06   -0.19665E-06  2320   0.203E-02
   1 F= -.38754812E+03 E0= -.38754812E+03  d E =-.353735E-16
  in kB       5.72772     9.56186    -3.49778     0.13308     0.45431    -0.00221
  largest force 8.0 meV/Å
```

The last point's cell, positions and forces are:

```
  volume of cell :      582.88
      direct lattice vectors                 reciprocal lattice vectors
     7.331205547  0.000212426  0.038460941     0.136454718 -0.032080648 -0.009640209
     1.862622836  7.918051881  0.015293914     0.000239882  0.126326929 -0.046422731
     1.577899810  3.690944392 10.052062221    -0.000522464 -0.000069457  0.099589590

 POSITION                                       TOTAL-FORCE (eV/Angst)
 -----------------------------------------------------------------------------------
      1.11978      1.13045      1.11786         0.004308     -0.001338     -0.000631
      3.30005      6.89326      3.30103         0.005255      0.001365     -0.001455
      2.47050      7.47071      9.68331        -0.000342     -0.002146     -0.001313
      7.95142      7.57010      7.61091         0.001435      0.001015      0.002566
      8.61397      6.47614      1.21316         0.003310     -0.001147      0.002969
      4.26405      4.13844      5.21899        -0.000519      0.001077     -0.000316
     10.01434      9.28144      9.54663         0.000462      0.005573     -0.002031
      2.17611      6.68814      8.05422        -0.001577      0.000712      0.001569
      3.83979      6.40377      4.94292        -0.000963      0.002785     -0.000679
      7.69967      7.96520      5.89105         0.001011     -0.007788     -0.001494
      2.81353      5.70359      2.04169        -0.002596      0.000310      0.001231
      1.17627      3.03881      1.22746        -0.000184      0.002235      0.001291
      3.35001      8.68257      2.99859        -0.004506     -0.000835     -0.000687
      6.76970      0.40774      0.67410         0.000363     -0.002169      0.003411
      5.14696      2.81789      3.45379         0.003484      0.000307      0.000396
      4.03441      4.29962      9.71630        -0.000850      0.001449     -0.007715
      5.94954      4.47061      6.88258        -0.001703     -0.001846     -0.002165
      6.42852      7.69339      8.90443         0.000450      0.002951      0.004336
      2.25858      3.00638      5.95422        -0.001841      0.000183     -0.000348
      7.01202      6.16452      2.49214        -0.001992     -0.001184     -0.003240
      5.93340      8.48726      2.90248        -0.000998     -0.000585      0.000821
      5.21201      8.45214      5.79088        -0.000495     -0.000399      0.000714
      4.67208      1.66037      0.23200        -0.000162      0.001514     -0.001730
      5.02635      6.29278      0.66751         0.001465     -0.003835     -0.000480
      8.54785      4.25742      8.12250        -0.000062     -0.000108      0.000096
      7.28757      2.07150      4.83013         0.001125      0.006114     -0.000693
      6.05351      3.84302      1.25922        -0.003334     -0.002814      0.002475
      7.45568      5.07618      4.83386         0.001719     -0.000801     -0.000914
      5.08884      9.95152      8.27822        -0.002926     -0.001785      0.002498
      8.21053      9.98544      7.72218         0.000664      0.001190      0.001517
 -----------------------------------------------------------------------------------
    total drift:                                0.002174     -0.000246     -0.002402
```

The levels, in eV, are:

```
on the mesh  k = 0.0000 0.0000 0.5000  highest filled 4.3354  lowest empty 5.8976
on the mesh  k = 0.0000 0.0000 0.0000  highest filled 4.1705  lowest empty 5.5124
at an edge   k = 0.0000 0.0000 -0.5000  highest filled 4.3355  lowest empty 5.8976
at an edge   k = 0.0000 0.0000 0.0000  highest filled 4.1706  lowest empty 5.5124
```

The gap is 5.5124 − 4.3355 = 1.1769 eV.

At a misfit of +1.5% the points were:

```
point 1
DAV:  11    -0.387551772027E+03    0.10790E-06   -0.12221E-06  2240   0.790E-03
   1 F= -.38755177E+03 E0= -.38755177E+03  d E =-.592669E-24
  in kB     -11.14351   -13.60468    -2.92970     0.32381     0.20280    -0.13088
  largest force 41.0 meV/Å
point 2
DAV:  12    -0.387553927795E+03    0.13137E-06   -0.31236E-06  2376   0.105E-02
   1 F= -.38755393E+03 E0= -.38755393E+03  d E =-.766947E-14
  in kB     -11.45290   -14.32174    -3.58428     0.12442     0.40887    -0.05891
  largest force 12.8 meV/Å
point 3
DAV:  12    -0.387553352631E+03   -0.87508E-07   -0.13418E-06  2312   0.110E-02
   1 F= -.38755335E+03 E0= -.38755335E+03  d E =-.125674E-13
  in kB     -11.20254   -14.41401    -3.42568     0.06967     0.47614     0.04422
  largest force 9.7 meV/Å
point 4
DAV:  13    -0.387549880470E+03   -0.67630E-07   -0.28753E-06  2296   0.190E-02
   1 F= -.38754988E+03 E0= -.38754988E+03  d E =-.425794E-16
  in kB     -10.80979   -14.65690    -3.25035     0.05996     0.47629     0.15300
  largest force 38.3 meV/Å
point 5
DAV:  12    -0.387553272152E+03   -0.19728E-06   -0.27939E-06  2616   0.223E-02
   1 F= -.38755327E+03 E0= -.38755327E+03  d E =-.164130E-14
  in kB     -11.08633   -14.44796    -3.26489     0.07941     0.42822     0.08870
  largest force 14.3 meV/Å
point 6
DAV:   9    -0.387553597035E+03   -0.67626E-06   -0.10884E-06  2144   0.106E-02
   1 F= -.38755360E+03 E0= -.38755360E+03  d E =-.165191E-14
  in kB     -11.04399   -14.30231    -3.23329     0.10920     0.45978     0.07819
  largest force 5.9 meV/Å
```

The last point's cell, positions and forces are:

```
  volume of cell :      599.43
      direct lattice vectors                 reciprocal lattice vectors
     7.554495115  0.000297716 -0.046394354     0.132321089 -0.031136889 -0.008411601
     1.919345457  8.159225461 -0.009869270    -0.000298884  0.122573045 -0.047881447
     1.511699151  3.799299968  9.716497208     0.000631503 -0.000024172  0.102828949

 POSITION                                       TOTAL-FORCE (eV/Angst)
 -----------------------------------------------------------------------------------
      1.11463      1.13918      1.09863         0.000302      0.000358     -0.000213
      3.37271      7.09550      3.22904        -0.001152      0.000185     -0.000995
      9.92498      7.69299      9.34538         0.001085      0.000036     -0.000730
      8.04138      7.82423      7.26545        -0.001073     -0.001123     -0.000690
      8.84763      6.69021      1.06761         0.000271     -0.000484      0.000547
      4.36779      4.27319      5.02303         0.001284     -0.000624     -0.000511
     10.20329      9.51054      9.11051         0.000655     -0.001938      0.000047
      9.57967      6.90027      7.73049         0.002376     -0.003032      0.000511
      4.07166      6.57578      4.79592         0.000637      0.000471      0.001933
      7.82501      8.29137      5.56225         0.002934      0.005101     -0.000496
      2.80801      5.91066      1.99834        -0.000770      0.000643      0.000318
      1.17819      3.07854      1.23985        -0.000258      0.001378      0.000664
      3.40366      8.90019      2.95259        -0.000099     -0.001181     -0.001465
      6.98308      0.39436      0.53092        -0.000553      0.001146     -0.001167
      5.19214      2.91276      3.23626         0.000034      0.000814     -0.000104
      4.05823      4.40292      9.44689         0.001206     -0.001120      0.001929
      6.12577      4.49254      6.64843        -0.000010      0.001732      0.000863
      6.51005      7.95909      8.55662        -0.001663     -0.000444      0.000591
      2.31367      3.14555      5.66240        -0.002381     -0.002809     -0.001391
      7.21648      6.42165      2.33483         0.001691     -0.000067     -0.001575
      6.04974      8.77356      2.64184        -0.000511      0.000926      0.001035
      5.34393      8.82079      5.50112         0.001658     -0.001429      0.000091
      4.83357      1.75091      0.09289        -0.000840      0.000294      0.002613
      5.09454      6.43889      0.69404         0.000057      0.000215      0.000767
      8.87529      4.38765      7.70325         0.002067     -0.001708      0.000910
      7.41630      2.15611      4.48993        -0.002234      0.000679      0.000768
      6.32191      3.98496      1.16893        -0.000539      0.000468     -0.001489
      7.56001      5.11317      4.56450        -0.001945      0.004647     -0.000531
      5.14199     10.25752      7.97546         0.000836     -0.001514     -0.000536
      8.43458     10.21810      7.33071        -0.003067     -0.001623     -0.001694
 -----------------------------------------------------------------------------------
    total drift:                                0.003911      0.006049     -0.001875
```

The levels, in eV, are:

```
on the mesh  k = 0.0000 0.0000 0.5000  highest filled 3.9852  lowest empty 5.6130
on the mesh  k = 0.0000 0.0000 0.0000  highest filled 3.8324  lowest empty 5.2020
at an edge   k = 0.0000 0.0000 -0.5000  highest filled 3.9852  lowest empty 5.6129
at an edge   k = 0.0000 0.0000 0.0000  highest filled 3.8324  lowest empty 5.2020
```

The gap is 5.2020 − 3.9852 = 1.2168 eV.

At a misfit of +3.0% the points were:

```
point 1
DAV:  11    -0.387387174370E+03    0.21386E-06   -0.10060E-06  2240   0.718E-03
   1 F= -.38738717E+03 E0= -.38738717E+03  d E =-.774795E-38
  in kB     -12.93560   -16.48347    -2.17972     1.26424     0.22577     0.04478
  largest force 106.3 meV/Å
point 2
DAV:  12    -0.387407237328E+03   -0.25025E-06   -0.22649E-06  2576   0.136E-02
   1 F= -.38740724E+03 E0= -.38740724E+03  d E =-.131859E-38
  in kB     -15.15053   -20.63436    -3.67453     0.71022     0.59856     0.14966
  largest force 47.3 meV/Å
point 3
DAV:  14    -0.387409871987E+03   -0.42241E-06   -0.99402E-06  3136   0.190E-02
   1 F= -.38740987E+03 E0= -.38740987E+03  d E =-.496017E-32
  in kB     -15.79421   -21.83748    -3.27352     0.30543     0.42839     0.01381
  largest force 33.7 meV/Å
point 4
DAV:  12    -0.387409791540E+03   -0.43331E-06   -0.14358E-05  3968   0.249E-02
   1 F= -.38740979E+03 E0= -.38740979E+03  d E =-.172915E-27
  in kB     -16.47786   -22.65064    -3.20913     0.19877     0.34926     0.01936
  largest force 22.9 meV/Å
point 5
DAV:  11    -0.387410877419E+03   -0.11373E-05   -0.15602E-06  2160   0.135E-02
   1 F= -.38741088E+03 E0= -.38741088E+03  d E =-.728549E-29
  in kB     -16.07484   -22.35829    -3.22040     0.34651     0.42984     0.04408
  largest force 12.2 meV/Å
point 6
DAV:   9    -0.387410693411E+03   -0.35563E-06   -0.66235E-06  3400   0.343E-02
   1 F= -.38741069E+03 E0= -.38741069E+03  d E =-.114747E-27
  in kB     -16.48011   -22.67246    -3.30053     0.32839     0.44803     0.05829
  largest force 31.8 meV/Å
point 7
DAV:   9    -0.387410992411E+03   -0.36717E-06   -0.27279E-06  2536   0.131E-02
   1 F= -.38741099E+03 E0= -.38741099E+03  d E =-.271775E-28
  in kB     -16.25013   -22.41833    -3.28221     0.38992     0.45277     0.01520
  largest force 4.5 meV/Å
```

The last point's cell, positions and forces are:

```
  volume of cell :      605.40
      direct lattice vectors                 reciprocal lattice vectors
     7.665609447  0.000133264 -0.101924076     0.130352157 -0.030682264 -0.007607224
     1.947535659  8.279758960 -0.023171608    -0.000651286  0.120793016 -0.048824656
     1.463218056  3.855996802  9.520282361     0.001393964 -0.000034484  0.104838623

 POSITION                                       TOTAL-FORCE (eV/Angst)
 -----------------------------------------------------------------------------------
      1.10870      1.14044      1.10492         0.001032      0.000309      0.000511
      3.41917      7.20013      3.20174         0.000409      0.000672     -0.000337
      9.97572      7.80448      9.11593        -0.000455      0.000065      0.000773
      8.05781      7.95851      7.06267         0.001855     -0.000379     -0.000949
      8.97303      6.78477      0.99803         0.000175     -0.000543     -0.000705
      4.41150      4.36294      4.90839         0.001993      0.000887      0.000810
     10.28984      9.62531      8.86151         0.000276     -0.000550     -0.000648
      9.59392      7.01597      7.50632        -0.002524      0.001721     -0.001326
      4.21607      6.67293      4.71399        -0.000759      0.000826     -0.001721
      7.84664      8.44547      5.36625        -0.003444      0.000560      0.001140
      2.82590      6.01710      1.98327        -0.000628     -0.000612      0.000152
      1.18600      3.09565      1.24430         0.001203     -0.001047     -0.000731
      3.41870      9.01550      2.94868        -0.001015     -0.000549      0.001086
      7.08538      0.38220      0.47724        -0.001420      0.000027      0.000452
      5.17390      2.97327      3.10415         0.001167     -0.001057      0.001145
      4.04164      4.44172      9.29653         0.001716      0.002467      0.002189
      6.21122      4.49308      6.50684        -0.000717     -0.003002     -0.003048
      6.53273      8.10577      8.36145         0.001210      0.000171     -0.001976
      2.31555      3.28038      5.49488         0.000423      0.002144      0.000127
      7.33626      6.52790      2.26234        -0.000406      0.000100      0.002235
      6.12413      8.91145      2.41725         0.002274     -0.001129      0.001112
      5.42219      9.12301      5.26051         0.001428      0.001845     -0.000043
      6.38051      5.63446      9.43218        -0.000417     -0.001466      0.001980
      5.15521      6.49792      0.69199        -0.000606     -0.001595      0.001396
      9.00510      4.48082      7.48779         0.001429     -0.000919      0.001454
      7.40837      2.13377      4.29169        -0.003302     -0.002311     -0.002094
      6.46537      4.04218      1.13270        -0.000101      0.000717     -0.000931
      7.67571      5.05566      4.40127         0.000132      0.000792     -0.000604
      5.11612     10.41590      7.79332         0.000546     -0.001955     -0.000981
      8.50288     10.32863      7.12654        -0.001475      0.003810     -0.000467
 -----------------------------------------------------------------------------------
    total drift:                               -0.002602      0.001144      0.004630
```

The levels, in eV, are:

```
on the mesh  k = 0.0000 0.0000 0.5000  highest filled 3.8602  lowest empty 5.4966
on the mesh  k = 0.0000 0.0000 0.0000  highest filled 3.7062  lowest empty 5.0708
at an edge   k = 0.0000 0.0000 -0.5000  highest filled 3.8602  lowest empty 5.4965
at an edge   k = 0.0000 0.0000 0.0000  highest filled 3.7063  lowest empty 5.0708
```

The gap is 5.0708 − 3.8602 = 1.2106 eV.

The stress that the unstrained cell keeps does work on any strain, which would favour one sign. So the strain energy is the energy less V₀ σ₀:ε, where ε is the whole strain of the relaxed cell. Together, the points are:

| misfit (%) | energy (meV/atom) | strain energy (meV/atom) | from the elastic tensor (meV/atom) | mean tension in the plane (GPa) | strain along the normal (%) | space group | gap (eV) |
| --- | --- | --- | --- | --- | --- | --- | --- |
| -3.0 | 8.23 | 8.23 | 7.59 | -2.284 | 3.19 | P1 | 1.144 |
| -1.5 | 2.00 | 1.99 | 1.90 | -1.102 | 1.59 | P1 | 1.177 |
| 0.0 | 0.00 | 0.00 | 0.00 | 0.000 | 0.00 | P1 | 1.194 |
| 1.5 | 1.81 | 1.81 | 1.90 | 0.939 | -1.61 | P1 | 1.217 |
| 3.0 | 6.57 | 6.57 | 7.59 | 1.608 | -3.50 | P1 | 1.211 |

The elastic tensor gives this plane a biaxial modulus M of 68.5 GPa, an energy of M e² per volume, and a strain along the normal of -1.06 e. The strain energies depart from that as the response stops being linear.

A strain can split a band edge or change which band it is, so the gap's slope is given for each side, from the unstrained point and the nearest other. For each 1% by which the misfit rises it is +12 ± 5 meV when squeezed and +15 ± 10 meV when stretched. The error bar is the change when the further point is used instead.

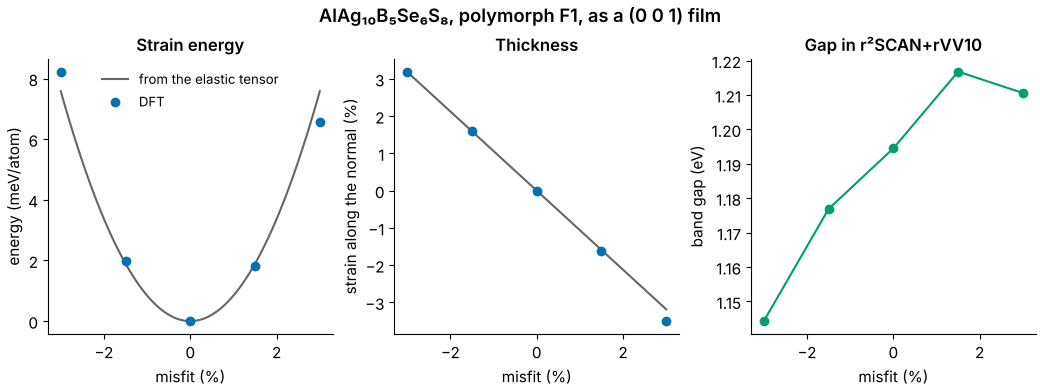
The strain energy of polymorph F1 when its (0 0 1) plane is stretched or squeezed equally in all directions (left), and its strain along the normal (middle) and its gap in DFT (right). The grey lines are what the elastic tensor predicts.

### How far to trust it

The error bars are those of the fits, and leave out the functional's error and the effect of temperature. These runs follow this polymorph alone, in its own cell and symmetry, so they would miss most transitions. These gaps are those of r²SCAN+rVV10, which are usually too small, so their changes mean more than their sizes.

## Ideal strength of AlAg10B5Se6S8, polymorph F1

The ideal strength is the highest stress that a perfect crystal bears before it gives way. A real one fails at its flaws far sooner, but the ideal strength sets the limit, and shows which bonds go first and whether shear or tension is the easier way to fail.

This polymorph has several orderings, and the values are for one of them: F1-1, 30 atoms in P1, standing for 94% of the weight at 300 K.

The settings and the unstrained structure are those of the elastic constants: VASP with plane waves up to 600 eV and r²SCAN+rVV10, in a cell of 30 atoms with a 3×3×2 k-mesh. There is no spin polarisation or spin–orbit coupling. A load is applied in steps, each to the last one's relaxed cell. One strain is imposed, and the other five and the atoms relax until those stresses match the unstrained cell's, to forces under 10 meV/Å, or 20 after eight points. A relaxation starts from a guess in the open learned potential PET-OMat, where that stays near the start. That guess could break a bond too soon, so where the stress falls by over 3% straight after its highest, the step is done again without it. A load ends once its stress has fallen by about 2% from its highest, or after twelve steps, or at a step that doesn't settle. So only the first peak is found, which may be a slip or a change of structure rather than a fracture. The first pull is across the most widely spaced planes. The shear slides the most widely spaced planes along their shortest repeat, in one sense only. The cell keeps whatever symmetry the load leaves it, so a weaker way of failing that breaks that symmetry, or needs a larger cell, would be missed. The numbers of k-points and of points in the Fourier grids stay as they were, so along a stretch the k-mesh gets finer and the grids coarser.

For each point the listings have VASP's last cycle, its energy in eV and its stress, and then the largest force. The stress is in kbar, in the order xx, yy, zz, xy, yz, zx, and is positive in compression. In the tables it is multiplied by −0.1 and resolved on the load. It is the true stress, and the strain is the engineering one. Normal stresses first have the finite basis's offset taken off, which is 0.337 GPa, with tension positive, times the unstrained volume over the cell's own. The unstrained cell keeps a stress of 0.018 -0.026 -0.002 -0.046 -0.005 -0.011 GPa, with tension positive and in the order xx, yy, zz, yz, xz, xy. Indices are the conventional cell's, and Cartesian directions refer to the frame that has x along a and y in the plane of a and b. The unstrained cell's last point was:

```
DAV:  14    -0.387608004247E+03   -0.13533E-08   -0.48520E-09  1984   0.302E-04
   1 F= -.38760800E+03 E0= -.38760800E+03  d E =-.898412E-13
  in kB      -3.55166    -3.10889    -3.34539     0.10585     0.45980     0.04997
```

Gaps are followed on the k-mesh alone, whose points are in the calculated cell's reciprocal vectors, so the true one may be smaller.

The levels, in eV, are:

```
on the mesh  k = 0.0000 0.0000 0.5000  highest filled 4.1560  lowest empty 5.7540
on the mesh  k = 0.0000 0.0000 0.0000  highest filled 3.9977  lowest empty 5.3505
```

The gap is 5.3505 − 4.1560 = 1.1945 eV.

### The pull across (0 0 1)

In Cartesian axes the pull is along (0.00, 0.00, 1.00). Each step adds a strain of 3% to the last cell.

Step 1:

```
point 1
DAV:  11    -0.387540327689E+03    0.13412E-06   -0.14754E-06  2240   0.926E-03
   1 F= -.38754033E+03 E0= -.38754033E+03  d E =-.540668E-25
  in kB      -3.09239    -2.98871   -15.16241     0.12028     0.66053     0.00126
  largest force 39.2 meV/Å
point 2
DAV:  10    -0.387541702433E+03   -0.12178E-05   -0.16231E-06  2240   0.176E-02
   1 F= -.38754170E+03 E0= -.38754170E+03  d E =-.401179E-20
  in kB      -3.61298    -3.21377   -15.76784     0.06652     0.46100     0.08329
  largest force 12.5 meV/Å
point 3
DAV:   9    -0.387541886982E+03    0.70223E-06   -0.12412E-06  2192   0.132E-02
   1 F= -.38754189E+03 E0= -.38754189E+03  d E =-.857227E-17
  in kB      -3.61964    -3.13195   -15.57150     0.09908     0.45733     0.04522
  largest force 7.6 meV/Å
```

The last point's cell, positions and forces are:

```
  volume of cell :      597.88
      direct lattice vectors                 reciprocal lattice vectors
     7.353406052 -0.003453423  0.022213491     0.136004144 -0.031717010 -0.009148947
     1.864327627  7.985700635  0.029919760     0.000198064  0.125350227 -0.046078145
     1.559431729  3.745700907 10.196446267    -0.000296873 -0.000298722  0.098228525

 POSITION                                       TOTAL-FORCE (eV/Angst)
 -----------------------------------------------------------------------------------
      1.12997      1.12431      1.11991         0.000647     -0.000963      0.000137
      3.29825      6.95470      3.33827        -0.000130     -0.000102     -0.000300
      2.44336      7.55339      9.84191         0.000375     -0.000070     -0.000884
      7.93486      7.67632      7.76670         0.001107     -0.000810     -0.000482
      8.62021      6.52903      1.22192         0.001517     -0.000180      0.003615
      4.28269      4.19007      5.30346         0.000887     -0.000586     -0.000344
     10.00178      9.36811      9.70153        -0.000163     -0.001053     -0.000209
      2.13584      6.77896      8.20863        -0.001202     -0.000979      0.001230
      3.85727      6.46567      4.97904        -0.000736      0.000486     -0.000958
      7.69949      8.12604      6.05717         0.000014     -0.002071     -0.000973
      2.78779      5.75991      2.08882        -0.001131      0.000437      0.000083
      1.16821      3.04336      1.23321        -0.000385     -0.000022     -0.000502
      3.36137      8.74550      3.02542        -0.000739     -0.001679     -0.000925
      6.80049      0.39200      0.64744        -0.001105     -0.000119     -0.000523
      5.17797      2.85091      3.53895         0.000220     -0.000458     -0.000197
      4.04126      4.33361      9.87627        -0.001147     -0.000362      0.000774
      5.98053      4.53925      6.95955         0.000205     -0.001584     -0.000943
      6.41449      7.77556      9.07197         0.000110     -0.000223     -0.000163
      2.27722      3.04769      6.05777        -0.001334      0.000400      0.000463
      6.99150      6.24589      2.48420         0.000133     -0.000249     -0.000623
      5.96955      8.59457      2.95304        -0.002969      0.000668     -0.003122
      5.20185      8.53745      5.85664         0.003036      0.000564     -0.001540
      4.70144      1.66639      0.22592         0.001459      0.001576      0.002227
      4.98065      6.27991      0.64097         0.000944      0.002425      0.001965
      8.60820      4.29608      8.23124         0.002943     -0.001040     -0.000221
      7.36158      2.12296      4.86066        -0.006672      0.002801      0.002344
      6.05785      3.85660      1.31294         0.002654      0.002114      0.001401
      7.35734      5.12713      4.81945         0.000208      0.002176      0.001855
      5.06686     10.02513      8.38835         0.004210      0.002229     -0.002266
      8.25827     10.10918      7.80598        -0.002953     -0.003326     -0.000921
 -----------------------------------------------------------------------------------
    total drift:                                0.007130      0.007276      0.001087
```

The levels, in eV, are:

```
on the mesh  k = 0.0000 0.0000 0.5000  highest filled 4.0365  lowest empty 5.6659
on the mesh  k = 0.0000 0.0000 0.0000  highest filled 3.9010  lowest empty 5.2543
```

The gap is 5.2543 − 4.0365 = 1.2178 eV.

Step 2:

```
point 1
DAV:  11    -0.387339184979E+03    0.48305E-07   -0.11845E-06  2240   0.793E-03
   1 F= -.38733918E+03 E0= -.38733918E+03  d E =-.169797E-20
  in kB      -3.12970    -2.93375   -25.47949    -0.30785     0.80647    -0.22496
  largest force 45.0 meV/Å
point 2
DAV:  12    -0.387342586394E+03   -0.78974E-06   -0.66555E-06  2984   0.129E-02
   1 F= -.38734259E+03 E0= -.38734259E+03  d E =-.452715E-13
  in kB      -3.48225    -3.10936   -27.46793     0.15202     0.43161    -0.04075
  largest force 39.4 meV/Å
point 3
DAV:  11    -0.387344277398E+03   -0.67024E-06   -0.11374E-05  3968   0.182E-02
   1 F= -.38734428E+03 E0= -.38734428E+03  d E =-.237085E-13
  in kB      -3.51577    -3.10674   -26.85641     0.10440     0.43695     0.10066
  largest force 10.0 meV/Å
point 4
DAV:  12    -0.387343786605E+03   -0.19479E-06   -0.14677E-06  2024   0.107E-02
   1 F= -.38734379E+03 E0= -.38734379E+03  d E =-.278417E-14
  in kB      -3.44149    -3.02161   -26.30083     0.08404     0.46309     0.05156
  largest force 19.2 meV/Å
point 5
DAV:   9    -0.387344337327E+03   -0.42103E-06   -0.49903E-06  2936   0.169E-02
   1 F= -.38734434E+03 E0= -.38734434E+03  d E =-.481038E-14
  in kB      -3.44187    -3.03489   -26.53147     0.08921     0.47162     0.03737
  largest force 3.7 meV/Å
```

The last point's cell, positions and forces are:

```
  volume of cell :      604.97
      direct lattice vectors                 reciprocal lattice vectors
     7.264137692  0.001059078  0.036134531     0.137712130 -0.031943767 -0.009022977
     1.846397076  7.942799776  0.060769923     0.000206223  0.126197736 -0.045155866
     1.561492489  3.760856814 10.517650820    -0.000474317 -0.000619411  0.095370171

 POSITION                                       TOTAL-FORCE (eV/Angst)
 -----------------------------------------------------------------------------------
      1.14257      1.10704      1.13187         0.001388      0.000614     -0.001565
      3.27109      6.92131      3.41471         0.000238      0.001500     -0.000060
      2.45420      7.54416     10.15996        -0.001398      0.000581      0.002068
      7.85413      7.68580      8.10358        -0.000474      0.001334      0.003054
      8.51630      6.48331      1.30204        -0.000950      0.000406     -0.000675
      4.25488      4.19350      5.49623         0.000919      0.000132      0.000723
      9.88192      9.36671     10.08108         0.001085     -0.000382     -0.000476
      2.15299      6.78464      8.51660         0.000478      0.001457     -0.001364
      3.77914      6.45493      5.08527        -0.001212      0.000184     -0.000059
      7.62395      8.17179      6.40295         0.002330     -0.001190     -0.001457
      2.77376      5.71592      2.16586        -0.000525     -0.000225     -0.000559
      1.16225      3.02305      1.23231        -0.000002      0.000489      0.000137
      3.35781      8.70547      3.07856        -0.000534      0.000502      0.000323
      6.71900      0.38590      0.69835         0.000377     -0.000432      0.000300
      5.16875      2.83752      3.74436        -0.000912      0.001342     -0.001693
      4.02169      4.31698     10.18355        -0.003081      0.000069     -0.000208
      5.93426      4.62674      7.14828        -0.000540     -0.001007     -0.001223
      6.34077      7.74697      9.42124         0.000860      0.001609      0.003262
      2.26904      3.05761      6.31462        -0.000936     -0.000885     -0.002255
      6.87769      6.20365      2.55324         0.000997     -0.001987      0.000825
      5.96191      8.56702      3.10682        -0.000132     -0.001441     -0.001173
      5.12380      8.48025      6.04086         0.000119      0.000492      0.000299
      4.65170      1.64846      0.25000         0.000543      0.000710     -0.000026
      4.90439      6.18088      0.58969        -0.001128      0.000766     -0.000355
      8.48814      4.30759      8.55975        -0.000830      0.000849     -0.000776
      7.38536      2.16604      5.01135         0.001091     -0.002006      0.002123
      5.93799      3.80540      1.45292         0.000878     -0.000108     -0.001119
      7.23525      5.17134      4.93744         0.000549     -0.002591     -0.000133
      4.97401      9.95572      8.66166         0.001597      0.000915      0.000069
      8.17934     10.15058      8.06278        -0.000796     -0.001694      0.001992
 -----------------------------------------------------------------------------------
    total drift:                               -0.001126      0.002033      0.001159
```

The levels, in eV, are:

```
on the mesh  k = 0.0000 0.0000 0.5000  highest filled 3.9184  lowest empty 5.5673
on the mesh  k = 0.0000 0.0000 0.0000  highest filled 3.8086  lowest empty 5.1289
```

The gap is 5.1289 − 3.9184 = 1.2105 eV.

Step 3:

```
point 1
DAV:  11    -0.386844562855E+03    0.31030E-06   -0.11559E-06  2240   0.786E-03
   1 F= -.38684456E+03 E0= -.38684456E+03  d E =-.995843E-17
  in kB     -15.32136   -16.64695   -66.47906     0.11337     2.64644    -3.54655
  largest force 955.5 meV/Å
point 2
DAV:  12    -0.387023377047E+03   -0.13198E-05   -0.58348E-06  3048   0.150E-02
   1 F= -.38702338E+03 E0= -.38702338E+03  d E =-.129259E-97
  in kB      -3.79172    -2.35185   -31.69557     0.36820     0.59887     0.51212
  largest force 157.2 meV/Å
point 3
DAV:  11    -0.387027791485E+03   -0.14932E-05   -0.10314E-05  4736   0.264E-02
   1 F= -.38702779E+03 E0= -.38702779E+03  d E =-.499527E-11
  in kB      -2.78592    -2.64479   -35.43961     0.11195     0.09332     0.30537
  largest force 103.9 meV/Å
point 4
DAV:  11    -0.387030519064E+03    0.42906E-07   -0.67710E-06  3320   0.352E-02
   1 F= -.38703052E+03 E0= -.38703052E+03  d E =-.230569E-99
  in kB      -3.55428    -3.14356   -36.10269     0.04225     0.50975    -0.14901
  largest force 46.5 meV/Å
point 5
DAV:  11    -0.387030231455E+03   -0.53095E-06   -0.16252E-06  2016   0.130E-02
   1 F= -.38703023E+03 E0= -.38703023E+03  d E =-.379889E-99
  in kB      -3.56108    -3.02644   -34.64166     0.14246     0.49987     0.08337
  largest force 26.0 meV/Å
point 6
DAV:   9    -0.387030784446E+03   -0.36281E-06   -0.25685E-06  2664   0.121E-02
   1 F= -.38703078E+03 E0= -.38703078E+03  d E =-.155108E-99
  in kB      -3.39395    -2.92772   -34.52885     0.11926     0.40835     0.12708
  largest force 15.6 meV/Å
point 7
DAV:   9    -0.387031089662E+03   -0.34743E-06   -0.64885E-06  3264   0.265E-02
   1 F= -.38703109E+03 E0= -.38703109E+03  d E =-.418508-100
  in kB      -3.34835    -2.97043   -35.04084     0.09135     0.38468     0.06665
  largest force 25.2 meV/Å
point 8
DAV:   9    -0.387030901376E+03   -0.65073E-06   -0.29207E-06  2584   0.196E-02
   1 F= -.38703090E+03 E0= -.38703090E+03  d E =-.174600E-99
  in kB      -3.45743    -3.00869   -35.06426     0.11848     0.41156     0.06376
  largest force 20.6 meV/Å
point 9
DAV:   8    -0.387030813577E+03   -0.33071E-06   -0.90977E-06  3280   0.222E-02
   1 F= -.38703081E+03 E0= -.38703081E+03  d E =-.236417E-99
  in kB      -3.44723    -3.10483   -35.79618     0.10585     0.48383    -0.02492
  largest force 39.6 meV/Å
point 10
DAV:   8    -0.387030893425E+03   -0.25304E-06   -0.37717E-06  2536   0.992E-03
   1 F= -.38703089E+03 E0= -.38703089E+03  d E =-.192653E-99
  in kB      -3.43228    -3.03456   -35.29425     0.10695     0.45609     0.01219
  largest force 17.7 meV/Å
```

The last point's cell, positions and forces are:

```
  volume of cell :      611.73
      direct lattice vectors                 reciprocal lattice vectors
     7.174335950  0.016305274  0.024730892     0.139488362 -0.032400407 -0.008413532
     1.840022796  7.899342155  0.085560730    -0.000136305  0.127103957 -0.044259071
     1.531401362  3.777276900 10.842932111    -0.000317074 -0.000929068  0.092594411

 POSITION                                       TOTAL-FORCE (eV/Angst)
 -----------------------------------------------------------------------------------
      1.14738      1.08467      1.14003         0.004543     -0.002561      0.004715
      3.24953      6.88474      3.48325         0.001882     -0.000716      0.007910
      2.42773      7.53845     10.48387         0.000891     -0.009636     -0.003181
      7.74040      7.70111      8.40649        -0.000140      0.004077     -0.017228
      8.41778      6.44623      1.35305        -0.002803     -0.002802     -0.002628
      4.21353      4.19931      5.67549         0.003459     -0.001790      0.001877
      9.73245      9.37680     10.43784         0.000939      0.003262      0.010269
      2.13449      6.78810      8.83280         0.001147      0.004714      0.011361
      3.70964      6.44460      5.18010        -0.004967      0.000811     -0.009460
      7.52859      8.20061      6.70683        -0.000282     -0.004568      0.016514
      2.76675      5.66750      2.23578        -0.002743      0.000644      0.001014
      1.16356      2.99743      1.22965         0.000135      0.005357     -0.012469
      3.35492      8.66204      3.12403        -0.001569      0.000443     -0.008552
      6.62308      0.39301      0.73277         0.000937      0.001253     -0.002842
      5.13603      2.81465      3.94199         0.003168      0.006713     -0.001918
      3.97652      4.28910     10.50731        -0.005300     -0.001181      0.002718
      5.87727      4.71757      7.31529        -0.001417     -0.002197     -0.003062
      6.22510      7.74801      9.71872         0.002379     -0.000578      0.001875
      2.24535      3.08282      6.55591         0.001635     -0.003068      0.003661
      6.78809      6.16436      2.61704        -0.002825      0.000187     -0.001488
      5.94808      8.53409      3.22364        -0.001068     -0.003032     -0.000999
      5.03573      8.45081      6.19476         0.001191      0.000216      0.001322
      4.60306      1.69316      0.22799         0.000601      0.000009     -0.000191
      4.83473      6.06646      0.58045         0.000149      0.001613      0.004582
      8.30993      4.34603      8.86596         0.001014     -0.001201     -0.000299
      7.39947      2.20239      5.12532        -0.001442     -0.000826      0.000294
      5.86126      3.75722      1.62209        -0.001323     -0.000019      0.001321
      7.14771      5.19273      5.04727        -0.001119     -0.001494     -0.000597
      4.85913      9.95110      8.95517         0.001813      0.005165     -0.004292
      8.07081     10.19217      8.26812         0.001114      0.001206     -0.000227
 -----------------------------------------------------------------------------------
    total drift:                               -0.000156     -0.000464      0.000895
```

The levels, in eV, are:

```
on the mesh  k = 0.0000 0.0000 0.5000  highest filled 3.8245  lowest empty 5.4540
on the mesh  k = 0.0000 0.0000 0.0000  highest filled 3.7405  lowest empty 4.9681
```

The gap is 4.9681 − 3.8245 = 1.1436 eV.

Step 4:

```
point 1
DAV:  11    -0.386437584927E+03    0.55685E-06   -0.10374E-06  2240   0.679E-03
   1 F= -.38643758E+03 E0= -.38643758E+03  d E =-.743997E-17
  in kB     -14.78771   -16.62907   -73.01145     0.07411     2.51932    -3.50488
  largest force 978.5 meV/Å
point 2
DAV:  13    -0.386642194762E+03   -0.68224E-06   -0.10786E-06  2216   0.838E-03
   1 F= -.38664219E+03 E0= -.38664219E+03  d E =-.377946E-17
  in kB      -4.43049    -2.98941   -38.66853     0.24830     0.34112     0.08334
  largest force 136.7 meV/Å
point 3
DAV:  14    -0.386664275517E+03   -0.76415E-06   -0.10584E-06  2112   0.917E-03
   1 F= -.38666428E+03 E0= -.38666428E+03  d E =-.283241E-22
  in kB      -3.34615    -2.42138   -35.25378    -0.12625     0.09287     0.05416
  largest force 130.0 meV/Å
point 4
DAV:  13    -0.386681142154E+03   -0.77178E-06   -0.80256E-07  2208   0.861E-03
   1 F= -.38668114E+03 E0= -.38668114E+03  d E =-.292361E-14
  in kB      -2.94434    -3.02024   -34.79130    -0.02397     0.84313     0.00793
  largest force 109.4 meV/Å
point 5
DAV:  14    -0.386698783597E+03   -0.62695E-06   -0.17517E-06  2104   0.127E-02
   1 F= -.38669878E+03 E0= -.38669878E+03  d E =-.168086E-23
  in kB      -3.87464    -3.83777   -33.87307     0.35942     0.86323     0.06815
  largest force 99.8 meV/Å
point 6
DAV:  13    -0.386714156643E+03   -0.10308E-05   -0.31869E-06  2648   0.198E-02
   1 F= -.38671416E+03 E0= -.38671416E+03  d E =-.129622E-31
  in kB      -3.59424    -3.91803   -32.80186     0.53850     0.82515     0.35561
  largest force 122.0 meV/Å
point 7
DAV:  13    -0.386727549004E+03   -0.45409E-07   -0.28627E-06  2632   0.131E-02
   1 F= -.38672755E+03 E0= -.38672755E+03  d E =-.206855E-25
  in kB      -3.96710    -4.17289   -30.98546     0.04369    -0.30816    -0.01690
  largest force 156.9 meV/Å
point 8
DAV:  13    -0.386743989981E+03   -0.12451E-05   -0.19373E-06  2176   0.899E-03
   1 F= -.38674399E+03 E0= -.38674399E+03  d E =-.633378E-18
  in kB      -3.86876    -3.31571   -30.53505     0.23607     0.07408     0.54508
  largest force 114.6 meV/Å
point 9
DAV:  12    -0.386754541835E+03   -0.16612E-06   -0.70293E-06  3224   0.244E-02
   1 F= -.38675454E+03 E0= -.38675454E+03  d E =-.293837E-18
  in kB      -2.09324     0.04691   -31.25568     0.07460     0.85545     0.57341
  largest force 147.2 meV/Å
point 10
DAV:  14    -0.386753642206E+03   -0.57503E-06   -0.20464E-06  2152   0.109E-02
   1 F= -.38675364E+03 E0= -.38675364E+03  d E =-.430330E-18
  in kB      -3.72383    -3.09688   -33.79994    -0.13654     1.34379     0.71909
  largest force 212.8 meV/Å
point 11
DAV:  12    -0.386765558382E+03    0.28603E-06   -0.82261E-06  3480   0.203E-02
   1 F= -.38676556E+03 E0= -.38676556E+03  d E =-.441939E-21
  in kB      -3.67415    -4.11004   -32.85892     0.25132     0.26632    -0.47812
  largest force 76.1 meV/Å
point 12
DAV:  12    -0.386770911819E+03   -0.41434E-06   -0.21095E-06  2400   0.111E-02
   1 F= -.38677091E+03 E0= -.38677091E+03  d E =-.725401E-20
  in kB      -3.76612    -3.89852   -32.55596     0.15806     0.69547     0.47578
  largest force 50.5 meV/Å
point 13
DAV:  14    -0.386773377962E+03    0.65716E-06   -0.29609E-06  2304   0.231E-02
   1 F= -.38677338E+03 E0= -.38677338E+03  d E =-.139042E-19
  in kB      -2.91785    -2.28324   -32.25536     0.04704     0.55332     0.60685
  largest force 67.6 meV/Å
point 14
DAV:  10    -0.386774059304E+03   -0.59776E-06   -0.17718E-06  2400   0.169E-02
   1 F= -.38677406E+03 E0= -.38677406E+03  d E =-.830190E-19
  in kB      -3.49037    -3.27859   -32.76335     0.04779     0.70098     0.63034
  largest force 39.9 meV/Å
point 15
DAV:  12    -0.386771514233E+03    0.11220E-05   -0.65604E-06  3368   0.223E-02
   1 F= -.38677151E+03 E0= -.38677151E+03  d E =-.501644E-21
  in kB      -3.40071    -2.38825   -33.00066     0.67256     0.86209    -0.10377
  largest force 113.0 meV/Å
point 16
DAV:  12    -0.386776043395E+03   -0.33713E-06   -0.17939E-06  2288   0.118E-02
   1 F= -.38677604E+03 E0= -.38677604E+03  d E =-.976805E-20
  in kB      -3.42389    -3.22812   -32.39640     0.10720     0.43328     0.40389
  largest force 34.4 meV/Å
point 17
DAV:  10    -0.386776800357E+03   -0.89280E-06   -0.58588E-06  2928   0.214E-02
   1 F= -.38677680E+03 E0= -.38677680E+03  d E =-.366605E-20
  in kB      -3.24699    -2.81221   -32.28309     0.03574     0.42242     0.25803
  largest force 54.7 meV/Å
point 18
DAV:  10    -0.386777335114E+03   -0.32795E-06   -0.51292E-06  2936   0.160E-02
   1 F= -.38677734E+03 E0= -.38677734E+03  d E =-.139697E-18
  in kB      -3.48188    -3.00930   -31.89247     0.36605     0.34164    -0.04963
  largest force 78.5 meV/Å
point 19
DAV:  12    -0.386776798607E+03   -0.37257E-06   -0.27703E-06  2328   0.139E-02
   1 F= -.38677680E+03 E0= -.38677680E+03  d E =-.396991E-20
  in kB      -3.26605    -2.80636   -32.27552     0.04180     0.42383     0.25011
  largest force 54.5 meV/Å
```

The last point's cell, positions and forces are:

```
  volume of cell :      612.89
      direct lattice vectors                 reciprocal lattice vectors
     7.062650104  0.090621139 -0.110830299     0.141943292 -0.034273816 -0.005505058
     1.891846968  7.827677827  0.045521025    -0.002322627  0.128562574 -0.042889112
     1.334703502  3.739007064 11.135608332     0.001422225 -0.000866668  0.089922544

 POSITION                                       TOTAL-FORCE (eV/Angst)
 -----------------------------------------------------------------------------------
      1.07918      1.03912      1.14587        -0.004510     -0.005232      0.000547
      3.13271      6.77436      3.44684        -0.000204      0.010547     -0.000070
      9.23445      7.52667     10.65171         0.003680      0.003695     -0.000851
      7.45192      7.58683      8.41156         0.003062      0.002056     -0.006542
      8.31732      6.46612      1.12792         0.003415      0.004512     -0.000288
      3.97441      4.17050      5.77327         0.004702     -0.001641     -0.007626
      9.31433      9.32355     10.56503        -0.000832     -0.006888     -0.001051
      8.98343      6.72166      9.02300         0.003974     -0.008825      0.002396
      3.53650      6.36462      5.16306         0.005201     -0.000591      0.008172
      7.36815      7.89841      6.64700        -0.004379     -0.001608     -0.002580
      2.78134      5.59031      2.12550        -0.007910     -0.011612     -0.004033
      1.13858      2.94367      1.22072         0.005687     -0.001454     -0.011884
      3.09782      8.55675      3.13602         0.002114     -0.000039      0.008940
      6.49429      0.46247      0.41853         0.005429      0.002741      0.002174
      4.78256      2.65441      4.11992         0.009465     -0.003227      0.011385
      2.71424      0.47517      0.03828         0.013199     -0.013255     -0.001679
      5.68403      4.65728      7.35191         0.003513      0.001880      0.002187
      5.82445      7.83230      9.53902        -0.012744     -0.005458     -0.012744
      2.11475      2.99723      6.76831        -0.002336      0.001009     -0.009237
      6.79382      6.32398      2.57136         0.001827      0.037318      0.006476
      5.65895      8.62750      2.79827         0.000435      0.007629     -0.005136
      4.90893      8.34107      6.13552         0.001455     -0.001290      0.002994
      4.59459      2.39721      0.43068        -0.005774      0.001671      0.002212
      4.88476      5.56562      0.59284         0.006568      0.012230      0.000335
      8.00699      4.23269      8.94489        -0.004941      0.000806     -0.006638
      7.20241      2.33318      5.09575        -0.001307      0.005440     -0.004527
      6.25038      3.82844      2.47759        -0.033780     -0.033578      0.026497
      7.04487      5.36474      5.10812        -0.003264     -0.001499      0.004225
      5.27556     10.47107      9.18240         0.000433      0.008698      0.008470
      7.93815     10.00127      8.01677         0.007823     -0.004031     -0.012123
 -----------------------------------------------------------------------------------
    total drift:                               -0.003346     -0.000233     -0.000148
```

The levels, in eV, are:

```
on the mesh  k = 0.0000 0.0000 0.0000  highest filled 3.7618  lowest empty 4.8484
```

The gap is 4.8484 − 3.7618 = 1.0866 eV.

The table follows the longest of each kind of bond that the unstrained crystal has, which are the contacts within 1.2 times an atom's nearest distance and under 1 Å longer than the sum of the covalent radii, or else under 1.1 times that sum, counting only a cation's distances to anions. Together, the steps are:

| strain (%) | stress (GPa) | energy (meV/atom) | volume (Å³/atom) | space group | gap on the mesh (eV) | longest Ag–S (Å) | longest Ag–Se (Å) | longest Al–S (Å) | longest Al–Se (Å) | longest B–S (Å) | longest B–Se (Å) |
| --- | --- | --- | --- | --- | --- | --- | --- | --- | --- | --- | --- |
| 0.00 | -0.002 | 0.00 | 19.712 | P1 | 1.194 | 2.831 | 2.949 | 2.328 | 2.425 | 1.943 | 2.079 |
| 3.00 | 1.224 | 2.20 | 19.929 | P1 | 1.218 | 2.818 | 2.929 | 2.338 | 2.428 | 1.950 | 2.080 |
| 6.09 | 2.324 | 8.79 | 20.166 | P1 | 1.210 | 2.848 | 2.935 | 2.347 | 2.430 | 1.957 | 2.081 |
| 9.28 | 3.204 | 19.24 | 20.391 | P1 | 1.144 | 2.963 | 2.992 | 2.354 | 2.428 | 1.963 | 2.082 |
| 12.55 | 2.903 | 27.71 | 20.430 | P1 | 1.087 | 3.593 | 4.446 | 2.319 | 2.414 | 1.973 | 2.104 |

At step 4 the atoms were still moving when the relaxation stopped, with a force of 54 meV/Å, so that row is no relaxed state. In the relaxed steps the other five stresses stay within 0.010 GPa of the unstrained cell's. The first step's rise in stress over its strain is 40.9 GPa, where the elastic tensor, calculated separately, gives 41.6 for a very small one. The work of a step is the mean of stress times volume at its two ends, times its logarithmic strain, summed over the components. Up to step 3 that comes to 19.0 meV per atom, against a rise in energy of 19.2.

The stress was at its highest in the last relaxed step, and the next step did not settle, so that stress, 3.20 GPa at a strain of 9.3%, is only a lower bound on this path's strength.

### The pull along [0 1 0]

In Cartesian axes the pull is along (0.23, 0.97, 0.00). Each step adds a strain of 3% to the last cell.

Step 1:

```
point 1
DAV:  11    -0.387512753999E+03    0.16444E-06   -0.12690E-06  2240   0.786E-03
   1 F= -.38751275E+03 E0= -.38751275E+03  d E =-.246463E-30
  in kB      -3.80100   -18.02876    -3.09871    -3.75329     0.16408    -0.09656
  largest force 52.2 meV/Å
point 2
DAV:  11    -0.387515476122E+03    0.29533E-07   -0.64242E-06  3352   0.352E-02
   1 F= -.38751548E+03 E0= -.38751548E+03  d E =-.126983E-17
  in kB      -4.65240   -19.62596    -3.39535    -3.71243     0.52276     0.08424
  largest force 27.1 meV/Å
point 3
DAV:  11    -0.387514779720E+03    0.49174E-06   -0.71469E-06  3440   0.316E-02
   1 F= -.38751478E+03 E0= -.38751478E+03  d E =-.127279E-18
  in kB      -4.52478   -19.43374    -3.39889    -3.69576     0.49267     0.04898
  largest force 8.3 meV/Å
```

The last point's cell, positions and forces are:

```
  volume of cell :      596.67
      direct lattice vectors                 reciprocal lattice vectors
     7.410807586  0.086775723 -0.048826796     0.135261962 -0.032336974 -0.008308833
     1.977113906  8.272865820 -0.010968970    -0.001733894  0.121228208 -0.047717436
     1.521689441  3.859716748  9.750483964     0.000675391 -0.000025554  0.102463724

 POSITION                                       TOTAL-FORCE (eV/Angst)
 -----------------------------------------------------------------------------------
      1.11452      1.14694      1.10056        -0.002131      0.001851      0.003591
      3.40574      7.20704      3.23419        -0.005253      0.000299      0.001865
      9.83437      7.89573      9.39850         0.001645      0.001752      0.000401
      7.96809      8.01744      7.30249        -0.002252     -0.005788     -0.001559
      8.75931      6.85922      1.07948         0.000157      0.002820     -0.002748
      4.32944      4.39667      5.03650         0.000280      0.001376     -0.001337
     10.11003      9.72249      9.16239        -0.001287     -0.004047      0.003053
      9.50954      7.10584      7.77455         0.001627      0.002575      0.000847
      4.05454      6.70267      4.82189         0.002971      0.001154     -0.002651
      7.75540      8.49998      5.60339         0.000841      0.003989     -0.001552
      2.87529      6.01265      1.99540         0.002906      0.001532      0.000180
      1.21215      3.10071      1.25122        -0.002512     -0.007768     -0.001392
      3.45637      9.01233      2.95301         0.002407      0.000541     -0.001339
      6.83939      0.46434      0.54496         0.001150      0.002453      0.001453
      5.12331      3.03377      3.23858        -0.007094     -0.003579      0.001564
      4.04824      4.47833      9.46931         0.000737     -0.002096      0.005924
      6.07562      4.59640      6.65600         0.000649     -0.002415     -0.000801
      6.42634      8.12296      8.58476         0.000833      0.001900     -0.000882
      2.27469      3.27381      5.67795        -0.001101      0.001529     -0.003282
      7.14183      6.58024      2.35626        -0.002081      0.006669     -0.000720
      6.09945      8.97916      2.66958         0.003780     -0.000230      0.000864
      5.27647      9.02117      5.49634        -0.003173     -0.002270     -0.000779
      4.74466      1.87223      0.08257         0.000539     -0.000670      0.000960
      5.10323      6.54730      0.61059         0.001690      0.003670     -0.000299
      8.75513      4.60340      7.76601         0.000029     -0.001126     -0.001945
      7.28962      2.18623      4.54012         0.003871     -0.000654      0.000251
      6.24056      4.09314      1.16765         0.000871      0.000171     -0.001336
      7.51297      5.12647      4.50457         0.000879     -0.002960      0.000617
      5.10810     10.44637      7.97625         0.000063     -0.001326      0.001192
      8.32949     10.42615      7.37504        -0.001043      0.000647     -0.000140
 -----------------------------------------------------------------------------------
    total drift:                                0.000583     -0.004612     -0.008962
```

The levels, in eV, are:

```
on the mesh  k = 0.0000 0.0000 0.5000  highest filled 4.0261  lowest empty 5.6357
on the mesh  k = 0.0000 0.0000 0.0000  highest filled 3.8835  lowest empty 5.2373
```

The gap is 5.2373 − 4.0261 = 1.2112 eV.

Step 2:

```
point 1
DAV:  11    -0.387094958658E+03    0.11917E-06   -0.11598E-06  2240   0.683E-03
   1 F= -.38709496E+03 E0= -.38709496E+03  d E =-.330662E-23
  in kB     -15.08470   -58.60460   -17.13022    -7.28546     1.16608    -1.63961
  largest force 634.6 meV/Å
point 2
DAV:  12    -0.387236441130E+03    0.98424E-06   -0.91494E-07  2240   0.116E-02
   1 F= -.38723644E+03 E0= -.38723644E+03  d E =-.448421E-28
  in kB      -5.46058   -33.03533    -3.34938    -7.31438     0.47237    -0.04674
  largest force 101.2 meV/Å
point 3
DAV:  11    -0.387242114572E+03    0.61980E-06   -0.89806E-06  3776   0.243E-02
   1 F= -.38724211E+03 E0= -.38724211E+03  d E =-.612553E-28
  in kB      -4.66921   -33.48855    -3.00912    -7.38092     0.22183    -0.10636
  largest force 31.2 meV/Å
point 4
DAV:  11    -0.387245316307E+03    0.10720E-06   -0.11890E-05  4184   0.253E-02
   1 F= -.38724532E+03 E0= -.38724532E+03  d E =-.351014E-29
  in kB      -4.90854   -33.31503    -3.37502    -7.11129     0.32278    -0.06353
  largest force 45.7 meV/Å
point 5
DAV:  12    -0.387249352525E+03   -0.11654E-05   -0.68596E-06  2944   0.157E-02
   1 F= -.38724935E+03 E0= -.38724935E+03  d E =-.823366E-33
  in kB      -5.55282   -31.87063    -4.07842    -6.48892     0.41383    -0.10241
  largest force 35.3 meV/Å
point 6
DAV:  11    -0.387252002830E+03   -0.13333E-05   -0.53874E-06  3248   0.286E-02
   1 F= -.38725200E+03 E0= -.38725200E+03  d E =-.344789E-34
  in kB      -5.38889   -29.56365    -3.71015    -6.00229     0.54382     0.02683
  largest force 35.2 meV/Å
point 7
DAV:  11    -0.387251518942E+03   -0.49744E-06   -0.58765E-06  3136   0.175E-02
   1 F= -.38725152E+03 E0= -.38725152E+03  d E =-.309782E-34
  in kB      -4.93160   -29.50848    -3.07482    -6.17302     0.60924     0.22526
  largest force 36.2 meV/Å
point 8
DAV:   9    -0.387252228032E+03   -0.13709E-05   -0.10477E-05  3512   0.195E-02
   1 F= -.38725223E+03 E0= -.38725223E+03  d E =-.205448E-32
  in kB      -5.01990   -30.05536    -3.32687    -6.27706     0.50997     0.02344
  largest force 24.7 meV/Å
point 9
DAV:  12    -0.387252791655E+03    0.11373E-06   -0.27455E-06  2656   0.194E-02
   1 F= -.38725279E+03 E0= -.38725279E+03  d E =-.666817E-32
  in kB      -5.03816   -29.83967    -3.50973    -6.21667     0.39685    -0.09656
  largest force 36.6 meV/Å
point 10
DAV:  12    -0.387249281846E+03   -0.66021E-06   -0.84807E-06  3328   0.236E-02
   1 F= -.38724928E+03 E0= -.38724928E+03  d E =-.102347E-31
  in kB      -5.09067   -28.64334    -3.65417    -5.84015     0.39985    -0.18800
  largest force 64.8 meV/Å
point 11
DAV:  12    -0.387252935003E+03    0.10082E-05   -0.59885E-06  3160   0.287E-02
   1 F= -.38725294E+03 E0= -.38725294E+03  d E =-.283510E-30
  in kB      -4.85398   -28.99295    -3.31683    -6.03877     0.44602     0.06692
  largest force 51.4 meV/Å
point 12
DAV:  11    -0.387252588540E+03    0.68551E-06   -0.77132E-06  3312   0.244E-02
   1 F= -.38725259E+03 E0= -.38725259E+03  d E =-.147586E-27
  in kB      -4.83316   -28.03699    -3.31111    -5.80649     0.49538     0.03546
  largest force 31.1 meV/Å
point 13
DAV:  10    -0.387252841813E+03   -0.10314E-05   -0.15313E-06  2120   0.110E-02
   1 F= -.38725284E+03 E0= -.38725284E+03  d E =-.115966E-26
  in kB      -4.83196   -28.04842    -3.21060    -5.82083     0.57467     0.03085
  largest force 21.0 meV/Å
point 14
DAV:   9    -0.387252884667E+03   -0.47861E-06   -0.35234E-06  2640   0.227E-02
   1 F= -.38725288E+03 E0= -.38725288E+03  d E =-.493354E-27
  in kB      -4.97842   -28.21017    -3.31883    -5.83284     0.51939     0.08401
  largest force 30.5 meV/Å
point 15
DAV:   9    -0.387252897000E+03   -0.19219E-06   -0.12449E-06  2128   0.903E-03
   1 F= -.38725290E+03 E0= -.38725290E+03  d E =-.893514E-27
  in kB      -4.95885   -28.29076    -3.31924    -5.82545     0.54315     0.01903
  largest force 26.6 meV/Å
point 16
DAV:   8    -0.387253115822E+03   -0.55612E-06   -0.74191E-06  2976   0.148E-02
   1 F= -.38725312E+03 E0= -.38725312E+03  d E =-.606181E-27
  in kB      -4.89416   -28.21479    -3.29764    -5.82688     0.53941     0.06636
  largest force 6.9 meV/Å
```

The last point's cell, positions and forces are:

```
  volume of cell :      600.96
      direct lattice vectors                 reciprocal lattice vectors
     7.427058806  0.148649035 -0.155857856     0.135156005 -0.032539868 -0.006579214
     2.047814730  8.518541728 -0.063497522    -0.003376280  0.117841116 -0.048498434
     1.414317559  3.952547849  9.505410438     0.002193565  0.000253648  0.104771388

 POSITION                                       TOTAL-FORCE (eV/Angst)
 -----------------------------------------------------------------------------------
      1.08158      1.13615      1.16518        -0.000151     -0.002055     -0.001037
      3.47103      7.42496      3.22760        -0.000039      0.003773     -0.002342
      9.74704      8.12990      9.10654         0.001020      0.002210     -0.000892
      7.91297      8.29781      6.97633        -0.000523      0.001217     -0.000178
      8.80305      7.08738      0.97617         0.000168      0.001974      0.000944
      4.30923      4.60617      4.87837        -0.002915      0.000180     -0.000340
     10.07750      9.96817      8.84647        -0.002030     -0.001257     -0.000553
      9.42906      7.35063      7.47438         0.001212      0.000198     -0.001256
      4.23930      6.90108      4.74340         0.000006     -0.000930     -0.000111
      7.76599      8.80025      5.27877        -0.001659      0.001623      0.000184
      2.90749      6.22455      2.00410         0.001502      0.001533      0.001887
      1.18978      3.12504      1.29841         0.001271     -0.000404      0.000703
      3.48695      9.24431      2.97197        -0.000911     -0.004255      0.000909
      6.81832      0.47854      0.50800        -0.001271     -0.000784      0.001095
      5.01526      3.20574      3.05704         0.000967     -0.000459     -0.000118
      3.93573      4.53351      9.32506         0.004263      0.002265      0.000873
      6.09480      4.60355      6.48026         0.000382     -0.003201     -0.001392
      6.34499      8.40492      8.23336        -0.000217      0.000776      0.000147
      2.21076      3.55278      5.48905         0.004113     -0.004503      0.003162
      7.15283      6.82532      2.20571        -0.000568      0.000829     -0.000753
      6.24128      9.35266      2.17525         0.001984      0.000014      0.000321
      5.48191      9.73047      4.95421        -0.003558     -0.001872      0.002721
      6.16226      5.90531      9.11097        -0.002129     -0.000578      0.003893
      5.07343      6.66184      0.49257         0.001003      0.001001     -0.002024
      8.80965      4.82887      7.55024         0.001487     -0.000796     -0.000302
      7.19608      2.33804      4.29618        -0.001069     -0.000330      0.000008
      6.27102      4.20985      1.03919         0.000120      0.001031      0.000893
      7.48120      5.26986      4.27277         0.001946      0.001477     -0.001883
      4.90588     10.64562      7.61607        -0.003031     -0.000791     -0.004250
      8.34765     10.66298      7.06101        -0.001373      0.002115     -0.000310
 -----------------------------------------------------------------------------------
    total drift:                                0.001318     -0.001003     -0.001170
```

The levels, in eV, are:

```
on the mesh  k = 0.0000 0.3333 0.5000  highest filled 3.9290  lowest empty 5.7464
on the mesh  k = 0.0000 0.0000 0.0000  highest filled 3.7701  lowest empty 5.1790
```

The gap is 5.1790 − 3.9290 = 1.2500 eV.

Step 3:

```
point 1
DAV:  11    -0.386736831857E+03   -0.17091E-07   -0.91520E-07  2240   0.656E-03
   1 F= -.38673683E+03 E0= -.38673683E+03  d E =-.199667E-27
  in kB     -15.13995   -65.65205   -16.69227    -8.59371     1.65204    -1.17908
  largest force 635.6 meV/Å
point 2
DAV:  12    -0.386895831398E+03    0.86867E-06   -0.20157E-06  2240   0.161E-02
   1 F= -.38689583E+03 E0= -.38689583E+03  d E =-.208643E-31
  in kB      -5.82784   -40.51667    -4.03584    -8.93389     0.48290    -0.11967
  largest force 93.3 meV/Å
point 3
DAV:  12    -0.386918956959E+03   -0.10949E-05   -0.23311E-06  2432   0.216E-02
   1 F= -.38691896E+03 E0= -.38691896E+03  d E =-.295914E-25
  in kB      -4.03758   -36.36190    -1.83177    -8.16785     0.98082     0.38995
  largest force 97.5 meV/Å
point 4
DAV:  13    -0.386931946075E+03   -0.67578E-06   -0.21330E-06  2640   0.177E-02
   1 F= -.38693195E+03 E0= -.38693195E+03  d E =-.737641E-21
  in kB      -4.25420   -33.89003    -1.96343    -7.75202     0.83831     0.15938
  largest force 94.4 meV/Å
point 5
DAV:  12    -0.386938381912E+03   -0.16390E-06   -0.24510E-06  2688   0.167E-02
   1 F= -.38693838E+03 E0= -.38693838E+03  d E =-.124834E-17
  in kB      -5.04429   -32.81582    -3.47469    -7.27213     0.03238     0.43941
  largest force 161.8 meV/Å
point 6
DAV:  12    -0.386955481381E+03    0.32574E-06   -0.16218E-06  2440   0.124E-02
   1 F= -.38695548E+03 E0= -.38695548E+03  d E =-.143197E-15
  in kB      -6.07507   -33.49763    -4.61298    -7.26881     0.01318    -0.37365
  largest force 119.0 meV/Å
point 7
DAV:  11    -0.386967462471E+03    0.90773E-06   -0.10832E-05  4592   0.338E-02
   1 F= -.38696746E+03 E0= -.38696746E+03  d E =-.556257E-17
  in kB      -5.23065   -32.63316    -3.38173    -6.67586     1.47315     0.60797
  largest force 99.9 meV/Å
point 8
DAV:  12    -0.386975981652E+03   -0.72499E-06   -0.40945E-06  2976   0.164E-02
   1 F= -.38697598E+03 E0= -.38697598E+03  d E =-.312243E-13
  in kB      -4.91237   -32.74565    -3.28570    -6.60440     0.68708    -0.22866
  largest force 73.4 meV/Å
point 9
DAV:  11    -0.386972921580E+03    0.12051E-05   -0.11793E-05  4408   0.379E-02
   1 F= -.38697292E+03 E0= -.38697292E+03  d E =-.665541E-23
  in kB      -4.77956   -32.71170    -3.15300    -6.82213    -0.40105    -0.05760
  largest force 114.2 meV/Å
point 10
DAV:  12    -0.386980228474E+03   -0.47294E-07   -0.10170E-05  4336   0.350E-02
   1 F= -.38698023E+03 E0= -.38698023E+03  d E =-.133282E-15
  in kB      -5.12033   -32.27721    -3.33156    -6.91527     0.50945     0.14626
  largest force 24.8 meV/Å
point 11
DAV:  12    -0.386981305806E+03   -0.15525E-06   -0.86158E-07  2008   0.835E-03
   1 F= -.38698131E+03 E0= -.38698131E+03  d E =-.138613E-16
  in kB      -5.11318   -32.05100    -3.19575    -6.89036     0.29527     0.21705
  largest force 35.6 meV/Å
point 12
DAV:  11    -0.386981673153E+03   -0.26524E-06   -0.14533E-06  2136   0.191E-02
   1 F= -.38698167E+03 E0= -.38698167E+03  d E =-.193599E-17
  in kB      -4.89297   -31.96985    -3.15321    -6.66534     0.30891    -0.14014
  largest force 31.3 meV/Å
point 13
DAV:  11    -0.386981703691E+03    0.14541E-05   -0.25095E-06  2304   0.240E-02
   1 F= -.38698170E+03 E0= -.38698170E+03  d E =-.204985E-18
  in kB      -5.05108   -32.16380    -3.23338    -6.62980     0.50424    -0.06222
  largest force 19.1 meV/Å
```

The last point's cell, positions and forces are:

```
  volume of cell :      608.77
      direct lattice vectors                 reciprocal lattice vectors
     7.523408491  0.193603571 -0.235216568     0.133594132 -0.032350349 -0.005016297
     2.122484239  8.770845298 -0.037571386    -0.004536930  0.114895484 -0.050544908
     1.346302047  4.124606748  9.254950378     0.003376906 -0.000355762  0.107717600

 POSITION                                       TOTAL-FORCE (eV/Angst)
 -----------------------------------------------------------------------------------
      1.06548      1.13181      1.24432         0.005638      0.006179      0.003995
      3.54335      7.64234      3.28797         0.004263      0.001189      0.007669
      9.80108      8.43090      8.88765         0.005372      0.002471      0.002031
      7.89422      8.66121      6.79524        -0.003000     -0.004128     -0.001495
      8.99900      7.31034      0.94048        -0.002523      0.004437     -0.001094
      4.33397      4.76710      4.76354         0.005264      0.003120      0.002353
     10.20306     10.27159      8.59596        -0.005102     -0.006261      0.004579
      9.37322      7.64450      7.28432        -0.002178      0.002284     -0.003228
      4.34332      7.05928      4.76119         0.001120     -0.000259      0.001052
      7.75790      9.17703      5.10466         0.000677     -0.003361      0.003097
      3.02155      6.44907      2.03603         0.000255     -0.002763     -0.007918
      1.23472      3.14518      1.37406        -0.004593      0.001246     -0.003309
      3.48655      9.47673      3.08228        -0.004765      0.006393      0.009697
      6.92307      0.47078      0.44037         0.011200     -0.009482     -0.008545
      4.96930      3.40048      2.89407         0.008318      0.011231     -0.005152
      2.54946      0.58474     -0.05265         0.002766      0.000599     -0.005889
      6.19226      4.65740      6.27355        -0.008808      0.013128      0.008457
      6.39335      8.82553      8.12965         0.000996     -0.003041      0.003319
      2.23462      3.72729      5.33530        -0.009659     -0.000068      0.003616
      7.33901      7.11948      2.17031        -0.002374      0.002958     -0.000641
      4.60636      1.12024      1.58642        -0.008642     -0.007605     -0.004297
      5.60015     10.17212      4.38126        -0.003031     -0.000010      0.000070
      5.51739      6.43265      8.14952         0.001796     -0.018835     -0.002237
      5.16619      6.88641      0.52245        -0.001038      0.002951     -0.001085
      8.95478      5.04310      7.28874        -0.003188     -0.000715     -0.001636
      7.12973      2.42147      4.07032         0.008933     -0.000475     -0.001850
      6.56788      4.58236      1.25074        -0.006968      0.000326      0.004886
      7.62996      5.35466      4.06064         0.005711     -0.009030      0.000505
      4.90081     10.81801      7.23266         0.002233     -0.003488      0.000949
      8.45427     10.97402      6.88770         0.001329      0.011010     -0.007895
 -----------------------------------------------------------------------------------
    total drift:                                0.002322      0.006919      0.007160
```

The levels, in eV, are:

```
on the mesh  k = 0.0000 0.0000 0.5000  highest filled 3.7827  lowest empty 5.4728
on the mesh  k = 0.0000 0.0000 0.0000  highest filled 3.5948  lowest empty 5.1112
```

The gap is 5.1112 − 3.7827 = 1.3285 eV.

Step 4:

```
point 1
DAV:  11    -0.386558008142E+03   -0.99812E-07   -0.96862E-07  2240   0.665E-03
   1 F= -.38655801E+03 E0= -.38655801E+03  d E =-.199520E-29
  in kB      -5.43249   -45.49264    -3.40539    -9.63622     0.95409     0.28368
  largest force 49.9 meV/Å
point 2
DAV:  12    -0.386560712399E+03   -0.64667E-06   -0.34097E-06  2488   0.117E-02
   1 F= -.38656071E+03 E0= -.38656071E+03  d E =-.687478E-26
  in kB      -5.89971   -45.53322    -3.40590    -9.89787     0.44789    -0.07483
  largest force 15.5 meV/Å
point 3
DAV:   9    -0.386561086859E+03   -0.21864E-06   -0.43673E-06  2792   0.278E-02
   1 F= -.38656109E+03 E0= -.38656109E+03  d E =-.937049E-25
  in kB      -5.84773   -45.40152    -3.27583    -9.88226     0.42385     0.02839
  largest force 23.1 meV/Å
point 4
DAV:   9    -0.386560879710E+03   -0.43344E-06   -0.11811E-06  2288   0.108E-02
   1 F= -.38656088E+03 E0= -.38656088E+03  d E =-.875005E-24
  in kB      -5.81442   -45.44198    -3.20517    -9.89150     0.43505     0.02253
  largest force 10.0 meV/Å
point 5
DAV:   9    -0.386561008380E+03   -0.42150E-06   -0.77323E-07  2032   0.113E-02
   1 F= -.38656101E+03 E0= -.38656101E+03  d E =-.347153E-23
  in kB      -5.69787   -45.28818    -3.10086    -9.87151     0.45256     0.10830
  largest force 7.0 meV/Å
```

The last point's cell, positions and forces are:

```
  volume of cell :      611.91
      direct lattice vectors                 reciprocal lattice vectors
     7.487114830  0.261262041 -0.239611961     0.134544958 -0.032549630 -0.004801240
     2.185417572  9.033979919 -0.003287747    -0.005569690  0.112021667 -0.051891824
     1.362659295  4.288571661  9.111712061     0.003536138 -0.000815542  0.109603876

 POSITION                                       TOTAL-FORCE (eV/Angst)
 -----------------------------------------------------------------------------------
      1.05653      1.12068      1.22953        -0.000536      0.001511     -0.001034
      3.61382      7.88369      3.28885        -0.000101      0.000595     -0.002178
      9.81654      8.76970      8.78642         0.000927      0.001865      0.002841
      7.89824      9.02441      6.69478        -0.001466     -0.001508     -0.001456
      9.02161      7.56717      0.95166         0.000142      0.000129      0.001110
      4.33836      4.93602      4.68768         0.003917     -0.003749      0.002414
     10.23645     10.62622      8.49278        -0.002183     -0.003514     -0.001598
      9.40232      8.02423      7.15370         0.002422     -0.001549     -0.000438
      4.40651      7.24067      4.74134         0.003271      0.000277      0.006129
      7.77905      9.60691      5.02644        -0.001391      0.000357     -0.000709
      3.11080      6.69305      2.02201        -0.001761      0.001639     -0.001724
      1.22051      3.18660      1.38808        -0.000387      0.001027      0.000174
      3.53610      9.72500      3.10442         0.002099      0.001604      0.001254
      9.07225      9.52702      0.41349         0.000568     -0.003715     -0.001483
      4.95943      3.54053      2.83320         0.001422      0.002919      0.001170
      2.55194      0.63179     -0.06582        -0.001281     -0.000821      0.004228
      6.19169      4.78597      6.20358         0.001785      0.003650     -0.000656
      6.40474      9.11411      8.03777        -0.001320      0.000238      0.000439
      2.26059      3.88745      5.33011        -0.001539     -0.003278     -0.006002
      7.35806      7.37374      2.16928        -0.001247      0.003575     -0.002007
      4.62137      1.22370      1.52028        -0.001007     -0.002260     -0.001035
      5.62362     10.57597      4.25955        -0.000653      0.001108      0.002221
      5.55442      6.68388      7.97097         0.000882      0.000236      0.000796
      5.22372      7.16093      0.42632         0.001580     -0.000800     -0.000328
      8.84329      5.52387      7.12884        -0.001983      0.001975      0.001989
      7.14928      2.63095      4.04417        -0.000413     -0.001843     -0.002892
      6.57751      4.84609      1.29622        -0.000648     -0.002533     -0.002463
      7.65841      5.56297      4.01249        -0.005356     -0.001708      0.001755
      4.94469     11.10034      7.10946         0.002165      0.002551      0.002533
      8.42881     11.35848      6.85387         0.002095      0.002020     -0.003048
 -----------------------------------------------------------------------------------
    total drift:                                0.002802     -0.000862     -0.005992
```

The levels, in eV, are:

```
on the mesh  k = 0.0000 0.0000 0.5000  highest filled 3.7171  lowest empty 5.4020
on the mesh  k = 0.0000 0.0000 0.0000  highest filled 3.5290  lowest empty 4.9845
```

The gap is 4.9845 − 3.7171 = 1.2674 eV.

Step 5:

```
point 1
DAV:  11    -0.385982749447E+03   -0.12629E-06   -0.73843E-07  2240   0.599E-03
   1 F= -.38598275E+03 E0= -.38598275E+03  d E =-.888693E-26
  in kB      -5.88299   -57.72122    -2.96893   -12.35774     0.58933     0.45270
  largest force 43.8 meV/Å
point 2
DAV:  12    -0.385984296212E+03   -0.42255E-06   -0.60136E-06  3088   0.142E-02
   1 F= -.38598430E+03 E0= -.38598430E+03  d E =-.167438E-27
  in kB      -6.59439   -57.88929    -3.31931   -12.96877     0.47033     0.01045
  largest force 12.7 meV/Å
point 3
DAV:   9    -0.385984429971E+03   -0.56274E-06   -0.42798E-06  2792   0.248E-02
   1 F= -.38598443E+03 E0= -.38598443E+03  d E =-.132990E-27
  in kB      -6.46888   -57.74458    -3.28888   -12.91580     0.43715     0.03725
  largest force 14.9 meV/Å
point 4
DAV:   9    -0.385984484031E+03   -0.21805E-06   -0.14242E-06  2424   0.155E-02
   1 F= -.38598448E+03 E0= -.38598448E+03  d E =-.117656E-26
  in kB      -6.52638   -57.82982    -3.21203   -12.92301     0.46366     0.03162
  largest force 14.0 meV/Å
point 5
DAV:   9    -0.385984583355E+03   -0.33060E-06   -0.61470E-07  2024   0.895E-03
   1 F= -.38598458E+03 E0= -.38598458E+03  d E =-.833075E-26
  in kB      -6.43230   -57.75908    -3.17218   -12.90105     0.45861     0.07200
  largest force 10.4 meV/Å
point 6
DAV:   8    -0.385984646561E+03   -0.24527E-07   -0.83111E-06  3064   0.201E-02
   1 F= -.38598465E+03 E0= -.38598465E+03  d E =-.902124E-25
  in kB      -6.44461   -57.78059    -3.17734   -12.85463     0.45162     0.06305
  largest force 9.2 meV/Å
```

The last point's cell, positions and forces are:

```
  volume of cell :      614.99
      direct lattice vectors                 reciprocal lattice vectors
     7.442215272  0.335201741 -0.239500845     0.135696330 -0.032850167 -0.004718693
     2.253068934  9.304425721  0.017217446    -0.006622706  0.109177481 -0.052989871
     1.387355359  4.441319273  8.977262942     0.003632890 -0.001085788  0.111368267

 POSITION                                       TOTAL-FORCE (eV/Angst)
 -----------------------------------------------------------------------------------
      1.04652      1.08127      1.20995        -0.000108     -0.000027      0.000074
      3.69278      8.12188      3.28012         0.000317      0.002492      0.001761
      9.81947      9.09320      8.69294        -0.000432      0.000694      0.000057
      7.91100      9.38854      6.58710        -0.000947     -0.001242     -0.001429
      9.03018      7.81855      0.96439        -0.001161      0.000509      0.000922
      4.35275      5.10373      4.61235         0.002320     -0.001206      0.003880
     10.26758     10.96600      8.39908         0.001848     -0.001137     -0.001091
      9.42042      8.38210      7.03326         0.000866     -0.000535     -0.000520
      4.47858      7.42088      4.71338        -0.001822      0.001114     -0.001256
      7.81320     10.03906      4.94343        -0.001209     -0.001221     -0.000233
      3.19183      6.92712      2.00909        -0.000286     -0.000426     -0.000060
      1.19619      3.23477      1.39913        -0.000503     -0.000346      0.000186
      3.60849      9.96654      3.10347         0.002436      0.000448     -0.000300
      9.09509      9.81299      0.41540         0.000398     -0.000622     -0.000527
      4.97044      3.67813      2.77978        -0.000332      0.001760     -0.000755
      3.94022      5.12471      8.89021        -0.001466      0.000675      0.000016
      6.20053      4.90670      6.13186         0.003528      0.000498     -0.003733
      6.41759      9.42857      7.92811        -0.000722      0.000155      0.001187
      2.29601      4.06497      5.33490        -0.002339      0.000175     -0.003231
      7.37168      7.63360      2.17525         0.001431      0.002052      0.000518
      4.61439      1.35223      1.44791        -0.000949      0.002952     -0.001373
      5.64840     11.00752      4.16059        -0.000135     -0.001210     -0.000984
      5.61981      6.94662      7.77089        -0.000851      0.001818     -0.000081
      5.27033      7.46057      0.39153         0.000584      0.002698      0.004619
      8.67877      5.96508      6.99374        -0.004452     -0.000483     -0.002065
      7.19148      2.84049      4.01912         0.001419     -0.006369      0.005944
      6.56038      5.11356      1.30630        -0.003573     -0.003782     -0.004964
      7.68906      5.77963      3.95976         0.000845     -0.008292     -0.003472
      5.00228     11.43176      7.00665         0.006391      0.006650     -0.000507
      8.44887     11.73935      6.79824        -0.001096      0.002208      0.007420
 -----------------------------------------------------------------------------------
    total drift:                               -0.002475     -0.001841      0.002576
```

The levels, in eV, are:

```
on the mesh  k = 0.0000 0.0000 0.5000  highest filled 3.6523  lowest empty 5.3195
on the mesh  k = 0.0000 0.0000 0.0000  highest filled 3.5005  lowest empty 4.8300
```

The gap is 4.8300 − 3.6523 = 1.1777 eV.

Step 6:

```
point 1
DAV:  11    -0.385123165697E+03   -0.37973E-07   -0.73315E-07  2240   0.625E-03
   1 F= -.38512317E+03 E0= -.38512317E+03  d E =-.825614E-15
  in kB     -16.87331   -90.32669   -16.47677   -15.64302     1.93207    -1.17044
  largest force 565.1 meV/Å
point 2
DAV:  12    -0.385276602595E+03    0.47077E-06   -0.86777E-07  2240   0.106E-02
   1 F= -.38527660E+03 E0= -.38527660E+03  d E =-.215200E-21
  in kB      -8.03836   -68.30087    -4.87676   -15.25023     0.42960     0.04843
  largest force 182.5 meV/Å
point 3
DAV:  11    -0.385342236363E+03    0.10945E-05   -0.87665E-06  3712   0.271E-02
   1 F= -.38534224E+03 E0= -.38534224E+03  d E =-.608317E-30
  in kB      -5.40486   -56.45718    -1.93661   -13.15559    -0.08413     0.72827
  largest force 350.2 meV/Å
point 4
DAV:  11    -0.385434918029E+03   -0.29908E-06   -0.14431E-06  2352   0.119E-02
   1 F= -.38543492E+03 E0= -.38543492E+03  d E =-.978102E-43
  in kB      -4.33509   -46.60024     0.15295   -11.73450    -1.69618     0.97822
  largest force 354.6 meV/Å
point 5
DAV:  10    -0.385555279467E+03   -0.12212E-05   -0.15486E-06  2600   0.101E-02
   1 F= -.38555528E+03 E0= -.38555528E+03  d E =-.507619E-58
  in kB      -4.28869   -38.22834     0.11579    -9.76742    -2.85424     0.81549
  largest force 314.4 meV/Å
point 6
DAV:  10    -0.385614228213E+03   -0.14777E-05   -0.13259E-06  2256   0.834E-03
   1 F= -.38561423E+03 E0= -.38561423E+03  d E =-.305646E-51
  in kB      -7.87708   -37.82016    -6.42752    -7.57284    -2.18272    -1.65644
  largest force 583.4 meV/Å
point 7
DAV:  10    -0.385664991001E+03   -0.12307E-05   -0.31294E-06  3008   0.136E-02
   1 F= -.38566499E+03 E0= -.38566499E+03  d E =-.147319E-42
  in kB      -5.31712   -30.14445    -1.59908    -6.49800    -1.61410     1.21546
  largest force 508.0 meV/Å
point 8
DAV:  12    -0.385701428376E+03   -0.34757E-07   -0.15172E-06  2240   0.883E-03
   1 F= -.38570143E+03 E0= -.38570143E+03  d E =-.103912E-45
  in kB      -5.77840   -27.51848    -1.99973    -5.72604    -1.77541     0.04704
  largest force 345.7 meV/Å
point 9
DAV:  14    -0.385699850967E+03    0.63085E-06   -0.10347E-05  4032   0.251E-02
   1 F= -.38569985E+03 E0= -.38569985E+03  d E =-.300988E-54
  in kB      -4.62450   -31.00555    -2.90547    -6.50211     0.26954    -0.59516
  largest force 426.4 meV/Å
point 10
DAV:  12    -0.385724690018E+03   -0.79566E-06   -0.22772E-06  2496   0.855E-03
   1 F= -.38572469E+03 E0= -.38572469E+03  d E =-.213287E-47
  in kB      -3.16979   -25.98098    -2.89173    -5.16243    -0.04898    -1.29898
  largest force 276.9 meV/Å
point 11
DAV:  11    -0.385724106768E+03   -0.54091E-06   -0.34655E-06  2792   0.205E-02
   1 F= -.38572411E+03 E0= -.38572411E+03  d E =-.195378E-46
  in kB      -6.08641   -23.64255    -3.37189    -5.20510    -0.01940     1.10644
  largest force 292.4 meV/Å
point 12
DAV:  12    -0.385737810073E+03    0.34118E-06   -0.22297E-06  2472   0.125E-02
   1 F= -.38573781E+03 E0= -.38573781E+03  d E =-.418483E-45
  in kB      -4.96151   -25.40760    -2.57184    -5.46444     0.12497     0.30190
  largest force 76.7 meV/Å
point 13
DAV:  12    -0.385736672398E+03   -0.14147E-05   -0.68397E-06  3192   0.127E-02
   1 F= -.38573667E+03 E0= -.38573667E+03  d E =-.729858E-43
  in kB      -3.24379   -25.71584    -3.02698    -4.99059     0.45638    -0.64441
  largest force 157.8 meV/Å
point 14
DAV:  11    -0.385742172257E+03   -0.31099E-06   -0.19249E-06  2456   0.194E-02
   1 F= -.38574217E+03 E0= -.38574217E+03  d E =-.445359E-43
  in kB      -4.56810   -25.20715    -3.31368    -5.11130     0.31768    -0.00179
  largest force 57.5 meV/Å
point 15
DAV:  11    -0.385743207876E+03   -0.14014E-05   -0.35321E-06  2480   0.148E-02
   1 F= -.38574321E+03 E0= -.38574321E+03  d E =-.259074E-40
  in kB      -4.24273   -24.18612    -3.19255    -4.64220     0.71357    -0.24884
  largest force 70.5 meV/Å
point 16
DAV:  10    -0.385744529332E+03    0.35433E-06   -0.44038E-06  2760   0.213E-02
   1 F= -.38574453E+03 E0= -.38574453E+03  d E =-.725559E-41
  in kB      -4.15281   -23.66950    -3.29999    -4.78254     0.55161    -0.22304
  largest force 44.7 meV/Å
point 17
DAV:  13    -0.385742855271E+03   -0.51351E-06   -0.72557E-07  2256   0.835E-03
   1 F= -.38574286E+03 E0= -.38574286E+03  d E =-.769565E-41
  in kB      -4.17563   -22.49072    -3.16571    -4.74726     0.38621     0.01792
  largest force 96.4 meV/Å
point 18
DAV:  10    -0.385745715480E+03   -0.31237E-06   -0.14006E-05  4128   0.219E-02
   1 F= -.38574572E+03 E0= -.38574572E+03  d E =-.455165E-40
  in kB      -4.54841   -22.30308    -3.36602    -4.68916     0.56140     0.21004
  largest force 77.0 meV/Å
```

The last point's cell, positions and forces are:

```
  volume of cell :      612.29
      direct lattice vectors                 reciprocal lattice vectors
     7.284266997  0.437468695 -0.238320764     0.139104748 -0.033722945 -0.006195874
     2.309844002  9.585819041 -0.315012416    -0.007908102  0.104592498 -0.049717795
     1.423382873  4.264614638  8.745167499     0.003505982  0.002848551  0.112389119

 POSITION                                       TOTAL-FORCE (eV/Angst)
 -----------------------------------------------------------------------------------
      3.30322      9.88867      0.98272         0.059055      0.027305     -0.041244
      3.67488      8.03467      3.08334        -0.000788      0.023796      0.004376
      9.83037      9.44008      8.17741        -0.007953     -0.001753     -0.011134
      7.81657      9.59322      6.10224        -0.013295      0.006502     -0.007906
      8.75183      8.01666      0.77006        -0.015027     -0.030822     -0.008862
      4.45790      5.07105      4.40816        -0.010230      0.003584      0.005153
     10.06227     11.29058      7.84459         0.022470      0.050316     -0.008418
      9.33078      8.60730      6.56508         0.012769     -0.005676      0.016062
      4.54912      7.36132      4.46865         0.008503     -0.002924      0.004187
      7.72930     10.30401      4.47900         0.021733      0.010699      0.011963
      3.04955      6.88587      1.83996         0.010793     -0.003330     -0.005249
      1.55767      3.88152      1.12381        -0.001898     -0.013924      0.017706
      3.64909      9.86948      2.81243         0.017052     -0.027597      0.014485
      8.91842      9.88672      0.15206        -0.009426      0.008016     -0.023754
      5.24621      3.64676      2.64966        -0.014892     -0.000454     -0.022767
      2.36608      0.64216     -0.02623        -0.042457     -0.003720      0.032506
      6.19931      4.90118      6.03645        -0.011493     -0.016645      0.031462
      6.30494      9.60379      7.43137        -0.004785     -0.019202     -0.000505
      2.37566      4.08582      5.17318        -0.041224     -0.017534     -0.025360
      7.13507      7.82135      2.00041         0.006881     -0.013591      0.007339
      4.33198      1.59247      1.34955         0.018903      0.011762      0.002783
      5.54841     11.29206      3.77017        -0.005138      0.003066      0.001815
      5.77973      7.06443      7.38866        -0.013300      0.019345      0.012137
      5.09446      7.65313      0.26124        -0.005162      0.003438     -0.004315
      8.57672      6.22153      6.79004         0.016560     -0.009299     -0.009002
      7.43107      2.92109      3.93764         0.019964      0.017847      0.033297
      6.45065      5.22713      0.95722        -0.004479      0.005797      0.013710
      7.81891      5.83499      3.52180         0.008145     -0.004826     -0.048936
      4.86208     11.68921      6.59363        -0.017045     -0.015483      0.019804
      8.24723     12.00052      6.28036        -0.004236     -0.004693     -0.011334
 -----------------------------------------------------------------------------------
    total drift:                                0.004137      0.004045      0.003107
```

The levels, in eV, are:

```
on the mesh  k = 0.0000 0.0000 0.5000  highest filled 3.6552  lowest empty 5.4251
on the mesh  k = 0.0000 0.0000 0.0000  highest filled 3.5729  lowest empty 4.7782
```

The gap is 4.7782 − 3.6552 = 1.1230 eV.

The table follows the longest of each kind of bond that the unstrained crystal has, which are the contacts within 1.2 times an atom's nearest distance and under 1 Å longer than the sum of the covalent radii, or else under 1.1 times that sum, counting only a cation's distances to anions. Together, the steps are:

| strain (%) | stress (GPa) | energy (meV/atom) | volume (Å³/atom) | space group | gap on the mesh (eV) | longest Ag–S (Å) | longest Ag–Se (Å) | longest Al–S (Å) | longest Al–Se (Å) | longest B–S (Å) | longest B–Se (Å) |
| --- | --- | --- | --- | --- | --- | --- | --- | --- | --- | --- | --- |
| 0.00 | -0.028 | 0.00 | 19.712 | P1 | 1.194 | 2.831 | 2.949 | 2.328 | 2.425 | 1.943 | 2.079 |
| 3.00 | 1.696 | 3.11 | 19.889 | P1 | 1.211 | 2.826 | 2.900 | 2.332 | 2.428 | 1.962 | 2.079 |
| 6.09 | 2.628 | 11.83 | 20.032 | P1 | 1.250 | 3.097 | 3.108 | 2.300 | 2.426 | 1.996 | 2.075 |
| 9.27 | 3.043 | 20.88 | 20.292 | P1 | 1.329 | 3.652 | 3.474 | 2.292 | 2.412 | 2.025 | 2.075 |
| 12.55 | 4.436 | 34.90 | 20.397 | P1 | 1.267 | 3.674 | 3.636 | 2.306 | 2.414 | 2.078 | 2.071 |
| 15.92 | 5.758 | 54.11 | 20.500 | P1 | 1.178 | 3.813 | 3.744 | 2.323 | 2.415 | 2.167 | 2.062 |
| 19.40 | 2.021 | 62.08 | 20.410 | P1 | 1.123 | 4.115 | 3.559 | 2.293 | 2.427 | 3.627 | 2.041 |

At step 6 the atoms were still moving when the relaxation stopped, with a force of 77 meV/Å, so that row is no relaxed state. In the relaxed steps the other five stresses stay within 0.013 GPa of the unstrained cell's. The first step's rise in stress over its strain is 57.5 GPa, where the elastic tensor, calculated separately, gives 58.3 for a very small one. The work of a step is the mean of stress times volume at its two ends, times its logarithmic strain, summed over the components. Up to step 5 that comes to 54.8 meV per atom, against a rise in energy of 54.1.

The stress was at its highest in the last relaxed step, and the next step did not settle, so that stress, 5.76 GPa at a strain of 15.9%, is only a lower bound on this path's strength. By the last relaxed step a new bond has formed, Ag–S, from 3.30 Å at rest to 2.52, so the structure is rearranging and not only stretching. A contact that was no bond at rest counts as a new one once it comes from beyond 1.25 to within 1.15 times its atom's nearest distance at rest, or from beyond 1.5 to within 1.2, if it is then under 1 Å longer than the sum of the covalent radii.

### The pull along [1 0 0]

In Cartesian axes the pull is along (1.00, 0.00, 0.00). Each step adds a strain of 3% to the last cell. Step 4, where the stress falls, started without a guess.

Step 1:

```
point 1
DAV:  11    -0.387534838459E+03    0.11078E-06   -0.14780E-06  2240   0.925E-03
   1 F= -.38753484E+03 E0= -.38753484E+03  d E =-.666772E-23
  in kB     -15.07826    -2.47449    -2.89812     0.12815     0.48869    -0.06528
  largest force 31.1 meV/Å
point 2
DAV:  12    -0.387539476809E+03    0.11683E-05   -0.12455E-06  2184   0.108E-02
   1 F= -.38753948E+03 E0= -.38753948E+03  d E =-.297842E-18
  in kB     -15.47152    -2.91360    -3.67216     0.15278     0.37918    -0.16712
  largest force 38.8 meV/Å
point 3
DAV:  12    -0.387539459053E+03    0.42535E-06   -0.12072E-05  4472   0.285E-02
   1 F= -.38753946E+03 E0= -.38753946E+03  d E =-.145193E-18
  in kB     -15.05488    -3.47939    -3.78357     0.23693     0.38022    -0.05387
  largest force 30.2 meV/Å
point 4
DAV:  10    -0.387541108087E+03    0.63109E-06   -0.10238E-05  4008   0.380E-02
   1 F= -.38754111E+03 E0= -.38754111E+03  d E =-.110895E-18
  in kB     -14.84049    -3.31604    -3.41436     0.07491     0.33389     0.13640
  largest force 21.1 meV/Å
point 5
DAV:  11    -0.387540670947E+03   -0.16030E-06   -0.20690E-06  2256   0.230E-02
   1 F= -.38754067E+03 E0= -.38754067E+03  d E =-.133984E-18
  in kB     -14.80888    -2.99812    -3.25102     0.09510     0.50330     0.08558
  largest force 9.6 meV/Å
point 6
DAV:   9    -0.387541234221E+03   -0.26275E-06   -0.45556E-06  2984   0.239E-02
   1 F= -.38754123E+03 E0= -.38754123E+03  d E =-.428273E-19
  in kB     -14.84038    -3.08715    -3.31951     0.08844     0.46542     0.02695
  largest force 17.1 meV/Å
point 7
DAV:   9    -0.387540958985E+03   -0.26946E-06   -0.13650E-06  2352   0.120E-02
   1 F= -.38754096E+03 E0= -.38754096E+03  d E =-.121587E-18
  in kB     -14.85427    -3.05724    -3.29095     0.10334     0.45833     0.07667
  largest force 14.8 meV/Å
point 8
DAV:   9    -0.387541095621E+03   -0.14712E-06   -0.88249E-07  2016   0.123E-02
   1 F= -.38754110E+03 E0= -.38754110E+03  d E =-.663542E-19
  in kB     -14.92388    -3.15750    -3.34864     0.08621     0.44593    -0.02860
  largest force 12.2 meV/Å
point 9
DAV:   8    -0.387541089593E+03    0.90324E-07   -0.50684E-06  2872   0.224E-02
   1 F= -.38754109E+03 E0= -.38754109E+03  d E =-.896595E-19
  in kB     -14.90806    -3.08997    -3.32929     0.12093     0.40508     0.09390
  largest force 25.5 meV/Å
point 10
DAV:   9    -0.387541158540E+03   -0.51509E-06   -0.62583E-07  2000   0.860E-03
   1 F= -.38754116E+03 E0= -.38754116E+03  d E =-.116689E-18
  in kB     -14.83970    -3.04781    -3.29981     0.12941     0.42405     0.08879
  largest force 9.6 meV/Å
```

The last point's cell, positions and forces are:

```
  volume of cell :      598.29
      direct lattice vectors                 reciprocal lattice vectors
     7.666105687  0.008991846 -0.007524004     0.130472800 -0.031977604 -0.009205933
     1.956970922  7.994370333 -0.033601283    -0.000192821  0.124937041 -0.047152008
     1.590223926  3.681744352  9.748887388     0.000100032  0.000405938  0.102406185

 POSITION                                       TOTAL-FORCE (eV/Angst)
 -----------------------------------------------------------------------------------
      1.12223      1.13248      1.10918        -0.000111      0.000086      0.000258
      3.43214      6.95322      3.22202         0.000212      0.000132     -0.000015
     10.13887      7.49826      9.37601         0.001002     -0.000315     -0.000127
      8.25821      7.60958      7.28809        -0.000771      0.000460     -0.000122
      8.98760      6.55818      1.09566         0.000512     -0.000057      0.000426
      4.45435      4.15370      5.05481         0.000253     -0.000255      0.000734
     10.43563      9.29892      9.15152         0.000766      0.000195      0.000403
      9.79724      6.69454      7.76786         0.000572      0.000326     -0.000268
      4.15699      6.44397      4.78594         0.001205     -0.000569     -0.000275
      8.03270      8.03326      5.57286        -0.000056      0.000352      0.000612
      2.82913      5.76474      2.01204         0.000454      0.000334     -0.000051
      1.15475      3.05197      1.22923        -0.000340      0.000077      0.000041
      3.46504      8.75256      2.93569         0.000580     -0.000179      0.000148
      7.09473      0.41513      0.59346        -0.000068     -0.000442      0.000434
      5.31322      2.81773      3.27727        -0.000844     -0.000450      0.000049
      4.14960      4.29037      9.48354        -0.000283      0.000652     -0.000597
      6.23192      4.39696      6.67454         0.001310     -0.001534     -0.000437
      6.72212      7.75954      8.56873         0.000118     -0.000001      0.000376
      2.41065      3.01794      5.70303        -0.000853     -0.000542      0.000149
      7.33089      6.27403      2.32904         0.000120      0.000169      0.000634
      6.09911      8.59553      2.61831         0.002745      0.001904      0.002469
      5.54959      8.57394      5.50860         0.001315      0.000690      0.000920
      4.89202      1.66798      0.08162        -0.000068      0.001336      0.003690
      5.14702      6.32694      0.75587        -0.001637     -0.002472      0.000820
      9.00419      4.21329      7.77935        -0.005491     -0.002494     -0.004420
      7.54805      2.16383      4.57754         0.007029      0.000738     -0.001457
      6.37251      3.88685      1.17354         0.003532      0.000064     -0.000383
      7.67517      5.16912      4.66368        -0.009229      0.001967     -0.001700
      5.33589     10.02126      7.98902        -0.004097     -0.002150      0.001853
      8.64762      9.99116      7.39394         0.002120      0.001977     -0.004164
 -----------------------------------------------------------------------------------
    total drift:                               -0.003061      0.001946     -0.002175
```

The levels, in eV, are:

```
on the mesh  k = 0.0000 0.0000 0.5000  highest filled 4.0049  lowest empty 5.6607
on the mesh  k = 0.0000 0.0000 0.0000  highest filled 3.8491  lowest empty 5.2177
```

The gap is 5.2177 − 4.0049 = 1.2128 eV.

Step 2:

```
point 1
DAV:  11    -0.387354323352E+03    0.10486E-06   -0.15058E-06  2240   0.918E-03
   1 F= -.38735432E+03 E0= -.38735432E+03  d E =-.227910E-31
  in kB     -21.65034    -2.60778    -2.77535    -0.18515     0.40591    -0.07323
  largest force 45.0 meV/Å
point 2
DAV:  11    -0.387361063674E+03    0.11122E-05   -0.10244E-05  3792   0.241E-02
   1 F= -.38736106E+03 E0= -.38736106E+03  d E =-.119585E-21
  in kB     -22.35543    -3.11748    -3.49163     0.19221     0.46339     0.04681
  largest force 20.8 meV/Å
point 3
DAV:  13    -0.387362158888E+03   -0.52096E-08   -0.30771E-06  2424   0.116E-02
   1 F= -.38736216E+03 E0= -.38736216E+03  d E =-.365691E-23
  in kB     -22.76717    -3.32519    -3.84904     0.40545     0.46717     0.00821
  largest force 20.4 meV/Å
point 4
DAV:  11    -0.387363249666E+03    0.46547E-06   -0.17806E-06  2112   0.172E-02
   1 F= -.38736325E+03 E0= -.38736325E+03  d E =-.693275E-24
  in kB     -22.71118    -3.16171    -3.46286     0.19624     0.38916     0.03695
  largest force 16.0 meV/Å
point 5
DAV:  13    -0.387353902629E+03   -0.94931E-06   -0.81221E-07  2240   0.822E-03
   1 F= -.38735390E+03 E0= -.38735390E+03  d E =-.192162E-30
  in kB     -22.04534    -2.40884    -1.83990    -0.63351     0.21055    -0.00095
  largest force 56.5 meV/Å
point 6
DAV:  13    -0.387363321644E+03    0.72744E-06   -0.11091E-06  2160   0.692E-03
   1 F= -.38736332E+03 E0= -.38736332E+03  d E =-.867804E-26
  in kB     -22.41552    -2.80678    -2.91266     0.02095     0.37501     0.04652
  largest force 14.8 meV/Å
point 7
DAV:  11    -0.387363449593E+03    0.11285E-06   -0.46605E-06  2464   0.171E-02
   1 F= -.38736345E+03 E0= -.38736345E+03  d E =-.366351E-25
  in kB     -22.51322    -2.97135    -3.12850     0.05902     0.42180     0.02859
  largest force 9.1 meV/Å
point 8
DAV:  12    -0.387361096405E+03    0.37737E-06   -0.49991E-06  2840   0.229E-02
   1 F= -.38736110E+03 E0= -.38736110E+03  d E =-.713799E-23
  in kB     -22.53861    -3.09843    -3.51822     0.31900     0.52332     0.01341
  largest force 18.0 meV/Å
point 9
DAV:  12    -0.387363211645E+03   -0.33904E-06   -0.42973E-06  2408   0.168E-02
   1 F= -.38736321E+03 E0= -.38736321E+03  d E =-.343965E-24
  in kB     -22.54159    -3.03627    -3.28633     0.14556     0.46567     0.03644
  largest force 5.0 meV/Å
```

The last point's cell, positions and forces are:

```
  volume of cell :      605.08
      direct lattice vectors                 reciprocal lattice vectors
     7.895922151  0.040413913 -0.014527137     0.126797442 -0.032647692 -0.009409456
     2.047465914  7.974854006 -0.079402639    -0.000727103  0.125111401 -0.047146574
     1.643675166  3.621350195  9.584515593     0.000186162  0.000986998  0.103930108

 POSITION                                       TOTAL-FORCE (eV/Angst)
 -----------------------------------------------------------------------------------
      1.13757      1.12076      1.11881        -0.000005      0.000053     -0.000296
      3.53665      6.94164      3.19325         0.000357     -0.000206     -0.000254
     10.44484      7.45090      9.19147         0.000133     -0.000386      0.000249
      8.54378      7.56934      7.11760        -0.000653     -0.000320      0.000281
      9.26669      6.57830      1.05475        -0.000826      0.000121     -0.000230
      4.61738      4.13895      4.98752         0.000196     -0.000828      0.000207
     10.80453      9.23823      8.95254         0.000018      0.000009      0.000212
     10.07258      6.63553      7.59681         0.000524      0.000284      0.000634
      4.37754      6.43322      4.70144        -0.001510      0.000284     -0.000342
      8.31653      7.99625      5.40322        -0.001379     -0.001465      0.001578
      2.84636      5.74612      2.03649         0.000210     -0.000949     -0.001153
      1.17683      3.04010      1.22004         0.000000      0.000418     -0.000142
      3.56442      8.74464      2.90513        -0.000869      0.000475      0.000216
      7.32529      0.45063      0.59764        -0.000557      0.000153     -0.001563
      5.41024      2.82924      3.15996         0.000249     -0.000331      0.000668
      4.28289      4.19834      9.39293         0.000446      0.000003      0.000323
      6.47843      4.32980      6.54693        -0.000193      0.000767      0.000379
      7.00624      7.72924      8.39526        -0.000969      0.001103     -0.000597
      2.57394      3.00009      5.58868        -0.000286     -0.001179      0.000121
      7.55302      6.31802      2.22522         0.000705     -0.000441      0.001097
      6.22905      8.62990      2.39832         0.001074     -0.000525     -0.002552
      5.84024      8.55772      5.31296         0.000128      0.001350     -0.002206
      6.68508      5.29446      9.52299        -0.000692     -0.001182     -0.003356
      5.19586      6.23749      0.83424        -0.002776      0.000112     -0.000313
      9.33811      4.13737      7.64460        -0.001868     -0.001771     -0.000863
      7.67747      2.18465      4.40520         0.001950      0.003744      0.002684
      6.64056      3.89330      1.14582         0.000597     -0.001458     -0.000450
      7.84192      5.22098      4.55181         0.003437      0.000450      0.001397
      5.58684      9.95829      7.80235         0.001791      0.000919      0.000989
      9.06617      9.91866      7.18861         0.000768      0.000799      0.003284
 -----------------------------------------------------------------------------------
    total drift:                                0.005314      0.002033      0.001415
```

The levels, in eV, are:

```
on the mesh  k = 0.0000 0.0000 0.5000  highest filled 3.8548  lowest empty 5.5625
on the mesh  k = 0.0000 0.0000 0.0000  highest filled 3.7153  lowest empty 5.0993
```

The gap is 5.0993 − 3.8548 = 1.2445 eV.

Step 3:

```
point 1
DAV:  11    -0.386982312587E+03    0.18252E-06   -0.12311E-06  2240   0.761E-03
   1 F= -.38698231E+03 E0= -.38698231E+03  d E =-.597707E-26
  in kB     -49.88013   -13.52705   -17.24606     1.37800     0.87859    -0.87884
  largest force 558.2 meV/Å
point 2
DAV:  12    -0.387113775246E+03    0.81853E-06   -0.10476E-06  2240   0.141E-02
   1 F= -.38711378E+03 E0= -.38711378E+03  d E =-.332862E-28
  in kB     -27.41205    -2.77379    -3.68774    -0.03499     0.34270    -0.08434
  largest force 71.9 meV/Å
point 3
DAV:  12    -0.387125793179E+03    0.86610E-06   -0.84901E-06  4024   0.347E-02
   1 F= -.38712579E+03 E0= -.38712579E+03  d E =-.746769E-30
  in kB     -25.78684    -2.76772    -2.98936     0.09121     0.38684    -0.11985
  largest force 54.6 meV/Å
point 4
DAV:  12    -0.387123674354E+03    0.51039E-06   -0.65182E-06  3424   0.277E-02
   1 F= -.38712367E+03 E0= -.38712367E+03  d E =-.577168E-27
  in kB     -23.79492    -3.60887    -2.90080    -0.16628     0.78773     0.13903
  largest force 102.8 meV/Å
point 5
DAV:  13    -0.387129391880E+03   -0.14620E-05   -0.35921E-06  2488   0.175E-02
   1 F= -.38712939E+03 E0= -.38712939E+03  d E =-.496060E-25
  in kB     -25.66212    -2.85498    -3.22556     0.12207     0.57643     0.21254
  largest force 29.0 meV/Å
point 6
DAV:  11    -0.387130303770E+03   -0.99385E-06   -0.13194E-06  2128   0.161E-02
   1 F= -.38713030E+03 E0= -.38713030E+03  d E =-.532744E-24
  in kB     -25.12854    -3.14316    -3.38135    -0.00104     0.62063     0.21755
  largest force 31.9 meV/Å
point 7
DAV:  13    -0.387129603141E+03   -0.11035E-06   -0.78532E-07  2128   0.981E-03
   1 F= -.38712960E+03 E0= -.38712960E+03  d E =-.515346E-21
  in kB     -23.65665    -3.52507    -3.15441    -0.11451     0.56489     0.03161
  largest force 91.5 meV/Å
point 8
DAV:  12    -0.387131397415E+03   -0.41151E-06   -0.22861E-06  2448   0.101E-02
   1 F= -.38713140E+03 E0= -.38713140E+03  d E =-.323487E-24
  in kB     -24.70799    -3.11625    -3.21997     0.06888     0.47869     0.00876
  largest force 20.9 meV/Å
point 9
DAV:   9    -0.387131815580E+03   -0.18166E-06   -0.72929E-06  3352   0.301E-02
   1 F= -.38713182E+03 E0= -.38713182E+03  d E =-.416977E-24
  in kB     -24.54409    -3.09615    -3.20912     0.07930     0.36485    -0.09944
  largest force 29.6 meV/Å
point 10
DAV:   9    -0.387131675256E+03    0.41276E-06   -0.31606E-06  2592   0.231E-02
   1 F= -.38713168E+03 E0= -.38713168E+03  d E =-.409946E-24
  in kB     -24.83547    -3.05680    -3.23339     0.02738     0.45230     0.09288
  largest force 20.6 meV/Å
point 11
DAV:   9    -0.387131802993E+03   -0.24205E-06   -0.55631E-07  2120   0.116E-02
   1 F= -.38713180E+03 E0= -.38713180E+03  d E =-.673732E-24
  in kB     -24.90396    -2.85312    -3.06917    -0.01511     0.51610     0.20829
  largest force 32.2 meV/Å
point 12
DAV:   9    -0.387131871524E+03   -0.12477E-05   -0.68844E-06  3224   0.166E-02
   1 F= -.38713187E+03 E0= -.38713187E+03  d E =-.793011E-24
  in kB     -24.98653    -3.12858    -3.40455    -0.06306     0.30106     0.11748
  largest force 31.1 meV/Å
point 13
DAV:   9    -0.387131960627E+03    0.83019E-07   -0.24586E-06  2424   0.181E-02
   1 F= -.38713196E+03 E0= -.38713196E+03  d E =-.509036E-24
  in kB     -24.85829    -2.91046    -3.20671     0.02390     0.46935     0.13990
  largest force 24.5 meV/Å
point 14
DAV:   8    -0.387132045145E+03    0.17474E-06   -0.50240E-06  2832   0.204E-02
   1 F= -.38713205E+03 E0= -.38713205E+03  d E =-.595246E-24
  in kB     -24.79151    -3.07233    -3.31480     0.03681     0.41460     0.09019
  largest force 14.2 meV/Å
```

The last point's cell, positions and forces are:

```
  volume of cell :      611.73
      direct lattice vectors                 reciprocal lattice vectors
     8.133044757  0.087391818 -0.027430564     0.123282689 -0.033449723 -0.009463966
     2.155113047  7.972376321 -0.104147578    -0.001505990  0.125218631 -0.047581834
     1.698556486  3.597111149  9.412569583     0.000342613  0.001288030  0.105686854

 POSITION                                       TOTAL-FORCE (eV/Angst)
 -----------------------------------------------------------------------------------
      1.15396      1.11891      1.13296         0.002921      0.001079      0.001761
      3.64479      6.96334      3.18370        -0.001590      0.004344     -0.001232
     10.79125      7.47927      9.00804        -0.002437     -0.003341      0.002758
      8.82919      7.59208      6.98027        -0.002287      0.004678     -0.008679
      9.58788      6.64848      1.02384         0.003615     -0.001126      0.005155
      4.79474      4.16015      4.91626         0.011474      0.007141     -0.000704
     11.20552      9.25512      8.75749         0.002980      0.004271     -0.000436
     10.36548      6.65655      7.43102         0.006922     -0.002384      0.001744
      4.58457      6.45674      4.63578         0.004641      0.000616      0.004307
      8.57029      7.99985      5.26592         0.004189     -0.000319      0.002542
      2.89593      5.76214      2.07064        -0.003458     -0.000845     -0.004314
      1.25075      3.03846      1.21382         0.003833     -0.001373     -0.001411
      3.65417      8.77086      2.90565         0.000846     -0.001624      0.001364
      7.56700      0.52077      0.58888        -0.002031     -0.001139      0.001331
      5.46214      2.91242      2.99942        -0.001534     -0.002296     -0.000863
      4.39982      4.12325      9.29758        -0.001547     -0.000370      0.001293
      6.74427      4.29838      6.38492        -0.001721     -0.003592     -0.002767
      7.32462      7.74774      8.29324        -0.003460      0.004133      0.006773
      2.76944      3.01624      5.48830        -0.012511     -0.000852      0.006662
      7.83280      6.42514      2.14477         0.000949     -0.003234      0.001359
      6.41290      8.70728      2.16421        -0.002279      0.006186     -0.005178
      6.10671      8.56388      5.11893         0.000646     -0.000900     -0.001884
      6.84072      5.25195      9.10837        -0.008132     -0.002478     -0.010525
      5.28789      6.16528      0.92729        -0.004446     -0.006109      0.004491
      9.70677      4.12999      7.49961         0.003008      0.002094     -0.001588
      7.70235      2.13804      4.17425        -0.000301     -0.000581     -0.002015
      6.99109      3.98194      1.20178         0.004629      0.001752      0.002087
      8.08676      5.22841      4.41179         0.000984      0.003298     -0.003306
      5.84026      9.89469      7.64146        -0.008159     -0.009214      0.004021
      9.49035      9.90094      6.98920         0.004255      0.002188     -0.002747
 -----------------------------------------------------------------------------------
    total drift:                                0.001218     -0.001596     -0.004069
```

The levels, in eV, are:

```
on the mesh  k = 0.0000 0.3333 0.5000  highest filled 3.7267  lowest empty 5.5647
on the mesh  k = 0.0000 0.0000 0.0000  highest filled 3.5643  lowest empty 4.9984
```

The gap is 4.9984 − 3.7267 = 1.2717 eV.

Step 4:

```
point 1
DAV:  11    -0.386727903772E+03    0.17872E-06   -0.11602E-06  2240   0.762E-03
   1 F= -.38672790E+03 E0= -.38672790E+03  d E =-.101161E-21
  in kB     -50.93690   -13.74090   -17.38810     1.27966     1.12552    -0.89262
  largest force 550.4 meV/Å
point 2
DAV:  13    -0.386881846977E+03   -0.51256E-06   -0.18107E-06  2336   0.113E-02
   1 F= -.38688185E+03 E0= -.38688185E+03  d E =-.325661E-17
  in kB     -24.48936    -2.87769    -2.59847     0.22142     0.63201     0.11746
  largest force 127.8 meV/Å
point 3
DAV:  12    -0.386906573210E+03   -0.12698E-05   -0.77381E-06  2728   0.146E-02
   1 F= -.38690657E+03 E0= -.38690657E+03  d E =-.582665E-14
  in kB     -23.91450    -2.78865    -2.44111    -0.19165     0.75572    -0.22092
  largest force 123.0 meV/Å
point 4
DAV:  11    -0.386928306789E+03   -0.56402E-06   -0.14822E-05  4408   0.301E-02
   1 F= -.38692831E+03 E0= -.38692831E+03  d E =-.209438E-13
  in kB     -23.67236    -2.99218    -2.86034     0.03843     0.74541    -0.17875
  largest force 117.8 meV/Å
point 5
DAV:  10    -0.386950920464E+03    0.25499E-06   -0.12365E-05  5240   0.274E-02
   1 F= -.38695092E+03 E0= -.38695092E+03  d E =-.463733E-14
  in kB     -22.63204    -3.05402    -3.16740     0.14695     0.73661    -0.02640
  largest force 163.4 meV/Å
point 6
DAV:  12    -0.386967921381E+03    0.11401E-05   -0.13473E-05  4648   0.337E-02
   1 F= -.38696792E+03 E0= -.38696792E+03  d E =-.257344E-15
  in kB     -21.69759    -3.74791    -3.65869    -0.00610     0.71889     0.09245
  largest force 53.6 meV/Å
point 7
DAV:  13    -0.386977768969E+03   -0.79396E-06   -0.21743E-06  2584   0.956E-03
   1 F= -.38697777E+03 E0= -.38697777E+03  d E =-.108655E-16
  in kB     -20.12253    -3.01334    -2.72414    -0.30978     0.76042     0.17644
  largest force 82.0 meV/Å
point 8
DAV:  11    -0.386984534550E+03   -0.29532E-06   -0.41954E-06  2824   0.288E-02
   1 F= -.38698453E+03 E0= -.38698453E+03  d E =-.179308E-20
  in kB     -17.13664    -1.29136    -2.17959    -0.13460     0.32417     0.05424
  largest force 78.2 meV/Å
point 9
DAV:  10    -0.386984792504E+03    0.12167E-05   -0.11294E-05  3752   0.298E-02
   1 F= -.38698479E+03 E0= -.38698479E+03  d E =-.663540E-20
  in kB     -19.75286    -3.05961    -3.10142     0.09568     0.50744     0.36965
  largest force 121.4 meV/Å
point 10
DAV:  12    -0.386983499523E+03   -0.40542E-06   -0.14129E-05  4312   0.239E-02
   1 F= -.38698350E+03 E0= -.38698350E+03  d E =-.426504E-19
  in kB     -19.52484    -3.09008    -3.24145     0.27402     0.43684    -0.18228
  largest force 138.0 meV/Å
point 11
DAV:  12    -0.386988137777E+03   -0.21284E-06   -0.14564E-06  2136   0.118E-02
   1 F= -.38698814E+03 E0= -.38698814E+03  d E =-.214941E-19
  in kB     -18.91145    -2.83334    -3.17361     0.05615     0.46592     0.36161
  largest force 37.0 meV/Å
point 12
DAV:  12    -0.386987749705E+03   -0.25873E-06   -0.57822E-06  3256   0.302E-02
   1 F= -.38698775E+03 E0= -.38698775E+03  d E =-.147094E-21
  in kB     -18.50718    -3.08938    -2.69331    -0.38555     0.51508     0.50226
  largest force 102.0 meV/Å
point 13
DAV:  12    -0.386988725777E+03    0.30305E-06   -0.51367E-06  3024   0.167E-02
   1 F= -.38698873E+03 E0= -.38698873E+03  d E =-.224114E-25
  in kB     -18.22571    -2.78110    -2.68566    -0.10949     0.56115     0.27423
  largest force 105.8 meV/Å
point 14
DAV:  12    -0.386991299704E+03   -0.12815E-05   -0.41460E-06  2720   0.122E-02
   1 F= -.38699130E+03 E0= -.38699130E+03  d E =-.127140E-24
  in kB     -18.64413    -2.52795    -3.29187     0.45775     0.33825    -0.10737
  largest force 69.9 meV/Å
point 15
DAV:  12    -0.386993926472E+03   -0.63716E-07   -0.26983E-06  2280   0.141E-02
   1 F= -.38699393E+03 E0= -.38699393E+03  d E =-.448903E-23
  in kB     -18.62204    -3.24840    -3.14001     0.18231     0.51312     0.29201
  largest force 62.3 meV/Å
point 16
DAV:  10    -0.386995047079E+03    0.15393E-06   -0.21128E-06  2288   0.196E-02
   1 F= -.38699505E+03 E0= -.38699505E+03  d E =-.663382E-25
  in kB     -18.42403    -3.17245    -3.11047    -0.27007     0.40835     0.41811
  largest force 38.2 meV/Å
point 17
DAV:  10    -0.386996303247E+03    0.58756E-06   -0.62243E-06  3104   0.177E-02
   1 F= -.38699630E+03 E0= -.38699630E+03  d E =-.525486E-27
  in kB     -18.16034    -2.80433    -2.79973    -0.03056     0.40296     0.31662
  largest force 39.5 meV/Å
point 18
DAV:   9    -0.386996605486E+03   -0.44907E-07   -0.40692E-06  2832   0.135E-02
   1 F= -.38699661E+03 E0= -.38699661E+03  d E =-.111399E-26
  in kB     -18.41915    -2.84356    -3.16870     0.20057     0.45132     0.06358
  largest force 31.0 meV/Å
```

The last point's cell, positions and forces are:

```
  volume of cell :      626.61
      direct lattice vectors                 reciprocal lattice vectors
     8.377282436  0.089290073 -0.113472393     0.119620035 -0.033386393 -0.007845571
     2.222969585  7.971282204 -0.028126001    -0.002010587  0.125836671 -0.049415439
     1.652407469  3.713816911  9.390021806     0.001439509 -0.000026534  0.106253202

 POSITION                                       TOTAL-FORCE (eV/Angst)
 -----------------------------------------------------------------------------------
      1.14611      1.13557      1.14774         0.001917     -0.005638     -0.004755
      3.68296      6.97004      3.21544        -0.003544      0.000472      0.004690
      2.71181      7.52723      9.02643         0.005494      0.000650     -0.003184
      8.99108      7.68324      7.04475         0.005310     -0.000397      0.004762
      9.96168      6.69574      0.93580         0.000847      0.000685      0.005667
      4.90827      4.16861      4.91995        -0.004591      0.001347      0.005652
     11.43209      9.39417      8.66740         0.000667     -0.003105      0.001729
     10.59216      6.79957      7.35240        -0.001515      0.000859      0.006529
      4.62658      6.45951      4.66362        -0.000285     -0.002798     -0.002217
      8.59639      8.02093      5.33615        -0.004430     -0.001461     -0.001846
      3.02353      5.78055      2.03913        -0.008733     -0.002020     -0.000732
      1.32834      3.05036      1.22306         0.004685     -0.004346     -0.002971
      3.61691      8.78124      3.00897         0.002863      0.002176     -0.000610
      7.84666      0.56301      0.41076         0.000152      0.001366     -0.000869
      5.45947      3.02054      2.90922        -0.023622     -0.018284      0.008340
      2.73240      0.45832     -0.02112         0.018613      0.018063      0.002282
      6.87552      4.36555      6.31314         0.001715     -0.004655     -0.009058
      7.65446      7.89125      8.52573        -0.003152      0.013408      0.000434
      2.90497      3.01489      5.50922         0.005077      0.003322     -0.004577
      8.23833      6.59373      2.13089         0.002745      0.003328     -0.004222
      4.51524      0.83977      1.92142        -0.005855     -0.002118     -0.015489
      6.13027      8.50547      5.13700         0.003479      0.003309      0.003806
      6.25382      5.75072      8.53931        -0.019092     -0.007207      0.013511
      5.57129      6.11367      1.13013         0.011893     -0.006850     -0.003195
      1.75964      4.12033      7.48468        -0.002301      0.001055      0.000891
      7.60433      1.81665      3.81350        -0.005280      0.006403     -0.004435
      7.45885      4.11445      1.79208         0.019938      0.009295      0.007696
      8.24427      5.37212      4.40680         0.000945     -0.003546     -0.004099
      6.17991      9.90003      7.66145        -0.004796      0.000357     -0.002326
      9.64997      9.95070      6.89947         0.000854     -0.003667     -0.001404
 -----------------------------------------------------------------------------------
    total drift:                               -0.003091      0.001024     -0.003465
```

The levels, in eV, are:

```
on the mesh  k = 0.3333 0.3333 0.5000  highest filled 3.5037  lowest empty 5.3458
on the mesh  k = 0.0000 0.0000 0.0000  highest filled 3.3703  lowest empty 4.9006
```

The gap is 4.9006 − 3.5037 = 1.3969 eV.

The table follows the longest of each kind of bond that the unstrained crystal has, which are the contacts within 1.2 times an atom's nearest distance and under 1 Å longer than the sum of the covalent radii, or else under 1.1 times that sum, counting only a cation's distances to anions. Together, the steps are:

| strain (%) | stress (GPa) | energy (meV/atom) | volume (Å³/atom) | space group | gap on the mesh (eV) | longest Ag–S (Å) | longest Ag–Se (Å) | longest Al–S (Å) | longest Al–Se (Å) | longest B–S (Å) | longest B–Se (Å) |
| --- | --- | --- | --- | --- | --- | --- | --- | --- | --- | --- | --- |
| 0.00 | 0.018 | 0.00 | 19.712 | P1 | 1.194 | 2.831 | 2.949 | 2.328 | 2.425 | 1.943 | 2.079 |
| 3.00 | 1.151 | 2.23 | 19.943 | P1 | 1.213 | 2.914 | 2.990 | 2.325 | 2.426 | 1.942 | 2.085 |
| 6.09 | 1.925 | 8.16 | 20.169 | P1 | 1.244 | 3.018 | 3.146 | 2.324 | 2.436 | 1.944 | 2.092 |
| 9.27 | 2.154 | 15.87 | 20.391 | P1 | 1.272 | 3.082 | 3.582 | 2.323 | 2.445 | 1.951 | 2.094 |
| 12.56 | 1.524 | 20.38 | 20.887 | P1 | 1.397 | 3.781 | 4.206 | 2.322 | 2.419 | 1.953 | 2.100 |

In the relaxed steps the other five stresses stay within 0.010 GPa of the unstrained cell's. The first step's rise in stress over its strain is 37.8 GPa, where the elastic tensor, calculated separately, gives 40.0 for a very small one. The work of a step is the mean of stress times volume at its two ends, times its logarithmic strain, summed over the components. Up to step 3 that comes to 15.6 meV per atom, against a rise in energy of 15.9.

The highest stress is 2.15 GPa, at step 3, so the peak lies at a strain between 6.1 and 12.6%. If the curve bends downwards, no step rises by more than the one before it, so the peak is at most 2 × 1.925 − 1.151 = 2.70 GPa. The strength is then 2.15 to 2.70 GPa. At step 4 the bond that has stretched most in proportion, which need not be the longest, is Ag–Se, from 2.80 Å at rest to 4.21. By the last relaxed step a new bond has formed, Ag–Se, from 3.48 Å at rest to 2.66, so the structure is rearranging and not only stretching. A contact that was no bond at rest counts as a new one once it comes from beyond 1.25 to within 1.15 times its atom's nearest distance at rest, or from beyond 1.5 to within 1.2, if it is then under 1 Å longer than the sum of the covalent radii.

### The shear on (0 0 −1) along [1 0 0]

In Cartesian axes the plane's normal is (0.00, 0.00, -1.00), and the side that it faces slides along (1.00, 0.00, 0.00). Each step adds a strain of 4% to the last cell. Step 4, where the stress falls, started without a guess.

Step 1:

```
point 1
DAV:  11    -0.387566184981E+03    0.15075E-06   -0.12575E-06  2240   0.816E-03
   1 F= -.38756618E+03 E0= -.38756618E+03  d E =-.544472E-35
  in kB      -3.51174    -2.73789    -3.28480    -0.08953     0.22296     5.36318
  largest force 30.1 meV/Å
point 2
DAV:  11    -0.387567639720E+03    0.15595E-06   -0.34209E-06  2664   0.161E-02
   1 F= -.38756764E+03 E0= -.38756764E+03  d E =-.291726E-20
  in kB      -3.47751    -3.19732    -3.36662     0.06137     0.42588     5.60414
  largest force 10.7 meV/Å
point 3
DAV:   9    -0.387567726891E+03    0.13246E-05   -0.13977E-05  4416   0.459E-02
   1 F= -.38756773E+03 E0= -.38756773E+03  d E =-.716139E-18
  in kB      -3.50967    -3.22034    -3.43978     0.08511     0.43829     5.47714
  largest force 21.0 meV/Å
point 4
DAV:   9    -0.387567752284E+03   -0.53988E-06   -0.69800E-06  2976   0.194E-02
   1 F= -.38756775E+03 E0= -.38756775E+03  d E =-.408186E-18
  in kB      -3.58169    -3.12905    -3.40418     0.12210     0.46203     5.50049
  largest force 4.7 meV/Å
```

The last point's cell, positions and forces are:

```
  volume of cell :      592.76
      direct lattice vectors                 reciprocal lattice vectors
     7.449907384 -0.007288058 -0.002725822     0.134197883 -0.031333913 -0.003608914
     1.884647763  8.069516595  0.018346278     0.000103935  0.124006869 -0.047495571
     1.147440798  3.777928474  9.866358678     0.000036882 -0.000239245  0.101441835

 POSITION                                       TOTAL-FORCE (eV/Angst)
 -----------------------------------------------------------------------------------
      1.07566      1.14426      1.10525         0.001008      0.000324     -0.000268
      3.22120      7.01897      3.28245         0.000757      0.000330      0.000230
      9.47528      7.62392      9.53989        -0.000376     -0.000453      0.000357
      7.65085      7.74040      7.43470        -0.000792      0.001374      0.000954
      8.70754      6.61020      1.13406        -0.000696     -0.000205      0.000158
      4.11350      4.22766      5.10834         0.000258      0.000152      0.000829
      9.70962      9.43683      9.31791        -0.000190     -0.000071     -0.000486
      9.18664      6.82801      7.91873        -0.001680     -0.001507      0.000321
      3.72760      6.51401      4.92046         0.000813      0.000794     -0.000415
      7.46911      8.19642      5.72006         0.001225      0.000193     -0.000939
      2.77924      5.83919      1.99828        -0.001027     -0.000756      0.000791
      1.13453      3.06886      1.26189        -0.000963     -0.000482     -0.000080
      3.27881      8.81574      2.99426        -0.000524     -0.000465     -0.000057
      6.86020      0.39221      0.55014        -0.001011     -0.000542      0.000515
      5.00697      2.91771      3.31692         0.001023     -0.000534      0.000445
      3.64910      4.40863      9.58811        -0.001229     -0.000770      0.000622
      5.78309      4.50616      6.78827         0.000863      0.000092     -0.000081
      6.10148      7.87573      8.70176        -0.000212     -0.000723      0.000902
      2.05218      3.11856      5.75343         0.000437     -0.000704     -0.000857
      7.10247      6.32839      2.44329         0.000478      0.000127      0.001847
      5.91687      8.64323      2.80511         0.001842      0.001221     -0.000597
      4.98644      8.69974      5.66599         0.001270      0.003033     -0.001729
      4.74487      1.74446      0.21159        -0.001791     -0.001202     -0.001828
      5.04755      6.43075      0.75178        -0.003292     -0.001265      0.003172
      8.44146      4.33046      7.84910        -0.002522     -0.001351     -0.000348
      7.16198      2.03871      4.59722         0.003729     -0.000054     -0.001768
      6.16702      3.95926      1.23712        -0.000364     -0.000981     -0.003537
      7.33868      4.98718      4.70437         0.000509      0.000552      0.001898
      4.78817     10.16986      8.14221         0.000583      0.001105      0.000081
      7.99986     10.13326      7.47142         0.001876      0.002767     -0.000133
 -----------------------------------------------------------------------------------
    total drift:                               -0.000303      0.002448     -0.001234
```

The levels, in eV, are:

```
on the mesh  k = 0.0000 0.0000 0.5000  highest filled 4.1386  lowest empty 5.7635
on the mesh  k = 0.0000 0.0000 0.0000  highest filled 3.9876  lowest empty 5.3261
```

The gap is 5.3261 − 4.1386 = 1.1875 eV.

Step 2:

```
point 1
DAV:  11    -0.387444821275E+03    0.15779E-06   -0.13011E-06  2240   0.860E-03
   1 F= -.38744482E+03 E0= -.38744482E+03  d E =-.527388E-36
  in kB      -3.12936    -2.74789    -3.41474     0.27603     0.25115    10.61998
  largest force 36.0 meV/Å
point 2
DAV:  11    -0.387446208147E+03    0.53389E-06   -0.25415E-06  2160   0.168E-02
   1 F= -.38744621E+03 E0= -.38744621E+03  d E =-.218454E-32
  in kB      -3.56175    -3.13993    -3.34376     0.07589     0.43555    10.91578
  largest force 12.3 meV/Å
point 3
DAV:  12    -0.387443154876E+03    0.10735E-05   -0.24544E-06  2320   0.193E-02
   1 F= -.38744315E+03 E0= -.38744315E+03  d E =-.188404E-29
  in kB      -3.83443    -3.36961    -3.30509    -0.05061     0.52880    11.01564
  largest force 33.8 meV/Å
point 4
DAV:  11    -0.387446114839E+03   -0.14178E-05   -0.70429E-06  3296   0.310E-02
   1 F= -.38744611E+03 E0= -.38744611E+03  d E =-.168263E-30
  in kB      -3.66891    -3.18353    -3.36690     0.06557     0.49977    10.87897
  largest force 6.2 meV/Å
point 5
DAV:  10    -0.387445987636E+03   -0.11646E-05   -0.51325E-06  2928   0.164E-02
   1 F= -.38744599E+03 E0= -.38744599E+03  d E =-.663927E-30
  in kB      -3.49580    -3.10961    -3.35343     0.07243     0.43359    10.84965
  largest force 18.8 meV/Å
point 6
DAV:   9    -0.387446178105E+03    0.84651E-06   -0.12773E-05  3984   0.349E-02
   1 F= -.38744618E+03 E0= -.38744618E+03  d E =-.353663E-30
  in kB      -3.49898    -3.08046    -3.29805     0.08202     0.47194    10.87403
  largest force 12.5 meV/Å
point 7
DAV:   9    -0.387446251233E+03   -0.33340E-06   -0.49783E-06  2512   0.201E-02
   1 F= -.38744625E+03 E0= -.38744625E+03  d E =-.524931E-30
  in kB      -3.41171    -3.00095    -3.31011     0.09355     0.42046    10.84451
  largest force 13.7 meV/Å
point 8
DAV:   9    -0.387446209766E+03   -0.54119E-07   -0.84115E-07  2016   0.148E-02
   1 F= -.38744621E+03 E0= -.38744621E+03  d E =-.388963E-30
  in kB      -3.53045    -3.11593    -3.37600     0.09382     0.44983    10.85905
  largest force 12.2 meV/Å
point 9
DAV:   8    -0.387446262111E+03   -0.17107E-06   -0.12672E-05  4544   0.392E-02
   1 F= -.38744626E+03 E0= -.38744626E+03  d E =-.334056E-30
  in kB      -3.47217    -3.07324    -3.33177     0.09303     0.43723    10.84809
  largest force 3.9 meV/Å
```

The last point's cell, positions and forces are:

```
  volume of cell :      594.72
      direct lattice vectors                 reciprocal lattice vectors
     7.457564812 -0.017561640 -0.002733585     0.134019567 -0.031051768  0.001802958
     1.874916635  8.093841791  0.029163090     0.000273715  0.123659214 -0.047707850
     0.748425564  3.802774192  9.861121840     0.000036342 -0.000374315  0.101549930

 POSITION                                       TOTAL-FORCE (eV/Angst)
 -----------------------------------------------------------------------------------
      1.02501      1.14798      1.11382        -0.000086     -0.001015      0.001088
      3.09480      7.03872      3.31068        -0.000209      0.000264      0.000767
      9.08160      7.64271      9.55381        -0.000442     -0.000901      0.000358
      7.31277      7.76281      7.42602         0.000541      0.000417      0.001225
      8.67179      6.61807      1.13103        -0.000993     -0.000543      0.001713
      3.90823      4.24918      5.10426        -0.000841      0.001922      0.001106
      9.30795      9.45222      9.32284         0.000487      0.000296      0.000799
      8.83287      6.83928      7.93186        -0.000433     -0.000316      0.000012
      3.49872      6.53494      4.97118         0.002125      0.001999      0.001348
      7.18927      8.23561      5.70684         0.001040     -0.000292      0.000368
      2.72828      5.86013      2.00032        -0.001624     -0.000178      0.001530
      1.07111      3.07243      1.28958         0.001461     -0.000288      0.000265
      3.17201      8.83440      3.01920         0.000160      0.000310     -0.000002
      6.84121      0.36988      0.50999        -0.000232     -0.000360      0.001653
      4.85181      2.97455      3.30144         0.000046      0.002319     -0.000983
      3.23826      4.44719      9.61938         0.000306     -0.002740      0.001733
      5.52794      4.51494      6.82124        -0.002271     -0.000528      0.001516
      5.73754      7.90495      8.66328         0.000671      0.001737     -0.001394
      1.82662      3.15694      5.71888        -0.002257      0.002254     -0.001871
      7.07100      6.35147      2.46535        -0.002169     -0.000970     -0.001439
      5.85397      8.67198      2.80616         0.001051     -0.000660     -0.000729
      4.71818      8.76889      5.66865         0.000283      0.001330     -0.002523
      4.74591      1.75731      0.19345         0.000450     -0.000566     -0.000659
      4.99690      6.48015      0.84970         0.000512     -0.001956     -0.002958
      8.17109      4.31597      7.81136        -0.000790      0.001050     -0.000927
      6.97990      1.98980      4.54057         0.000244     -0.002432      0.000893
      6.11529      3.98724      1.24999         0.001412     -0.001384     -0.000163
      7.14533      4.93514      4.72446         0.000753     -0.001901     -0.003339
      4.50502     10.22998      8.15274         0.001809      0.002037     -0.002088
      7.69694     10.14770      7.42062        -0.001004      0.001093      0.002701
 -----------------------------------------------------------------------------------
    total drift:                                0.004659     -0.000286     -0.008868
```

The levels, in eV, are:

```
on the mesh  k = 0.0000 0.0000 0.5000  highest filled 4.0972  lowest empty 5.7690
on the mesh  k = 0.0000 0.0000 0.0000  highest filled 3.9670  lowest empty 5.2820
```

The gap is 5.2820 − 4.0972 = 1.1848 eV.

Step 3:

```
point 1
DAV:  11    -0.387168622523E+03    0.12814E-06   -0.15458E-06  2240   0.958E-03
   1 F= -.38716862E+03 E0= -.38716862E+03  d E =-.148319E-36
  in kB      -2.13190     0.03882     3.47177    -0.84368     0.08082    26.44372
  largest force 450.7 meV/Å
point 2
DAV:  13    -0.387244473970E+03    0.38184E-07   -0.96908E-07  2208   0.120E-02
   1 F= -.38724447E+03 E0= -.38724447E+03  d E =-.350611E-46
  in kB      -2.31256    -2.97093    -3.21815    -0.06921     0.40152    14.38396
  largest force 115.2 meV/Å
point 3
DAV:  12    -0.387249778564E+03    0.21714E-06   -0.11385E-06  2216   0.722E-03
   1 F= -.38724978E+03 E0= -.38724978E+03  d E =-.797552E-39
  in kB      -3.73313    -3.25939    -3.75964     0.13673     0.52387    14.76922
  largest force 74.1 meV/Å
point 4
DAV:  12    -0.387252604267E+03   -0.12863E-05   -0.11649E-05  3368   0.162E-02
   1 F= -.38725260E+03 E0= -.38725260E+03  d E =-.508802E-39
  in kB      -3.63357    -3.20481    -3.59554     0.21132     0.45194    15.11951
  largest force 16.5 meV/Å
point 5
DAV:  11    -0.387252726267E+03   -0.40801E-06   -0.83762E-06  2888   0.187E-02
   1 F= -.38725273E+03 E0= -.38725273E+03  d E =-.257822E-39
  in kB      -3.42407    -3.08134    -3.32922     0.10038     0.40884    14.87159
  largest force 37.2 meV/Å
point 6
DAV:  11    -0.387253064216E+03   -0.66841E-06   -0.22094E-06  2344   0.897E-03
   1 F= -.38725306E+03 E0= -.38725306E+03  d E =-.230572E-39
  in kB      -3.43019    -2.98173    -3.21053     0.10628     0.40560    15.00790
  largest force 8.2 meV/Å
point 7
DAV:   9    -0.387253216456E+03   -0.13633E-05   -0.93616E-06  3656   0.402E-02
   1 F= -.38725322E+03 E0= -.38725322E+03  d E =-.523848E-39
  in kB      -3.43824    -3.11121    -3.36345     0.09629     0.39431    14.82043
  largest force 25.5 meV/Å
point 8
DAV:   9    -0.387253089247E+03   -0.43141E-06   -0.28347E-06  2400   0.150E-02
   1 F= -.38725309E+03 E0= -.38725309E+03  d E =-.250599E-39
  in kB      -3.50476    -3.02961    -3.29423     0.07905     0.46803    14.93643
  largest force 12.6 meV/Å
point 9
DAV:   9    -0.387253196226E+03   -0.13439E-06   -0.35647E-06  2304   0.204E-02
   1 F= -.38725320E+03 E0= -.38725320E+03  d E =-.437538E-39
  in kB      -3.54176    -3.18015    -3.43582     0.09445     0.47813    14.84343
  largest force 17.1 meV/Å
```

The last point's cell, positions and forces are:

```
  volume of cell :      598.24
      direct lattice vectors                 reciprocal lattice vectors
     7.472230446 -0.027915017 -0.002743270     0.133716571 -0.030757744  0.007157707
     1.866441423  8.120736646  0.028136064     0.000442774  0.123204920 -0.047665413
     0.349500944  3.814867514  9.863864841     0.000035925 -0.000359989  0.101518093

 POSITION                                       TOTAL-FORCE (eV/Angst)
 -----------------------------------------------------------------------------------
      0.95416      1.15266      1.14415         0.000339     -0.001349     -0.001483
      2.96215      7.06268      3.34360         0.001032     -0.001556     -0.001991
      8.67864      7.63945      9.57982        -0.002643     -0.005739     -0.001759
      6.98812      7.75929      7.41133         0.000542     -0.004082      0.000746
      8.62879      6.61496      1.12674         0.001610      0.000564      0.002560
      3.69814      4.28207      5.11087         0.001739      0.000195      0.000192
      8.90417      9.43977      9.33973         0.001011      0.001925     -0.000097
      8.48225      6.82169      7.95762         0.001675      0.002660     -0.001532
      3.30041      6.56630      5.01628         0.001843      0.002332      0.000480
      6.92645      8.23463      5.68446         0.003120      0.002289      0.000298
      2.66139      5.88047      2.01704         0.001783      0.002712     -0.004321
      0.96869      3.07563      1.32664         0.000575      0.000870     -0.002526
      3.04537      8.85819      3.05045        -0.001780      0.001215     -0.001403
      6.82790      0.33158      0.47253         0.002640     -0.000007      0.003204
      4.70697      3.04849      3.30207         0.000379     -0.003188     -0.000457
      2.82974      4.48852      9.69712         0.001919     -0.001297     -0.000020
      5.27420      4.49462      6.86873        -0.000872     -0.000771     -0.001598
      5.37431      7.93111      8.59962         0.000547      0.004250     -0.001535
      1.59813      3.20764      5.68279        -0.001385      0.001234      0.001023
      7.02662      6.37367      2.47706        -0.004214      0.001005     -0.003225
      5.82919      8.73519      2.75814         0.001436     -0.001316      0.003681
      4.48651      8.87195      5.64622        -0.003312     -0.001106      0.007388
      4.77455      1.76554      0.10243        -0.001362      0.001945      0.010332
      4.92040      6.53101      0.95347         0.006256      0.002151     -0.005623
      7.92195      4.25608      7.80048         0.000492      0.005495     -0.004369
      6.77806      1.89874      4.50293         0.001502     -0.004239      0.001679
      6.02456      4.01625      1.24140         0.008371      0.003792     -0.003679
      6.92834      4.84801      4.70983         0.002109     -0.003830     -0.003035
      4.38629     10.36275      8.12399        -0.015232     -0.005981      0.004865
      7.40886     10.14051      7.37528        -0.010119     -0.000173      0.002203
 -----------------------------------------------------------------------------------
    total drift:                               -0.021362     -0.005908      0.028490
```

The levels, in eV, are:

```
on the mesh  k = 0.0000 0.0000 0.5000  highest filled 4.0091  lowest empty 5.7504
on the mesh  k = 0.0000 0.0000 0.0000  highest filled 3.9099  lowest empty 5.1971
```

The gap is 5.1971 − 4.0091 = 1.1880 eV.

Step 4:

```
point 1
DAV:  11    -0.386921136704E+03    0.18772E-07   -0.16633E-06  2240   0.101E-02
   1 F= -.38692114E+03 E0= -.38692114E+03  d E =-.509878E-53
  in kB      -2.45350    -0.26045     3.36734    -1.19412    -0.08865    29.50805
  largest force 428.4 meV/Å
point 2
DAV:  12    -0.387006518131E+03   -0.10722E-05   -0.94420E-06  3488   0.209E-02
   1 F= -.38700652E+03 E0= -.38700652E+03  d E =-.172051E-55
  in kB      -2.49398    -2.92631    -3.16925    -0.10972     0.40652    17.78786
  largest force 73.8 meV/Å
point 3
DAV:  13    -0.387016502690E+03   -0.25488E-07   -0.70998E-07  2176   0.785E-03
   1 F= -.38701650E+03 E0= -.38701650E+03  d E =-.131802E-43
  in kB      -3.39667    -3.24543    -3.56234     0.04116     0.37161    16.49519
  largest force 68.0 meV/Å
point 4
DAV:  13    -0.387025486143E+03   -0.56007E-06   -0.40316E-06  2776   0.138E-02
   1 F= -.38702549E+03 E0= -.38702549E+03  d E =-.235483E-33
  in kB      -3.50409    -3.46952    -3.66647     0.33116     0.40147    14.80744
  largest force 82.2 meV/Å
point 5
DAV:  13    -0.387037616662E+03   -0.18800E-06   -0.10475E-06  2216   0.101E-02
   1 F= -.38703762E+03 E0= -.38703762E+03  d E =-.666163E-36
  in kB      -4.44528    -3.82101    -4.04100     0.34594     0.61327    13.67633
  largest force 103.7 meV/Å
point 6
DAV:  12    -0.387045947822E+03   -0.17473E-06   -0.50625E-06  2856   0.170E-02
   1 F= -.38704595E+03 E0= -.38704595E+03  d E =-.293928E-48
  in kB      -5.00856    -2.80751    -3.46273     0.52198     0.42811    13.95440
  largest force 218.0 meV/Å
point 7
DAV:  13    -0.387066414628E+03   -0.92265E-06   -0.63503E-06  2792   0.157E-02
   1 F= -.38706641E+03 E0= -.38706641E+03  d E =-.535929E-54
  in kB      -4.14409    -2.27776    -1.97109     0.35245     1.02829    11.70327
  largest force 131.5 meV/Å
point 8
DAV:  13    -0.387082582333E+03   -0.89296E-06   -0.40948E-06  2856   0.109E-02
   1 F= -.38708258E+03 E0= -.38708258E+03  d E =-.664836E-48
  in kB      -0.73155    -2.95156    -2.96240     0.49654     0.87910     9.14592
  largest force 193.5 meV/Å
point 9
DAV:  12    -0.387097786633E+03   -0.14553E-05   -0.19005E-06  2248   0.164E-02
   1 F= -.38709779E+03 E0= -.38709779E+03  d E =-.292161E-43
  in kB      -1.38983    -2.36552    -3.37138    -0.93866    -0.36527     9.36612
  largest force 136.7 meV/Å
point 10
DAV:  12    -0.387111005214E+03   -0.46325E-06   -0.12233E-06  2320   0.953E-03
   1 F= -.38711101E+03 E0= -.38711101E+03  d E =-.529779E-32
  in kB      -4.22879    -3.22131    -3.22366     0.65805     0.58146     9.36971
  largest force 137.2 meV/Å
point 11
DAV:  13    -0.387109454771E+03   -0.90648E-06   -0.62016E-06  2976   0.124E-02
   1 F= -.38710945E+03 E0= -.38710945E+03  d E =-.324551E-31
  in kB      -3.06993    -2.80687    -2.39551    -0.31063     0.84390    10.12499
  largest force 219.1 meV/Å
point 12
DAV:  13    -0.387106253605E+03   -0.35823E-06   -0.20138E-06  2496   0.148E-02
   1 F= -.38710625E+03 E0= -.38710625E+03  d E =-.369144E-32
  in kB      -2.07886    -3.26359    -3.02097    -0.26483     0.81206     8.53037
  largest force 167.7 meV/Å
point 13
DAV:  13    -0.387124472154E+03   -0.56441E-06   -0.95400E-06  4232   0.304E-02
   1 F= -.38712447E+03 E0= -.38712447E+03  d E =-.389830E-30
  in kB      -3.47237    -2.75977    -2.76206    -0.18270     0.36850     9.36530
  largest force 118.2 meV/Å
point 14
DAV:  12    -0.387127828637E+03    0.53837E-06   -0.38651E-06  2792   0.147E-02
   1 F= -.38712783E+03 E0= -.38712783E+03  d E =-.195476E-29
  in kB      -3.30791    -2.89451    -3.35143     0.48531     0.61915     8.76558
  largest force 109.7 meV/Å
point 15
DAV:  11    -0.387129599608E+03   -0.11208E-06   -0.20787E-06  2616   0.125E-02
   1 F= -.38712960E+03 E0= -.38712960E+03  d E =-.789824E-30
  in kB      -3.25420    -3.26395    -2.95438    -0.05137     0.43349     9.25542
  largest force 80.3 meV/Å
point 16
DAV:  10    -0.387129288653E+03   -0.22388E-06   -0.11467E-06  2248   0.125E-02
   1 F= -.38712929E+03 E0= -.38712929E+03  d E =-.373082E-29
  in kB      -3.61756    -3.04197    -3.21617    -0.06564     0.44280     9.09016
  largest force 46.0 meV/Å
point 17
DAV:  10    -0.387131182689E+03   -0.12987E-05   -0.26190E-06  2400   0.122E-02
   1 F= -.38713118E+03 E0= -.38713118E+03  d E =-.268716E-29
  in kB      -3.33943    -2.93452    -3.17716     0.08841     0.54942     8.94336
  largest force 26.3 meV/Å
point 18
DAV:  11    -0.387130891756E+03   -0.15222E-06   -0.11952E-05  3776   0.242E-02
   1 F= -.38713089E+03 E0= -.38713089E+03  d E =-.970105E-31
  in kB      -3.39692    -3.03617    -3.38169     0.02930     0.46686     9.07756
  largest force 31.1 meV/Å
```

The last point's cell, positions and forces are:

```
  volume of cell :      608.78
      direct lattice vectors                 reciprocal lattice vectors
     7.529069111  0.014442607 -0.002407688     0.132881911 -0.031005277  0.012166611
     1.926089934  8.228548447 -0.066911564    -0.000247321  0.121209375 -0.046317092
    -0.023518915  3.745009346  9.800616565     0.000030956  0.000819913  0.101721166

 POSITION                                       TOTAL-FORCE (eV/Angst)
 -----------------------------------------------------------------------------------
      0.79850      1.14400      1.28605         0.002219     -0.000959     -0.006484
      2.91122      7.14782      3.39271         0.004225      0.002076      0.003651
      8.28962      7.57937      9.56144        -0.001213     -0.008075      0.004301
      6.68938      7.75209      7.32604        -0.005149     -0.005911      0.005865
      8.67216      6.68871      1.08494        -0.000450      0.003289      0.003364
      3.53197      4.43967      5.18818        -0.006574     -0.001998     -0.001986
      8.66529      9.34431      9.28897         0.001477      0.003637     -0.000373
      8.08114      6.71120      7.96470        -0.002893      0.008503     -0.004607
      3.40065      6.70181      5.03866        -0.002949      0.005900     -0.008350
      6.72552      8.17853      5.57582         0.011225     -0.011637      0.009462
      2.62548      5.96201      2.06057        -0.002917      0.000496     -0.000692
      0.76484      3.07675      1.40528        -0.005388      0.004501     -0.003427
      2.84830      8.95681      3.10928         0.013643     -0.004413     -0.002103
      6.83218      0.29145      0.47320        -0.000531     -0.001123      0.008300
      4.60926      3.26473      3.34669         0.002668      0.012262      0.001063
      2.47552      0.74245      0.14294        -0.017712     -0.008738      0.005579
      4.92242      4.28049      7.09885         0.008012     -0.001687     -0.001369
      5.03036      8.10454      8.40469         0.005461      0.004840     -0.005598
      1.37799      3.43862      5.60281         0.000356     -0.015274     -0.001881
      7.03742      6.53316      2.36104        -0.001041      0.007815     -0.010310
      6.10534      9.06043      2.32590        -0.000670     -0.000034      0.001224
      4.64399      9.44886      5.21248        -0.023546      0.019209     -0.006444
      4.73832      5.66365      9.48160         0.007822      0.002875      0.001555
      4.83110      6.58390      0.96750         0.001978      0.003324     -0.008395
      7.69003      4.01212      7.82623         0.011048     -0.003908     -0.004532
      8.32577      9.83623      4.31404        -0.003203     -0.001048      0.008835
      5.88008      4.05707      1.11281         0.002493      0.000099      0.001732
      7.10134      4.39318      3.94460         0.001790     -0.007644     -0.002651
      4.68008     10.78025      7.92312        -0.012770     -0.003598      0.016933
      7.41045     10.05166      7.22248         0.012589     -0.002781     -0.002662
 -----------------------------------------------------------------------------------
    total drift:                                0.008076      0.008031      0.000998
```

The levels, in eV, are:

```
on the mesh  k = -0.3333 0.3333 0.5000  highest filled 3.7804  lowest empty 5.7161
on the mesh  k = 0.0000 0.0000 0.0000  highest filled 3.7109  lowest empty 5.0596
```

The gap is 5.0596 − 3.7804 = 1.2792 eV.

The table follows the longest of each kind of bond that the unstrained crystal has, which are the contacts within 1.2 times an atom's nearest distance and under 1 Å longer than the sum of the covalent radii, or else under 1.1 times that sum, counting only a cation's distances to anions. Together, the steps are:

| strain (%) | stress (GPa) | energy (meV/atom) | volume (Å³/atom) | space group | gap on the mesh (eV) | longest Ag–S (Å) | longest Ag–Se (Å) | longest Al–S (Å) | longest Al–Se (Å) | longest B–S (Å) | longest B–Se (Å) |
| --- | --- | --- | --- | --- | --- | --- | --- | --- | --- | --- | --- |
| 0.00 | 0.005 | 0.00 | 19.712 | P1 | 1.194 | 2.831 | 2.949 | 2.328 | 2.425 | 1.943 | 2.079 |
| 4.00 | 0.550 | 1.34 | 19.759 | P1 | 1.188 | 2.882 | 3.021 | 2.326 | 2.428 | 1.939 | 2.090 |
| 8.00 | 1.085 | 5.39 | 19.824 | P1 | 1.185 | 3.000 | 3.138 | 2.326 | 2.430 | 1.939 | 2.101 |
| 12.01 | 1.484 | 11.83 | 19.941 | P1 | 1.188 | 3.319 | 3.280 | 2.321 | 2.427 | 1.942 | 2.109 |
| 16.12 | 0.908 | 15.90 | 20.293 | P1 | 1.279 | 4.066 | 3.835 | 2.271 | 2.436 | 1.955 | 2.080 |

In the relaxed steps the other five stresses stay within 0.013 GPa of the unstrained cell's. The first step's rise in stress over its strain is 13.6 GPa, where the elastic tensor, calculated separately, gives 13.1 for a very small one. The work of a step is the mean of stress times volume at its two ends, times its logarithmic strain, summed over the components. Up to step 3 that comes to 11.8 meV per atom, against a rise in energy of 11.8.

The highest stress is 1.48 GPa, at step 3, so the peak lies at a strain between 8.0 and 16.1%. If the curve bends downwards, no step rises by more than the one before it, so the peak is at most 2 × 1.484 − 1.085 = 1.88 GPa. The strength is then 1.48 to 1.88 GPa. At step 4 the bond that has stretched most in proportion, which need not be the longest, is Ag–Se, from 2.61 Å at rest to 3.84. By the last relaxed step a new bond has formed, Ag–Se, from 3.48 Å at rest to 2.80, so the structure is rearranging and not only stretching. A contact that was no bond at rest counts as a new one once it comes from beyond 1.25 to within 1.15 times its atom's nearest distance at rest, or from beyond 1.5 to within 1.2, if it is then under 1 Å longer than the sum of the covalent radii.

### All the loads

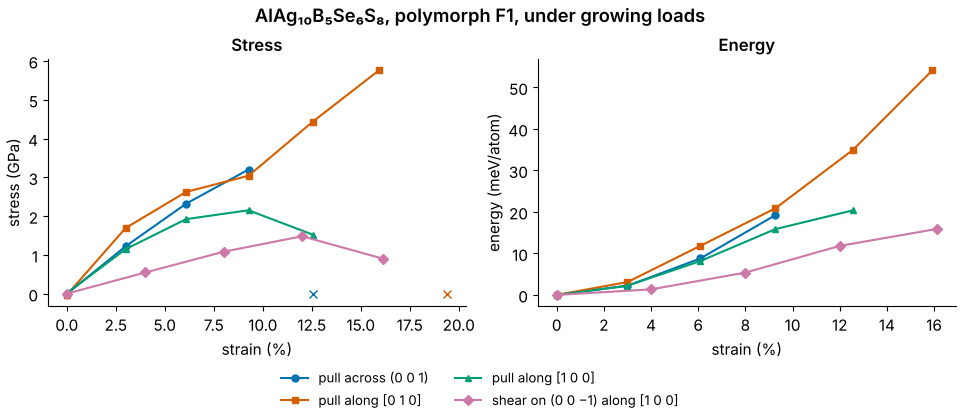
The stress (left) and the energy (right) of polymorph F1 along each load, with the other strains and the atoms relaxed at every step. A curve's peak, which lies near its highest point, is its ideal strength. A curve that ends without a peak gives only a lower bound on its strength. A cross at zero stress marks the strain of a further step, which isn't drawn since its atoms didn't settle.

In the pull across (0 0 1), the atoms were still moving when the last step stopped, with a force of 54 meV/Å. By then one Ag–Se contact had come from 3.48 Å at rest to a bond's 2.93, so the structure may have been changing into another. In the pull along [0 1 0], the atoms were still moving when the last step stopped, with a force of 77 meV/Å. By then one Ag–Se contact had come from 3.48 Å at rest to a bond's 2.58, so the structure may have been changing into another. In the pull along [1 0 0], step 4 stopped short of the limits, with a force of 31 meV/Å. In the shear on (0 0 −1) along [1 0 0], step 4 stopped short of the limits, with a force of 31 meV/Å. These strengths are for a perfect crystal at 0 K, with its symmetry kept, and along these loads alone. The weakest direction may be another, and vibrations and flaws would lower them all. Their ranges come from the steps' size alone, and leave out the k-mesh and the functional's error.

## Vibrations at the zone centre, in DFT: polymorph F1 of AlAg10B5Se6S8

Polymorph F1 of AlAg10B5Se6S8 has several orderings, and each that is calculated stands for those nearest to it. At 300 K, ordering F1-1 (P1) stands for 94% of the polymorph. Orderings that stand for the other 6% weren't taken further.

### The relaxed cell

Frequencies are curvatures of the energy at its minimum, and a low one moves a lot with a small error in the structure. So the cell and the atoms were relaxed again with the settings that give the forces: r²SCAN+rVV10 in our DFT code, with projector-augmented waves up to 500 eV and a mesh of 4×4×3 k-points through Γ. All the runs here are without spin polarisation or spin–orbit coupling. Our DFT code's steps follow, between which the energy can also shift slightly as the basis follows the cell. The aim was forces under 0.004 eV/Å and stresses under 0.01 GPa.

| Step | Energy above the lowest (meV/atom) | Largest force component (eV/Å) | Pressure (GPa) |
| --- | --- | --- | --- |
| 1 | 0.130 | 0.0563 | -0.061 |
| 2 | 0.097 | 0.0451 | 0.101 |
| 3 | 0.032 | 0.0449 | -0.012 |
| 4 | 0.007 | 0.0152 | -0.012 |
| 5 | 0.002 | 0.0058 | 0.001 |
| 6 | 0.000 | 0.0029 | 0.001 |

The volume went from 19.733 to 19.692 Å³ per atom. The total energy at rest is -3915.2029 eV per atom, which compares only with runs of the same build and settings. The space group is P1 and the point group 1. The gap on this mesh is 1.24 eV. The primitive cell that it returned, averaged over that symmetry, has these vectors, as rows in Å. They fix the Cartesian axes x, y and z of every tensor below:

```
 7.4337  -0.0010  -0.0023
 1.8874   8.0431   0.0096
 1.5436   3.7548   9.8843
```

| Atom | Fractional coordinates in the primitive cell |
| --- | --- |
| B1 | 0.10443 0.08951 0.11174 |
| B2 | 0.19771 0.71634 0.32993 |
| B3 | 0.99930 0.49426 0.96487 |
| B4 | 0.76387 0.60664 0.75276 |
| B5 | 0.95460 0.76591 0.11497 |
| Al1 | 0.40085 0.28148 0.51784 |
| S1 | 0.97690 0.72998 0.94339 |
| S2 | 0.99641 0.47221 0.80080 |
| S3 | 0.28153 0.57746 0.49306 |
| S4 | 0.73412 0.74112 0.57916 |
| S5 | 0.17603 0.62753 0.20370 |
| S6 | 0.05096 0.32253 0.12502 |
| S7 | 0.14904 0.95362 0.30050 |
| S8 | 0.90581 0.02226 0.06026 |
| Se1 | 0.57470 0.19869 0.33823 |
| Se2 | 0.32045 0.09053 0.96936 |
| Se3 | 0.60850 0.23831 0.68466 |
| Se4 | 0.54261 0.56201 0.88340 |
| Se5 | 0.15734 0.10774 0.58742 |
| Se6 | 0.73504 0.66956 0.24404 |
| Ag1 | 0.50718 0.94188 0.28222 |
| Ag2 | 0.38407 0.80626 0.57265 |
| Ag3 | 0.58262 0.20449 0.01942 |
| Ag4 | 0.47248 0.76052 0.06875 |
| Ag5 | 0.96295 0.16490 0.79985 |
| Ag6 | 0.87935 0.04141 0.47265 |
| Ag7 | 0.69736 0.43083 0.12221 |
| Ag8 | 0.80555 0.41010 0.47458 |
| Ag9 | 0.29576 0.87501 0.82227 |
| Ag10 | 0.72926 0.90140 0.76162 |

### Displaced cells and force constants

Each atom that symmetry doesn't relate to an earlier one was moved by 0.015 Å, in as many directions as its site's symmetry needs, and in both senses unless symmetry turns one into the other. That takes 180 cells, where there would be 180 without symmetry. Our DFT code returned these energies in eV (at zero smearing) and forces along x, y and z in eV/Å, with the shifts in Å:

```
at rest; energy -117456.088399
B1 0.00130 -0.00087 0.00093
B2 0.00025 0.00078 0.00143
B3 -0.00125 -0.00065 0.00116
B4 -0.00095 0.00031 -0.00049
B5 0.00010 0.00036 0.00005
Al1 -0.00141 -0.00064 -0.00031
S1 0.00001 0.00128 -0.00146
S2 0.00036 -0.00004 -0.00015
S3 -0.00016 -0.00072 -0.00090
S4 0.00205 0.00045 0.00051
S5 0.00026 -0.00071 0.00004
S6 -0.00051 0.00044 -0.00109
S7 -0.00042 -0.00052 -0.00029
S8 -0.00034 -0.00104 0.00034
Se1 0.00024 0.00007 -0.00026
Se2 -0.00140 -0.00054 -0.00042
Se3 0.00289 0.00060 -0.00046
Se4 -0.00035 -0.00058 0.00089
Se5 0.00021 0.00056 -0.00018
Se6 -0.00069 -0.00070 0.00025
Ag1 0.00014 0.00023 -0.00034
Ag2 -0.00063 -0.00014 -0.00015
Ag3 -0.00006 0.00014 0.00005
Ag4 0.00030 -0.00021 -0.00006
Ag5 -0.00059 -0.00032 -0.00079
Ag6 0.00031 -0.00027 0.00038
Ag7 0.00067 0.00029 -0.00011
Ag8 -0.00054 0.00010 0.00072
Ag9 0.00006 0.00136 0.00046
Ag10 0.00016 0.00097 0.00025

B1 moved by 0.01500 0.00000 0.00000; energy -117456.086731
B1 -0.22267 -0.01500 -0.00503
B2 0.00392 -0.00664 -0.00266
B3 0.00359 -0.00339 -0.00126
B4 0.00151 0.00012 -0.00008
B5 -0.00411 0.01720 -0.00976
Al1 -0.00155 -0.00091 -0.00112
S1 -0.00460 -0.00354 0.00084
S2 0.00086 -0.00044 -0.00247
S3 -0.00173 0.00042 -0.00071
S4 0.00215 0.00067 -0.00019
S5 0.00419 -0.00056 0.00352
S6 0.02142 0.01196 0.00493
S7 0.02450 0.00029 0.01855
S8 0.10584 0.02581 0.02874
Se1 -0.00023 0.00051 0.00040
Se2 0.06105 -0.01167 -0.04449
Se3 0.00107 0.00014 -0.00090
Se4 -0.00185 0.00106 0.00109
Se5 0.00003 0.00107 0.00196
Se6 -0.00215 -0.00383 0.00094
Ag1 0.00425 -0.00067 0.00336
Ag2 -0.00040 -0.00018 -0.00033
Ag3 0.00700 -0.00165 0.00003
Ag4 0.00152 -0.00515 0.00109
Ag5 -0.00251 -0.00187 0.00426
Ag6 -0.00080 0.00087 0.00041
Ag7 0.00158 -0.00260 -0.00012
Ag8 -0.00087 0.00037 0.00025
Ag9 -0.00210 -0.00281 -0.00176
Ag10 0.00109 0.00042 0.00054

B1 moved by -0.01500 0.00000 0.00000; energy -117456.086657
B1 0.23215 0.02011 0.01410
B2 -0.00332 0.00824 0.00562
B3 -0.00603 0.00215 0.00368
B4 -0.00339 0.00050 -0.00090
B5 0.00417 -0.01662 0.00986
Al1 -0.00125 -0.00033 0.00052
S1 0.00462 0.00623 -0.00381
S2 -0.00015 0.00034 0.00217
S3 0.00140 -0.00194 -0.00107
S4 0.00194 0.00024 0.00122
S5 -0.00369 -0.00086 -0.00347
S6 -0.02267 -0.01220 -0.00737
S7 -0.02586 -0.00140 -0.01958
S8 -0.11546 -0.03219 -0.03113
Se1 0.00070 -0.00039 -0.00095
Se2 -0.06118 0.00929 0.04032
Se3 0.00476 0.00106 -0.00007
Se4 0.00114 -0.00224 0.00070
Se5 0.00039 0.00005 -0.00229
Se6 0.00080 0.00243 -0.00042
Ag1 -0.00392 0.00114 -0.00405
Ag2 -0.00087 -0.00010 -0.00001
Ag3 -0.00705 0.00186 -0.00004
Ag4 -0.00089 0.00473 -0.00123
Ag5 0.00128 0.00125 -0.00590
Ag6 0.00142 -0.00141 0.00038
Ag7 -0.00030 0.00323 -0.00010
Ag8 -0.00022 -0.00017 0.00120
Ag9 0.00221 0.00550 0.00266
Ag10 -0.00077 0.00152 -0.00001

B1 moved by 0.00343 0.01460 0.00002; energy -117456.086550
B1 -0.06541 -0.23909 -0.01821
B2 -0.00324 0.00216 -0.01402
B3 -0.00427 0.01080 -0.02117
B4 -0.00194 0.00268 -0.00157
B5 0.00926 0.01252 0.00291
Al1 -0.00121 -0.00145 0.00013
S1 -0.00108 -0.00557 0.00228
S2 0.00248 0.00021 0.00393
S3 -0.00095 0.00297 -0.00166
S4 0.00235 -0.00069 0.00155
S5 0.00115 -0.00214 -0.00005
S6 0.01379 0.11483 0.02419
S7 0.00666 0.03101 0.00566
S8 0.04537 0.04797 0.00721
Se1 0.00026 0.00015 -0.00049
Se2 -0.00088 0.02497 0.00742
Se3 0.00249 0.00043 -0.00156
Se4 -0.00022 0.00092 0.00130
Se5 0.00101 0.00217 0.00161
Se6 -0.00006 -0.00275 -0.00029
Ag1 -0.00083 0.00014 -0.00047
Ag2 -0.00084 0.00011 -0.00108
Ag3 0.00436 -0.00508 -0.00152
Ag4 -0.00249 0.00237 0.00113
Ag5 -0.00055 -0.00212 0.00259
Ag6 0.00121 -0.00113 -0.00004
Ag7 -0.00444 0.00169 0.00017
Ag8 -0.00061 -0.00021 0.00090
Ag9 -0.00042 0.00073 -0.00040
Ag10 -0.00093 0.00137 -0.00042

B1 moved by -0.00343 -0.01460 -0.00002; energy -117456.086617
B1 0.07268 0.22592 0.02031
B2 0.00378 -0.00062 0.01701
B3 0.00184 -0.01166 0.02348
B4 0.00006 -0.00205 0.00058
B5 -0.00940 -0.01197 -0.00286
Al1 -0.00162 0.00020 -0.00074
S1 0.00110 0.00817 -0.00529
S2 -0.00178 -0.00034 -0.00421
S3 0.00064 -0.00447 -0.00009
S4 0.00174 0.00160 -0.00050
S5 -0.00063 0.00057 0.00017
S6 -0.01480 -0.10244 -0.02546
S7 -0.00768 -0.03163 -0.00679
S8 -0.04965 -0.05103 -0.00761
Se1 0.00023 -0.00002 -0.00006
Se2 -0.00258 -0.02556 -0.00778
Se3 0.00330 0.00076 0.00065
Se4 -0.00049 -0.00211 0.00049
Se5 -0.00059 -0.00106 -0.00198
Se6 -0.00130 0.00130 0.00082
Ag1 0.00106 0.00033 -0.00024
Ag2 -0.00043 -0.00039 0.00075
Ag3 -0.00448 0.00537 0.00159
Ag4 0.00313 -0.00279 -0.00124
Ag5 -0.00064 0.00148 -0.00415
Ag6 -0.00058 0.00057 0.00080
Ag7 0.00574 -0.00108 -0.00039
Ag8 -0.00046 0.00041 0.00054
Ag9 0.00053 0.00197 0.00129
Ag10 0.00125 0.00056 0.00094

B1 moved by 0.00217 0.00527 0.01388; energy -117456.086556
B1 -0.04747 -0.10043 -0.22180
B2 -0.00282 -0.02075 -0.00809
B3 -0.00531 -0.01138 -0.01228
B4 -0.00107 0.00076 0.00132
B5 -0.00368 0.01411 -0.00188
Al1 0.00026 -0.00391 0.00023
S1 0.00140 -0.00418 0.00393
S2 0.00010 0.00024 0.00085
S3 -0.00169 0.00938 -0.00458
S4 0.00230 0.00027 -0.00121
S5 0.00374 0.00315 0.00608
S6 0.01122 0.06195 0.04070
S7 0.01845 0.00737 0.10176
S8 0.05280 0.02101 0.02639
Se1 -0.00067 -0.00033 -0.00002
Se2 -0.03510 0.02212 0.05935
Se3 0.00164 0.00130 -0.00152
Se4 0.00036 -0.00111 0.00014
Se5 0.00000 0.00077 -0.00089
Se6 -0.00191 -0.00571 0.00510
Ag1 0.00600 -0.00026 -0.00240
Ag2 0.00076 0.00013 0.00147
Ag3 0.00072 -0.00552 -0.00105
Ag4 0.00062 0.00408 -0.00253
Ag5 0.00300 -0.00022 0.00592
Ag6 -0.00166 0.00177 0.00308
Ag7 -0.00067 0.00125 -0.00063
Ag8 -0.00109 0.00042 -0.00016
Ag9 0.00089 0.00221 0.00181
Ag10 -0.00112 0.00150 0.00093

B1 moved by -0.00217 -0.00527 -0.01388; energy -117456.086557
B1 0.04836 0.10128 0.21783
B2 0.00333 0.02228 0.01093
B3 0.00281 0.00992 0.01463
B4 -0.00081 -0.00016 -0.00232
B5 0.00379 -0.01341 0.00182
Al1 -0.00310 0.00268 -0.00084
S1 -0.00135 0.00674 -0.00684
S2 0.00057 -0.00028 -0.00121
S3 0.00138 -0.01089 0.00279
S4 0.00178 0.00065 0.00225
S5 -0.00320 -0.00454 -0.00598
S6 -0.01220 -0.05972 -0.04298
S7 -0.01778 -0.01017 -0.09424
S8 -0.05598 -0.02414 -0.02548
Se1 0.00116 0.00047 -0.00053
Se2 0.03492 -0.02415 -0.06223
Se3 0.00416 -0.00010 0.00059
Se4 -0.00108 -0.00007 0.00164
Se5 0.00041 0.00037 0.00055
Se6 0.00053 0.00439 -0.00465
Ag1 -0.00569 0.00070 0.00175
Ag2 -0.00203 -0.00041 -0.00180
Ag3 -0.00080 0.00583 0.00110
Ag4 -0.00004 -0.00453 0.00245
Ag5 -0.00424 -0.00041 -0.00760
Ag6 0.00232 -0.00235 -0.00229
Ag7 0.00206 -0.00069 0.00040
Ag8 0.00001 -0.00022 0.00162
Ag9 -0.00074 0.00050 -0.00092
Ag10 0.00144 0.00043 -0.00041

B2 moved by 0.01500 0.00000 0.00000; energy -117456.087413
B1 0.00497 -0.00528 -0.00120
B2 -0.13164 -0.01694 -0.11928
B3 -0.00138 -0.00063 0.00218
B4 -0.00254 0.00042 -0.00002
B5 0.00840 0.00910 0.01035
Al1 0.00265 -0.00932 -0.00040
S1 0.00121 0.00015 0.00071
S2 0.00051 -0.00059 -0.00164
S3 0.04486 -0.01555 0.06997
S4 0.00342 0.00043 -0.00024
S5 0.04654 0.02455 0.03485
S6 -0.00046 0.00045 0.00039
S7 0.02303 0.00892 0.00214
S8 -0.00198 -0.00034 0.00009
Se1 0.00210 0.00085 0.00051
Se2 -0.00121 0.00131 -0.00175
Se3 0.00223 -0.00011 -0.00043
Se4 0.00061 -0.00048 0.00008
Se5 0.00033 0.00222 -0.00057
Se6 0.00170 -0.00098 -0.00054
Ag1 -0.00124 0.00032 -0.00088
Ag2 0.00143 0.00195 0.00240
Ag3 -0.00007 -0.00004 -0.00006
Ag4 -0.00288 -0.00215 0.00150
Ag5 -0.00061 -0.00052 -0.00018
Ag6 -0.00034 -0.00083 0.00074
Ag7 0.00078 0.00044 -0.00050
Ag8 -0.00031 0.00031 0.00021
Ag9 0.00014 0.00127 0.00098
Ag10 -0.00026 0.00109 0.00061

B2 moved by -0.01500 0.00000 0.00000; energy -117456.087403
B1 -0.00227 0.00361 0.00319
B2 0.13264 0.02090 0.12110
B3 -0.00111 -0.00064 0.00014
B4 0.00067 0.00017 -0.00093
B5 -0.00810 -0.00841 -0.01045
Al1 -0.00549 0.00816 -0.00015
S1 -0.00127 0.00242 -0.00373
S2 0.00020 0.00050 0.00133
S3 -0.04596 0.01359 -0.07040
S4 0.00066 0.00047 0.00124
S5 -0.04536 -0.02641 -0.03520
S6 -0.00056 0.00047 -0.00263
S7 -0.02424 -0.01141 -0.00255
S8 0.00127 -0.00172 0.00059
Se1 -0.00161 -0.00074 -0.00107
Se2 -0.00159 -0.00239 0.00091
Se3 0.00360 0.00127 -0.00048
Se4 -0.00131 -0.00067 0.00169
Se5 0.00009 -0.00110 0.00021
Se6 -0.00305 -0.00044 0.00109
Ag1 0.00136 0.00006 0.00022
Ag2 -0.00271 -0.00225 -0.00267
Ag3 -0.00006 0.00032 0.00014
Ag4 0.00342 0.00175 -0.00155
Ag5 -0.00058 -0.00011 -0.00139
Ag6 0.00099 0.00029 0.00000
Ag7 0.00055 0.00013 0.00026
Ag8 -0.00076 -0.00012 0.00125
Ag9 -0.00004 0.00144 -0.00006
Ag10 0.00060 0.00085 -0.00009

B2 moved by 0.00343 0.01460 0.00002; energy -117456.085508
B1 -0.00514 0.00139 -0.02240
B2 -0.04704 -0.38793 -0.04124
B3 -0.00231 0.00081 -0.00261
B4 -0.00093 0.00004 0.00091
B5 0.01480 -0.01397 0.00702
Al1 -0.00380 0.00389 -0.00734
S1 -0.00467 -0.00046 -0.00563
S2 0.00047 -0.00062 0.00073
S3 -0.00585 0.04823 -0.02572
S4 0.00386 0.00195 -0.00066
S5 0.04271 0.13676 0.10057
S6 0.00171 0.00082 0.00346
S7 0.00786 0.20817 -0.02145
S8 0.00187 0.00226 0.00232
Se1 0.00070 -0.00486 -0.00115
Se2 -0.00141 0.00263 0.00387
Se3 0.00082 0.00068 -0.00176
Se4 0.00042 -0.00056 -0.00045
Se5 -0.00006 -0.00028 -0.00082
Se6 -0.00454 0.00038 -0.00071
Ag1 0.00860 -0.00071 -0.00075
Ag2 -0.00112 -0.00399 0.00455
Ag3 0.00011 0.00066 -0.00030
Ag4 -0.00468 -0.00271 0.00291
Ag5 -0.00037 0.00003 -0.00092
Ag6 -0.00291 0.00354 0.00542
Ag7 0.00006 0.00149 -0.00070
Ag8 0.00051 0.00153 0.00014
Ag9 -0.00019 0.00036 0.00110
Ag10 0.00052 0.00046 0.00163

B2 moved by -0.00343 -0.01460 -0.00002; energy -117456.085547
B1 0.00771 -0.00279 0.02401
B2 0.05063 0.37577 0.05607
B3 -0.00021 -0.00209 0.00489
B4 -0.00096 0.00057 -0.00188
B5 -0.01481 0.01463 -0.00695
Al1 0.00104 -0.00500 0.00677
S1 0.00468 0.00307 0.00268
S2 0.00025 0.00054 -0.00101
S3 0.00517 -0.04895 0.02298
S4 0.00025 -0.00103 0.00167
S5 -0.04463 -0.14310 -0.10827
S6 -0.00275 0.00014 -0.00570
S7 -0.00906 -0.19174 0.01768
S8 -0.00242 -0.00438 -0.00148
Se1 -0.00023 0.00495 0.00059
Se2 -0.00142 -0.00374 -0.00457
Se3 0.00502 0.00046 0.00088
Se4 -0.00112 -0.00062 0.00222
Se5 0.00046 0.00136 0.00044
Se6 0.00319 -0.00179 0.00122
Ag1 -0.00826 0.00116 0.00007
Ag2 -0.00010 0.00371 -0.00482
Ag3 -0.00025 -0.00036 0.00040
Ag4 0.00530 0.00231 -0.00305
Ag5 -0.00082 -0.00066 -0.00067
Ag6 0.00354 -0.00403 -0.00465
Ag7 0.00127 -0.00090 0.00047
Ag8 -0.00157 -0.00131 0.00131
Ag9 0.00029 0.00233 -0.00017
Ag10 -0.00020 0.00148 -0.00112

B2 moved by 0.00217 0.00527 0.01388; energy -117456.085294
B1 -0.00463 -0.01421 -0.01127
B2 -0.13632 -0.14900 -0.37012
B3 -0.00074 -0.00130 0.00154
B4 -0.00324 -0.00044 0.00317
B5 0.01912 -0.00822 0.02076
Al1 -0.00036 -0.02311 -0.00243
S1 -0.00011 -0.00010 -0.00117
S2 -0.00052 -0.00038 -0.00187
S3 0.06362 -0.02337 0.18616
S4 0.00203 0.00004 -0.00247
S5 0.05876 0.13495 0.13574
S6 0.00156 -0.00196 0.00477
S7 0.00948 0.06394 0.03270
S8 -0.00171 0.00325 -0.00134
Se1 -0.00031 0.00234 0.00211
Se2 -0.00067 0.00173 0.00001
Se3 -0.00120 0.00451 -0.00440
Se4 0.00131 -0.00051 -0.00158
Se5 0.00123 0.00397 0.00014
Se6 -0.00744 0.00189 0.00001
Ag1 0.00296 -0.00017 -0.00255
Ag2 0.00333 0.00455 0.00401
Ag3 0.00027 -0.00013 0.00020
Ag4 -0.00764 -0.00086 0.00557
Ag5 0.00028 -0.00046 0.00074
Ag6 0.00009 0.00055 -0.00083
Ag7 0.00119 0.00117 -0.00017
Ag8 -0.00077 0.00016 -0.00117
Ag9 0.00029 0.00097 0.00206
Ag10 0.00013 0.00021 0.00169

B2 moved by -0.00217 -0.00527 -0.01388; energy -117456.085208
B1 0.00721 0.01251 0.01305
B2 0.13802 0.16829 0.37413
B3 -0.00175 0.00001 0.00077
B4 0.00136 0.00107 -0.00416
B5 -0.01927 0.00884 -0.02106
Al1 -0.00236 0.02171 0.00191
S1 0.00007 0.00270 -0.00184
S2 0.00124 0.00028 0.00156
S3 -0.05944 0.01706 -0.17759
S4 0.00206 0.00084 0.00351
S5 -0.06386 -0.14822 -0.14639
S6 -0.00258 0.00286 -0.00693
S7 -0.01034 -0.06591 -0.03361
S8 0.00106 -0.00536 0.00204
Se1 0.00077 -0.00211 -0.00264
Se2 -0.00216 -0.00280 -0.00086
Se3 0.00702 -0.00334 0.00351
Se4 -0.00202 -0.00065 0.00338
Se5 -0.00082 -0.00284 -0.00053
Se6 0.00620 -0.00333 0.00053
Ag1 -0.00273 0.00066 0.00186
Ag2 -0.00450 -0.00479 -0.00426
Ag3 -0.00040 0.00041 -0.00010
Ag4 0.00832 0.00047 -0.00574
Ag5 -0.00148 -0.00018 -0.00231
Ag6 0.00054 -0.00111 0.00155
Ag7 0.00014 -0.00059 -0.00005
Ag8 -0.00032 0.00004 0.00262
Ag9 -0.00019 0.00174 -0.00113
Ag10 0.00020 0.00173 -0.00119

B3 moved by 0.01500 0.00000 0.00000; energy -117456.087713
B1 0.00612 -0.00501 -0.00251
B2 0.00013 -0.00025 0.00242
B3 -0.09028 -0.01355 -0.07309
B4 0.00043 0.00602 0.01387
B5 0.00546 0.00162 0.00446
Al1 -0.00172 -0.00090 -0.00086
S1 0.02448 0.01367 -0.00003
S2 0.03407 0.00597 0.01997
S3 0.00010 -0.00005 -0.00285
S4 0.00498 -0.00234 0.00165
S5 0.00010 -0.00017 -0.00020
S6 0.02247 -0.00949 0.03477
S7 -0.00040 0.00109 -0.00093
S8 -0.00307 -0.00007 0.00027
Se1 0.00173 -0.00122 0.00067
Se2 -0.00097 -0.00190 -0.00026
Se3 0.00357 0.00016 0.00086
Se4 0.00254 0.00052 -0.00018
Se5 0.00017 0.00027 -0.00051
Se6 -0.00008 -0.00190 -0.00156
Ag1 0.00026 0.00061 -0.00037
Ag2 -0.00102 -0.00023 0.00001
Ag3 0.00046 0.00129 0.00032
Ag4 0.00055 -0.00097 -0.00057
Ag5 -0.00005 0.00114 -0.00070
Ag6 -0.00011 -0.00021 0.00031
Ag7 -0.00789 0.00364 0.00518
Ag8 -0.00025 -0.00002 0.00067
Ag9 0.00035 0.00212 0.00006
Ag10 -0.00212 0.00016 -0.00086

B3 moved by -0.01500 0.00000 0.00000; energy -117456.087752
B1 -0.00350 0.00351 0.00452
B2 0.00041 0.00185 0.00048
B3 0.08753 0.01269 0.07574
B4 -0.00206 -0.00553 -0.01498
B5 -0.00525 -0.00087 -0.00459
Al1 -0.00111 -0.00033 0.00028
S1 -0.02458 -0.01199 -0.00266
S2 -0.03273 -0.00593 -0.01991
S3 -0.00042 -0.00142 0.00105
S4 -0.00099 0.00331 -0.00063
S5 0.00043 -0.00124 0.00028
S6 -0.02415 0.01050 -0.03760
S7 -0.00044 -0.00225 0.00035
S8 0.00242 -0.00191 0.00048
Se1 -0.00125 0.00141 -0.00125
Se2 -0.00182 0.00083 -0.00061
Se3 0.00220 0.00103 -0.00180
Se4 -0.00322 -0.00174 0.00208
Se5 0.00027 0.00082 0.00013
Se6 -0.00131 0.00047 0.00207
Ag1 -0.00001 -0.00014 -0.00032
Ag2 -0.00024 -0.00004 -0.00034
Ag3 -0.00058 -0.00107 -0.00022
Ag4 0.00004 0.00060 0.00047
Ag5 -0.00112 -0.00172 -0.00087
Ag6 0.00074 -0.00034 0.00045
Ag7 0.00940 -0.00316 -0.00561
Ag8 -0.00081 0.00021 0.00078
Ag9 -0.00030 0.00064 0.00087
Ag10 0.00248 0.00182 0.00135

B3 moved by 0.00343 0.01460 0.00002; energy -117456.085928
B1 -0.00028 0.00991 -0.01510
B2 0.00022 0.00201 0.00042
B3 -0.03565 -0.33213 0.01713
B4 0.00747 -0.01215 -0.00335
B5 0.00403 0.01131 0.01609
Al1 -0.00104 -0.00095 -0.00176
S1 0.02554 0.17745 -0.02224
S2 0.01317 0.06992 0.07358
S3 -0.00053 -0.00070 -0.00311
S4 -0.00285 0.00289 -0.00240
S5 -0.00068 -0.00334 -0.00156
S6 -0.01075 0.06525 -0.04805
S7 -0.00003 0.00491 -0.00108
S8 -0.00182 -0.00539 0.00015
Se1 -0.00012 0.00050 0.00074
Se2 -0.00111 -0.00304 -0.00146
Se3 0.00377 0.00119 0.00069
Se4 -0.00206 0.00309 0.00139
Se5 -0.00142 0.00038 0.00224
Se6 0.00056 -0.00077 -0.00363
Ag1 0.00002 0.00088 -0.00032
Ag2 0.00025 -0.00051 -0.00052
Ag3 -0.00034 0.00052 0.00036
Ag4 -0.00018 -0.00004 -0.00052
Ag5 0.00054 0.00276 -0.00034
Ag6 0.00007 -0.00039 -0.00034
Ag7 0.00310 -0.00089 0.00130
Ag8 -0.00011 -0.00045 0.00075
Ag9 0.00611 0.00385 -0.00267
Ag10 -0.00590 0.00393 -0.00641

B3 moved by -0.00343 -0.01460 -0.00002; energy -117456.086041
B1 0.00293 -0.01186 0.01713
B2 0.00028 -0.00041 0.00245
B3 0.03080 0.31387 -0.01201
B4 -0.00948 0.01262 0.00248
B5 -0.00373 -0.01008 -0.01587
Al1 -0.00175 -0.00035 0.00111
S1 -0.02364 -0.15863 0.01744
S2 -0.01259 -0.07010 -0.07663
S3 0.00020 -0.00075 0.00131
S4 0.00700 -0.00198 0.00342
S5 0.00117 0.00184 0.00156
S6 0.01025 -0.06382 0.04749
S7 -0.00081 -0.00598 0.00049
S8 0.00119 0.00348 0.00066
Se1 0.00058 -0.00035 -0.00120
Se2 -0.00168 0.00190 0.00063
Se3 0.00202 0.00002 -0.00159
Se4 0.00138 -0.00422 0.00037
Se5 0.00181 0.00073 -0.00258
Se6 -0.00190 -0.00065 0.00404
Ag1 0.00025 -0.00040 -0.00037
Ag2 -0.00151 0.00023 0.00021
Ag3 0.00022 -0.00024 -0.00026
Ag4 0.00079 -0.00037 0.00038
Ag5 -0.00175 -0.00347 -0.00127
Ag6 0.00054 -0.00016 0.00109
Ag7 -0.00179 0.00149 -0.00155
Ag8 -0.00096 0.00064 0.00069
Ag9 -0.00595 -0.00109 0.00356
Ag10 0.00614 -0.00193 0.00685

B3 moved by 0.00217 0.00527 0.01388; energy -117456.085420
B1 -0.00125 -0.01796 -0.01030
B2 0.00117 -0.00263 0.00278
B3 -0.08669 -0.08075 -0.38360
B4 0.02321 -0.02247 0.01467
B5 0.00314 0.01032 -0.00378
Al1 -0.00182 0.00088 0.00180
S1 0.01155 0.03742 0.03531
S2 0.02211 0.09312 0.16604
S3 -0.00100 0.00096 -0.00419
S4 -0.00186 0.00309 -0.00345
S5 -0.00003 -0.00009 -0.00094
S6 0.03882 -0.04913 0.18607
S7 -0.00037 0.00509 -0.00073
S8 0.00131 0.00474 0.00048
Se1 0.00090 -0.00013 -0.00321
Se2 -0.00190 0.00317 0.00104
Se3 0.00197 0.00015 -0.00095
Se4 -0.00559 0.00436 0.00287
Se5 -0.00001 -0.00102 0.00003
Se6 0.00014 -0.00080 0.00000
Ag1 0.00044 0.00019 -0.00010
Ag2 -0.00002 -0.00044 0.00024
Ag3 0.00020 0.00014 -0.00063
Ag4 0.00005 -0.00053 -0.00060
Ag5 0.00107 0.00694 -0.00156
Ag6 0.00020 -0.00068 0.00176
Ag7 -0.00482 0.00224 0.00191
Ag8 -0.00017 0.00046 0.00172
Ag9 0.00149 0.00063 -0.00106
Ag10 -0.00224 0.00271 -0.00163

B3 moved by -0.00217 -0.00527 -0.01388; energy -117456.085335
B1 0.00389 0.01603 0.01226
B2 -0.00069 0.00420 0.00004
B3 0.08627 0.09306 0.39455
B4 -0.02564 0.02336 -0.01587
B5 -0.00294 -0.00942 0.00384
Al1 -0.00099 -0.00219 -0.00244
S1 -0.01154 -0.03500 -0.03877
S2 -0.02453 -0.10153 -0.18181
S3 0.00068 -0.00240 0.00248
S4 0.00607 -0.00215 0.00447
S5 0.00058 -0.00129 0.00107
S6 -0.03820 0.04441 -0.18098
S7 -0.00046 -0.00618 0.00015
S8 -0.00195 -0.00663 0.00020
Se1 -0.00044 0.00026 0.00272
Se2 -0.00095 -0.00417 -0.00186
Se3 0.00382 0.00105 0.00003
Se4 0.00500 -0.00562 -0.00115
Se5 0.00043 0.00215 -0.00040
Se6 -0.00153 -0.00058 0.00055
Ag1 -0.00016 0.00028 -0.00058
Ag2 -0.00125 0.00017 -0.00055
Ag3 -0.00033 0.00016 0.00072
Ag4 0.00055 0.00012 0.00049
Ag5 -0.00229 -0.00768 -0.00003
Ag6 0.00040 0.00014 -0.00102
Ag7 0.00599 -0.00157 -0.00203
Ag8 -0.00090 -0.00026 -0.00029
Ag9 -0.00144 0.00206 0.00201
Ag10 0.00254 -0.00078 0.00220

B4 moved by 0.01500 0.00000 0.00000; energy -117456.086456
B1 0.00376 -0.00247 0.00102
B2 -0.00137 0.00118 -0.00097
B3 0.00014 0.00772 0.02417
B4 -0.25903 0.08467 -0.02263
B5 0.00017 -0.00049 0.00361
Al1 0.00005 -0.00172 -0.00152
S1 0.00204 0.00051 -0.00508
S2 0.13685 -0.06922 0.02639
S3 0.00047 -0.00029 0.00051
S4 0.03510 -0.00693 0.02964
S5 -0.00030 0.00005 0.00132
S6 -0.00167 0.00120 -0.00569
S7 -0.00001 -0.00011 -0.00060
S8 -0.00205 0.00033 -0.00146
Se1 -0.00104 0.00031 0.00161
Se2 -0.00322 0.00103 0.00049
Se3 0.00383 0.00182 0.00094
Se4 0.08772 -0.00278 -0.04791
Se5 -0.00014 0.00234 0.00008
Se6 0.00043 0.00114 0.00093
Ag1 0.00047 0.00043 -0.00078
Ag2 0.00260 -0.00236 0.00529
Ag3 -0.00045 0.00456 -0.00171
Ag4 -0.00044 -0.00605 -0.00400
Ag5 -0.00309 -0.00624 -0.00055
Ag6 -0.00153 -0.00297 0.00100
Ag7 -0.00109 -0.00033 -0.00598
Ag8 -0.00090 0.00062 0.00061
Ag9 0.00352 -0.00215 0.00084
Ag10 -0.00082 -0.00378 0.00044

B4 moved by -0.01500 0.00000 0.00000; energy -117456.086511
B1 -0.00113 0.00073 0.00085
B2 0.00185 0.00039 0.00380
B3 -0.00237 -0.00906 -0.02188
B4 0.25179 -0.07768 0.01139
B5 0.00004 0.00118 -0.00352
Al1 -0.00285 0.00044 0.00091
S1 -0.00204 0.00202 0.00217
S2 -0.12710 0.06287 -0.02322
S3 -0.00079 -0.00115 -0.00227
S4 -0.03006 0.00731 -0.02691
S5 0.00082 -0.00145 -0.00121
S6 0.00052 -0.00033 0.00353
S7 -0.00084 -0.00093 0.00002
S8 0.00136 -0.00236 0.00212
Se1 0.00150 -0.00014 -0.00216
Se2 0.00043 -0.00216 -0.00133
Se3 0.00194 -0.00063 -0.00184
Se4 -0.09306 0.00223 0.05461
Se5 0.00056 -0.00121 -0.00044
Se6 -0.00183 -0.00257 -0.00047
Ag1 -0.00018 0.00004 0.00012
Ag2 -0.00393 0.00210 -0.00562
Ag3 0.00031 -0.00426 0.00180
Ag4 0.00104 0.00565 0.00389
Ag5 0.00190 0.00557 -0.00101
Ag6 0.00212 0.00243 -0.00023
Ag7 0.00243 0.00095 0.00588
Ag8 -0.00016 -0.00040 0.00085
Ag9 -0.00346 0.00488 0.00012
Ag10 0.00120 0.00554 0.00004

B4 moved by 0.00343 0.01460 0.00002; energy -117456.087610
B1 0.00169 0.00118 0.00055
B2 0.00000 0.00058 0.00018
B3 0.00461 -0.01257 -0.01343
B4 0.01918 -0.11297 0.06046
B5 0.00000 0.00160 -0.00080
Al1 -0.00198 -0.00049 -0.00149
S1 0.00067 0.00758 0.00237
S2 -0.03380 0.04806 0.00481
S3 0.00036 -0.00033 -0.00044
S4 0.00083 0.02985 -0.05204
S5 -0.00012 -0.00047 0.00068
S6 -0.00030 0.00099 0.00236
S7 -0.00051 -0.00036 -0.00044
S8 0.00035 -0.00147 0.00049
Se1 -0.00009 0.00128 -0.00137
Se2 -0.00124 0.00226 -0.00049
Se3 0.00472 0.00442 -0.00002
Se4 0.00876 0.02071 -0.00691
Se5 0.00035 0.00058 0.00021
Se6 -0.00067 0.00051 0.00300
Ag1 -0.00004 0.00016 -0.00083
Ag2 -0.00281 -0.00042 -0.00010
Ag3 0.00031 -0.00019 -0.00077
Ag4 -0.00116 -0.00340 -0.00224
Ag5 -0.00069 0.00346 -0.00062
Ag6 -0.00022 -0.00114 -0.00012
Ag7 -0.00175 0.00040 0.00004
Ag8 -0.00102 0.00027 0.00099
Ag9 -0.00047 -0.00143 0.00176
Ag10 0.00503 0.01134 0.00421

B4 moved by -0.00343 -0.01460 -0.00002; energy -117456.087612
B1 0.00093 -0.00290 0.00131
B2 0.00049 0.00098 0.00267
B3 -0.00723 0.01098 0.01560
B4 -0.02204 0.11277 -0.06156
B5 0.00017 -0.00082 0.00099
Al1 -0.00088 -0.00076 0.00081
S1 -0.00063 -0.00501 -0.00541
S2 0.03521 -0.04754 -0.00494
S3 -0.00069 -0.00112 -0.00136
S4 0.00301 -0.02994 0.05325
S5 0.00063 -0.00097 -0.00061
S6 -0.00073 -0.00009 -0.00445
S7 -0.00032 -0.00067 -0.00015
S8 -0.00105 -0.00063 0.00019
Se1 0.00057 -0.00111 0.00087
Se2 -0.00154 -0.00338 -0.00036
Se3 0.00105 -0.00308 -0.00088
Se4 -0.00905 -0.02189 0.00843
Se5 0.00006 0.00054 -0.00057
Se6 -0.00070 -0.00194 -0.00253
Ag1 0.00032 0.00030 0.00017
Ag2 0.00164 0.00011 -0.00019
Ag3 -0.00047 0.00052 0.00088
Ag4 0.00176 0.00297 0.00212
Ag5 -0.00046 -0.00404 -0.00096
Ag6 0.00079 0.00052 0.00090
Ag7 0.00304 0.00021 -0.00031
Ag8 -0.00003 -0.00002 0.00046
Ag9 0.00057 0.00412 -0.00083
Ag10 -0.00443 -0.00810 -0.00354

B4 moved by 0.00217 0.00527 0.01388; energy -117456.086371
B1 0.00197 -0.00134 0.00296
B2 0.00048 0.00197 0.00393
B3 0.01435 -0.01037 0.01263
B4 -0.02290 0.02427 -0.29562
B5 -0.00012 0.00045 0.00197
Al1 -0.00120 -0.00093 -0.00147
S1 0.00195 0.00378 -0.00115
S2 0.01683 0.00643 0.02706
S3 -0.00104 -0.00153 -0.00208
S4 0.02788 -0.02809 0.19784
S5 -0.00052 -0.00160 -0.00197
S6 -0.00176 0.00245 0.00070
S7 -0.00014 -0.00033 -0.00153
S8 0.00011 -0.00051 -0.00064
Se1 -0.00081 0.00227 -0.00247
Se2 -0.00143 0.00033 -0.00256
Se3 0.00334 0.00400 0.00158
Se4 -0.04029 0.00202 0.05449
Se5 -0.00065 0.00163 0.00046
Se6 -0.00111 -0.00117 -0.00285
Ag1 0.00096 0.00027 0.00220
Ag2 0.00772 -0.00076 -0.00087
Ag3 -0.00016 -0.00091 0.00221
Ag4 0.00007 0.00059 0.00195
Ag5 -0.00185 -0.00187 -0.00190
Ag6 -0.00305 -0.00614 0.00421
Ag7 -0.00007 0.00072 0.00540
Ag8 0.00022 0.00286 0.00328
Ag9 -0.00069 0.00521 -0.00072
Ag10 0.00192 -0.00368 -0.00707

B4 moved by -0.00217 -0.00527 -0.01388; energy -117456.086333
B1 0.00064 -0.00039 -0.00114
B2 0.00001 -0.00039 -0.00114
B3 -0.01676 0.00893 -0.01060
B4 0.02554 -0.02858 0.30713
B5 0.00033 0.00035 -0.00187
Al1 -0.00161 -0.00036 0.00081
S1 -0.00180 -0.00109 -0.00171
S2 -0.01646 -0.00662 -0.02774
S3 0.00073 0.00010 0.00034
S4 -0.02548 0.03416 -0.21030
S5 0.00103 0.00017 0.00209
S6 0.00069 -0.00159 -0.00278
S7 -0.00070 -0.00072 0.00096
S8 -0.00081 -0.00159 0.00135
Se1 0.00126 -0.00209 0.00197
Se2 -0.00136 -0.00145 0.00174
Se3 0.00246 -0.00286 -0.00249
Se4 0.03709 -0.00336 -0.05136
Se5 0.00106 -0.00053 -0.00081
Se6 -0.00028 -0.00025 0.00339
Ag1 -0.00067 0.00020 -0.00289
Ag2 -0.00909 0.00049 0.00053
Ag3 0.00001 0.00124 -0.00214
Ag4 0.00050 -0.00101 -0.00209
Ag5 0.00070 0.00131 0.00034
Ag6 0.00368 0.00563 -0.00352
Ag7 0.00139 -0.00015 -0.00553
Ag8 -0.00129 -0.00270 -0.00188
Ag9 0.00083 -0.00253 0.00164
Ag10 -0.00162 0.00566 0.00770

B5 moved by 0.01500 0.00000 0.00000; energy -117456.086828
B1 -0.00285 0.00976 -0.00644
B2 0.00863 0.01399 0.01589
B3 0.00411 0.00207 0.00252
B4 -0.00086 0.00021 -0.00070
B5 -0.20995 0.01841 -0.02398
Al1 0.00071 -0.00222 0.00122
S1 0.02263 0.00175 0.00924
S2 -0.00190 0.00014 -0.00038
S3 -0.00452 -0.00255 -0.00636
S4 0.00212 0.00133 0.00141
S5 0.08042 -0.03774 0.03025
S6 0.00109 0.00165 -0.00058
S7 -0.00157 -0.00570 -0.00039
S8 0.03697 -0.01013 0.01201
Se1 -0.00148 -0.00046 -0.00129
Se2 -0.00199 -0.00236 -0.00015
Se3 0.00266 0.00007 0.00071
Se4 -0.00014 -0.00231 0.00054
Se5 0.00024 0.00102 -0.00098
Se6 0.05844 0.00481 -0.02759
Ag1 0.00352 -0.00394 -0.00013
Ag2 0.00016 0.00050 -0.00033
Ag3 -0.00225 0.00186 0.00010
Ag4 0.00909 0.00010 -0.00014
Ag5 -0.00066 0.00006 -0.00150
Ag6 0.00001 -0.00013 0.00105
Ag7 0.00265 0.00402 0.00115
Ag8 -0.00418 0.00341 -0.00389
Ag9 -0.00014 0.00077 -0.00059
Ag10 -0.00097 0.00160 -0.00064

B5 moved by -0.01500 0.00000 0.00000; energy -117456.086835
B1 0.00543 -0.01136 0.00837
B2 -0.00787 -0.01252 -0.01296
B3 -0.00660 -0.00337 -0.00031
B4 -0.00099 0.00040 -0.00027
B5 0.20808 -0.01313 0.01532
Al1 -0.00352 0.00098 -0.00186
S1 -0.02247 0.00114 -0.01118
S2 0.00258 -0.00029 0.00006
S3 0.00410 0.00111 0.00466
S4 0.00195 -0.00044 -0.00042
S5 -0.07421 0.03310 -0.02635
S6 -0.00207 -0.00068 -0.00159
S7 0.00076 0.00464 -0.00021
S8 -0.03757 0.00709 -0.01107
Se1 0.00197 0.00057 0.00077
Se2 -0.00079 0.00128 -0.00068
Se3 0.00311 0.00112 -0.00162
Se4 -0.00055 0.00117 0.00127
Se5 0.00017 0.00010 0.00061
Se6 -0.06381 -0.00697 0.03165
Ag1 -0.00329 0.00442 -0.00052
Ag2 -0.00143 -0.00079 0.00003
Ag3 0.00211 -0.00152 -0.00002
Ag4 -0.00846 -0.00051 0.00004
Ag5 -0.00053 -0.00069 -0.00003
Ag6 0.00060 -0.00041 -0.00029
Ag7 -0.00135 -0.00348 -0.00137
Ag8 0.00310 -0.00324 0.00537
Ag9 0.00027 0.00195 0.00147
Ag10 0.00130 0.00032 0.00112

B5 moved by 0.00343 0.01460 0.00002; energy -117456.086747
B1 0.01687 0.01013 0.00792
B2 0.01062 -0.01254 0.00068
B3 0.00120 0.01035 0.00751
B4 -0.00173 0.00168 -0.00088
B5 -0.03222 -0.22073 0.01066
Al1 -0.00215 0.00139 0.00020
S1 0.00404 0.03928 0.01549
S2 0.00047 -0.00261 0.00119
S3 -0.00085 -0.00003 0.00359
S4 0.00190 0.00087 0.00175
S5 -0.02242 0.05083 -0.00965
S6 -0.00168 -0.00346 0.00083
S7 -0.00337 0.00208 -0.00342
S8 0.00921 0.09753 -0.01717
Se1 -0.00014 0.00050 -0.00210
Se2 -0.00454 -0.00151 -0.00211
Se3 0.00313 0.00029 -0.00016
Se4 -0.00056 -0.00256 0.00106
Se5 0.00148 0.00047 -0.00138
Se6 0.01939 0.02366 -0.01436
Ag1 0.00046 -0.00336 0.00255
Ag2 -0.00079 -0.00062 0.00019
Ag3 -0.00456 0.00412 -0.00052
Ag4 0.00151 -0.00023 0.00104
Ag5 -0.00050 0.00060 -0.00734
Ag6 0.00062 -0.00059 0.00083
Ag7 0.00193 0.00325 0.00014
Ag8 -0.00008 0.00175 -0.00003
Ag9 -0.00193 -0.00002 0.00104
Ag10 0.00470 -0.00053 0.00243

B5 moved by -0.00343 -0.01460 -0.00002; energy -117456.086783
B1 -0.01415 -0.01145 -0.00616
B2 -0.01022 0.01399 0.00227
B3 -0.00369 -0.01174 -0.00560
B4 -0.00014 -0.00108 -0.00008
B5 0.03270 0.21169 -0.00481
Al1 -0.00067 -0.00264 -0.00082
S1 -0.00417 -0.03761 -0.02037
S2 0.00018 0.00230 -0.00156
S3 0.00051 -0.00139 -0.00534
S4 0.00220 0.00003 -0.00074
S5 0.02285 -0.05156 0.00932
S6 0.00076 0.00436 -0.00297
S7 0.00255 -0.00310 0.00281
S8 -0.00973 -0.08995 0.01480
Se1 0.00063 -0.00039 0.00155
Se2 0.00166 0.00041 0.00127
Se3 0.00265 0.00089 -0.00074
Se4 -0.00014 0.00141 0.00070
Se5 -0.00106 0.00063 0.00101
Se6 -0.02087 -0.02487 0.01502
Ag1 -0.00022 0.00388 -0.00324
Ag2 -0.00047 0.00033 -0.00049
Ag3 0.00446 -0.00380 0.00059
Ag4 -0.00090 -0.00019 -0.00113
Ag5 -0.00069 -0.00116 0.00569
Ag6 -0.00001 0.00005 -0.00006
Ag7 -0.00066 -0.00270 -0.00037
Ag8 -0.00102 -0.00152 0.00146
Ag9 0.00203 0.00272 -0.00011
Ag10 -0.00436 0.00246 -0.00190

B5 moved by 0.00217 0.00527 0.01388; energy -117456.086831
B1 -0.00241 0.00855 0.00067
B2 0.01426 0.00113 0.01979
B3 0.00413 0.01762 -0.00638
B4 0.00210 -0.00084 0.00137
B5 -0.04254 -0.06097 -0.19445
Al1 -0.00194 -0.00210 0.00229
S1 0.00764 0.03334 0.09092
S2 -0.00359 -0.00827 -0.00391
S3 -0.00024 0.00135 -0.00188
S4 0.00113 0.00090 0.00004
S5 0.02590 -0.00189 0.02838
S6 0.00236 0.00039 0.00099
S7 -0.00112 -0.00356 -0.00084
S8 0.01360 0.01108 0.02249
Se1 0.00044 0.00235 -0.00108
Se2 -0.00184 -0.00122 0.00026
Se3 0.00219 0.00068 -0.00125
Se4 -0.00184 -0.00082 0.00190
Se5 0.00119 0.00090 -0.00226
Se6 -0.01945 0.00164 0.04051
Ag1 -0.00135 0.00154 0.00046
Ag2 -0.00061 0.00005 0.00069
Ag3 -0.00044 0.00022 0.00041
Ag4 0.00233 0.00126 -0.00549
Ag5 -0.00054 -0.00099 -0.00161
Ag6 0.00055 0.00007 0.00129
Ag7 0.00038 -0.00154 -0.00241
Ag8 -0.00100 0.00026 0.00274
Ag9 -0.00404 -0.00031 0.00254
Ag10 0.00475 -0.00083 0.00382

B5 moved by -0.00217 -0.00527 -0.01388; energy -117456.086767
B1 0.00505 -0.01030 0.00107
B2 -0.01353 0.00035 -0.01692
B3 -0.00667 -0.01910 0.00842
B4 -0.00392 0.00143 -0.00236
B5 0.04327 0.06955 0.20405
Al1 -0.00089 0.00086 -0.00292
S1 -0.00859 -0.03617 -0.10369
S2 0.00421 0.00796 0.00359
S3 -0.00012 -0.00277 0.00017
S4 0.00296 -0.00001 0.00099
S5 -0.02439 -0.00031 -0.02810
S6 -0.00335 0.00059 -0.00316
S7 0.00034 0.00263 0.00030
S8 -0.01445 -0.01430 -0.02161
Se1 0.00006 -0.00220 0.00053
Se2 -0.00097 0.00015 -0.00109
Se3 0.00358 0.00050 0.00034
Se4 0.00113 -0.00031 -0.00007
Se5 -0.00077 0.00020 0.00189
Se6 0.01745 -0.00333 -0.03959
Ag1 0.00161 -0.00108 -0.00116
Ag2 -0.00066 -0.00034 -0.00100
Ag3 0.00034 0.00003 -0.00033
Ag4 -0.00175 -0.00165 0.00533
Ag5 -0.00063 0.00044 -0.00003
Ag6 0.00006 -0.00062 -0.00053
Ag7 0.00096 0.00206 0.00217
Ag8 -0.00011 -0.00006 -0.00131
Ag9 0.00417 0.00303 -0.00166
Ag10 -0.00438 0.00276 -0.00334

Al1 moved by 0.01500 0.00000 0.00000; energy -117456.087327
B1 0.00115 -0.00062 0.00269
B2 0.00435 -0.00264 0.00323
B3 -0.00155 -0.00021 0.00059
B4 0.00050 -0.00061 -0.00014
B5 0.00223 -0.00089 -0.00037
Al1 -0.14127 -0.00395 -0.00306
S1 -0.00137 0.00111 -0.00027
S2 0.00009 0.00006 -0.00018
S3 0.00722 -0.00970 0.00141
S4 0.00187 0.00055 0.00063
S5 -0.00087 -0.00057 -0.00118
S6 0.00018 0.00035 -0.00118
S7 -0.00021 0.00110 -0.00326
S8 -0.00175 -0.00012 -0.00045
Se1 0.01675 -0.01732 -0.02496
Se2 0.00026 0.00009 0.00016
Se3 0.04491 0.01256 0.04565
Se4 -0.00031 -0.00151 0.00280
Se5 0.05558 0.02739 -0.01472
Se6 -0.00142 0.00032 0.00064
Ag1 -0.00212 -0.00256 0.00042
Ag2 -0.00519 0.00157 0.00011
Ag3 0.00009 -0.00002 -0.00024
Ag4 -0.00056 -0.00028 -0.00025
Ag5 0.00488 -0.00311 -0.00310
Ag6 0.00759 -0.00202 0.00112
Ag7 0.00143 0.00092 -0.00147
Ag8 0.00830 0.00105 -0.00173
Ag9 -0.00264 0.00195 -0.00411
Ag10 0.00186 -0.00289 0.00122

Al1 moved by -0.01500 0.00000 0.00000; energy -117456.087362
B1 0.00144 -0.00111 -0.00081
B2 -0.00379 0.00424 -0.00029
B3 -0.00094 -0.00109 0.00172
B4 -0.00240 0.00121 -0.00083
B5 -0.00200 0.00162 0.00047
Al1 0.14002 0.00521 -0.00137
S1 0.00139 0.00145 -0.00264
S2 0.00064 -0.00014 -0.00011
S3 -0.00740 0.00784 -0.00317
S4 0.00220 0.00034 0.00040
S5 0.00139 -0.00086 0.00127
S6 -0.00120 0.00053 -0.00101
S7 -0.00061 -0.00213 0.00263
S8 0.00109 -0.00198 0.00116
Se1 -0.01660 0.01724 0.02414
Se2 -0.00304 -0.00119 -0.00102
Se3 -0.03711 -0.01090 -0.04387
Se4 -0.00040 0.00037 -0.00105
Se5 -0.05869 -0.02853 0.01565
Se6 0.00003 -0.00173 -0.00013
Ag1 0.00240 0.00303 -0.00110
Ag2 0.00394 -0.00192 -0.00044
Ag3 -0.00021 0.00030 0.00034
Ag4 0.00116 -0.00013 0.00013
Ag5 -0.00618 0.00248 0.00152
Ag6 -0.00693 0.00146 -0.00033
Ag7 -0.00011 -0.00036 0.00125
Ag8 -0.00931 -0.00082 0.00312
Ag9 0.00276 0.00076 0.00507
Ag10 -0.00152 0.00480 -0.00069

Al1 moved by 0.00343 0.01460 0.00002; energy -117456.087233
B1 0.00098 -0.00157 -0.00180
B2 -0.00736 0.00658 -0.02297
B3 -0.00159 -0.00079 0.00278
B4 -0.00168 0.00047 -0.00068
B5 -0.00096 0.00247 -0.00228
Al1 -0.03650 -0.15083 -0.02492
S1 0.00022 0.00161 -0.00009
S2 -0.00024 0.00047 -0.00006
S3 -0.00641 0.07565 0.00570
S4 0.00222 -0.00088 -0.00043
S5 0.00192 -0.00032 0.00453
S6 0.00013 0.00098 -0.00139
S7 0.00056 -0.00754 0.00590
S8 -0.00018 -0.00169 0.00079
Se1 -0.01132 0.02965 0.02999
Se2 -0.00059 -0.00067 0.00084
Se3 0.01705 0.01141 0.01697
Se4 0.00046 0.00050 0.00080
Se5 0.03776 0.02653 -0.01247
Se6 -0.00065 -0.00020 0.00114
Ag1 0.00069 0.00223 -0.00009
Ag2 0.00213 0.00870 0.00119
Ag3 -0.00033 0.00113 0.00194
Ag4 0.00077 -0.00040 -0.00113
Ag5 0.00249 -0.00286 -0.00280
Ag6 0.00030 0.00340 0.00069
Ag7 -0.00069 -0.00350 0.00193
Ag8 0.00257 -0.00218 -0.00018
Ag9 -0.00058 0.00214 -0.00299
Ag10 -0.00114 -0.00051 -0.00091

Al1 moved by -0.00343 -0.01460 -0.00002; energy -117456.087280
B1 0.00162 -0.00017 0.00367
B2 0.00782 -0.00478 0.02566
B3 -0.00090 -0.00051 -0.00046
B4 -0.00023 0.00013 -0.00028
B5 0.00118 -0.00172 0.00235
Al1 0.03664 0.14501 0.02524
S1 -0.00019 0.00095 -0.00282
S2 0.00096 -0.00056 -0.00025
S3 0.00496 -0.07156 -0.00799
S4 0.00187 0.00176 0.00145
S5 -0.00140 -0.00109 -0.00439
S6 -0.00115 -0.00009 -0.00080
S7 -0.00141 0.00645 -0.00654
S8 -0.00049 -0.00042 -0.00009
Se1 0.01231 -0.02970 -0.03143
Se2 -0.00221 -0.00041 -0.00168
Se3 -0.01128 -0.01040 -0.01793
Se4 -0.00115 -0.00166 0.00097
Se5 -0.03952 -0.02612 0.01278
Se6 -0.00073 -0.00123 -0.00062
Ag1 -0.00041 -0.00176 -0.00063
Ag2 -0.00340 -0.00900 -0.00151
Ag3 0.00020 -0.00085 -0.00183
Ag4 -0.00016 -0.00002 0.00101
Ag5 -0.00374 0.00223 0.00122
Ag6 0.00035 -0.00392 0.00011
Ag7 0.00203 0.00408 -0.00218
Ag8 -0.00369 0.00235 0.00163
Ag9 0.00069 0.00058 0.00392
Ag10 0.00147 0.00245 0.00143

Al1 moved by 0.00217 0.00527 0.01388; energy -117456.087227
B1 0.00041 -0.00052 0.00048
B2 -0.00233 -0.00406 -0.00680
B3 -0.00192 -0.00191 0.00438
B4 -0.00225 -0.00052 -0.00118
B5 0.00126 0.00120 0.00150
Al1 -0.02712 -0.07651 -0.13468
S1 0.00013 0.00187 -0.00200
S2 -0.00031 -0.00009 -0.00066
S3 0.00146 0.02859 0.01133
S4 0.00272 0.00062 0.00137
S5 -0.00041 -0.00098 0.00079
S6 0.00021 0.00118 -0.00238
S7 0.00079 -0.00394 0.00328
S8 -0.00079 -0.00111 -0.00098
Se1 -0.02302 0.04187 0.06298
Se2 -0.00069 -0.00106 -0.00044
Se3 0.04808 0.01391 0.05348
Se4 0.00068 0.00003 0.00027
Se5 0.00222 0.00628 0.00758
Se6 -0.00102 -0.00098 -0.00054
Ag1 0.00284 0.00424 0.00135
Ag2 -0.00046 -0.00025 -0.00109
Ag3 0.00007 0.00151 0.00398
Ag4 0.00009 -0.00030 0.00072
Ag5 0.00440 -0.00237 0.00145
Ag6 -0.00482 -0.00015 -0.00664
Ag7 -0.00062 -0.00228 0.00353
Ag8 0.00153 -0.00076 -0.00470
Ag9 -0.00113 -0.00016 0.00125
Ag10 0.00001 -0.00338 0.00239

Al1 moved by -0.00217 -0.00527 -0.01388; energy -117456.087242
B1 0.00217 -0.00123 0.00138
B2 0.00287 0.00562 0.00977
B3 -0.00057 0.00062 -0.00207
B4 0.00035 0.00113 0.00022
B5 -0.00108 -0.00046 -0.00142
Al1 0.01836 0.07783 0.13535
S1 -0.00011 0.00069 -0.00091
S2 0.00104 0.00001 0.00038
S3 -0.00174 -0.03021 -0.01333
S4 0.00137 0.00030 -0.00037
S5 0.00096 -0.00045 -0.00070
S6 -0.00123 -0.00029 0.00020
S7 -0.00161 0.00293 -0.00391
S8 0.00015 -0.00102 0.00168
Se1 0.02557 -0.04452 -0.06688
Se2 -0.00210 -0.00001 -0.00037
Se3 -0.03901 -0.01244 -0.05190
Se4 -0.00137 -0.00120 0.00150
Se5 -0.00131 -0.00490 -0.00818
Se6 -0.00036 -0.00045 0.00106
Ag1 -0.00255 -0.00380 -0.00208
Ag2 -0.00083 -0.00004 0.00078
Ag3 -0.00020 -0.00122 -0.00387
Ag4 0.00052 -0.00012 -0.00085
Ag5 -0.00569 0.00175 -0.00305
Ag6 0.00550 -0.00042 0.00746
Ag7 0.00196 0.00283 -0.00378
Ag8 -0.00260 0.00095 0.00611
Ag9 0.00123 0.00286 -0.00034
Ag10 0.00030 0.00528 -0.00185

S1 moved by 0.01500 0.00000 0.00000; energy -117456.087729
B1 -0.00334 -0.00093 0.00314
B2 0.00149 -0.00432 0.00310
B3 0.02353 0.01935 0.00206
B4 0.00108 0.00045 0.00115
B5 0.02265 -0.00070 0.00534
Al1 -0.00279 -0.00010 -0.00018
S1 -0.08949 -0.02856 -0.02503
S2 -0.00048 0.00504 0.00190
S3 0.00152 0.00034 0.00151
S4 0.00185 -0.00062 0.00078
S5 0.00791 0.00988 0.01957
S6 -0.00490 -0.00225 -0.00167
S7 -0.00025 -0.00083 -0.00032
S8 -0.00103 0.00165 0.00187
Se1 0.00091 -0.00006 -0.00132
Se2 -0.00030 0.00086 -0.00019
Se3 0.00415 0.00141 0.00022
Se4 0.00918 0.00137 0.00041
Se5 0.00160 0.00169 -0.00224
Se6 0.00303 -0.00402 -0.01488
Ag1 -0.00037 0.00089 -0.00075
Ag2 -0.00067 -0.00030 -0.00048
Ag3 -0.00002 -0.00052 0.00019
Ag4 0.00221 -0.00068 -0.00004
Ag5 -0.00175 0.00097 -0.00126
Ag6 0.00055 -0.00032 0.00064
Ag7 0.00743 0.00217 -0.00444
Ag8 0.00008 -0.00069 0.00150
Ag9 0.00557 0.00315 -0.00132
Ag10 0.01061 -0.00431 0.01076

S1 moved by -0.01500 0.00000 0.00000; energy -117456.087732
B1 0.00589 -0.00085 -0.00130
B2 -0.00099 0.00587 -0.00020
B3 -0.02553 -0.01957 -0.00043
B4 -0.00300 0.00007 -0.00213
B5 -0.02245 0.00149 -0.00590
Al1 -0.00004 -0.00117 -0.00046
S1 0.08882 0.02963 0.02405
S2 0.00120 -0.00524 -0.00218
S3 -0.00182 -0.00176 -0.00328
S4 0.00227 0.00154 0.00024
S5 -0.00737 -0.01124 -0.01924
S6 0.00395 0.00327 -0.00046
S7 -0.00058 -0.00020 -0.00027
S8 0.00036 -0.00374 -0.00113
Se1 -0.00042 0.00021 0.00080
Se2 -0.00248 -0.00191 -0.00063
Se3 0.00162 -0.00022 -0.00114
Se4 -0.00996 -0.00268 0.00128
Se5 -0.00116 -0.00057 0.00184
Se6 -0.00436 0.00260 0.01551
Ag1 0.00065 -0.00042 0.00006
Ag2 -0.00060 0.00001 0.00016
Ag3 -0.00010 0.00081 -0.00010
Ag4 -0.00162 0.00029 -0.00004
Ag5 0.00055 -0.00162 -0.00030
Ag6 0.00006 -0.00023 0.00012
Ag7 -0.00614 -0.00160 0.00426
Ag8 -0.00115 0.00090 -0.00007
Ag9 -0.00488 -0.00020 0.00190
Ag10 -0.01071 0.00654 -0.01098

S1 moved by 0.00343 0.01460 0.00002; energy -117456.086147
B1 -0.00447 -0.00657 -0.00136
B2 -0.00056 -0.00187 0.00106
B3 0.01607 0.16103 -0.02405
B4 -0.00124 0.00671 0.00009
B5 0.00564 0.03891 0.02449
Al1 -0.00188 -0.00015 0.00022
S1 -0.04795 -0.29584 -0.02023
S2 0.00982 0.02480 0.01770
S3 0.00001 0.00034 -0.00035
S4 0.00254 0.00180 0.00191
S5 0.00318 -0.00058 0.00607
S6 0.00170 0.02784 -0.01475
S7 -0.00020 0.00148 -0.00009
S8 0.00736 0.03433 0.01711
Se1 0.00082 -0.00010 -0.00193
Se2 -0.00037 0.00133 0.00010
Se3 0.00182 0.00258 -0.00260
Se4 0.00192 -0.00091 0.00121
Se5 0.00208 0.00219 -0.00364
Se6 -0.00205 -0.00306 0.00267
Ag1 0.00026 0.00010 -0.00048
Ag2 -0.00086 0.00000 -0.00016
Ag3 0.00052 -0.00060 0.00040
Ag4 0.00090 -0.00063 0.00099
Ag5 -0.00091 0.00266 -0.00271
Ag6 0.00047 -0.00007 0.00072
Ag7 0.00867 0.00280 -0.00493
Ag8 -0.00083 0.00033 0.00056
Ag9 0.00068 0.00084 0.00218
Ag10 -0.00315 0.00030 -0.00020

S1 moved by -0.00343 -0.01460 -0.00002; energy -117456.086033
B1 0.00714 0.00494 0.00326
B2 0.00108 0.00348 0.00177
B3 -0.02019 -0.17811 0.02830
B4 -0.00069 -0.00632 -0.00110
B5 -0.00530 -0.03732 -0.02212
Al1 -0.00092 -0.00114 -0.00085
S1 0.04964 0.31378 0.01317
S2 -0.00941 -0.02562 -0.01852
S3 -0.00033 -0.00179 -0.00144
S4 0.00160 -0.00090 -0.00085
S5 -0.00273 -0.00095 -0.00610
S6 -0.00268 -0.02746 0.01300
S7 -0.00066 -0.00254 -0.00051
S8 -0.00800 -0.03567 -0.01590
Se1 -0.00035 0.00024 0.00145
Se2 -0.00241 -0.00239 -0.00092
Se3 0.00397 -0.00136 0.00168
Se4 -0.00266 -0.00016 0.00053
Se5 -0.00168 -0.00111 0.00325
Se6 0.00074 0.00161 -0.00236
Ag1 0.00001 0.00038 -0.00022
Ag2 -0.00041 -0.00028 -0.00015
Ag3 -0.00066 0.00090 -0.00029
Ag4 -0.00030 0.00022 -0.00112
Ag5 -0.00026 -0.00315 0.00106
Ag6 0.00013 -0.00047 0.00004
Ag7 -0.00748 -0.00222 0.00480
Ag8 -0.00024 -0.00014 0.00088
Ag9 -0.00029 0.00192 -0.00135
Ag10 0.00334 0.00164 0.00063

S1 moved by 0.00217 0.00527 0.01388; energy -117456.086474
B1 0.00107 0.00011 0.00413
B2 0.00213 -0.00495 0.00313
B3 0.00798 0.04253 0.03627
B4 -0.00430 0.00711 -0.00109
B5 0.01341 0.03142 0.10376
Al1 -0.00058 0.00062 -0.00123
S1 -0.04606 -0.12334 -0.22466
S2 0.01359 0.03699 0.01642
S3 0.00065 0.00007 0.00226
S4 0.00391 0.00070 0.00295
S5 0.01381 0.01066 0.02426
S6 -0.00223 -0.01205 -0.00421
S7 -0.00077 -0.00162 -0.00030
S8 0.00144 0.01388 0.00457
Se1 0.00006 -0.00005 -0.00009
Se2 -0.00130 0.00027 -0.00048
Se3 0.00522 0.00133 0.00076
Se4 0.00185 0.00048 -0.00002
Se5 -0.00041 0.00006 0.00178
Se6 -0.01058 0.00278 0.01890
Ag1 0.00041 -0.00091 0.00016
Ag2 -0.00085 -0.00065 -0.00015
Ag3 -0.00012 -0.00002 0.00046
Ag4 0.00028 -0.00033 0.00124
Ag5 -0.00186 -0.00443 -0.00076
Ag6 0.00003 -0.00031 0.00054
Ag7 0.00135 0.00021 0.00030
Ag8 -0.00157 0.00131 -0.00006
Ag9 -0.00263 0.00144 0.00152
Ag10 0.00607 -0.00332 0.00963

S1 moved by -0.00217 -0.00527 -0.01388; energy -117456.086559
B1 0.00153 -0.00190 -0.00223
B2 -0.00153 0.00648 -0.00021
B3 -0.01059 -0.04382 -0.03324
B4 0.00235 -0.00658 0.00008
B5 -0.01230 -0.02549 -0.09417
Al1 -0.00225 -0.00188 0.00059
S1 0.04575 0.12087 0.21114
S2 -0.01305 -0.03781 -0.01692
S3 -0.00097 -0.00150 -0.00399
S4 0.00017 0.00014 -0.00200
S5 -0.01287 -0.01195 -0.02356
S6 0.00121 0.01298 0.00191
S7 -0.00006 0.00058 -0.00028
S8 -0.00209 -0.01567 -0.00376
Se1 0.00042 0.00021 -0.00046
Se2 -0.00152 -0.00134 -0.00036
Se3 0.00056 -0.00018 -0.00163
Se4 -0.00259 -0.00166 0.00184
Se5 0.00081 0.00105 -0.00213
Se6 0.00906 -0.00414 -0.01805
Ag1 -0.00015 0.00137 -0.00085
Ag2 -0.00041 0.00036 -0.00015
Ag3 0.00000 0.00030 -0.00037
Ag4 0.00033 -0.00008 -0.00136
Ag5 0.00067 0.00380 -0.00083
Ag6 0.00059 -0.00024 0.00020
Ag7 0.00002 0.00038 -0.00056
Ag8 0.00050 -0.00110 0.00150
Ag9 0.00271 0.00128 -0.00057
Ag10 -0.00629 0.00555 -0.00958

S2 moved by 0.01500 0.00000 0.00000; energy -117456.086933
B1 0.00183 0.00120 -0.00018
B2 0.00040 0.00085 0.00042
B3 0.03193 0.00447 0.01853
B4 0.12666 -0.06306 0.02053
B5 -0.00215 0.00102 -0.00406
Al1 -0.00168 -0.00118 -0.00078
S1 -0.00087 0.01132 0.00917
S2 -0.19426 0.05833 -0.06586
S3 0.00077 -0.00095 -0.00262
S4 0.01097 -0.00608 0.01349
S5 0.00006 -0.00088 -0.00011
S6 -0.00662 0.00211 0.01046
S7 -0.00044 -0.00109 -0.00022
S8 0.00136 0.00133 -0.00052
Se1 0.00007 -0.00010 0.00011
Se2 0.00217 -0.00447 0.00194
Se3 0.00364 0.00054 0.00026
Se4 0.02409 -0.01651 -0.00324
Se5 0.00045 -0.00019 -0.00065
Se6 -0.00129 -0.00096 0.00169
Ag1 -0.00002 0.00026 -0.00080
Ag2 -0.00185 0.00016 -0.00010
Ag3 0.00045 -0.00090 -0.00021
Ag4 0.00054 0.00128 0.00082
Ag5 0.00206 0.01027 0.00068
Ag6 0.00087 0.00027 -0.00009
Ag7 0.00175 -0.00031 -0.00048
Ag8 -0.00027 -0.00007 0.00063
Ag9 -0.00176 0.00444 0.00046
Ag10 0.00115 -0.00109 0.00075

S2 moved by -0.01500 0.00000 0.00000; energy -117456.086873
B1 0.00082 -0.00294 0.00205
B2 0.00010 0.00069 0.00243
B3 -0.03486 -0.00622 -0.01717
B4 -0.13729 0.06996 -0.02481
B5 0.00234 -0.00034 0.00419
Al1 -0.00113 -0.00008 0.00017
S1 0.00080 -0.00879 -0.01222
S2 0.20485 -0.06444 0.06976
S3 -0.00108 -0.00050 0.00081
S4 -0.00685 0.00700 -0.01256
S5 0.00046 -0.00051 0.00021
S6 0.00543 -0.00127 -0.01261
S7 -0.00041 0.00005 -0.00037
S8 -0.00203 -0.00335 0.00115
Se1 0.00041 0.00024 -0.00063
Se2 -0.00493 0.00332 -0.00272
Se3 0.00212 0.00064 -0.00120
Se4 -0.02535 0.01575 0.00522
Se5 -0.00002 0.00132 0.00029
Se6 -0.00008 -0.00044 -0.00119
Ag1 0.00030 0.00021 0.00012
Ag2 0.00057 -0.00045 -0.00019
Ag3 -0.00061 0.00119 0.00032
Ag4 0.00006 -0.00170 -0.00096
Ag5 -0.00314 -0.01101 -0.00226
Ag6 -0.00027 -0.00082 0.00086
Ag7 -0.00043 0.00091 0.00028
Ag8 -0.00080 0.00027 0.00081
Ag9 0.00186 -0.00176 0.00048
Ag10 -0.00083 0.00303 -0.00023

S2 moved by 0.00343 0.01460 0.00002; energy -117456.087136
B1 0.00104 -0.00005 0.00088
B2 -0.00023 0.00033 0.00112
B3 0.01233 0.06933 0.08241
B4 -0.03525 0.04743 -0.00225
B5 -0.00018 -0.00192 -0.00847
Al1 -0.00136 -0.00026 -0.00067
S1 0.00493 0.02790 0.03083
S2 0.01475 -0.17588 -0.09124
S3 -0.00038 -0.00154 -0.00009
S4 -0.00260 -0.00351 -0.00498
S5 0.00065 0.00054 0.00038
S6 -0.00159 -0.00310 -0.00670
S7 -0.00026 -0.00095 0.00031
S8 0.00214 0.00845 -0.00492
Se1 0.00011 -0.00006 -0.00008
Se2 -0.00455 0.00134 -0.00283
Se3 0.00463 0.00097 0.00019
Se4 -0.00099 -0.00470 0.00096
Se5 0.00005 0.00427 0.00090
Se6 -0.00026 -0.00009 0.00049
Ag1 0.00023 0.00016 -0.00028
Ag2 -0.00024 -0.00061 0.00027
Ag3 0.00050 0.00011 -0.00040
Ag4 0.00047 -0.00021 0.00005
Ag5 0.00948 0.02275 0.00149
Ag6 0.00011 -0.00046 0.00050
Ag7 0.00002 0.00074 -0.00004
Ag8 -0.00049 0.00033 0.00100
Ag9 -0.00087 0.00131 0.00066
Ag10 -0.00220 0.00735 0.00051

S2 moved by -0.00343 -0.01460 -0.00002; energy -117456.087122
B1 0.00158 -0.00173 0.00100
B2 0.00076 0.00120 0.00176
B3 -0.01463 -0.07041 -0.07689
B4 0.03285 -0.04797 0.00134
B5 0.00043 0.00275 0.00868
Al1 -0.00143 -0.00099 0.00006
S1 -0.00472 -0.02473 -0.03301
S2 -0.01317 0.17834 0.08702
S3 0.00004 0.00012 -0.00170
S4 0.00683 0.00439 0.00597
S5 -0.00012 -0.00195 -0.00030
S6 0.00049 0.00399 0.00434
S7 -0.00059 -0.00006 -0.00092
S8 -0.00286 -0.01069 0.00580
Se1 0.00035 0.00021 -0.00047
Se2 0.00179 -0.00243 0.00202
Se3 0.00111 0.00022 -0.00113
Se4 0.00041 0.00344 0.00081
Se5 0.00037 -0.00324 -0.00130
Se6 -0.00111 -0.00132 0.00000
Ag1 0.00005 0.00030 -0.00041
Ag2 -0.00104 0.00033 -0.00058
Ag3 -0.00064 0.00017 0.00050
Ag4 0.00013 -0.00020 -0.00017
Ag5 -0.01153 -0.02560 -0.00317
Ag6 0.00050 -0.00009 0.00027
Ag7 0.00133 -0.00017 -0.00020
Ag8 -0.00059 -0.00012 0.00044
Ag9 0.00100 0.00140 0.00026
Ag10 0.00242 -0.00518 -0.00003

S2 moved by 0.00217 0.00527 0.01388; energy -117456.086072
B1 -0.00089 0.00395 0.00055
B2 -0.00129 0.00178 -0.00070
B3 0.02591 0.09580 0.18405
B4 0.01800 0.01262 0.02439
B5 -0.00037 0.00096 -0.00755
Al1 -0.00143 -0.00046 -0.00103
S1 0.00364 0.02849 0.02087
S2 -0.07175 -0.13412 -0.27648
S3 -0.00133 -0.00078 0.00573
S4 0.02306 -0.01569 0.01672
S5 0.00091 -0.00050 0.00114
S6 0.00870 0.00037 0.02016
S7 -0.00034 -0.00136 0.00017
S8 0.00029 0.00110 0.00150
Se1 -0.00015 -0.00089 0.00147
Se2 -0.00005 -0.00269 0.00036
Se3 0.00466 0.00033 0.00061
Se4 -0.00442 -0.00146 -0.00179
Se5 -0.00021 0.00404 0.00143
Se6 -0.00125 -0.00083 0.00162
Ag1 -0.00003 0.00025 -0.00095
Ag2 -0.00264 -0.00071 0.00094
Ag3 -0.00019 -0.00011 0.00038
Ag4 0.00048 0.00005 0.00036
Ag5 0.00307 0.00493 -0.00127
Ag6 0.00060 0.00034 -0.00052
Ag7 -0.00188 0.00206 0.00388
Ag8 -0.00028 0.00010 0.00047
Ag9 -0.00104 0.00095 0.00137
Ag10 0.00023 0.00149 0.00211

S2 moved by -0.00217 -0.00527 -0.01388; energy -117456.086165
B1 0.00353 -0.00565 0.00131
B2 0.00179 -0.00022 0.00353
B3 -0.02505 -0.08914 -0.16681
B4 -0.01957 -0.01204 -0.02533
B5 0.00055 -0.00016 0.00761
Al1 -0.00136 -0.00085 0.00039
S1 -0.00353 -0.02523 -0.02352
S2 0.06847 0.12561 0.26054
S3 0.00110 -0.00066 -0.00763
S4 -0.01907 0.01687 -0.01583
S5 -0.00039 -0.00092 -0.00105
S6 -0.00951 0.00040 -0.02182
S7 -0.00050 0.00033 -0.00076
S8 -0.00096 -0.00315 -0.00086
Se1 0.00063 0.00104 -0.00198
Se2 -0.00270 0.00151 -0.00118
Se3 0.00109 0.00085 -0.00155
Se4 0.00396 0.00010 0.00351
Se5 0.00064 -0.00298 -0.00182
Se6 -0.00013 -0.00059 -0.00108
Ag1 0.00031 0.00022 0.00026
Ag2 0.00137 0.00044 -0.00127
Ag3 0.00005 0.00038 -0.00029
Ag4 0.00013 -0.00043 -0.00047
Ag5 -0.00434 -0.00576 -0.00014
Ag6 0.00001 -0.00087 0.00126
Ag7 0.00309 -0.00142 -0.00397
Ag8 -0.00081 0.00009 0.00095
Ag9 0.00111 0.00180 -0.00044
Ag10 0.00011 0.00044 -0.00156

S3 moved by 0.01500 0.00000 0.00000; energy -117456.087877
B1 -0.00026 -0.00131 -0.00033
B2 0.04608 -0.01533 0.06644
B3 -0.00099 -0.00108 0.00037
B4 -0.00032 0.00070 -0.00169
B5 -0.00422 0.00068 0.00053
Al1 0.00581 -0.00798 0.00318
S1 0.00169 0.00106 -0.00076
S2 0.00128 -0.00048 -0.00142
S3 -0.06963 0.01845 -0.10104
S4 0.00857 0.00100 0.00220
S5 0.00123 0.00242 0.01851
S6 -0.00062 0.00028 -0.00045
S7 -0.00455 -0.00601 0.00604
S8 0.00014 -0.00131 0.00060
Se1 -0.00020 -0.00232 -0.00097
Se2 -0.00187 -0.00101 0.00052
Se3 0.00898 -0.00709 0.00654
Se4 -0.00082 -0.00021 0.00108
Se5 0.00150 0.00348 -0.00212
Se6 0.00149 -0.00041 -0.00148
Ag1 0.00203 0.00157 -0.00107
Ag2 0.00440 0.01134 0.00421
Ag3 -0.00001 0.00013 0.00001
Ag4 0.00167 0.00012 -0.00032
Ag5 -0.00166 -0.00014 -0.00093
Ag6 -0.00009 0.00001 0.00072
Ag7 0.00056 0.00049 0.00028
Ag8 -0.00070 -0.00052 0.00060
Ag9 0.00041 0.00155 0.00068
Ag10 0.00012 0.00191 0.00008

S3 moved by -0.01500 0.00000 0.00000; energy -117456.087888
B1 0.00287 -0.00041 0.00216
B2 -0.04474 0.01747 -0.06465
B3 -0.00151 -0.00022 0.00193
B4 -0.00158 -0.00009 0.00072
B5 0.00439 0.00006 -0.00044
Al1 -0.00882 0.00713 -0.00371
S1 -0.00166 0.00149 -0.00215
S2 -0.00057 0.00039 0.00116
S3 0.06818 -0.02115 0.09995
S4 -0.00443 -0.00005 -0.00114
S5 -0.00050 -0.00389 -0.01856
S6 -0.00040 0.00061 -0.00173
S7 0.00378 0.00484 -0.00658
S8 -0.00082 -0.00077 0.00010
Se1 0.00066 0.00248 0.00043
Se2 -0.00093 -0.00007 -0.00133
Se3 -0.00309 0.00816 -0.00732
Se4 0.00013 -0.00096 0.00069
Se5 -0.00108 -0.00239 0.00177
Se6 -0.00279 -0.00099 0.00192
Ag1 -0.00177 -0.00111 0.00039
Ag2 -0.00562 -0.01112 -0.00429
Ag3 -0.00012 0.00015 0.00008
Ag4 -0.00107 -0.00054 0.00020
Ag5 0.00046 -0.00049 -0.00064
Ag6 0.00070 -0.00055 0.00005
Ag7 0.00077 0.00010 -0.00051
Ag8 -0.00032 0.00072 0.00084
Ag9 -0.00031 0.00116 0.00024
Ag10 0.00020 0.00003 0.00044

S3 moved by 0.00343 0.01460 0.00002; energy -117456.087091
B1 0.00208 0.00249 0.00981
B2 -0.00336 0.04876 -0.02183
B3 -0.00053 -0.00088 0.00269
B4 -0.00037 0.00069 -0.00178
B5 -0.00269 0.00157 0.00216
Al1 -0.00766 0.07066 0.00434
S1 0.00142 0.00205 -0.00092
S2 0.00035 -0.00091 -0.00018
S3 0.00212 -0.17843 0.03514
S4 0.00557 0.00378 0.00266
S5 0.00692 -0.00731 0.01311
S6 -0.00162 0.00125 -0.00458
S7 -0.01111 0.02019 -0.03563
S8 -0.00118 -0.00152 -0.00099
Se1 -0.00212 0.00637 0.00162
Se2 -0.00146 -0.00107 -0.00180
Se3 0.00066 0.00337 -0.00347
Se4 -0.00051 -0.00028 0.00065
Se5 0.00364 0.01261 -0.00282
Se6 -0.00042 -0.00029 -0.00023
Ag1 0.00065 0.00122 -0.00234
Ag2 0.00756 0.01390 0.00380
Ag3 -0.00003 -0.00024 0.00002
Ag4 0.00073 0.00031 -0.00024
Ag5 -0.00046 0.00002 0.00003
Ag6 0.00091 -0.00171 -0.00050
Ag7 0.00132 0.00044 -0.00040
Ag8 -0.00127 0.00033 0.00034
Ag9 0.00076 0.00198 0.00148
Ag10 0.00010 0.00066 -0.00013

S3 moved by -0.00343 -0.01460 -0.00002; energy -117456.087095
B1 0.00050 -0.00418 -0.00798
B2 0.00410 -0.04759 0.02518
B3 -0.00198 -0.00042 -0.00038
B4 -0.00150 -0.00009 0.00085
B5 0.00286 -0.00077 -0.00212
Al1 0.00609 -0.07711 -0.00439
S1 -0.00139 0.00050 -0.00196
S2 0.00037 0.00084 -0.00015
S3 -0.00471 0.18108 -0.03817
S4 -0.00145 -0.00287 -0.00162
S5 -0.00634 0.00596 -0.01288
S6 0.00059 -0.00038 0.00240
S7 0.01000 -0.02100 0.03453
S8 0.00049 -0.00057 0.00168
Se1 0.00263 -0.00637 -0.00221
Se2 -0.00135 -0.00001 0.00097
Se3 0.00522 -0.00228 0.00262
Se4 -0.00019 -0.00087 0.00111
Se5 -0.00332 -0.01164 0.00256
Se6 -0.00094 -0.00114 0.00074
Ag1 -0.00033 -0.00073 0.00162
Ag2 -0.00787 -0.01275 -0.00361
Ag3 -0.00009 0.00051 0.00007
Ag4 -0.00012 -0.00071 0.00011
Ag5 -0.00074 -0.00066 -0.00161
Ag6 -0.00030 0.00120 0.00126
Ag7 0.00002 0.00014 0.00019
Ag8 0.00020 -0.00013 0.00111
Ag9 -0.00066 0.00074 -0.00057
Ag10 0.00023 0.00131 0.00064

S3 moved by 0.00217 0.00527 0.01388; energy -117456.086595
B1 0.00166 -0.00047 0.00064
B2 0.06442 -0.01908 0.17824
B3 -0.00279 -0.00244 -0.00077
B4 0.00058 0.00061 -0.00250
B5 -0.00625 0.00621 -0.00146
Al1 -0.00127 0.03150 0.01136
S1 0.00282 0.00154 0.00155
S2 -0.00120 0.00074 0.00634
S3 -0.09405 -0.01005 -0.23881
S4 0.00540 0.00307 0.00234
S5 0.01771 -0.00404 0.03143
S6 -0.00009 0.00019 -0.00034
S7 -0.00070 -0.01181 -0.00033
S8 -0.00005 -0.00178 0.00123
Se1 -0.00117 0.00287 -0.00089
Se2 -0.00163 -0.00090 0.00046
Se3 0.01134 -0.00810 0.00535
Se4 -0.00088 -0.00018 0.00196
Se5 0.00167 0.00134 -0.00208
Se6 0.00042 -0.00143 0.00056
Ag1 -0.00177 -0.00142 0.00051
Ag2 0.00486 0.00896 0.00525
Ag3 -0.00013 0.00016 -0.00047
Ag4 0.00155 0.00005 -0.00062
Ag5 -0.00183 0.00011 -0.00191
Ag6 0.00076 -0.00006 0.00207
Ag7 0.00059 0.00022 -0.00072
Ag8 -0.00043 0.00034 0.00192
Ag9 0.00031 0.00186 0.00031
Ag10 0.00016 0.00201 -0.00062

S3 moved by -0.00217 -0.00527 -0.01388; energy -117456.086587
B1 0.00095 -0.00126 0.00120
B2 -0.06850 0.02551 -0.18555
B3 0.00026 0.00112 0.00305
B4 -0.00248 0.00000 0.00152
B5 0.00647 -0.00555 0.00152
Al1 -0.00147 -0.03285 -0.01165
S1 -0.00282 0.00102 -0.00448
S2 0.00186 -0.00083 -0.00649
S3 0.09812 0.00321 0.24741
S4 -0.00122 -0.00213 -0.00131
S5 -0.01760 0.00267 -0.03217
S6 -0.00092 0.00070 -0.00181
S7 -0.00009 0.01071 -0.00013
S8 -0.00063 -0.00031 -0.00054
Se1 0.00168 -0.00273 0.00037
Se2 -0.00117 -0.00017 -0.00131
Se3 -0.00552 0.00924 -0.00631
Se4 0.00020 -0.00099 -0.00019
Se5 -0.00122 -0.00007 0.00167
Se6 -0.00182 0.00003 -0.00003
Ag1 0.00204 0.00188 -0.00118
Ag2 -0.00568 -0.00864 -0.00546
Ag3 0.00000 0.00012 0.00056
Ag4 -0.00096 -0.00047 0.00047
Ag5 0.00064 -0.00074 0.00035
Ag6 -0.00015 -0.00050 -0.00131
Ag7 0.00074 0.00037 0.00049
Ag8 -0.00067 -0.00014 -0.00048
Ag9 -0.00020 0.00086 0.00063
Ag10 0.00017 -0.00007 0.00113

S4 moved by 0.01500 0.00000 0.00000; energy -117456.087637
B1 0.00140 -0.00058 0.00107
B2 0.00163 0.00230 0.00061
B3 0.00172 -0.00641 -0.00138
B4 0.03124 -0.00820 0.02579
B5 0.00018 0.00018 -0.00089
Al1 -0.00155 -0.00042 0.00035
S1 -0.00018 0.00180 0.00040
S2 0.00930 -0.00713 0.02399
S3 0.00630 0.00131 0.00084
S4 -0.10306 0.01494 -0.03492
S5 0.00031 -0.00059 0.00095
S6 -0.00108 0.00077 0.00151
S7 0.00070 -0.00085 -0.00230
S8 -0.00007 -0.00126 0.00066
Se1 0.00026 -0.00121 -0.00041
Se2 -0.00117 -0.00078 -0.00043
Se3 0.00330 0.00233 -0.00072
Se4 -0.00217 0.00147 -0.01827
Se5 0.00544 -0.00021 0.00027
Se6 -0.00070 -0.00077 0.00115
Ag1 0.00058 0.00006 0.00236
Ag2 0.03736 -0.00975 -0.00169
Ag3 -0.00009 -0.00129 0.00005
Ag4 0.00047 0.00084 0.00032
Ag5 -0.00016 0.00088 -0.00070
Ag6 0.00691 0.00666 -0.00120
Ag7 0.00165 0.00037 0.00168
Ag8 -0.00083 -0.00016 0.00073
Ag9 0.00058 0.00003 -0.00163
Ag10 0.00174 0.00566 0.00179

S4 moved by -0.01500 0.00000 0.00000; energy -117456.087556
B1 0.00120 -0.00115 0.00077
B2 -0.00112 -0.00076 0.00223
B3 -0.00424 0.00510 0.00374
B4 -0.03392 0.00937 -0.02821
B5 0.00001 0.00053 0.00098
Al1 -0.00122 -0.00086 -0.00099
S1 0.00023 0.00074 -0.00330
S2 -0.00853 0.00679 -0.02405
S3 -0.00671 -0.00284 -0.00270
S4 0.11103 -0.01541 0.03728
S5 0.00022 -0.00081 -0.00087
S6 0.00007 0.00011 -0.00365
S7 -0.00155 -0.00020 0.00171
S8 -0.00061 -0.00082 0.00003
Se1 0.00021 0.00140 -0.00014
Se2 -0.00163 -0.00029 -0.00040
Se3 0.00247 -0.00115 -0.00020
Se4 0.00154 -0.00264 0.02015
Se5 -0.00507 0.00139 -0.00066
Se6 -0.00067 -0.00067 -0.00067
Ag1 -0.00026 0.00041 -0.00306
Ag2 -0.04175 0.01023 0.00138
Ag3 -0.00004 0.00158 0.00005
Ag4 0.00014 -0.00126 -0.00044
Ag5 -0.00103 -0.00150 -0.00086
Ag6 -0.00622 -0.00683 0.00182
Ag7 -0.00032 0.00023 -0.00191
Ag8 -0.00025 0.00040 0.00072
Ag9 -0.00047 0.00271 0.00260
Ag10 -0.00149 -0.00380 -0.00133

S4 moved by 0.00343 0.01460 0.00002; energy -117456.088009
B1 0.00154 -0.00200 0.00119
B2 0.00055 0.00262 0.00026
B3 -0.00331 0.00112 0.00257
B4 -0.00032 0.03029 -0.03805
B5 0.00099 0.00053 0.00009
Al1 -0.00135 -0.00192 0.00051
S1 -0.00109 0.00301 -0.00117
S2 -0.00396 -0.00406 -0.00987
S3 0.00184 0.00296 0.00095
S4 -0.00830 -0.05300 0.05885
S5 0.00047 -0.00090 0.00046
S6 -0.00055 0.00037 -0.00224
S7 0.00079 -0.00080 -0.00184
S8 -0.00069 -0.00117 0.00042
Se1 -0.00153 0.00461 -0.00500
Se2 -0.00153 -0.00081 -0.00029
Se3 0.00352 0.00960 -0.00073
Se4 -0.00100 -0.00844 -0.00743
Se5 0.00049 0.00421 -0.00065
Se6 0.00034 -0.00067 0.00332
Ag1 0.00001 0.00005 -0.00034
Ag2 -0.00158 -0.00335 -0.00213
Ag3 0.00026 0.00043 -0.00059
Ag4 0.00018 0.00071 -0.00003
Ag5 -0.00094 -0.00062 -0.00141
Ag6 0.01174 0.00987 -0.00353
Ag7 0.00132 -0.00041 0.00086
Ag8 -0.00223 -0.00328 -0.00082
Ag9 -0.00035 0.00203 0.00083
Ag10 0.00472 0.00899 0.00582

S4 moved by -0.00343 -0.01460 -0.00002; energy -117456.087994
B1 0.00107 0.00026 0.00068
B2 -0.00004 -0.00107 0.00261
B3 0.00083 -0.00240 -0.00029
B4 -0.00139 -0.02872 0.03619
B5 -0.00078 0.00017 0.00001
Al1 -0.00148 0.00068 -0.00112
S1 0.00111 -0.00043 -0.00172
S2 0.00468 0.00402 0.00954
S3 -0.00216 -0.00440 -0.00275
S4 0.01114 0.05149 -0.05687
S5 0.00005 -0.00050 -0.00038
S6 -0.00048 0.00051 0.00006
S7 -0.00160 -0.00023 0.00121
S8 0.00001 -0.00091 0.00027
Se1 0.00199 -0.00438 0.00438
Se2 -0.00127 -0.00026 -0.00056
Se3 0.00221 -0.00836 -0.00016
Se4 0.00028 0.00736 0.00910
Se5 -0.00004 -0.00308 0.00027
Se6 -0.00173 -0.00074 -0.00290
Ag1 0.00029 0.00040 -0.00031
Ag2 0.00056 0.00301 0.00183
Ag3 -0.00039 -0.00016 0.00068
Ag4 0.00043 -0.00113 -0.00009
Ag5 -0.00025 -0.00002 -0.00015
Ag6 -0.01042 -0.00969 0.00378
Ag7 0.00001 0.00101 -0.00107
Ag8 0.00118 0.00351 0.00231
Ag9 0.00046 0.00067 0.00008
Ag10 -0.00425 -0.00662 -0.00467

S4 moved by 0.00217 0.00527 0.01388; energy -117456.086592
B1 0.00074 -0.00013 -0.00103
B2 -0.00024 0.00060 -0.00158
B3 -0.00076 -0.00336 -0.00148
B4 0.02842 -0.04868 0.21584
B5 0.00127 0.00140 -0.00098
Al1 -0.00129 -0.00201 0.00120
S1 -0.00011 0.00319 0.00075
S2 0.01148 -0.01014 0.01533
S3 0.00252 0.00239 0.00085
S4 -0.04259 0.04822 -0.27537
S5 0.00085 -0.00001 0.00221
S6 -0.00059 0.00020 0.00111
S7 -0.00149 -0.00082 0.00186
S8 -0.00090 -0.00191 0.00151
Se1 0.00098 -0.00567 0.00585
Se2 -0.00130 -0.00169 0.00139
Se3 0.00429 0.00421 -0.00093
Se4 -0.01141 -0.00857 0.02708
Se5 0.00114 0.00179 -0.00101
Se6 0.00098 0.00131 0.00869
Ag1 0.00140 0.00046 -0.00049
Ag2 -0.00064 -0.00353 0.00068
Ag3 0.00038 0.00214 -0.00187
Ag4 -0.00036 -0.00158 -0.00249
Ag5 -0.00027 0.00074 -0.00044
Ag6 0.00425 0.00459 -0.00497
Ag7 0.00060 -0.00039 -0.00260
Ag8 -0.00231 -0.00322 -0.00170
Ag9 -0.00047 0.00083 0.00197
Ag10 0.00544 0.01964 0.01063

S4 moved by -0.00217 -0.00527 -0.01388; energy -117456.086624
B1 0.00186 -0.00161 0.00289
B2 0.00074 0.00097 0.00442
B3 -0.00175 0.00209 0.00377
B4 -0.02846 0.04411 -0.20336
B5 -0.00107 -0.00069 0.00107
Al1 -0.00153 0.00074 -0.00188
S1 0.00021 -0.00062 -0.00359
S2 -0.01060 0.00973 -0.01554
S3 -0.00282 -0.00385 -0.00260
S4 0.04465 -0.04240 0.26180
S5 -0.00032 -0.00139 -0.00212
S6 -0.00045 0.00068 -0.00328
S7 0.00068 -0.00022 -0.00247
S8 0.00020 -0.00017 -0.00082
Se1 -0.00051 0.00591 -0.00638
Se2 -0.00150 0.00060 -0.00224
Se3 0.00150 -0.00309 0.00005
Se4 0.01039 0.00709 -0.02482
Se5 -0.00072 -0.00069 0.00068
Se6 -0.00240 -0.00280 -0.00839
Ag1 -0.00112 0.00000 -0.00015
Ag2 -0.00050 0.00324 -0.00097
Ag3 -0.00052 -0.00181 0.00196
Ag4 0.00097 0.00116 0.00237
Ag5 -0.00090 -0.00135 -0.00112
Ag6 -0.00369 -0.00522 0.00567
Ag7 0.00073 0.00099 0.00238
Ag8 0.00126 0.00346 0.00316
Ag9 0.00057 0.00187 -0.00106
Ag10 -0.00490 -0.01671 -0.00944

S5 moved by 0.01500 0.00000 0.00000; energy -117456.087010
B1 0.00524 -0.00088 0.00407
B2 0.04590 0.03475 0.04751
B3 -0.00141 -0.00157 0.00120
B4 -0.00151 0.00006 -0.00114
B5 0.07466 -0.03937 0.02897
Al1 -0.00253 0.00134 -0.00164
S1 0.00762 0.00252 0.01123
S2 0.00016 0.00040 0.00042
S3 0.00060 0.00585 0.01565
S4 0.00208 0.00066 0.00105
S5 -0.18447 -0.00950 -0.09825
S6 0.00116 0.00648 0.00011
S7 -0.00750 0.00670 0.00193
S8 0.00259 -0.00824 0.00368
Se1 0.00181 -0.00113 0.00041
Se2 0.00102 0.00313 -0.00327
Se3 0.00356 0.00065 -0.00001
Se4 0.00061 -0.00078 0.00012
Se5 0.00057 0.00075 0.00014
Se6 0.03797 -0.00670 0.00102
Ag1 0.00085 0.00225 0.00052
Ag2 -0.00149 -0.00127 0.00022
Ag3 -0.00078 0.00063 0.00008
Ag4 0.01304 0.00353 -0.01221
Ag5 -0.00047 -0.00012 -0.00144
Ag6 0.00041 -0.00068 -0.00013
Ag7 0.00140 -0.00213 -0.00038
Ag8 -0.00042 -0.00024 0.00139
Ag9 0.00011 0.00171 -0.00095
Ag10 -0.00076 0.00119 -0.00029

S5 moved by -0.01500 0.00000 0.00000; energy -117456.086971
B1 -0.00264 -0.00085 -0.00220
B2 -0.04601 -0.03314 -0.04462
B3 -0.00108 0.00025 0.00112
B4 -0.00039 0.00057 0.00017
B5 -0.07998 0.04356 -0.03281
Al1 -0.00027 -0.00260 0.00099
S1 -0.00766 0.00007 -0.01428
S2 0.00056 -0.00049 -0.00071
S3 -0.00113 -0.00732 -0.01723
S4 0.00200 0.00024 -0.00004
S5 0.19121 0.00413 0.10291
S6 -0.00215 -0.00567 -0.00229
S7 0.00655 -0.00779 -0.00260
S8 -0.00321 0.00614 -0.00298
Se1 -0.00129 0.00123 -0.00091
Se2 -0.00379 -0.00415 0.00236
Se3 0.00223 0.00055 -0.00091
Se4 -0.00129 -0.00039 0.00164
Se5 -0.00016 0.00036 -0.00051
Se6 -0.04016 0.00553 -0.00049
Ag1 -0.00056 -0.00177 -0.00119
Ag2 0.00024 0.00099 -0.00052
Ag3 0.00064 -0.00033 0.00001
Ag4 -0.01151 -0.00360 0.01144
Ag5 -0.00072 -0.00051 -0.00013
Ag6 0.00020 0.00013 0.00088
Ag7 -0.00005 0.00268 0.00017
Ag8 -0.00065 0.00043 0.00006
Ag9 0.00000 0.00100 0.00187
Ag10 0.00107 0.00074 0.00079

S5 moved by 0.00343 0.01460 0.00002; energy -117456.086571
B1 0.00236 -0.00223 0.00621
B2 0.03695 0.14514 0.11013
B3 -0.00077 -0.00359 0.00273
B4 -0.00035 0.00034 -0.00172
B5 -0.01686 0.04991 -0.01080
Al1 -0.00153 0.00019 -0.00106
S1 0.01211 -0.00061 0.01265
S2 0.00014 0.00136 -0.00025
S3 0.00313 -0.00657 0.00166
S4 0.00217 0.00028 0.00143
S5 -0.05067 -0.23863 -0.11700
S6 0.00422 0.00891 0.00105
S7 0.00454 0.03116 0.01380
S8 -0.01383 0.01090 -0.00851
Se1 0.00008 0.00101 -0.00018
Se2 -0.00008 0.00257 -0.00322
Se3 0.00334 0.00054 0.00011
Se4 -0.00139 0.00052 0.00186
Se5 0.00032 0.00098 0.00073
Se6 0.00617 -0.00586 0.00073
Ag1 -0.00081 0.00200 0.00028
Ag2 -0.00093 0.00001 -0.00098
Ag3 0.00093 -0.00097 0.00013
Ag4 0.01112 0.00138 -0.00750
Ag5 -0.00064 -0.00054 -0.00059
Ag6 0.00139 -0.00103 -0.00111
Ag7 0.00049 -0.00034 0.00004
Ag8 -0.00067 -0.00036 0.00117
Ag9 0.00035 0.00177 -0.00077
Ag10 -0.00126 0.00178 -0.00103

S5 moved by -0.00343 -0.01460 -0.00002; energy -117456.086619
B1 0.00025 0.00057 -0.00434
B2 -0.03389 -0.13860 -0.09952
B3 -0.00174 0.00226 -0.00045
B4 -0.00155 0.00029 0.00074
B5 0.01665 -0.04972 0.01097
Al1 -0.00130 -0.00143 0.00041
S1 -0.01199 0.00331 -0.01552
S2 0.00059 -0.00143 -0.00003
S3 -0.00346 0.00510 -0.00348
S4 0.00193 0.00063 -0.00041
S5 0.04890 0.23181 0.10922
S6 -0.00540 -0.00831 -0.00332
S7 -0.00536 -0.03129 -0.01400
S8 0.01295 -0.01278 0.00906
Se1 0.00040 -0.00086 -0.00033
Se2 -0.00272 -0.00366 0.00239
Se3 0.00245 0.00065 -0.00102
Se4 0.00070 -0.00168 -0.00007
Se5 0.00010 0.00013 -0.00108
Se6 -0.00737 0.00449 -0.00021
Ag1 0.00109 -0.00151 -0.00096
Ag2 -0.00033 -0.00030 0.00068
Ag3 -0.00104 0.00126 -0.00005
Ag4 -0.01034 -0.00190 0.00724
Ag5 -0.00055 -0.00010 -0.00099
Ag6 -0.00075 0.00048 0.00185
Ag7 0.00084 0.00093 -0.00027
Ag8 -0.00039 0.00055 0.00027
Ag9 -0.00025 0.00093 0.00169
Ag10 0.00159 0.00016 0.00153

S5 moved by 0.00217 0.00527 0.01388; energy -117456.086128
B1 0.00515 -0.00224 0.00889
B2 0.05106 0.15141 0.14852
B3 -0.00134 -0.00321 0.00129
B4 0.00041 0.00065 -0.00332
B5 0.02443 0.00089 0.02768
Al1 -0.00265 0.00432 -0.00145
S1 0.02253 0.00219 0.02463
S2 0.00012 0.00084 0.00085
S3 0.01845 0.00595 0.02744
S4 0.00294 0.00060 0.00283
S5 -0.12485 -0.17768 -0.24278
S6 0.00201 0.00815 -0.00122
S7 0.00520 0.02353 0.00366
S8 -0.00009 -0.00645 0.00131
Se1 0.00171 -0.00034 -0.00014
Se2 -0.00292 -0.00608 0.00107
Se3 0.00414 -0.00005 0.00117
Se4 -0.00251 -0.00001 0.00378
Se5 0.00064 -0.00014 0.00110
Se6 0.00091 -0.00314 -0.00227
Ag1 -0.00054 0.00139 0.00098
Ag2 -0.00225 -0.00238 -0.00130
Ag3 -0.00015 0.00050 0.00035
Ag4 -0.00103 -0.00080 -0.00086
Ag5 -0.00069 -0.00041 -0.00169
Ag6 0.00107 -0.00105 -0.00086
Ag7 -0.00021 0.00046 0.00033
Ag8 -0.00012 -0.00033 0.00129
Ag9 0.00008 0.00168 0.00082
Ag10 -0.00150 0.00178 -0.00211

S5 moved by -0.00217 -0.00527 -0.01388; energy -117456.086205
B1 -0.00257 0.00051 -0.00700
B2 -0.04519 -0.13823 -0.13528
B3 -0.00123 0.00186 0.00098
B4 -0.00229 -0.00002 0.00233
B5 -0.02533 0.00043 -0.02812
Al1 -0.00016 -0.00551 0.00082
S1 -0.02302 0.00037 -0.02813
S2 0.00061 -0.00093 -0.00111
S3 -0.01833 -0.00724 -0.02837
S4 0.00116 0.00030 -0.00181
S5 0.12058 0.16383 0.23283
S6 -0.00305 -0.00739 -0.00092
S7 -0.00594 -0.02430 -0.00434
S8 -0.00057 0.00430 -0.00059
Se1 -0.00123 0.00052 -0.00041
Se2 0.00012 0.00498 -0.00185
Se3 0.00165 0.00123 -0.00207
Se4 0.00184 -0.00118 -0.00202
Se5 -0.00023 0.00125 -0.00147
Se6 -0.00204 0.00165 0.00283
Ag1 0.00082 -0.00090 -0.00165
Ag2 0.00099 0.00207 0.00100
Ag3 0.00002 -0.00021 -0.00026
Ag4 0.00190 0.00051 0.00062
Ag5 -0.00050 -0.00023 0.00011
Ag6 -0.00045 0.00049 0.00161
Ag7 0.00153 0.00013 -0.00056
Ag8 -0.00095 0.00052 0.00016
Ag9 0.00004 0.00104 0.00007
Ag10 0.00184 0.00015 0.00260

S6 moved by 0.01500 0.00000 0.00000; energy -117456.087757
B1 0.02348 0.00898 0.00667
B2 0.00031 0.00307 0.00280
B3 0.02263 -0.01701 0.04596
B4 -0.00206 0.00078 -0.00179
B5 0.00169 -0.00129 0.00348
Al1 -0.00072 -0.00013 0.00019
S1 -0.00442 0.00456 -0.00389
S2 -0.00561 0.00025 0.01051
S3 -0.00027 -0.00184 -0.00001
S4 0.00148 0.00055 0.00050
S5 0.00190 0.00386 0.00078
S6 -0.08494 0.01652 -0.05366
S7 -0.00334 -0.00771 0.00116
S8 0.00184 0.01714 -0.00114
Se1 0.00323 -0.00050 -0.00325
Se2 0.00157 -0.01817 -0.00786
Se3 0.00329 0.00089 -0.00096
Se4 0.00508 -0.00461 0.00228
Se5 0.00051 0.00015 -0.00059
Se6 0.00034 -0.00280 -0.00103
Ag1 -0.00029 0.00012 -0.00044
Ag2 -0.00063 0.00004 -0.00048
Ag3 0.00127 0.00149 0.00071
Ag4 0.00057 0.00094 -0.00117
Ag5 -0.00066 -0.00072 -0.00114
Ag6 0.00062 -0.00011 -0.00029
Ag7 0.03247 -0.00832 -0.00037
Ag8 -0.00066 -0.00002 0.00062
Ag9 0.00094 0.00305 0.00183
Ag10 0.00038 0.00085 0.00055

S6 moved by -0.01500 0.00000 0.00000; energy -117456.087766
B1 -0.02061 -0.00999 -0.00451
B2 0.00021 -0.00148 0.00008
B3 -0.02401 0.01559 -0.04226
B4 0.00013 -0.00017 0.00088
B5 -0.00148 0.00197 -0.00344
Al1 -0.00211 -0.00113 -0.00077
S1 0.00443 -0.00202 0.00094
S2 0.00644 -0.00042 -0.01079
S3 -0.00005 0.00038 -0.00178
S4 0.00264 0.00036 0.00053
S5 -0.00141 -0.00524 -0.00071
S6 0.08512 -0.01685 0.05000
S7 0.00243 0.00670 -0.00184
S8 -0.00252 -0.01936 0.00185
Se1 -0.00283 0.00064 0.00281
Se2 -0.00449 0.01701 0.00695
Se3 0.00250 0.00030 0.00002
Se4 -0.00587 0.00347 -0.00062
Se5 -0.00009 0.00097 0.00021
Se6 -0.00173 0.00138 0.00152
Ag1 0.00056 0.00034 -0.00025
Ag2 -0.00064 -0.00032 0.00018
Ag3 -0.00143 -0.00125 -0.00065
Ag4 0.00002 -0.00133 0.00104
Ag5 -0.00052 0.00009 -0.00043
Ag6 0.00001 -0.00044 0.00105
Ag7 -0.03342 0.00982 0.00009
Ag8 -0.00040 0.00021 0.00083
Ag9 -0.00082 -0.00032 -0.00090
Ag10 -0.00006 0.00110 -0.00004

S6 moved by 0.00343 0.01460 0.00002; energy -117456.086457
B1 0.01812 0.10154 0.02379
B2 0.00026 0.00163 -0.00092
B3 -0.00594 0.06228 -0.06240
B4 -0.00045 0.00079 0.00108
B5 0.00156 -0.00418 0.00211
Al1 -0.00134 0.00002 0.00037
S1 -0.00373 0.03060 -0.02576
S2 0.00065 -0.00391 0.00354
S3 -0.00035 -0.00012 -0.00125
S4 0.00223 0.00033 0.00027
S5 0.00668 0.00770 0.00479
S6 -0.00350 -0.26354 0.05638
S7 -0.00274 0.02002 -0.01276
S8 0.00689 0.02212 -0.00052
Se1 0.00182 -0.00017 -0.00259
Se2 -0.01120 0.01682 0.00875
Se3 0.00239 0.00050 -0.00113
Se4 -0.00086 -0.00048 0.00176
Se5 0.00090 0.00083 -0.00142
Se6 -0.00222 0.00536 0.00264
Ag1 0.00035 -0.00028 -0.00045
Ag2 -0.00060 -0.00010 -0.00015
Ag3 -0.00067 0.00055 -0.00011
Ag4 0.00011 -0.00065 0.00092
Ag5 -0.00084 -0.00007 -0.00153
Ag6 0.00035 -0.00050 0.00053
Ag7 -0.00726 0.00162 0.00068
Ag8 -0.00071 0.00052 0.00107
Ag9 -0.00176 0.00017 0.00080
Ag10 0.00185 0.00061 0.00155

S6 moved by -0.00343 -0.01460 -0.00002; energy -117456.086389
B1 -0.01552 -0.11456 -0.02294
B2 0.00026 -0.00011 0.00379
B3 0.00282 -0.06396 0.06304
B4 -0.00143 -0.00017 -0.00206
B5 -0.00144 0.00492 -0.00209
Al1 -0.00148 -0.00131 -0.00100
S1 0.00367 -0.02749 0.02237
S2 0.00008 0.00382 -0.00383
S3 0.00002 -0.00131 -0.00053
S4 0.00186 0.00058 0.00076
S5 -0.00592 -0.00882 -0.00457
S6 0.00302 0.27637 -0.05564
S7 0.00196 -0.02137 0.01246
S8 -0.00780 -0.02482 0.00116
Se1 -0.00134 0.00034 0.00206
Se2 0.00843 -0.01795 -0.00968
Se3 0.00338 0.00070 0.00022
Se4 0.00017 -0.00070 0.00000
Se5 -0.00049 0.00030 0.00104
Se6 0.00082 -0.00673 -0.00211
Ag1 -0.00008 0.00075 -0.00023
Ag2 -0.00066 -0.00018 -0.00015
Ag3 0.00056 -0.00026 0.00020
Ag4 0.00050 0.00023 -0.00103
Ag5 -0.00035 -0.00057 -0.00003
Ag6 0.00026 -0.00004 0.00023
Ag7 0.00871 -0.00118 -0.00093
Ag8 -0.00036 -0.00032 0.00037
Ag9 0.00186 0.00253 0.00012
Ag10 -0.00152 0.00133 -0.00102

S6 moved by 0.00217 0.00527 0.01388; energy -117456.086473
B1 0.01439 0.05993 0.04243
B2 0.00166 0.00525 0.00477
B3 0.03127 -0.02974 0.17615
B4 -0.00509 0.00470 0.00079
B5 0.00120 0.00029 0.00239
Al1 -0.00142 -0.00063 -0.00122
S1 -0.00210 -0.00109 -0.00829
S2 0.01065 -0.00911 0.02371
S3 0.00036 -0.00403 0.00098
S4 0.00446 -0.00123 0.00287
S5 0.00378 0.00441 0.00075
S6 -0.05423 -0.03279 -0.25464
S7 -0.00071 -0.02466 0.00309
S8 0.00230 0.01091 -0.00074
Se1 -0.00220 0.00032 0.00264
Se2 -0.01082 0.01634 0.00535
Se3 0.00338 0.00039 -0.00002
Se4 0.00163 -0.00106 0.00264
Se5 -0.00009 0.00051 0.00022
Se6 -0.00165 0.00357 0.00103
Ag1 -0.00043 0.00027 -0.00045
Ag2 -0.00133 -0.00010 -0.00063
Ag3 -0.00017 0.00019 0.00054
Ag4 0.00005 -0.00045 0.00111
Ag5 -0.00094 -0.00163 -0.00086
Ag6 0.00044 -0.00047 0.00025
Ag7 0.00608 -0.00287 -0.00613
Ag8 -0.00080 0.00011 0.00094
Ag9 -0.00013 0.00165 0.00042
Ag10 0.00044 0.00102 -0.00007

S6 moved by -0.00217 -0.00527 -0.01388; energy -117456.086470
B1 -0.01189 -0.06352 -0.04013
B2 -0.00114 -0.00369 -0.00190
B3 -0.03551 0.03377 -0.18108
B4 0.00321 -0.00417 -0.00177
B5 -0.00101 0.00039 -0.00227
Al1 -0.00140 -0.00065 0.00058
S1 0.00224 0.00364 0.00541
S2 -0.01015 0.00918 -0.02480
S3 -0.00068 0.00259 -0.00277
S4 -0.00037 0.00216 -0.00185
S5 -0.00319 -0.00574 -0.00071
S6 0.05470 0.03020 0.26018
S7 -0.00015 0.02363 -0.00382
S8 -0.00301 -0.01306 0.00144
Se1 0.00267 -0.00017 -0.00317
Se2 0.00818 -0.01746 -0.00620
Se3 0.00240 0.00079 -0.00088
Se4 -0.00233 -0.00009 -0.00086
Se5 0.00050 0.00061 -0.00056
Se6 0.00025 -0.00491 -0.00052
Ag1 0.00071 0.00019 -0.00022
Ag2 0.00007 -0.00019 0.00031
Ag3 0.00005 0.00013 -0.00043
Ag4 0.00056 0.00001 -0.00121
Ag5 -0.00025 0.00100 -0.00072
Ag6 0.00017 -0.00008 0.00050
Ag7 -0.00446 0.00340 0.00590
Ag8 -0.00027 0.00009 0.00050
Ag9 0.00021 0.00102 0.00047
Ag10 -0.00012 0.00092 0.00059

S7 moved by 0.01500 0.00000 0.00000; energy -117456.087685
B1 0.02679 0.00069 0.01609
B2 0.02406 0.00485 0.00730
B3 -0.00124 -0.00025 0.00105
B4 -0.00053 0.00010 -0.00016
B5 -0.00107 -0.00246 0.00049
Al1 -0.00122 0.00033 0.00060
S1 0.00018 0.00149 -0.00195
S2 0.00034 0.00013 -0.00013
S3 -0.00438 -0.01059 0.00316
S4 0.00317 0.00142 -0.00120
S5 -0.00671 0.00607 0.00455
S6 -0.00339 -0.00134 -0.00026
S7 -0.09525 0.00282 -0.03269
S8 0.01348 0.00029 0.02475
Se1 0.00938 0.00135 -0.00002
Se2 -0.00262 -0.00076 -0.01192
Se3 0.00364 0.00089 0.00034
Se4 -0.00038 -0.00071 0.00047
Se5 -0.00069 0.00024 -0.00033
Se6 0.00246 -0.00050 -0.00104
Ag1 0.02497 -0.00229 -0.00297
Ag2 0.00013 -0.00046 0.00260
Ag3 -0.00063 0.00082 -0.00058
Ag4 0.00132 -0.00128 -0.00195
Ag5 0.00022 0.00023 -0.00221
Ag6 0.00736 -0.00411 -0.00564
Ag7 0.00076 0.00034 0.00013
Ag8 -0.00049 -0.00033 0.00050
Ag9 0.00024 0.00177 0.00061
Ag10 0.00013 0.00123 0.00041

S7 moved by -0.01500 0.00000 0.00000; energy -117456.087712
B1 -0.02358 -0.00216 -0.01401
B2 -0.02321 -0.00142 -0.00433
B3 -0.00128 -0.00104 0.00127
B4 -0.00136 0.00050 -0.00079
B5 0.00126 0.00308 -0.00041
Al1 -0.00162 -0.00160 -0.00120
S1 -0.00015 0.00110 -0.00098
S2 0.00037 -0.00021 -0.00018
S3 0.00395 0.00913 -0.00498
S4 0.00092 -0.00052 0.00223
S5 0.00734 -0.00737 -0.00457
S6 0.00238 0.00213 -0.00188
S7 0.09152 -0.00609 0.03205
S8 -0.01427 -0.00240 -0.02443
Se1 -0.00885 -0.00105 -0.00051
Se2 -0.00024 -0.00033 0.01105
Se3 0.00214 0.00030 -0.00126
Se4 -0.00031 -0.00046 0.00130
Se5 0.00110 0.00088 -0.00002
Se6 -0.00374 -0.00095 0.00152
Ag1 -0.02251 0.00254 0.00207
Ag2 -0.00140 0.00017 -0.00287
Ag3 0.00052 -0.00053 0.00063
Ag4 -0.00072 0.00084 0.00182
Ag5 -0.00141 -0.00088 0.00065
Ag6 -0.00689 0.00390 0.00682
Ag7 0.00057 0.00025 -0.00035
Ag8 -0.00057 0.00053 0.00094
Ag9 -0.00014 0.00094 0.00030
Ag10 0.00018 0.00071 0.00010

S7 moved by 0.00343 0.01460 0.00002; energy -117456.086125
B1 0.00789 0.03050 0.00178
B2 0.01570 0.19077 -0.00394
B3 0.00036 0.00456 0.00484
B4 -0.00046 0.00031 -0.00029
B5 -0.00520 0.00345 -0.00375
Al1 0.00020 -0.00773 -0.00117
S1 -0.00025 0.00343 -0.00347
S2 -0.00020 -0.00031 -0.00082
S3 -0.00631 0.01867 -0.01906
S4 0.00200 0.00047 -0.00007
S5 0.00568 0.03007 0.01370
S6 -0.00827 0.02256 -0.03391
S7 -0.01754 -0.30395 0.03095
S8 0.00473 -0.00419 0.00908
Se1 0.00144 0.00684 0.00145
Se2 -0.00164 -0.00278 -0.00258
Se3 0.00290 0.00189 -0.00056
Se4 -0.00060 -0.00046 0.00119
Se5 0.00309 0.00357 0.00400
Se6 0.00032 0.00034 0.00044
Ag1 0.00010 -0.00346 -0.00145
Ag2 0.00037 0.00081 0.00040
Ag3 -0.00051 0.00022 0.00017
Ag4 0.00074 0.00130 0.00098
Ag5 0.00025 -0.00021 -0.00070
Ag6 -0.00497 0.00101 0.00107
Ag7 0.00093 -0.00029 0.00046
Ag8 -0.00114 -0.00034 0.00082
Ag9 0.00003 0.00202 0.00040
Ag10 0.00035 0.00093 0.00005

S7 moved by -0.00343 -0.01460 -0.00002; energy -117456.086058
B1 -0.00532 -0.03242 0.00003
B2 -0.01492 -0.20591 0.00980
B3 -0.00290 -0.00574 -0.00263
B4 -0.00144 0.00029 -0.00067
B5 0.00539 -0.00282 0.00386
Al1 -0.00302 0.00654 0.00054
S1 0.00029 -0.00083 0.00056
S2 0.00093 0.00023 0.00054
S3 0.00615 -0.02046 0.01771
S4 0.00213 0.00046 0.00108
S5 -0.00523 -0.03214 -0.01407
S6 0.00709 -0.02137 0.03134
S7 0.01656 0.32034 -0.03447
S8 -0.00534 0.00219 -0.00828
Se1 -0.00095 -0.00668 -0.00198
Se2 -0.00120 0.00171 0.00198
Se3 0.00290 -0.00071 -0.00034
Se4 -0.00009 -0.00071 0.00057
Se5 -0.00267 -0.00249 -0.00431
Se6 -0.00176 -0.00174 0.00009
Ag1 0.00028 0.00385 0.00075
Ag2 -0.00165 -0.00111 -0.00073
Ag3 0.00039 0.00008 -0.00008
Ag4 -0.00014 -0.00173 -0.00112
Ag5 -0.00144 -0.00042 -0.00088
Ag6 0.00546 -0.00152 -0.00018
Ag7 0.00040 0.00088 -0.00069
Ag8 0.00007 0.00055 0.00062
Ag9 0.00008 0.00068 0.00051
Ag10 -0.00004 0.00101 0.00047

S7 moved by 0.00217 0.00527 0.01388; energy -117456.086772
B1 0.02210 0.01309 0.09275
B2 0.00939 0.05373 0.03946
B3 -0.00127 0.00060 0.00235
B4 -0.00104 0.00023 -0.00159
B5 -0.00198 -0.00165 -0.00076
Al1 -0.00354 0.00338 0.00096
S1 -0.00009 0.00228 -0.00230
S2 0.00023 0.00044 -0.00015
S3 0.00317 -0.02902 0.00482
S4 0.00022 -0.00052 0.00307
S5 0.00383 0.02345 0.00415
S6 -0.00204 -0.00411 -0.00478
S7 -0.04108 -0.07560 -0.19765
S8 0.01759 0.00052 0.02213
Se1 0.00119 0.00280 -0.00016
Se2 -0.00590 -0.00039 0.01976
Se3 0.00472 -0.00076 0.00173
Se4 -0.00052 -0.00048 0.00180
Se5 0.00427 0.00662 0.00717
Se6 -0.00020 0.00092 -0.00050
Ag1 0.00046 -0.00205 -0.00009
Ag2 0.00121 -0.00093 0.00123
Ag3 -0.00029 0.00109 0.00059
Ag4 0.00004 0.00036 0.00154
Ag5 0.00015 -0.00027 -0.00234
Ag6 -0.01075 0.00397 0.00620
Ag7 0.00063 0.00003 0.00010
Ag8 -0.00034 0.00021 0.00108
Ag9 -0.00054 0.00102 -0.00048
Ag10 0.00038 0.00105 -0.00008

S7 moved by -0.00217 -0.00527 -0.01388; energy -117456.086751
B1 -0.02114 -0.01303 -0.09890
B2 -0.00895 -0.05147 -0.03645
B3 -0.00126 -0.00195 -0.00010
B4 -0.00087 0.00038 0.00058
B5 0.00215 0.00230 0.00081
Al1 0.00071 -0.00468 -0.00160
S1 0.00012 0.00030 -0.00061
S2 0.00050 -0.00052 -0.00015
S3 -0.00348 0.02747 -0.00674
S4 0.00383 0.00140 -0.00199
S5 -0.00343 -0.02526 -0.00412
S6 0.00109 0.00487 0.00283
S7 0.04285 0.07232 0.20520
S8 -0.01861 -0.00259 -0.02169
Se1 -0.00072 -0.00261 -0.00036
Se2 0.00325 -0.00067 -0.02095
Se3 0.00107 0.00195 -0.00262
Se4 -0.00018 -0.00068 -0.00001
Se5 -0.00378 -0.00529 -0.00734
Se6 -0.00119 -0.00231 0.00099
Ag1 -0.00035 0.00252 -0.00059
Ag2 -0.00243 0.00065 -0.00158
Ag3 0.00016 -0.00080 -0.00050
Ag4 0.00059 -0.00081 -0.00168
Ag5 -0.00135 -0.00036 0.00072
Ag6 0.01087 -0.00424 -0.00518
Ag7 0.00072 0.00054 -0.00031
Ag8 -0.00073 -0.00001 0.00036
Ag9 0.00065 0.00169 0.00137
Ag10 -0.00007 0.00089 0.00059

S8 moved by 0.01500 0.00000 0.00000; energy -117456.086560
B1 0.11629 0.02408 0.03547
B2 -0.00136 0.00335 -0.00078
B3 -0.00398 -0.00158 0.00372
B4 -0.00263 0.00143 -0.00016
B5 0.03732 0.00156 0.00906
Al1 -0.00282 -0.00015 -0.00078
S1 -0.00065 0.00948 -0.00250
S2 0.00205 0.00215 -0.00055
S3 0.00031 -0.00168 -0.00029
S4 0.00231 0.00003 0.00004
S5 0.00317 -0.01520 0.00537
S6 0.00168 0.00752 -0.00124
S7 0.01348 0.00139 0.01649
S8 -0.24620 -0.03783 -0.04635
Se1 0.00201 -0.00126 -0.00218
Se2 0.04116 0.00619 -0.00396
Se3 0.00494 0.00127 -0.00019
Se4 0.00233 -0.00014 0.00057
Se5 0.00034 0.00053 -0.00089
Se6 0.00468 0.01506 -0.01061
Ag1 0.00132 0.00104 -0.00293
Ag2 -0.00069 -0.00017 -0.00040
Ag3 0.02520 -0.01882 0.00574
Ag4 -0.00074 0.00076 -0.00055
Ag5 -0.00132 -0.00015 -0.00460
Ag6 0.00061 -0.00048 0.00013
Ag7 0.00004 -0.00133 -0.00071
Ag8 0.00029 -0.00003 0.00194
Ag9 0.00097 0.00139 0.00054
Ag10 -0.00013 0.00157 0.00063

S8 moved by -0.01500 0.00000 0.00000; energy -117456.086609
B1 -0.10501 -0.02160 -0.03033
B2 0.00189 -0.00181 0.00367
B3 0.00151 0.00023 -0.00135
B4 0.00078 -0.00081 -0.00083
B5 -0.03721 -0.00038 -0.00887
Al1 0.00003 -0.00113 0.00016
S1 0.00074 -0.00660 -0.00041
S2 -0.00134 -0.00219 0.00027
S3 -0.00065 0.00026 -0.00151
S4 0.00177 0.00087 0.00099
S5 -0.00263 0.01368 -0.00522
S6 -0.00268 -0.00655 -0.00095
S7 -0.01427 -0.00241 -0.01685
S8 0.23776 0.02947 0.04364
Se1 -0.00154 0.00143 0.00169
Se2 -0.04322 -0.00716 0.00289
Se3 0.00084 -0.00009 -0.00074
Se4 -0.00304 -0.00104 0.00124
Se5 0.00007 0.00057 0.00053
Se6 -0.00602 -0.01665 0.01129
Ag1 -0.00105 -0.00057 0.00226
Ag2 -0.00057 -0.00011 0.00007
Ag3 -0.02702 0.02044 -0.00617
Ag4 0.00133 -0.00119 0.00045
Ag5 0.00005 -0.00043 0.00325
Ag6 -0.00001 -0.00005 0.00064
Ag7 0.00130 0.00189 0.00049
Ag8 -0.00138 0.00023 -0.00051
Ag9 -0.00087 0.00132 0.00036
Ag10 0.00045 0.00037 -0.00013

S8 moved by 0.00343 0.01460 0.00002; energy -117456.086482
B1 0.05663 0.04776 0.01214
B2 0.00055 0.00452 0.00414
B3 -0.00095 -0.00555 0.00929
B4 -0.00002 -0.00017 0.00023
B5 0.00025 0.09158 -0.01809
Al1 -0.00083 -0.00138 -0.00029
S1 0.00246 0.03705 0.00028
S2 0.00302 0.00950 -0.00183
S3 -0.00031 -0.00136 -0.00133
S4 0.00189 0.00027 -0.00045
S5 -0.00602 0.00943 -0.00840
S6 0.01800 0.02166 0.00145
S7 0.00405 -0.00361 0.00627
S8 -0.09014 -0.23902 0.01430
Se1 -0.00061 0.00315 0.00191
Se2 0.01093 -0.00100 -0.00105
Se3 0.00311 0.00089 -0.00096
Se4 -0.00171 0.00343 -0.00100
Se5 -0.00135 0.00129 0.00103
Se6 0.01115 0.01520 -0.01339
Ag1 -0.00084 0.00045 -0.00090
Ag2 -0.00044 -0.00021 -0.00004
Ag3 -0.01176 0.00339 -0.00162
Ag4 0.00078 0.00004 -0.00074
Ag5 -0.00021 -0.00181 -0.00378
Ag6 0.00025 -0.00035 0.00012
Ag7 0.00171 0.00219 -0.00023
Ag8 0.00033 -0.00001 0.00209
Ag9 0.00003 0.00109 0.00050
Ag10 0.00008 0.00158 0.00034

S8 moved by -0.00343 -0.01460 -0.00002; energy -117456.086474
B1 -0.05038 -0.04843 -0.00908
B2 -0.00005 -0.00298 -0.00130
B3 -0.00149 0.00417 -0.00709
B4 -0.00186 0.00077 -0.00120
B5 -0.00005 -0.10030 0.02115
Al1 -0.00199 0.00010 -0.00034
S1 -0.00249 -0.03543 -0.00339
S2 -0.00231 -0.00956 0.00146
S3 -0.00001 -0.00008 -0.00045
S4 0.00220 0.00063 0.00146
S5 0.00665 -0.01093 0.00855
S6 -0.01854 -0.02015 -0.00350
S7 -0.00497 0.00252 -0.00692
S8 0.08599 0.24608 -0.01796
Se1 0.00106 -0.00302 -0.00241
Se2 -0.01389 -0.00017 0.00023
Se3 0.00271 0.00030 0.00009
Se4 0.00102 -0.00453 0.00274
Se5 0.00177 -0.00020 -0.00141
Se6 -0.01272 -0.01689 0.01427
Ag1 0.00114 0.00002 0.00020
Ag2 -0.00082 -0.00007 -0.00027
Ag3 0.01133 -0.00303 0.00169
Ag4 -0.00018 -0.00046 0.00063
Ag5 -0.00097 0.00118 0.00227
Ag6 0.00036 -0.00019 0.00064
Ag7 -0.00041 -0.00155 0.00001
Ag8 -0.00142 0.00022 -0.00068
Ag9 0.00007 0.00162 0.00042
Ag10 0.00024 0.00035 0.00018

S8 moved by 0.00217 0.00527 0.01388; energy -117456.087464
B1 0.05645 0.01895 0.02797
B2 0.00005 0.00415 -0.00010
B3 -0.00142 -0.00271 0.00454
B4 -0.00241 0.00075 -0.00115
B5 0.01309 0.01764 0.02049
Al1 -0.00204 -0.00027 -0.00178
S1 0.00224 0.02996 -0.00277
S2 0.00066 -0.00142 0.00239
S3 0.00004 -0.00234 0.00035
S4 0.00231 0.00036 0.00125
S5 0.00125 -0.00698 0.00120
S6 0.00488 0.00799 -0.00087
S7 0.02508 0.00136 0.02057
S8 -0.09057 -0.06614 -0.09517
Se1 -0.00039 0.00177 0.00167
Se2 -0.00451 -0.00283 -0.00457
Se3 0.00521 0.00093 0.00147
Se4 0.00000 -0.00025 0.00016
Se5 -0.00023 -0.00061 0.00163
Se6 -0.00526 -0.00664 -0.00216
Ag1 -0.00259 -0.00004 0.00127
Ag2 -0.00092 0.00002 -0.00104
Ag3 0.00331 -0.00139 -0.00318
Ag4 0.00020 -0.00018 0.00043
Ag5 -0.00588 0.00237 0.02524
Ag6 0.00059 -0.00080 -0.00076
Ag7 0.00117 0.00190 0.00075
Ag8 -0.00033 -0.00017 0.00067
Ag9 -0.00099 0.00259 0.00093
Ag10 0.00099 0.00203 0.00059

S8 moved by -0.00217 -0.00527 -0.01388; energy -117456.087459
B1 -0.05119 -0.01964 -0.02657
B2 0.00050 -0.00260 0.00294
B3 -0.00108 0.00134 -0.00217
B4 0.00045 -0.00011 0.00017
B5 -0.01299 -0.01630 -0.02067
Al1 -0.00079 -0.00099 0.00113
S1 -0.00223 -0.02791 -0.00020
S2 0.00007 0.00126 -0.00271
S3 -0.00037 0.00089 -0.00211
S4 0.00180 0.00054 -0.00023
S5 -0.00070 0.00559 -0.00116
S6 -0.00581 -0.00702 -0.00126
S7 -0.02538 -0.00243 -0.02076
S8 0.08618 0.06273 0.09862
Se1 0.00086 -0.00159 -0.00218
Se2 0.00150 0.00172 0.00379
Se3 0.00056 0.00027 -0.00241
Se4 -0.00067 -0.00091 0.00162
Se5 0.00067 0.00174 -0.00208
Se6 0.00398 0.00542 0.00245
Ag1 0.00284 0.00051 -0.00195
Ag2 -0.00035 -0.00031 0.00072
Ag3 -0.00312 0.00150 0.00322
Ag4 0.00038 -0.00024 -0.00055
Ag5 0.00504 -0.00274 -0.02885
Ag6 0.00002 0.00025 0.00152
Ag7 0.00015 -0.00132 -0.00099
Ag8 -0.00073 0.00037 0.00078
Ag9 0.00115 0.00009 -0.00003
Ag10 -0.00071 -0.00013 -0.00009

Se1 moved by 0.01500 0.00000 0.00000; energy -117456.087767
B1 0.00082 -0.00074 -0.00004
B2 0.00209 0.00083 0.00053
B3 0.00027 -0.00137 0.00192
B4 -0.00221 0.00027 -0.00137
B5 -0.00162 0.00039 0.00052
Al1 0.01545 -0.01659 -0.02293
S1 0.00067 0.00172 -0.00193
S2 0.00019 -0.00012 -0.00052
S3 -0.00058 -0.00306 -0.00148
S4 0.00207 -0.00136 0.00199
S5 0.00180 -0.00123 0.00158
S6 0.00256 0.00137 -0.00458
S7 0.00869 -0.00149 -0.00034
S8 0.00144 -0.00233 -0.00014
Se1 -0.08486 -0.00659 0.03015
Se2 -0.00127 -0.00008 0.00002
Se3 0.00161 0.00217 0.00507
Se4 0.00047 0.00020 0.00144
Se5 0.00769 -0.00163 -0.00888
Se6 0.00174 0.00133 -0.00133
Ag1 0.00777 0.02404 0.00407
Ag2 0.00051 -0.00017 -0.00031
Ag3 -0.00074 0.00029 0.00111
Ag4 0.00074 -0.00005 -0.00008
Ag5 -0.00141 0.00086 0.00005
Ag6 0.03006 -0.00882 0.01558
Ag7 0.00489 0.00880 -0.02269
Ag8 0.00072 0.00119 0.00051
Ag9 0.00060 0.00109 0.00129
Ag10 -0.00017 0.00109 0.00081

Se1 moved by -0.01500 0.00000 0.00000; energy -117456.087770
B1 0.00176 -0.00099 0.00189
B2 -0.00161 0.00074 0.00230
B3 -0.00271 0.00005 0.00039
B4 0.00033 0.00034 0.00044
B5 0.00184 0.00036 -0.00042
Al1 -0.01790 0.01547 0.02264
S1 -0.00066 0.00083 -0.00098
S2 0.00053 0.00004 0.00021
S3 0.00028 0.00161 -0.00031
S4 0.00203 0.00227 -0.00099
S5 -0.00130 -0.00017 -0.00151
S6 -0.00350 -0.00046 0.00233
S7 -0.00953 0.00034 -0.00026
S8 -0.00211 0.00022 0.00079
Se1 0.08329 0.00777 -0.03183
Se2 -0.00151 -0.00098 -0.00083
Se3 0.00415 -0.00098 -0.00596
Se4 -0.00116 -0.00136 0.00036
Se5 -0.00735 0.00276 0.00872
Se6 -0.00310 -0.00270 0.00182
Ag1 -0.00734 -0.02417 -0.00486
Ag2 -0.00177 -0.00011 0.00000
Ag3 0.00062 0.00001 -0.00100
Ag4 -0.00014 -0.00037 -0.00003
Ag5 0.00022 -0.00151 -0.00162
Ag6 -0.02782 0.00761 -0.01364
Ag7 -0.00372 -0.00813 0.02211
Ag8 -0.00177 -0.00097 0.00093
Ag9 -0.00050 0.00162 -0.00039
Ag10 0.00048 0.00086 -0.00029

Se1 moved by 0.00343 0.01460 0.00002; energy -117456.087499
B1 0.00162 -0.00087 0.00022
B2 0.00145 -0.00430 0.00540
B3 -0.00218 -0.00009 0.00102
B4 -0.00101 0.00143 0.00112
B5 -0.00079 0.00095 0.00242
Al1 -0.01473 0.02941 0.03031
S1 0.00002 0.00123 -0.00162
S2 0.00016 -0.00016 -0.00117
S3 -0.00262 0.00574 -0.00033
S4 0.00080 0.00480 -0.00679
S5 -0.00054 0.00038 -0.00034
S6 -0.00038 0.00052 -0.00146
S7 0.00278 0.00574 -0.00012
S8 -0.00122 0.00205 0.00090
Se1 -0.02484 -0.11702 -0.01867
Se2 -0.00122 0.00098 0.00103
Se3 0.00410 0.00172 0.00869
Se4 0.00031 -0.00048 0.00107
Se5 0.00418 -0.00090 -0.00147
Se6 0.00433 0.00937 -0.00145
Ag1 0.02228 0.04628 0.01038
Ag2 -0.00062 -0.00044 -0.00041
Ag3 0.00031 -0.00122 -0.00063
Ag4 0.00022 0.00007 -0.00034
Ag5 -0.00135 -0.00009 -0.00099
Ag6 -0.00349 -0.00051 -0.00042
Ag7 0.01096 0.01143 -0.02776
Ag8 0.00115 0.00060 0.00112
Ag9 0.00015 0.00155 0.00026
Ag10 0.00019 0.00184 0.00006

Se1 moved by -0.00343 -0.01460 -0.00002; energy -117456.087477
B1 0.00096 -0.00089 0.00162
B2 -0.00095 0.00586 -0.00250
B3 -0.00030 -0.00121 0.00124
B4 -0.00087 -0.00083 -0.00211
B5 0.00100 -0.00018 -0.00232
Al1 0.01133 -0.03052 -0.03005
S1 -0.00002 0.00131 -0.00128
S2 0.00057 0.00007 0.00089
S3 0.00225 -0.00703 -0.00143
S4 0.00333 -0.00396 0.00795
S5 0.00104 -0.00179 0.00041
S6 -0.00066 0.00036 -0.00068
S7 -0.00371 -0.00681 -0.00049
S8 0.00059 -0.00416 -0.00026
Se1 0.02756 0.12027 0.01903
Se2 -0.00158 -0.00207 -0.00187
Se3 0.00167 -0.00058 -0.00953
Se4 -0.00102 -0.00070 0.00070
Se5 -0.00377 0.00204 0.00109
Se6 -0.00561 -0.01075 0.00187
Ag1 -0.02370 -0.04915 -0.01205
Ag2 -0.00066 0.00014 0.00011
Ag3 -0.00044 0.00154 0.00077
Ag4 0.00038 -0.00048 0.00021
Ag5 0.00017 -0.00055 -0.00057
Ag6 0.00394 0.00002 0.00111
Ag7 -0.00938 -0.01080 0.02671
Ag8 -0.00220 -0.00041 0.00033
Ag9 -0.00004 0.00116 0.00065
Ag10 0.00012 0.00010 0.00044

Se1 moved by 0.00217 0.00527 0.01388; energy -117456.087255
B1 0.00201 -0.00121 0.00089
B2 0.00153 -0.00207 0.00545
B3 -0.00059 0.00023 -0.00222
B4 0.00068 -0.00075 -0.00188
B5 -0.00127 -0.00093 0.00083
Al1 -0.02884 0.04502 0.06619
S1 -0.00092 -0.00009 -0.00068
S2 0.00062 0.00001 0.00109
S3 -0.00172 0.00344 -0.00201
S4 0.00147 -0.00252 0.00573
S5 0.00068 -0.00042 0.00007
S6 -0.00306 -0.00103 0.00249
S7 0.00153 0.00329 -0.00074
S8 -0.00231 0.00242 0.00178
Se1 0.01495 -0.06872 -0.14155
Se2 -0.00143 0.00142 0.00194
Se3 0.00492 0.00693 0.01476
Se4 -0.00224 -0.00253 0.00582
Se5 -0.00502 0.00094 0.00524
Se6 0.00085 0.00259 -0.00064
Ag1 0.01205 0.02775 0.00562
Ag2 -0.00117 -0.00038 -0.00004
Ag3 0.00179 -0.00007 -0.00074
Ag4 0.00046 -0.00104 -0.00007
Ag5 -0.00176 -0.00078 -0.00262
Ag6 0.01967 -0.00500 0.01022
Ag7 -0.01371 -0.01124 0.02411
Ag8 0.00104 0.00065 0.00183
Ag9 -0.00008 0.00205 -0.00099
Ag10 -0.00012 0.00203 0.00013

Se1 moved by -0.00217 -0.00527 -0.01388; energy -117456.087275
B1 0.00058 -0.00053 0.00094
B2 -0.00103 0.00360 -0.00257
B3 -0.00186 -0.00152 0.00451
B4 -0.00260 0.00138 0.00094
B5 0.00150 0.00169 -0.00077
Al1 0.02390 -0.04352 -0.06351
S1 0.00093 0.00264 -0.00222
S2 0.00010 -0.00010 -0.00139
S3 0.00138 -0.00481 0.00022
S4 0.00263 0.00341 -0.00477
S5 -0.00016 -0.00099 0.00002
S6 0.00206 0.00192 -0.00467
S7 -0.00240 -0.00428 0.00019
S8 0.00170 -0.00459 -0.00111
Se1 -0.01301 0.06674 0.13832
Se2 -0.00140 -0.00252 -0.00281
Se3 0.00097 -0.00559 -0.01531
Se4 0.00151 0.00143 -0.00417
Se5 0.00538 0.00019 -0.00561
Se6 -0.00225 -0.00411 0.00114
Ag1 -0.01231 -0.02842 -0.00637
Ag2 -0.00009 0.00009 -0.00025
Ag3 -0.00197 0.00031 0.00074
Ag4 0.00014 0.00062 -0.00005
Ag5 0.00055 0.00015 0.00105
Ag6 -0.01850 0.00416 -0.00930
Ag7 0.01571 0.01253 -0.02510
Ag8 -0.00210 -0.00043 -0.00038
Ag9 0.00020 0.00066 0.00190
Ag10 0.00043 -0.00008 0.00041

Se2 moved by 0.01500 0.00000 0.00000; energy -117456.087043
B1 0.06111 -0.01367 -0.03966
B2 0.00045 0.00075 0.00223
B3 -0.00083 -0.00045 0.00051
B4 -0.00275 0.00091 -0.00047
B5 -0.00052 -0.00267 0.00083
Al1 0.00026 -0.00019 0.00002
S1 0.00109 0.00207 -0.00180
S2 0.00389 -0.00408 0.00226
S3 -0.00063 -0.00067 -0.00109
S4 0.00228 0.00026 0.00066
S5 0.00268 0.00009 -0.00230
S6 0.00256 -0.01032 -0.00772
S7 -0.00158 -0.00048 -0.00512
S8 0.04147 0.00179 -0.01035
Se1 0.00036 0.00024 -0.00035
Se2 -0.17931 0.00349 0.04220
Se3 0.00736 0.00153 -0.00888
Se4 0.00215 -0.00027 0.00073
Se5 0.00131 0.00078 0.00386
Se6 0.00227 -0.00226 0.00260
Ag1 -0.00003 0.00084 0.00043
Ag2 -0.00034 -0.00040 -0.00057
Ag3 0.05287 0.03070 0.01516
Ag4 -0.00005 -0.01421 0.00367
Ag5 0.00325 -0.00094 0.00167
Ag6 -0.00019 -0.00024 0.00070
Ag7 0.00008 0.00035 0.00002
Ag8 -0.00090 0.00040 0.00075
Ag9 0.00127 0.00630 -0.00002
Ag10 0.00041 0.00032 0.00005

Se2 moved by -0.01500 0.00000 0.00000; energy -117456.087083
B1 -0.06113 0.01320 0.04498
B2 0.00006 0.00083 0.00065
B3 -0.00167 -0.00084 0.00182
B4 0.00089 -0.00025 -0.00053
B5 0.00068 0.00341 -0.00072
Al1 -0.00304 -0.00108 -0.00065
S1 -0.00109 0.00048 -0.00111
S2 -0.00321 0.00410 -0.00260
S3 0.00030 -0.00077 -0.00070
S4 0.00181 0.00064 0.00037
S5 -0.00212 -0.00150 0.00233
S6 -0.00351 0.01126 0.00558
S7 0.00079 -0.00060 0.00446
S8 -0.04291 -0.00393 0.01149
Se1 0.00012 -0.00008 -0.00017
Se2 0.17699 -0.00774 -0.04738
Se3 -0.00148 -0.00032 0.00781
Se4 -0.00285 -0.00083 0.00105
Se5 -0.00085 0.00031 -0.00421
Se6 -0.00362 0.00081 -0.00204
Ag1 0.00030 -0.00037 -0.00117
Ag2 -0.00092 0.00011 0.00025
Ag3 -0.05003 -0.02858 -0.01421
Ag4 0.00048 0.01381 -0.00381
Ag5 -0.00460 0.00030 -0.00341
Ag6 0.00079 -0.00030 0.00007
Ag7 0.00127 0.00025 -0.00022
Ag8 -0.00019 -0.00020 0.00068
Ag9 -0.00115 -0.00375 0.00090
Ag10 -0.00011 0.00161 0.00047

Se2 moved by 0.00343 0.01460 0.00002; energy -117456.087376
B1 0.00515 0.02361 0.00669
B2 0.00209 0.00352 0.00267
B3 -0.00251 -0.00273 0.00590
B4 0.00017 0.00289 -0.00072
B5 -0.00181 -0.00090 -0.00002
Al1 -0.00040 -0.00081 -0.00077
S1 0.00160 0.00298 -0.00148
S2 -0.00263 0.00179 -0.00227
S3 -0.00073 -0.00112 -0.00110
S4 0.00187 0.00020 -0.00055
S5 0.00430 0.00175 -0.00766
S6 -0.01707 0.01946 0.00982
S7 -0.00089 -0.00271 -0.00042
S8 0.01580 -0.00225 -0.00484
Se1 0.00070 0.00154 0.00119
Se2 -0.03774 -0.13002 -0.00867
Se3 0.00372 0.00005 -0.00117
Se4 -0.00011 0.00879 0.00071
Se5 0.00118 0.00103 0.00368
Se6 -0.00264 0.00250 -0.00223
Ag1 -0.00014 -0.00064 -0.00097
Ag2 -0.00019 -0.00054 -0.00058
Ag3 0.03614 0.01501 0.01503
Ag4 -0.01598 0.04365 -0.02329
Ag5 0.00112 -0.00181 -0.00016
Ag6 -0.00018 -0.00053 0.00012
Ag7 0.00298 -0.00026 0.00001
Ag8 -0.00054 0.00026 0.00100
Ag9 0.00790 0.01430 0.00896
Ag10 -0.00115 0.00098 0.00112

Se2 moved by -0.00343 -0.01460 -0.00002; energy -117456.087391
B1 -0.00230 -0.02558 -0.00502
B2 -0.00160 -0.00201 0.00021
B3 -0.00005 0.00152 -0.00358
B4 -0.00210 -0.00228 -0.00025
B5 0.00201 0.00158 0.00009
Al1 -0.00240 -0.00047 0.00017
S1 -0.00160 -0.00047 -0.00143
S2 0.00333 -0.00189 0.00197
S3 0.00040 -0.00030 -0.00070
S4 0.00224 0.00072 0.00156
S5 -0.00389 -0.00320 0.00788
S6 0.01580 -0.01841 -0.01183
S7 0.00010 0.00166 -0.00033
S8 -0.01645 0.00031 0.00551
Se1 -0.00023 -0.00138 -0.00171
Se2 0.03262 0.13160 0.00682
Se3 0.00209 0.00115 0.00023
Se4 -0.00052 -0.00996 0.00099
Se5 -0.00081 0.00008 -0.00414
Se6 0.00131 -0.00392 0.00277
Ag1 0.00042 0.00110 0.00026
Ag2 -0.00107 0.00026 0.00027
Ag3 -0.03464 -0.01447 -0.01446
Ag4 0.01773 -0.04631 0.02453
Ag5 -0.00231 0.00121 -0.00142
Ag6 0.00079 -0.00001 0.00065
Ag7 -0.00160 0.00086 -0.00022
Ag8 -0.00054 -0.00006 0.00045
Ag9 -0.00817 -0.01231 -0.00868
Ag10 0.00146 0.00096 -0.00060

Se2 moved by 0.00217 0.00527 0.01388; energy -117456.087415
B1 -0.03426 0.02400 0.06218
B2 -0.00032 0.00611 0.00092
B3 -0.00153 -0.00243 0.00464
B4 0.00019 0.00101 -0.00276
B5 -0.00038 -0.00194 0.00134
Al1 -0.00039 0.00040 -0.00100
S1 0.00086 0.00238 -0.00175
S2 0.00166 -0.00243 0.00075
S3 0.00047 -0.00238 0.00035
S4 0.00198 0.00048 0.00193
S5 -0.00071 -0.00182 -0.00028
S6 -0.01318 0.01704 0.00533
S7 -0.01145 -0.00102 0.02152
S8 0.00500 -0.00122 -0.00596
Se1 0.00081 0.00190 0.00210
Se2 0.01769 -0.06485 -0.11941
Se3 -0.00113 -0.00047 0.00864
Se4 -0.00109 0.00496 0.00263
Se5 0.00248 0.00148 0.00683
Se6 0.00151 -0.00132 0.00202
Ag1 -0.00004 0.00083 0.00087
Ag2 -0.00049 -0.00083 -0.00108
Ag3 0.02656 0.01622 0.00950
Ag4 -0.00256 -0.00722 -0.00374
Ag5 0.00296 -0.00172 0.00036
Ag6 0.00037 -0.00168 -0.00105
Ag7 0.00233 0.00064 0.00050
Ag8 -0.00024 0.00047 -0.00001
Ag9 0.00392 0.01199 0.00413
Ag10 -0.00100 0.00142 0.00051

Se2 moved by -0.00217 -0.00527 -0.01388; energy -117456.087446
B1 0.03385 -0.02478 -0.05815
B2 0.00079 -0.00448 0.00196
B3 -0.00101 0.00114 -0.00233
B4 -0.00209 -0.00042 0.00177
B5 0.00058 0.00266 -0.00124
Al1 -0.00241 -0.00167 0.00034
S1 -0.00083 0.00017 -0.00117
S2 -0.00094 0.00237 -0.00103
S3 -0.00078 0.00094 -0.00214
S4 0.00211 0.00043 -0.00087
S5 0.00124 0.00042 0.00032
S6 0.01199 -0.01599 -0.00747
S7 0.01028 -0.00005 -0.02163
S8 -0.00554 -0.00093 0.00660
Se1 -0.00032 -0.00173 -0.00259
Se2 -0.01758 0.06274 0.11680
Se3 0.00706 0.00172 -0.00968
Se4 0.00037 -0.00623 -0.00084
Se5 -0.00213 -0.00039 -0.00735
Se6 -0.00289 -0.00007 -0.00156
Ag1 0.00037 -0.00036 -0.00152
Ag2 -0.00078 0.00055 0.00077
Ag3 -0.02586 -0.01552 -0.00953
Ag4 0.00306 0.00711 0.00344
Ag5 -0.00424 0.00111 -0.00197
Ag6 0.00025 0.00113 0.00181
Ag7 -0.00097 -0.00002 -0.00070
Ag8 -0.00083 -0.00029 0.00145
Ag9 -0.00405 -0.01005 -0.00350
Ag10 0.00133 0.00051 0.00001

Se3 moved by 0.01500 0.00000 0.00000; energy -117456.087715
B1 -0.00054 -0.00085 -0.00012
B2 -0.00043 -0.00120 -0.00215
B3 -0.00056 0.00009 -0.00025
B4 -0.00001 0.00197 -0.00079
B5 -0.00011 0.00066 -0.00078
Al1 0.03860 0.00402 0.03715
S1 0.00128 -0.00012 0.00141
S2 0.00115 0.00162 0.00106
S3 0.00585 -0.00444 0.00865
S4 0.00246 0.00102 0.00174
S5 0.00093 -0.00041 0.00116
S6 -0.00011 -0.00016 -0.00040
S7 0.00033 -0.00069 0.00162
S8 0.00173 -0.00132 0.00267
Se1 -0.00102 0.00163 0.00149
Se2 0.00299 -0.00074 -0.00542
Se3 -0.09393 -0.00030 -0.02987
Se4 -0.00087 0.00089 0.00153
Se5 0.02132 -0.00043 0.00120
Se6 0.00073 -0.00119 0.00093
Ag1 0.00011 0.00017 -0.00035
Ag2 -0.00024 0.00151 0.00004
Ag3 -0.00021 -0.00025 -0.00118
Ag4 0.00042 -0.00058 -0.00069
Ag5 0.00624 0.00138 0.00592
Ag6 -0.00102 -0.00223 0.00000
Ag7 0.00058 0.00059 -0.00019
Ag8 0.01234 0.00956 -0.02543
Ag9 -0.00003 0.00147 -0.00005
Ag10 0.00203 -0.01167 0.00105

Se3 moved by -0.01500 0.00000 0.00000; energy -117456.087622
B1 0.00315 -0.00088 0.00204
B2 0.00095 0.00278 0.00502
B3 -0.00193 -0.00139 0.00253
B4 -0.00190 -0.00136 -0.00018
B5 0.00034 0.00007 0.00087
Al1 -0.04342 -0.00574 -0.04043
S1 -0.00126 0.00269 -0.00430
S2 -0.00037 -0.00164 -0.00132
S3 -0.00622 0.00310 -0.01055
S4 0.00163 -0.00012 -0.00072
S5 -0.00040 -0.00101 -0.00109
S6 -0.00090 0.00104 -0.00178
S7 -0.00117 -0.00034 -0.00221
S8 -0.00237 -0.00077 -0.00193
Se1 0.00153 -0.00145 -0.00199
Se2 -0.00585 -0.00034 0.00467
Se3 0.10092 0.00145 0.03220
Se4 0.00016 -0.00208 0.00025
Se5 -0.02095 0.00140 -0.00163
Se6 -0.00213 -0.00021 -0.00043
Ag1 0.00016 0.00029 -0.00033
Ag2 -0.00104 -0.00178 -0.00035
Ag3 0.00008 0.00054 0.00127
Ag4 0.00017 0.00017 0.00056
Ag5 -0.00681 -0.00204 -0.00712
Ag6 0.00167 0.00172 0.00079
Ag7 0.00075 0.00000 -0.00004
Ag8 -0.01307 -0.00912 0.02587
Ag9 0.00015 0.00124 0.00095
Ag10 -0.00186 0.01378 -0.00063

Se3 moved by 0.00343 0.01460 0.00002; energy -117456.087729
B1 0.00044 -0.00093 0.00151
B2 -0.00059 0.00058 0.00472
B3 -0.00152 0.00020 0.00017
B4 0.00044 0.00408 0.00153
B5 -0.00046 0.00026 0.00011
Al1 0.01944 0.00881 0.01755
S1 0.00111 0.00273 -0.00080
S2 0.00050 0.00073 -0.00028
S3 -0.00620 0.00299 -0.00839
S4 0.00384 0.00914 0.00111
S5 0.00046 -0.00071 -0.00036
S6 -0.00013 0.00014 -0.00112
S7 0.00005 0.00067 -0.00178
S8 0.00080 -0.00097 0.00108
Se1 0.00150 0.00123 0.00618
Se2 0.00051 -0.00132 -0.00257
Se3 -0.02063 -0.08766 0.00781
Se4 -0.00045 0.00249 0.00272
Se5 0.00558 -0.00104 0.00123
Se6 0.00105 -0.00106 -0.00117
Ag1 -0.00006 -0.00045 -0.00001
Ag2 -0.00097 -0.00073 -0.00002
Ag3 0.00017 -0.00024 -0.00017
Ag4 0.00040 -0.00033 -0.00069
Ag5 -0.00385 -0.00174 -0.00076
Ag6 -0.00050 -0.00027 0.00132
Ag7 0.00105 0.00106 -0.00049
Ag8 0.00552 0.00549 -0.01203
Ag9 0.00052 0.00143 0.00055
Ag10 -0.00799 0.05543 -0.01693

Se3 moved by -0.00343 -0.01460 -0.00002; energy -117456.087677
B1 0.00217 -0.00081 0.00034
B2 0.00107 0.00097 -0.00190
B3 -0.00099 -0.00152 0.00214
B4 -0.00237 -0.00362 -0.00255
B5 0.00066 0.00050 0.00000
Al1 -0.02225 -0.00987 -0.01820
S1 -0.00106 -0.00019 -0.00210
S2 0.00024 -0.00079 0.00000
S3 0.00588 -0.00444 0.00663
S4 0.00027 -0.00829 -0.00010
S5 0.00007 -0.00072 0.00044
S6 -0.00089 0.00075 -0.00105
S7 -0.00088 -0.00172 0.00122
S8 -0.00146 -0.00112 -0.00037
Se1 -0.00100 -0.00105 -0.00676
Se2 -0.00329 0.00028 0.00172
Se3 0.02564 0.09209 -0.00964
Se4 -0.00021 -0.00357 -0.00089
Se5 -0.00523 0.00217 -0.00163
Se6 -0.00244 -0.00034 0.00164
Ag1 0.00034 0.00091 -0.00069
Ag2 -0.00029 0.00046 -0.00029
Ag3 -0.00030 0.00050 0.00025
Ag4 0.00021 -0.00009 0.00057
Ag5 0.00244 0.00109 -0.00090
Ag6 0.00114 -0.00026 -0.00057
Ag7 0.00028 -0.00047 0.00026
Ag8 -0.00643 -0.00541 0.01327
Ag9 -0.00042 0.00129 0.00037
Ag10 0.00913 -0.05674 0.01878

Se3 moved by 0.00217 0.00527 0.01388; energy -117456.087554
B1 0.00047 -0.00186 0.00045
B2 -0.00007 -0.00066 -0.00109
B3 -0.00008 0.00050 -0.00028
B4 0.00091 0.00190 0.00204
B5 0.00097 0.00038 -0.00096
Al1 0.04841 0.00975 0.05090
S1 0.00112 -0.00045 0.00089
S2 0.00114 0.00082 0.00068
S3 0.00444 -0.00401 0.00351
S4 0.00248 0.00342 0.00041
S5 0.00079 -0.00025 0.00136
S6 -0.00080 -0.00024 -0.00036
S7 0.00053 -0.00038 0.00147
S8 0.00047 -0.00161 0.00289
Se1 0.00566 0.00794 0.01343
Se2 -0.00824 0.00028 0.00850
Se3 -0.03888 -0.01704 -0.10886
Se4 -0.00050 0.00268 0.00211
Se5 0.00439 -0.00014 -0.00237
Se6 -0.00252 -0.00131 0.00224
Ag1 -0.00085 -0.00166 -0.00051
Ag2 -0.00067 0.00024 0.00020
Ag3 0.00051 -0.00031 -0.00060
Ag4 0.00033 -0.00047 -0.00037
Ag5 -0.00125 0.00083 -0.00181
Ag6 -0.00041 0.00210 0.00204
Ag7 0.00117 0.00118 -0.00148
Ag8 -0.01687 -0.00807 0.02769
Ag9 0.00001 0.00149 0.00088
Ag10 -0.00266 0.00493 -0.00299

Se3 moved by -0.00217 -0.00527 -0.01388; energy -117456.087533
B1 0.00209 0.00010 0.00142
B2 0.00056 0.00223 0.00392
B3 -0.00242 -0.00180 0.00258
B4 -0.00280 -0.00129 -0.00298
B5 -0.00075 0.00038 0.00105
Al1 -0.05453 -0.01122 -0.05404
S1 -0.00108 0.00303 -0.00379
S2 -0.00040 -0.00086 -0.00096
S3 -0.00477 0.00259 -0.00526
S4 0.00161 -0.00251 0.00057
S5 -0.00026 -0.00117 -0.00127
S6 -0.00022 0.00113 -0.00182
S7 -0.00137 -0.00066 -0.00202
S8 -0.00111 -0.00050 -0.00214
Se1 -0.00529 -0.00795 -0.01428
Se2 0.00527 -0.00138 -0.00918
Se3 0.04737 0.01764 0.11117
Se4 -0.00019 -0.00373 -0.00033
Se5 -0.00395 0.00130 0.00203
Se6 0.00112 -0.00007 -0.00177
Ag1 0.00113 0.00216 -0.00021
Ag2 -0.00059 -0.00054 -0.00051
Ag3 -0.00062 0.00061 0.00081
Ag4 0.00027 0.00006 0.00025
Ag5 0.00011 -0.00149 0.00019
Ag6 0.00106 -0.00272 -0.00132
Ag7 0.00015 -0.00061 0.00126
Ag8 0.01659 0.00870 -0.02695
Ag9 0.00011 0.00122 0.00005
Ag10 0.00291 -0.00263 0.00353

Se4 moved by 0.01500 0.00000 0.00000; energy -117456.087261
B1 -0.00018 -0.00038 0.00176
B2 0.00121 0.00134 0.00287
B3 0.00170 -0.00308 -0.00410
B4 0.09171 -0.01200 -0.05430
B5 0.00032 0.00009 -0.00152
Al1 -0.00138 0.00019 0.00049
S1 0.00960 0.00140 -0.00056
S2 0.02537 -0.00670 -0.00620
S3 -0.00063 -0.00077 -0.00139
S4 0.00016 0.00023 -0.01091
S5 0.00120 -0.00198 -0.00195
S6 0.00500 -0.00140 0.00089
S7 -0.00046 -0.00077 -0.00037
S8 0.00234 -0.00306 0.00106
Se1 0.00107 0.00058 -0.00265
Se2 0.00110 -0.00091 -0.00146
Se3 0.00238 0.00059 -0.00054
Se4 -0.15229 0.02389 0.05955
Se5 0.00075 -0.00148 0.00023
Se6 -0.00009 -0.00111 0.00069
Ag1 -0.00003 0.00017 -0.00046
Ag2 0.00079 0.00066 -0.00024
Ag3 -0.00196 -0.00176 -0.00082
Ag4 -0.00041 0.00630 0.00291
Ag5 -0.00027 0.00051 -0.00081
Ag6 0.00016 -0.00090 0.00142
Ag7 0.00674 -0.00183 0.01329
Ag8 -0.00047 0.00073 0.00152
Ag9 0.00413 -0.00815 0.00420
Ag10 0.00246 0.00959 -0.00260

Se4 moved by -0.01500 0.00000 0.00000; energy -117456.087297
B1 0.00281 -0.00135 0.00010
B2 -0.00072 0.00020 -0.00001
B3 -0.00406 0.00179 0.00640
B4 -0.08908 0.01200 0.04857
B5 -0.00009 0.00061 0.00156
Al1 -0.00147 -0.00144 -0.00109
S1 -0.00955 0.00119 -0.00229
S2 -0.02408 0.00632 0.00564
S3 0.00031 -0.00066 -0.00041
S4 0.00387 0.00065 0.01193
S5 -0.00069 0.00060 0.00207
S6 -0.00594 0.00224 -0.00307
S7 -0.00038 -0.00027 -0.00021
S8 -0.00302 0.00101 -0.00038
Se1 -0.00057 -0.00042 0.00204
Se2 -0.00390 -0.00016 0.00061
Se3 0.00341 0.00060 -0.00036
Se4 0.14642 -0.02466 -0.05317
Se5 -0.00034 0.00262 -0.00062
Se6 -0.00135 -0.00032 -0.00024
Ag1 0.00029 0.00029 -0.00022
Ag2 -0.00206 -0.00095 -0.00005
Ag3 0.00181 0.00210 0.00090
Ag4 0.00095 -0.00672 -0.00303
Ag5 -0.00091 -0.00115 -0.00076
Ag6 0.00046 0.00036 -0.00065
Ag7 -0.00532 0.00236 -0.01294
Ag8 -0.00059 -0.00054 -0.00007
Ag9 -0.00406 0.01122 -0.00334
Ag10 -0.00216 -0.00753 0.00307

Se4 moved by 0.00343 0.01460 0.00002; energy -117456.087816
B1 0.00256 0.00040 -0.00011
B2 0.00056 0.00091 0.00181
B3 0.00052 0.00220 0.00375
B4 0.01691 0.01935 -0.01706
B5 -0.00153 -0.00129 0.00028
Al1 -0.00231 0.00084 0.00017
S1 0.00423 0.00047 -0.00010
S2 -0.00973 -0.00188 0.00031
S3 0.00010 -0.00052 -0.00071
S4 0.00356 -0.00804 -0.00743
S5 0.00029 0.00015 -0.00020
S6 -0.00320 0.00106 -0.00092
S7 -0.00055 -0.00042 -0.00024
S8 0.00073 0.00233 -0.00068
Se1 0.00118 0.00011 -0.00298
Se2 -0.00060 0.00870 0.00168
Se3 0.00422 0.00324 0.00160
Se4 -0.01010 -0.07673 0.02852
Se5 0.00008 0.00240 -0.00083
Se6 0.00110 0.00104 0.00200
Ag1 -0.00006 -0.00051 0.00004
Ag2 -0.00089 -0.00066 -0.00175
Ag3 -0.00218 0.01574 -0.00859
Ag4 0.00249 0.00675 0.00857
Ag5 -0.00084 -0.00093 -0.00066
Ag6 0.00023 -0.00062 0.00084
Ag7 0.00169 -0.00206 0.00376
Ag8 0.00005 0.00090 0.00083
Ag9 -0.01210 0.01784 -0.00974
Ag10 0.00360 0.00920 -0.00215

Se4 moved by -0.00343 -0.01460 -0.00002; energy -117456.087832
B1 0.00003 -0.00211 0.00197
B2 -0.00006 0.00063 0.00104
B3 -0.00300 -0.00347 -0.00144
B4 -0.01938 -0.01894 0.01645
B5 0.00176 0.00200 -0.00021
Al1 -0.00050 -0.00212 -0.00079
S1 -0.00409 0.00210 -0.00276
S2 0.01038 0.00186 -0.00054
S3 -0.00042 -0.00091 -0.00107
S4 0.00046 0.00878 0.00846
S5 0.00023 -0.00156 0.00030
S6 0.00216 -0.00017 -0.00125
S7 -0.00029 -0.00061 -0.00035
S8 -0.00138 -0.00449 0.00139
Se1 -0.00071 0.00002 0.00244
Se2 -0.00229 -0.00975 -0.00247
Se3 0.00156 -0.00213 -0.00261
Se4 0.01073 0.07600 -0.02804
Se5 0.00030 -0.00127 0.00045
Se6 -0.00246 -0.00245 -0.00147
Ag1 0.00034 0.00097 -0.00071
Ag2 -0.00037 0.00036 0.00146
Ag3 0.00209 -0.01675 0.00957
Ag4 -0.00183 -0.00687 -0.00824
Ag5 -0.00034 0.00028 -0.00092
Ag6 0.00037 0.00008 -0.00006
Ag7 -0.00046 0.00267 -0.00410
Ag8 -0.00112 -0.00069 0.00062
Ag9 0.01149 -0.01434 0.01029
Ag10 -0.00321 -0.00712 0.00261

Se4 moved by 0.00217 0.00527 0.01388; energy -117456.087609
B1 0.00184 -0.00005 -0.00031
B2 -0.00033 -0.00023 -0.00031
B3 -0.00150 0.00095 0.00367
B4 -0.03498 0.01030 0.04858
B5 -0.00082 0.00001 0.00099
Al1 0.00005 -0.00055 -0.00079
S1 0.00172 0.00142 -0.00197
S2 -0.00572 -0.00011 -0.00274
S3 0.00008 -0.00092 0.00029
S4 -0.01507 -0.00623 0.02685
S5 -0.00039 0.00061 0.00246
S6 0.00022 0.00107 0.00046
S7 -0.00085 -0.00012 0.00054
S8 -0.00012 -0.00164 -0.00002
Se1 0.00113 0.00017 0.00355
Se2 -0.00109 0.00268 0.00207
Se3 0.00394 0.00311 0.00082
Se4 0.03686 -0.01218 -0.11594
Se5 0.00122 -0.00156 0.00232
Se6 0.00397 0.00303 0.00668
Ag1 0.00037 -0.00030 -0.00089
Ag2 -0.00038 0.00060 -0.00032
Ag3 -0.00276 -0.00717 0.00140
Ag4 -0.00051 0.00699 0.00238
Ag5 -0.00075 -0.00019 -0.00012
Ag6 0.00088 0.00170 -0.00114
Ag7 0.01655 -0.00405 0.02330
Ag8 -0.00101 0.00037 -0.00036
Ag9 -0.00285 0.00169 -0.00201
Ag10 0.00030 0.00057 0.00058

Se4 moved by -0.00217 -0.00527 -0.01388; energy -117456.087599
B1 0.00076 -0.00170 0.00216
B2 0.00081 0.00178 0.00314
B3 -0.00104 -0.00225 -0.00134
B4 0.03540 -0.00953 -0.05071
B5 0.00102 0.00073 -0.00088
Al1 -0.00287 -0.00073 0.00016
S1 -0.00166 0.00115 -0.00099
S2 0.00629 0.00007 0.00253
S3 -0.00040 -0.00052 -0.00208
S4 0.01955 0.00732 -0.02625
S5 0.00088 -0.00201 -0.00232
S6 -0.00119 -0.00020 -0.00259
S7 0.00002 -0.00092 -0.00113
S8 -0.00059 -0.00044 0.00070
Se1 -0.00066 -0.00003 -0.00400
Se2 -0.00171 -0.00373 -0.00289
Se3 0.00185 -0.00197 -0.00175
Se4 -0.04117 0.01032 0.11705
Se5 -0.00080 0.00266 -0.00269
Se6 -0.00524 -0.00435 -0.00606
Ag1 -0.00009 0.00076 0.00020
Ag2 -0.00092 -0.00088 0.00000
Ag3 0.00262 0.00762 -0.00144
Ag4 0.00107 -0.00687 -0.00226
Ag5 -0.00044 -0.00045 -0.00144
Ag6 -0.00028 -0.00227 0.00192
Ag7 -0.01414 0.00429 -0.02185
Ag8 -0.00005 -0.00015 0.00180
Ag9 0.00301 0.00099 0.00303
Ag10 -0.00002 0.00130 -0.00002

Se5 moved by 0.01500 0.00000 0.00000; energy -117456.087545
B1 0.00112 0.00000 0.00040
B2 0.00037 0.00049 0.00262
B3 -0.00129 -0.00231 0.00156
B4 -0.00130 0.00054 -0.00147
B5 0.00014 0.00166 0.00061
Al1 0.05746 0.02679 -0.01799
S1 0.00141 0.00290 -0.00295
S2 0.00060 -0.00027 -0.00056
S3 0.00112 0.00257 -0.00077
S4 0.00730 -0.00054 0.00107
S5 0.00063 -0.00068 0.00045
S6 -0.00021 0.00109 -0.00170
S7 -0.00130 0.00264 0.00301
S8 -0.00020 -0.00268 0.00047
Se1 0.00779 0.00239 -0.00805
Se2 -0.00034 0.00022 0.00160
Se3 0.02404 0.00126 0.00057
Se4 0.00019 -0.00083 0.00199
Se5 -0.11456 -0.01809 0.01834
Se6 0.00015 -0.00108 -0.00025
Ag1 0.00067 0.00062 -0.00076
Ag2 0.00264 -0.01236 -0.00296
Ag3 -0.00023 0.00040 0.00061
Ag4 0.00008 -0.00020 -0.00040
Ag5 0.00020 -0.00528 -0.01445
Ag6 0.00983 0.00295 0.00461
Ag7 0.00020 -0.00108 0.00072
Ag8 -0.00182 -0.00071 0.00407
Ag9 0.00386 -0.00218 0.01030
Ag10 0.00147 0.00175 -0.00068

Se5 moved by -0.01500 0.00000 0.00000; energy -117456.087551
B1 0.00148 -0.00173 0.00145
B2 0.00013 0.00108 0.00022
B3 -0.00120 0.00099 0.00076
B4 -0.00061 0.00008 0.00046
B5 0.00007 -0.00093 -0.00051
Al1 -0.05681 -0.02584 0.01605
S1 -0.00135 -0.00032 0.00003
S2 0.00013 0.00017 0.00027
S3 -0.00147 -0.00398 -0.00101
S4 -0.00321 0.00138 -0.00002
S5 -0.00010 -0.00072 -0.00036
S6 -0.00081 -0.00020 -0.00048
S7 0.00049 -0.00368 -0.00357
S8 -0.00047 0.00060 0.00024
Se1 -0.00725 -0.00225 0.00731
Se2 -0.00250 -0.00131 -0.00245
Se3 -0.01824 0.00007 -0.00140
Se4 -0.00090 -0.00035 -0.00022
Se5 0.11240 0.01750 -0.01717
Se6 -0.00153 -0.00032 0.00075
Ag1 -0.00038 -0.00016 0.00006
Ag2 -0.00391 0.01175 0.00259
Ag3 0.00011 -0.00011 -0.00053
Ag4 0.00053 -0.00021 0.00029
Ag5 -0.00140 0.00476 0.01309
Ag6 -0.01011 -0.00393 -0.00430
Ag7 0.00114 0.00166 -0.00093
Ag8 0.00074 0.00098 -0.00267
Ag9 -0.00379 0.00485 -0.00916
Ag10 -0.00116 0.00017 0.00120

Se5 moved by 0.00343 0.01460 0.00002; energy -117456.087751
B1 0.00175 0.00082 0.00038
B2 0.00192 -0.00049 0.00551
B3 -0.00153 -0.00113 -0.00034
B4 0.00071 -0.00004 0.00032
B5 0.00056 0.00047 0.00055
Al1 0.03989 0.02565 -0.01050
S1 0.00141 0.00304 -0.00299
S2 -0.00032 0.00387 0.00208
S3 0.00303 0.01153 -0.00497
S4 0.00244 0.00403 0.00061
S5 0.00054 -0.00032 -0.00078
S6 -0.00084 0.00094 -0.00135
S7 -0.00095 0.00330 0.00554
S8 -0.00034 -0.00067 -0.00115
Se1 -0.00020 -0.00037 -0.00089
Se2 -0.00093 0.00005 0.00082
Se3 0.00689 -0.00066 -0.00030
Se4 -0.00222 0.00166 -0.00163
Se5 -0.04427 -0.07908 0.00184
Se6 -0.00116 -0.00088 -0.00014
Ag1 0.00036 0.00062 -0.00007
Ag2 -0.01043 0.01637 -0.00080
Ag3 -0.00043 -0.00023 0.00032
Ag4 0.00067 -0.00011 0.00078
Ag5 -0.00590 0.00673 0.01324
Ag6 0.00759 0.00005 0.00232
Ag7 0.00096 0.00043 0.00051
Ag8 0.00262 -0.00045 0.00030
Ag9 -0.00210 0.00266 -0.00873
Ag10 0.00027 0.00220 -0.00048

Se5 moved by -0.00343 -0.01460 -0.00002; energy -117456.087734
B1 0.00084 -0.00258 0.00150
B2 -0.00138 0.00206 -0.00261
B3 -0.00097 -0.00016 0.00264
B4 -0.00260 0.00063 -0.00127
B5 -0.00035 0.00025 -0.00044
Al1 -0.04060 -0.02624 0.00913
S1 -0.00142 -0.00048 0.00012
S2 0.00105 -0.00388 -0.00237
S3 -0.00327 -0.01287 0.00309
S4 0.00160 -0.00319 0.00042
S5 -0.00001 -0.00109 0.00085
S6 -0.00018 -0.00006 -0.00082
S7 0.00008 -0.00434 -0.00626
S8 -0.00035 -0.00143 0.00184
Se1 0.00066 0.00050 0.00040
Se2 -0.00189 -0.00115 -0.00169
Se3 -0.00099 0.00186 -0.00056
Se4 0.00153 -0.00285 0.00342
Se5 0.04215 0.08058 -0.00164
Se6 -0.00023 -0.00052 0.00063
Ag1 -0.00008 -0.00016 -0.00062
Ag2 0.00993 -0.01789 0.00041
Ag3 0.00031 0.00051 -0.00023
Ag4 -0.00006 -0.00031 -0.00090
Ag5 0.00452 -0.00739 -0.01449
Ag6 -0.00727 -0.00061 -0.00166
Ag7 0.00037 0.00017 -0.00074
Ag8 -0.00367 0.00065 0.00113
Ag9 0.00220 0.00022 0.00974
Ag10 0.00006 -0.00025 0.00098

Se5 moved by 0.00217 0.00527 0.01388; energy -117456.087705
B1 0.00343 0.00104 -0.00080
B2 0.00049 -0.00021 0.00354
B3 -0.00165 0.00144 0.00001
B4 -0.00013 0.00052 0.00022
B5 -0.00047 -0.00048 -0.00133
Al1 0.00240 0.00157 0.00858
S1 -0.00129 -0.00083 0.00123
S2 -0.00031 0.00253 0.00190
S3 -0.00076 0.00173 -0.00314
S4 0.00295 0.00116 -0.00012
S5 0.00068 0.00022 0.00070
S6 -0.00098 -0.00042 -0.00037
S7 -0.00083 0.00495 0.00771
S8 -0.00101 0.00032 0.00129
Se1 -0.00757 0.00074 0.00547
Se2 0.00261 0.00258 0.00564
Se3 0.00694 0.00125 -0.00316
Se4 -0.00060 -0.00049 0.00277
Se5 -0.00530 -0.03145 -0.08768
Se6 -0.00022 -0.00133 0.00080
Ag1 0.00003 0.00011 -0.00031
Ag2 -0.00424 0.00347 0.00068
Ag3 -0.00086 -0.00011 -0.00004
Ag4 0.00000 0.00010 -0.00095
Ag5 -0.01524 0.02075 0.03175
Ag6 0.01168 0.00152 0.00632
Ag7 0.00046 0.00097 -0.00146
Ag8 -0.00201 0.00096 0.00193
Ag9 0.01202 -0.01352 0.01855
Ag10 -0.00022 0.00090 0.00027

Se5 moved by -0.00217 -0.00527 -0.01388; energy -117456.087715
B1 -0.00080 -0.00279 0.00266
B2 0.00002 0.00178 -0.00070
B3 -0.00085 -0.00273 0.00230
B4 -0.00176 0.00010 -0.00120
B5 0.00068 0.00120 0.00143
Al1 -0.00567 -0.00299 -0.00899
S1 0.00129 0.00337 -0.00411
S2 0.00102 -0.00253 -0.00217
S3 0.00041 -0.00322 0.00134
S4 0.00113 -0.00026 0.00116
S5 -0.00016 -0.00164 -0.00063
S6 -0.00004 0.00130 -0.00181
S7 -0.00006 -0.00615 -0.00848
S8 0.00028 -0.00238 -0.00056
Se1 0.00808 -0.00060 -0.00599
Se2 -0.00534 -0.00361 -0.00638
Se3 -0.00113 -0.00003 0.00222
Se4 -0.00010 -0.00068 -0.00096
Se5 0.00719 0.03256 0.08466
Se6 -0.00115 -0.00007 -0.00030
Ag1 0.00025 0.00035 -0.00039
Ag2 0.00303 -0.00380 -0.00090
Ag3 0.00072 0.00039 0.00014
Ag4 0.00061 -0.00051 0.00085
Ag5 0.01297 -0.02024 -0.03171
Ag6 -0.01158 -0.00219 -0.00564
Ag7 0.00088 -0.00038 0.00123
Ag8 0.00094 -0.00077 -0.00047
Ag9 -0.01139 0.01548 -0.01682
Ag10 0.00056 0.00103 0.00023

Se6 moved by 0.01500 0.00000 0.00000; energy -117456.087220
B1 -0.00018 0.00011 -0.00052
B2 0.00264 -0.00373 -0.00460
B3 -0.00063 0.00047 0.00154
B4 0.00019 0.00004 -0.00101
B5 0.06314 0.00713 -0.03367
Al1 -0.00214 -0.00042 -0.00063
S1 0.00369 -0.00102 -0.01185
S2 -0.00025 0.00054 -0.00089
S3 0.00193 -0.00096 0.00008
S4 0.00203 0.00150 0.00192
S5 0.03967 -0.00297 -0.00373
S6 0.00051 -0.00135 -0.00159
S7 0.00263 -0.00018 -0.00037
S8 0.00500 0.01000 -0.00973
Se1 0.00267 0.00459 -0.00069
Se2 0.00152 -0.00324 0.00250
Se3 0.00431 0.00207 -0.00322
Se4 0.00028 0.00109 0.00512
Se5 0.00105 -0.00013 0.00045
Se6 -0.15710 0.00269 0.03766
Ag1 0.00510 -0.02053 -0.00745
Ag2 -0.00068 -0.00001 -0.00038
Ag3 -0.00018 -0.00125 0.00056
Ag4 0.01887 0.00049 0.01911
Ag5 -0.00060 -0.00049 0.00003
Ag6 0.00050 -0.00055 0.00024
Ag7 0.00281 0.00779 0.00393
Ag8 0.00349 -0.00369 0.00652
Ag9 -0.00083 0.00144 0.00016
Ag10 0.00058 0.00057 0.00053

Se6 moved by -0.01500 0.00000 0.00000; energy -117456.087257
B1 0.00278 -0.00186 0.00241
B2 -0.00211 0.00531 0.00745
B3 -0.00186 -0.00176 0.00077
B4 -0.00208 0.00055 0.00004
B5 -0.05912 -0.00565 0.03027
Al1 -0.00069 -0.00084 0.00002
S1 -0.00370 0.00355 0.00882
S2 0.00096 -0.00062 0.00058
S3 -0.00235 -0.00049 -0.00185
S4 0.00206 -0.00062 -0.00093
S5 -0.03845 0.00145 0.00360
S6 -0.00156 0.00226 -0.00058
S7 -0.00357 -0.00086 -0.00021
S8 -0.00570 -0.01204 0.01029
Se1 -0.00217 -0.00449 0.00015
Se2 -0.00437 0.00220 -0.00340
Se3 0.00146 -0.00086 0.00228
Se4 -0.00098 -0.00226 -0.00336
Se5 -0.00063 0.00123 -0.00081
Se6 0.15246 -0.00505 -0.03199
Ag1 -0.00478 0.02149 0.00686
Ag2 -0.00058 -0.00027 0.00007
Ag3 0.00005 0.00151 -0.00047
Ag4 -0.01926 -0.00088 -0.02031
Ag5 -0.00058 -0.00014 -0.00159
Ag6 0.00012 0.00001 0.00051
Ag7 -0.00144 -0.00739 -0.00421
Ag8 -0.00457 0.00387 -0.00512
Ag9 0.00094 0.00126 0.00074
Ag10 -0.00026 0.00137 -0.00001

Se6 moved by 0.00343 0.01460 0.00002; energy -117456.087541
B1 -0.00206 -0.00194 -0.00378
B2 0.00053 0.00087 0.00243
B3 -0.00225 -0.00020 0.00122
B4 0.00111 0.00106 -0.00167
B5 0.01990 0.02468 -0.01434
Al1 -0.00056 -0.00029 -0.00093
S1 -0.00243 -0.00081 0.00101
S2 -0.00003 0.00076 -0.00065
S3 0.00058 -0.00040 -0.00163
S4 0.00200 0.00074 0.00299
S5 0.00313 -0.00498 -0.00094
S6 -0.00225 0.00646 0.00107
S7 0.00052 0.00055 0.00099
S8 0.01646 0.01402 -0.01561
Se1 0.00272 0.01070 -0.00075
Se2 -0.00222 0.00239 -0.00152
Se3 0.00273 0.00067 -0.00154
Se4 -0.00058 0.00162 0.00510
Se5 0.00003 0.00031 -0.00061
Se6 -0.03166 -0.10938 0.02979
Ag1 -0.01532 0.03446 0.00410
Ag2 -0.00085 0.00002 0.00048
Ag3 -0.00001 0.00005 -0.00157
Ag4 0.00673 -0.00520 0.00350
Ag5 -0.00032 -0.00048 0.00070
Ag6 0.00033 0.00037 0.00031
Ag7 0.00730 0.01223 0.00907
Ag8 -0.00372 0.00885 -0.01789
Ag9 0.00010 0.00175 0.00050
Ag10 0.00010 0.00112 0.00016

Se6 moved by -0.00343 -0.01460 -0.00002; energy -117456.087570
B1 0.00470 0.00023 0.00557
B2 -0.00002 0.00064 0.00048
B3 -0.00022 -0.00113 0.00107
B4 -0.00302 -0.00044 0.00072
B5 -0.01940 -0.02407 0.01409
Al1 -0.00223 -0.00096 0.00031
S1 0.00235 0.00339 -0.00381
S2 0.00076 -0.00085 0.00036
S3 -0.00095 -0.00101 -0.00017
S4 0.00210 0.00016 -0.00198
S5 -0.00281 0.00358 0.00106
S6 0.00135 -0.00576 -0.00330
S7 -0.00134 -0.00158 -0.00156
S8 -0.01682 -0.01587 0.01592
Se1 -0.00230 -0.01057 0.00030
Se2 -0.00059 -0.00349 0.00068
Se3 0.00303 0.00050 0.00068
Se4 -0.00011 -0.00281 -0.00335
Se5 0.00039 0.00080 0.00025
Se6 0.03141 0.10700 -0.02881
Ag1 0.01438 -0.03222 -0.00456
Ag2 -0.00041 -0.00030 -0.00078
Ag3 -0.00012 0.00027 0.00162
Ag4 -0.00603 0.00496 -0.00351
Ag5 -0.00086 -0.00016 -0.00227
Ag6 0.00029 -0.00091 0.00046
Ag7 -0.00646 -0.01263 -0.00993
Ag8 0.00270 -0.00859 0.01969
Ag9 0.00002 0.00098 0.00041
Ag10 0.00021 0.00083 0.00035

Se6 moved by 0.00217 0.00527 0.01388; energy -117456.087527
B1 0.00063 -0.00186 0.00418
B2 -0.00025 -0.00018 0.00159
B3 -0.00323 -0.00367 0.00240
B4 0.00050 0.00306 -0.00510
B5 -0.01591 0.00209 0.03985
Al1 -0.00079 0.00027 -0.00170
S1 -0.01451 0.00600 0.01707
S2 0.00151 0.00020 0.00080
S3 -0.00135 -0.00071 -0.00053
S4 0.00290 0.00343 0.00892
S5 0.00437 -0.00211 -0.00333
S6 -0.00224 0.00501 -0.00033
S7 -0.00108 0.00032 -0.00057
S8 -0.00417 -0.00578 -0.00252
Se1 -0.00014 0.00299 -0.00070
Se2 0.00060 -0.00251 0.00191
Se3 0.00354 -0.00079 0.00146
Se4 0.00002 0.00183 0.00834
Se5 -0.00027 0.00017 0.00041
Se6 0.01067 -0.01851 -0.11997
Ag1 -0.00700 0.01417 0.00225
Ag2 -0.00077 -0.00021 -0.00010
Ag3 -0.00054 -0.00081 -0.00003
Ag4 0.01831 -0.00320 0.01507
Ag5 -0.00081 -0.00047 -0.00098
Ag6 0.00000 -0.00092 0.00020
Ag7 0.00591 0.01387 0.00643
Ag8 0.00393 -0.01475 0.02621
Ag9 0.00086 0.00223 -0.00057
Ag10 -0.00069 0.00086 -0.00067

Se6 moved by -0.00217 -0.00527 -0.01388; energy -117456.087526
B1 0.00200 0.00015 -0.00232
B2 0.00077 0.00177 0.00135
B3 0.00079 0.00236 -0.00015
B4 -0.00242 -0.00242 0.00414
B5 0.01702 -0.00111 -0.04030
Al1 -0.00202 -0.00150 0.00107
S1 0.01486 -0.00353 -0.02041
S2 -0.00079 -0.00030 -0.00109
S3 0.00097 -0.00072 -0.00127
S4 0.00124 -0.00240 -0.00777
S5 -0.00401 0.00068 0.00338
S6 0.00128 -0.00423 -0.00184
S7 0.00023 -0.00138 -0.00003
S8 0.00339 0.00358 0.00337
Se1 0.00066 -0.00278 0.00012
Se2 -0.00347 0.00147 -0.00277
Se3 0.00222 0.00194 -0.00233
Se4 -0.00074 -0.00306 -0.00666
Se5 0.00068 0.00095 -0.00079
Se6 -0.01162 0.01819 0.12113
Ag1 0.00700 -0.01348 -0.00302
Ag2 -0.00049 -0.00008 -0.00020
Ag3 0.00042 0.00109 0.00012
Ag4 -0.01875 0.00307 -0.01582
Ag5 -0.00037 -0.00015 -0.00061
Ag6 0.00061 0.00036 0.00056
Ag7 -0.00486 -0.01413 -0.00685
Ag8 -0.00484 0.01410 -0.02368
Ag9 -0.00076 0.00046 0.00148
Ag10 0.00100 0.00107 0.00116

Ag1 moved by 0.01500 0.00000 0.00000; energy -117456.088073
B1 0.00534 -0.00280 0.00735
B2 -0.00106 0.00976 0.00129
B3 -0.00112 -0.00080 0.00151
B4 -0.00062 0.00004 0.00045
B5 0.00352 -0.00013 -0.00192
Al1 -0.00368 0.00046 0.00255
S1 -0.00050 0.00153 -0.00117
S2 0.00020 0.00009 -0.00035
S3 0.00173 -0.00070 -0.00323
S4 0.00247 0.00020 0.00193
S5 0.00097 -0.00186 -0.00040
S6 -0.00093 0.00077 -0.00175
S7 0.02216 -0.00610 -0.00134
S8 0.00085 -0.00233 -0.00232
Se1 0.00776 0.02211 0.00345
Se2 -0.00157 -0.00079 -0.00055
Se3 0.00286 0.00039 -0.00145
Se4 -0.00051 -0.00075 0.00123
Se5 0.00073 0.00067 -0.00042
Se6 0.00425 -0.01728 -0.00191
Ag1 -0.04326 -0.00472 0.00528
Ag2 -0.00115 -0.00028 -0.00403
Ag3 -0.00069 0.00169 -0.00428
Ag4 -0.00054 0.00054 -0.00015
Ag5 -0.00030 -0.00037 -0.00064
Ag6 0.00230 -0.00136 -0.00020
Ag7 0.00058 -0.00066 -0.00145
Ag8 -0.00008 -0.00017 0.00177
Ag9 0.00010 0.00179 0.00044
Ag10 0.00018 0.00105 0.00031

Ag1 moved by -0.01500 0.00000 0.00000; energy -117456.088056
B1 -0.00282 0.00108 -0.00548
B2 0.00154 -0.00816 0.00154
B3 -0.00139 -0.00050 0.00079
B4 -0.00127 0.00057 -0.00141
B5 -0.00328 0.00076 0.00201
Al1 0.00084 -0.00172 -0.00314
S1 0.00052 0.00103 -0.00175
S2 0.00052 -0.00017 0.00006
S3 -0.00207 -0.00083 0.00152
S4 0.00163 0.00070 -0.00085
S5 -0.00044 0.00042 0.00043
S6 -0.00009 0.00013 -0.00041
S7 -0.02532 0.00521 0.00091
S8 -0.00152 0.00025 0.00293
Se1 -0.00736 -0.02151 -0.00394
Se2 -0.00124 -0.00029 -0.00035
Se3 0.00292 0.00079 0.00053
Se4 -0.00019 -0.00041 0.00056
Se5 -0.00032 0.00046 0.00006
Se6 -0.00564 0.01553 0.00232
Ag1 0.04606 0.00511 -0.00600
Ag2 -0.00009 0.00001 0.00375
Ag3 0.00052 -0.00140 0.00434
Ag4 0.00116 -0.00099 0.00000
Ag5 -0.00088 -0.00026 -0.00093
Ag6 -0.00167 0.00081 0.00097
Ag7 0.00074 0.00123 0.00122
Ag8 -0.00099 0.00037 -0.00033
Ag9 0.00000 0.00092 0.00047
Ag10 0.00014 0.00089 0.00019

Ag1 moved by 0.00343 0.01460 0.00002; energy -117456.087774
B1 0.00137 -0.00120 0.00196
B2 0.00011 0.00184 0.00129
B3 -0.00085 -0.00014 0.00092
B4 -0.00069 0.00014 -0.00022
B5 -0.00319 -0.00240 0.00263
Al1 -0.00462 0.00224 0.00399
S1 0.00053 0.00105 -0.00258
S2 0.00035 -0.00009 -0.00015
S3 0.00155 -0.00004 -0.00359
S4 0.00198 0.00026 0.00115
S5 0.00235 0.00032 0.00035
S6 -0.00072 0.00003 -0.00100
S7 0.00272 -0.00487 -0.00141
S8 0.00072 -0.00131 -0.00068
Se1 0.02633 0.04894 0.01096
Se2 -0.00085 -0.00160 0.00048
Se3 0.00282 -0.00011 -0.00243
Se4 -0.00044 -0.00134 0.00069
Se5 0.00070 0.00089 -0.00053
Se6 -0.01943 0.03283 0.00288
Ag1 -0.01639 -0.08249 -0.00972
Ag2 -0.00080 -0.00105 -0.00109
Ag3 0.00073 0.00231 -0.00744
Ag4 0.00210 0.00138 0.00311
Ag5 -0.00045 -0.00026 -0.00054
Ag6 0.00225 -0.00135 0.00130
Ag7 0.00213 0.00247 -0.00104
Ag8 -0.00053 0.00153 -0.00037
Ag9 -0.00006 0.00129 0.00070
Ag10 0.00027 0.00073 0.00036

Ag1 moved by -0.00343 -0.01460 -0.00002; energy -117456.087777
B1 0.00125 -0.00054 -0.00015
B2 0.00045 -0.00033 0.00153
B3 -0.00165 -0.00117 0.00139
B4 -0.00121 0.00048 -0.00075
B5 0.00340 0.00313 -0.00253
Al1 0.00185 -0.00352 -0.00463
S1 -0.00051 0.00151 -0.00033
S2 0.00037 0.00000 -0.00014
S3 -0.00193 -0.00139 0.00189
S4 0.00212 0.00064 -0.00012
S5 -0.00189 -0.00176 -0.00028
S6 -0.00031 0.00086 -0.00118
S7 -0.00341 0.00392 0.00083
S8 -0.00138 -0.00078 0.00137
Se1 -0.02413 -0.04545 -0.01049
Se2 -0.00196 0.00054 -0.00131
Se3 0.00296 0.00131 0.00152
Se4 -0.00026 0.00019 0.00108
Se5 -0.00029 0.00024 0.00018
Se6 0.01924 -0.03596 -0.00268
Ag1 0.01361 0.08132 0.00867
Ag2 -0.00045 0.00078 0.00076
Ag3 -0.00083 -0.00197 0.00733
Ag4 -0.00157 -0.00190 -0.00339
Ag5 -0.00073 -0.00038 -0.00104
Ag6 -0.00163 0.00082 -0.00053
Ag7 -0.00079 -0.00187 0.00082
Ag8 -0.00054 -0.00135 0.00181
Ag9 0.00017 0.00142 0.00022
Ag10 0.00004 0.00121 0.00015

Ag1 moved by 0.00217 0.00527 0.01388; energy -117456.088029
B1 0.00498 -0.00201 -0.00053
B2 -0.00040 0.00148 -0.00064
B3 -0.00112 -0.00045 0.00133
B4 -0.00126 -0.00016 0.00244
B5 -0.00070 0.00201 0.00064
Al1 -0.00197 0.00056 0.00296
S1 -0.00021 0.00118 -0.00128
S2 -0.00008 0.00011 -0.00077
S3 -0.00009 -0.00219 -0.00043
S4 0.00460 -0.00025 0.00050
S5 0.00185 -0.00001 0.00116
S6 -0.00070 0.00022 -0.00117
S7 -0.00013 -0.00298 0.00005
S8 -0.00228 -0.00117 0.00177
Se1 0.01420 0.02872 0.00554
Se2 -0.00050 -0.00168 0.00123
Se3 0.00286 0.00065 -0.00148
Se4 -0.00050 -0.00048 0.00016
Se5 0.00003 0.00105 -0.00034
Se6 -0.01381 0.01617 0.00271
Ag1 -0.00323 -0.04002 -0.03760
Ag2 -0.00402 -0.00037 0.01149
Ag3 -0.00231 -0.00584 0.00974
Ag4 0.00195 0.00174 0.00165
Ag5 -0.00035 -0.00018 -0.00039
Ag6 0.00195 -0.00034 0.00084
Ag7 0.00131 0.00085 -0.00130
Ag8 -0.00041 0.00029 0.00000
Ag9 0.00035 0.00193 0.00106
Ag10 -0.00003 0.00115 0.00067

Ag1 moved by -0.00217 -0.00527 -0.01388; energy -117456.088040
B1 -0.00241 0.00029 0.00243
B2 0.00090 0.00012 0.00350
B3 -0.00138 -0.00086 0.00099
B4 -0.00066 0.00076 -0.00337
B5 0.00088 -0.00135 -0.00048
Al1 -0.00077 -0.00183 -0.00365
S1 0.00023 0.00138 -0.00165
S2 0.00080 -0.00019 0.00046
S3 -0.00023 0.00077 -0.00137
S4 -0.00042 0.00113 0.00054
S5 -0.00135 -0.00143 -0.00109
S6 -0.00032 0.00065 -0.00101
S7 -0.00063 0.00190 -0.00061
S8 0.00161 -0.00089 -0.00110
Se1 -0.01321 -0.02738 -0.00600
Se2 -0.00235 0.00064 -0.00213
Se3 0.00293 0.00054 0.00061
Se4 -0.00020 -0.00067 0.00161
Se5 0.00037 0.00009 0.00002
Se6 0.01276 -0.01794 -0.00206
Ag1 0.00271 0.03949 0.03644
Ag2 0.00248 0.00005 -0.01096
Ag3 0.00236 0.00645 -0.01014
Ag4 -0.00141 -0.00231 -0.00189
Ag5 -0.00085 -0.00046 -0.00119
Ag6 -0.00133 -0.00019 -0.00009
Ag7 0.00004 -0.00026 0.00109
Ag8 -0.00067 -0.00009 0.00142
Ag9 -0.00025 0.00078 -0.00015
Ag10 0.00034 0.00079 -0.00016

Ag2 moved by 0.01500 0.00000 0.00000; energy -117456.087979
B1 0.00154 -0.00113 0.00249
B2 0.00231 -0.00025 0.00570
B3 -0.00164 0.00034 0.00150
B4 0.00237 -0.00276 0.00923
B5 0.00090 0.00001 0.00008
Al1 -0.00594 0.00326 -0.00088
S1 -0.00002 0.00106 -0.00160
S2 -0.00084 0.00064 -0.00237
S3 0.00479 0.00585 0.00139
S4 0.04323 -0.01030 -0.00171
S5 -0.00060 -0.00081 -0.00153
S6 -0.00051 0.00047 -0.00185
S7 0.00034 0.00033 0.00119
S8 -0.00040 -0.00084 -0.00003
Se1 0.00138 -0.00015 -0.00094
Se2 -0.00111 -0.00015 -0.00045
Se3 0.00329 0.00016 -0.00040
Se4 0.00107 -0.00120 0.00123
Se5 0.00351 -0.01057 -0.00033
Se6 -0.00073 -0.00092 0.00019
Ag1 -0.00040 0.00018 -0.00378
Ag2 -0.05592 0.01184 -0.00677
Ag3 -0.00011 -0.00015 0.00022
Ag4 0.00004 0.00008 0.00024
Ag5 -0.00007 -0.00090 -0.00148
Ag6 0.00249 0.00172 -0.00069
Ag7 0.00087 0.00022 0.00012
Ag8 0.00007 -0.00101 0.00053
Ag9 -0.00118 0.00216 -0.00156
Ag10 0.00127 0.00280 0.00228

Ag2 moved by -0.01500 0.00000 0.00000; energy -117456.088015
B1 0.00107 -0.00061 -0.00066
B2 -0.00183 0.00178 -0.00288
B3 -0.00087 -0.00166 0.00081
B4 -0.00416 0.00337 -0.01025
B5 -0.00069 0.00071 0.00002
Al1 0.00319 -0.00456 0.00026
S1 0.00005 0.00151 -0.00131
S2 0.00158 -0.00075 0.00211
S3 -0.00523 -0.00763 -0.00331
S4 -0.03588 0.01045 0.00290
S5 0.00114 -0.00061 0.00161
S6 -0.00051 0.00041 -0.00031
S7 -0.00120 -0.00138 -0.00186
S8 -0.00028 -0.00125 0.00072
Se1 -0.00090 0.00035 0.00040
Se2 -0.00169 -0.00093 -0.00038
Se3 0.00250 0.00104 -0.00052
Se4 -0.00178 0.00001 0.00064
Se5 -0.00304 0.01187 0.00002
Se6 -0.00063 -0.00049 0.00032
Ag1 0.00066 0.00028 0.00305
Ag2 0.05126 -0.01108 0.00651
Ag3 -0.00001 0.00043 -0.00013
Ag4 0.00056 -0.00050 -0.00036
Ag5 -0.00111 0.00028 -0.00008
Ag6 -0.00187 -0.00229 0.00147
Ag7 0.00045 0.00036 -0.00036
Ag8 -0.00114 0.00121 0.00091
Ag9 0.00131 0.00052 0.00244
Ag10 -0.00095 -0.00085 -0.00176

Ag2 moved by 0.00343 0.01460 0.00002; energy -117456.088145
B1 0.00132 -0.00068 0.00149
B2 0.00276 -0.00379 0.00864
B3 -0.00143 -0.00077 0.00106
B4 -0.00238 -0.00015 0.00135
B5 0.00092 -0.00034 0.00040
Al1 -0.00077 0.00876 -0.00403
S1 -0.00015 0.00141 -0.00207
S2 0.00037 -0.00043 -0.00111
S3 0.01147 0.01092 0.00284
S4 0.00116 -0.00276 -0.00173
S5 -0.00104 -0.00032 -0.00265
S6 -0.00034 0.00045 -0.00124
S7 -0.00055 0.00072 -0.00114
S8 -0.00039 -0.00106 0.00045
Se1 0.00048 -0.00026 -0.00057
Se2 -0.00159 -0.00079 -0.00098
Se3 0.00459 -0.00047 0.00008
Se4 0.00077 -0.00142 0.00187
Se5 -0.01116 0.01851 -0.00210
Se6 -0.00057 -0.00063 0.00010
Ag1 -0.00014 -0.00066 -0.00095
Ag2 -0.00064 -0.03428 -0.01294
Ag3 0.00005 0.00036 -0.00011
Ag4 0.00008 -0.00042 0.00013
Ag5 -0.00164 0.00047 0.00087
Ag6 -0.00037 -0.00064 -0.00008
Ag7 0.00058 0.00053 -0.00082
Ag8 -0.00213 0.00111 0.00032
Ag9 0.00026 0.00523 0.01205
Ag10 0.00049 0.00139 0.00086

Ag2 moved by -0.00343 -0.01460 -0.00002; energy -117456.088152
B1 0.00128 -0.00108 0.00039
B2 -0.00228 0.00534 -0.00581
B3 -0.00107 -0.00053 0.00125
B4 0.00045 0.00076 -0.00227
B5 -0.00070 0.00107 -0.00030
Al1 -0.00208 -0.00995 0.00340
S1 0.00017 0.00115 -0.00086
S2 0.00034 0.00033 0.00080
S3 -0.01273 -0.01368 -0.00520
S4 0.00253 0.00377 0.00272
S5 0.00156 -0.00110 0.00272
S6 -0.00068 0.00044 -0.00094
S7 -0.00029 -0.00174 0.00052
S8 -0.00031 -0.00102 0.00023
Se1 0.00001 0.00042 0.00000
Se2 -0.00122 -0.00028 0.00014
Se3 0.00120 0.00167 -0.00101
Se4 -0.00145 0.00024 -0.00011
Se5 0.01083 -0.01614 0.00176
Se6 -0.00081 -0.00079 0.00041
Ag1 0.00039 0.00112 0.00030
Ag2 0.00157 0.03381 0.01287
Ag3 -0.00017 -0.00008 0.00020
Ag4 0.00052 0.00001 -0.00025
Ag5 0.00046 -0.00111 -0.00243
Ag6 0.00100 0.00010 0.00084
Ag7 0.00076 0.00006 0.00059
Ag8 0.00106 -0.00091 0.00112
Ag9 -0.00018 -0.00243 -0.01076
Ag10 -0.00017 0.00055 -0.00034

Ag2 moved by 0.00217 0.00527 0.01388; energy -117456.088052
B1 0.00118 -0.00164 0.00319
B2 0.00359 0.00288 0.00657
B3 -0.00117 -0.00102 0.00165
B4 0.00381 -0.00120 -0.00031
B5 0.00029 0.00044 0.00091
Al1 -0.00122 0.00422 -0.00313
S1 -0.00036 0.00138 -0.00166
S2 0.00034 0.00025 0.00034
S3 0.00822 0.00639 0.00436
S4 0.00276 -0.00289 0.00118
S5 0.00007 -0.00144 -0.00191
S6 -0.00076 0.00052 -0.00164
S7 0.00206 -0.00006 0.00051
S8 -0.00058 -0.00087 -0.00054
Se1 0.00025 -0.00029 -0.00020
Se2 -0.00183 -0.00093 -0.00137
Se3 0.00371 0.00027 0.00003
Se4 0.00006 -0.00245 0.00171
Se5 -0.00616 0.00620 0.00027
Se6 -0.00085 -0.00005 0.00002
Ag1 -0.00345 -0.00012 0.01060
Ag2 -0.01017 -0.02256 -0.03958
Ag3 0.00009 -0.00027 0.00038
Ag4 0.00031 0.00015 0.00070
Ag5 -0.00088 -0.00001 -0.00051
Ag6 0.00049 -0.00021 -0.00054
Ag7 0.00119 0.00030 0.00129
Ag8 -0.00162 0.00057 0.00034
Ag9 -0.00025 0.01082 0.01673
Ag10 0.00090 0.00164 0.00059

Ag2 moved by -0.00217 -0.00527 -0.01388; energy -117456.088060
B1 0.00143 -0.00008 -0.00136
B2 -0.00317 -0.00149 -0.00375
B3 -0.00132 -0.00029 0.00064
B4 -0.00566 0.00179 -0.00071
B5 -0.00007 0.00027 -0.00082
Al1 -0.00163 -0.00547 0.00251
S1 0.00036 0.00119 -0.00125
S2 0.00039 -0.00034 -0.00060
S3 -0.00900 -0.00850 -0.00635
S4 0.00120 0.00386 -0.00020
S5 0.00043 0.00003 0.00197
S6 -0.00027 0.00037 -0.00053
S7 -0.00300 -0.00094 -0.00115
S8 -0.00010 -0.00120 0.00123
Se1 0.00023 0.00041 -0.00033
Se2 -0.00098 -0.00016 0.00054
Se3 0.00207 0.00093 -0.00095
Se4 -0.00074 0.00123 0.00011
Se5 0.00649 -0.00496 -0.00068
Se6 -0.00051 -0.00138 0.00047
Ag1 0.00401 0.00063 -0.01213
Ag2 0.00957 0.02212 0.03925
Ag3 -0.00022 0.00055 -0.00030
Ag4 0.00030 -0.00056 -0.00081
Ag5 -0.00031 -0.00062 -0.00109
Ag6 0.00013 -0.00033 0.00132
Ag7 0.00015 0.00028 -0.00149
Ag8 0.00055 -0.00037 0.00111
Ag9 0.00026 -0.00727 -0.01455
Ag10 -0.00058 0.00030 -0.00009

Ag3 moved by 0.01500 0.00000 0.00000; energy -117456.087741
B1 0.00828 0.00193 -0.00048
B2 0.00025 0.00097 0.00172
B3 -0.00072 -0.00106 0.00151
B4 -0.00132 0.00079 -0.00072
B5 -0.00206 -0.00375 0.00153
Al1 -0.00125 -0.00094 -0.00007
S1 0.00005 0.00187 -0.00176
S2 0.00090 0.00043 -0.00054
S3 -0.00011 -0.00070 -0.00098
S4 0.00202 0.00080 0.00089
S5 -0.00044 0.00046 -0.00038
S6 0.00085 -0.00049 -0.00106
S7 -0.00101 -0.00085 -0.00032
S8 0.02664 -0.01969 0.00684
Se1 -0.00046 0.00062 0.00166
Se2 0.04853 0.02282 0.01031
Se3 0.00275 0.00087 0.00006
Se4 -0.00224 -0.00245 -0.00098
Se5 0.00003 0.00021 -0.00088
Se6 -0.00081 -0.00063 -0.00027
Ag1 -0.00045 0.00117 -0.00314
Ag2 -0.00068 -0.00001 -0.00003
Ag3 -0.08746 -0.02226 -0.01831
Ag4 0.00045 0.00186 -0.00074
Ag5 0.00046 0.00008 -0.00283
Ag6 0.00025 -0.00016 0.00036
Ag7 0.00769 0.01314 0.00578
Ag8 -0.00060 -0.00001 0.00088
Ag9 0.00032 0.00370 0.00175
Ag10 0.00013 0.00128 0.00019

Ag3 moved by -0.01500 0.00000 0.00000; energy -117456.087737
B1 -0.00577 -0.00386 0.00227
B2 0.00026 0.00060 0.00113
B3 -0.00177 -0.00024 0.00079
B4 -0.00056 -0.00019 -0.00028
B5 0.00229 0.00450 -0.00144
Al1 -0.00155 -0.00033 -0.00055
S1 -0.00003 0.00069 -0.00116
S2 -0.00016 -0.00050 0.00023
S3 -0.00021 -0.00074 -0.00081
S4 0.00206 0.00012 0.00017
S5 0.00097 -0.00189 0.00047
S6 -0.00185 0.00140 -0.00112
S7 0.00015 -0.00020 -0.00026
S8 -0.02559 0.01632 -0.00564
Se1 0.00091 -0.00047 -0.00220
Se2 -0.05437 -0.02573 -0.01187
Se3 0.00304 0.00032 -0.00100
Se4 0.00153 0.00106 0.00291
Se5 0.00038 0.00089 0.00052
Se6 -0.00057 -0.00079 0.00079
Ag1 0.00075 -0.00072 0.00244
Ag2 -0.00058 -0.00026 -0.00029
Ag3 0.08851 0.02551 0.01837
Ag4 0.00016 -0.00226 0.00063
Ag5 -0.00162 -0.00073 0.00121
Ag6 0.00037 -0.00038 0.00040
Ag7 -0.00622 -0.01205 -0.00578
Ag8 -0.00048 0.00020 0.00056
Ag9 -0.00022 -0.00095 -0.00082
Ag10 0.00019 0.00066 0.00032

Ag3 moved by 0.00343 0.01460 0.00002; energy -117456.087906
B1 0.00120 -0.00501 -0.00324
B2 0.00008 0.00137 0.00104
B3 0.00002 -0.00063 0.00100
B4 0.00323 -0.00092 -0.00182
B5 0.00126 0.00298 -0.00112
Al1 -0.00152 0.00031 0.00083
S1 -0.00063 0.00082 -0.00136
S2 -0.00053 0.00026 -0.00041
S3 -0.00016 -0.00108 -0.00076
S4 0.00065 0.00115 0.00264
S5 0.00057 -0.00166 0.00070
S6 0.00115 0.00032 -0.00128
S7 0.00009 -0.00068 0.00062
S8 -0.01345 0.00256 0.00031
Se1 0.00021 -0.00122 0.00051
Se2 0.03843 0.01285 0.01109
Se3 0.00248 0.00038 -0.00067
Se4 -0.00264 0.01638 -0.01389
Se5 0.00041 0.00005 -0.00049
Se6 -0.00205 -0.00051 -0.00072
Ag1 0.00147 0.00223 -0.00822
Ag2 -0.00092 0.00018 -0.00062
Ag3 -0.04318 -0.05786 0.00015
Ag4 0.00031 0.00342 0.00006
Ag5 -0.00044 -0.00044 0.00065
Ag6 0.00082 -0.00029 0.00033
Ag7 0.01391 0.01896 0.01252
Ag8 -0.00082 -0.00005 0.00098
Ag9 -0.00101 0.00447 0.00119
Ag10 0.00105 0.00166 -0.00001

Ag3 moved by -0.00343 -0.01460 -0.00002; energy -117456.087913
B1 0.00141 0.00332 0.00514
B2 0.00043 0.00019 0.00183
B3 -0.00251 -0.00066 0.00130
B4 -0.00517 0.00158 0.00084
B5 -0.00103 -0.00228 0.00123
Al1 -0.00128 -0.00161 -0.00144
S1 0.00065 0.00173 -0.00154
S2 0.00126 -0.00036 0.00012
S3 -0.00016 -0.00035 -0.00104
S4 0.00346 -0.00026 -0.00165
S5 -0.00005 0.00025 -0.00063
S6 -0.00213 0.00057 -0.00088
S7 -0.00096 -0.00036 -0.00121
S8 0.01280 -0.00459 0.00038
Se1 0.00025 0.00135 -0.00100
Se2 -0.04280 -0.01419 -0.01234
Se3 0.00331 0.00082 -0.00027
Se4 0.00199 -0.01621 0.01466
Se5 -0.00001 0.00107 0.00011
Se6 0.00069 -0.00096 0.00126
Ag1 -0.00125 -0.00178 0.00778
Ag2 -0.00033 -0.00046 0.00032
Ag3 0.04359 0.05585 0.00027
Ag4 0.00029 -0.00385 -0.00017
Ag5 -0.00074 -0.00020 -0.00223
Ag6 -0.00021 -0.00026 0.00044
Ag7 -0.01162 -0.01712 -0.01199
Ag8 -0.00025 0.00025 0.00046
Ag9 0.00113 -0.00176 -0.00026
Ag10 -0.00076 0.00028 0.00052

Ag3 moved by 0.00217 0.00527 0.01388; energy -117456.088131
B1 0.00173 -0.00372 -0.00122
B2 0.00009 0.00069 0.00157
B3 -0.00051 -0.00043 0.00032
B4 -0.00111 -0.00050 0.00162
B5 0.00046 0.00054 0.00027
Al1 -0.00176 0.00156 0.00338
S1 -0.00008 0.00144 -0.00116
S2 -0.00017 -0.00027 0.00024
S3 -0.00018 -0.00087 -0.00135
S4 0.00155 0.00012 -0.00040
S5 0.00036 -0.00091 0.00054
S6 0.00080 0.00005 -0.00067
S7 -0.00083 -0.00035 0.00058
S8 0.00197 -0.00372 -0.00226
Se1 0.00119 -0.00124 -0.00037
Se2 0.02964 0.01648 0.00787
Se3 0.00162 0.00058 -0.00110
Se4 -0.00206 -0.00327 0.00040
Se5 0.00080 0.00050 -0.00057
Se6 -0.00072 -0.00225 0.00034
Ag1 -0.00349 -0.00527 0.00972
Ag2 -0.00058 -0.00020 0.00007
Ag3 -0.03793 -0.01796 -0.02616
Ag4 -0.00002 0.00088 -0.00096
Ag5 -0.00094 -0.00023 -0.00041
Ag6 0.00112 -0.00065 0.00124
Ag7 0.00975 0.01595 0.00573
Ag8 -0.00093 0.00009 0.00143
Ag9 0.00058 0.00146 0.00087
Ag10 -0.00033 0.00148 0.00044

Ag3 moved by -0.00217 -0.00527 -0.01388; energy -117456.088132
B1 0.00087 0.00190 0.00300
B2 0.00040 0.00086 0.00126
B3 -0.00198 -0.00087 0.00199
B4 -0.00084 0.00115 -0.00256
B5 -0.00021 0.00023 -0.00020
Al1 -0.00116 -0.00279 -0.00399
S1 0.00010 0.00111 -0.00175
S2 0.00090 0.00019 -0.00054
S3 -0.00013 -0.00058 -0.00043
S4 0.00257 0.00078 0.00138
S5 0.00017 -0.00052 -0.00043
S6 -0.00181 0.00085 -0.00151
S7 -0.00003 -0.00070 -0.00115
S8 -0.00279 0.00165 0.00295
Se1 -0.00067 0.00141 -0.00005
Se2 -0.03320 -0.01792 -0.00852
Se3 0.00421 0.00057 0.00008
Se4 0.00144 0.00206 0.00145
Se5 -0.00039 0.00063 0.00017
Se6 -0.00067 0.00083 0.00018
Ag1 0.00357 0.00536 -0.00990
Ag2 -0.00068 -0.00008 -0.00037
Ag3 0.03818 0.01815 0.02538
Ag4 0.00063 -0.00127 0.00084
Ag5 -0.00020 -0.00041 -0.00114
Ag6 -0.00049 0.00009 -0.00047
Ag7 -0.00787 -0.01451 -0.00580
Ag8 -0.00012 0.00012 0.00000
Ag9 -0.00045 0.00127 0.00008
Ag10 0.00064 0.00044 0.00009

Ag4 moved by 0.01500 0.00000 0.00000; energy -117456.088029
B1 0.00251 -0.00403 0.00231
B2 -0.00290 -0.00360 -0.00504
B3 -0.00101 -0.00122 0.00107
B4 -0.00170 -0.00102 -0.00011
B5 0.00888 -0.00046 0.00128
Al1 -0.00227 0.00004 -0.00067
S1 0.00193 0.00144 -0.00186
S2 0.00059 0.00008 -0.00005
S3 0.00121 -0.00060 0.00021
S4 0.00222 0.00029 -0.00016
S5 0.01207 0.00730 -0.00623
S6 -0.00023 0.00018 -0.00130
S7 0.00060 -0.00030 -0.00082
S8 -0.00137 -0.00030 0.00013
Se1 0.00067 -0.00011 -0.00009
Se2 -0.00155 -0.01781 0.00310
Se3 0.00302 0.00066 -0.00047
Se4 -0.00102 0.00183 -0.00074
Se5 -0.00002 0.00098 -0.00064
Se6 0.01890 0.00135 0.01705
Ag1 -0.00071 0.00232 0.00082
Ag2 -0.00089 -0.00031 -0.00005
Ag3 0.00008 0.00012 -0.00032
Ag4 -0.04970 0.02860 -0.02386
Ag5 -0.00027 -0.00040 -0.00063
Ag6 0.00052 -0.00028 0.00026
Ag7 0.00478 -0.01600 0.00132
Ag8 -0.00040 -0.00146 0.00207
Ag9 0.00602 0.00149 0.01280
Ag10 0.00004 0.00124 0.00063

Ag4 moved by -0.01500 0.00000 0.00000; energy -117456.088021
B1 0.00010 0.00232 -0.00044
B2 0.00341 0.00516 0.00790
B3 -0.00151 -0.00011 0.00126
B4 -0.00022 0.00163 -0.00088
B5 -0.00867 0.00119 -0.00102
Al1 -0.00055 -0.00132 0.00004
S1 -0.00190 0.00111 -0.00109
S2 0.00012 -0.00016 -0.00025
S3 -0.00154 -0.00083 -0.00199
S4 0.00189 0.00063 0.00119
S5 -0.01249 -0.00901 0.00697
S6 -0.00078 0.00071 -0.00086
S7 -0.00145 -0.00072 0.00026
S8 0.00070 -0.00178 0.00055
Se1 -0.00020 0.00025 -0.00043
Se2 -0.00102 0.01667 -0.00401
Se3 0.00277 0.00053 -0.00044
Se4 0.00035 -0.00293 0.00256
Se5 0.00043 0.00013 0.00027
Se6 -0.01923 -0.00278 -0.01549
Ag1 0.00098 -0.00184 -0.00149
Ag2 -0.00037 0.00003 -0.00027
Ag3 -0.00021 0.00017 0.00041
Ag4 0.05007 -0.02836 0.02238
Ag5 -0.00091 -0.00023 -0.00095
Ag6 0.00009 -0.00027 0.00050
Ag7 -0.00346 0.01624 -0.00150
Ag8 -0.00066 0.00166 -0.00064
Ag9 -0.00604 0.00124 -0.01237
Ag10 0.00029 0.00070 -0.00016

Ag4 moved by 0.00343 0.01460 0.00002; energy -117456.087885
B1 -0.00324 0.00212 0.00509
B2 -0.00239 -0.00229 0.00033
B3 -0.00196 -0.00044 0.00078
B4 -0.00680 -0.00185 0.00204
B5 0.00242 0.00008 0.00181
Al1 -0.00168 -0.00066 -0.00040
S1 -0.00002 0.00101 -0.00148
S2 0.00186 -0.00036 0.00004
S3 0.00048 -0.00026 -0.00058
S4 0.00310 0.00109 -0.00150
S5 0.00641 0.00201 -0.00290
S6 0.00065 -0.00031 -0.00127
S7 -0.00124 0.00128 -0.00028
S8 0.00039 -0.00083 0.00018
Se1 0.00048 0.00026 -0.00118
Se2 -0.01566 0.04480 -0.02400
Se3 0.00255 0.00058 -0.00068
Se4 0.00580 0.00515 0.00460
Se5 0.00016 0.00075 -0.00001
Se6 0.00425 -0.00556 0.00251
Ag1 0.00071 0.00223 0.00140
Ag2 -0.00041 -0.00046 0.00031
Ag3 0.00198 0.00329 -0.00043
Ag4 0.01689 -0.07436 0.02017
Ag5 -0.00114 -0.00033 -0.00125
Ag6 0.00013 -0.00046 0.00059
Ag7 -0.01501 0.02644 -0.00901
Ag8 -0.00037 -0.00028 0.00141
Ag9 0.00186 -0.00342 0.00304
Ag10 -0.00021 0.00074 0.00068

Ag4 moved by -0.00343 -0.01460 -0.00002; energy -117456.087891
B1 0.00582 -0.00383 -0.00327
B2 0.00285 0.00383 0.00251
B3 -0.00055 -0.00087 0.00153
B4 0.00494 0.00246 -0.00301
B5 -0.00219 0.00064 -0.00174
Al1 -0.00114 -0.00062 -0.00021
S1 0.00004 0.00157 -0.00144
S2 -0.00114 0.00028 -0.00032
S3 -0.00079 -0.00117 -0.00121
S4 0.00099 -0.00020 0.00253
S5 -0.00610 -0.00335 0.00319
S6 -0.00168 0.00120 -0.00088
S7 0.00037 -0.00233 -0.00026
S8 -0.00104 -0.00123 0.00053
Se1 -0.00002 -0.00014 0.00071
Se2 0.01175 -0.04368 0.02182
Se3 0.00323 0.00062 -0.00025
Se4 -0.00658 -0.00659 -0.00321
Se5 0.00025 0.00036 -0.00037
Se6 -0.00584 0.00397 -0.00212
Ag1 -0.00039 -0.00166 -0.00204
Ag2 -0.00085 0.00018 -0.00062
Ag3 -0.00210 -0.00302 0.00051
Ag4 -0.01576 0.07340 -0.01930
Ag5 -0.00004 -0.00031 -0.00033
Ag6 0.00049 -0.00009 0.00017
Ag7 0.01738 -0.02732 0.00925
Ag8 -0.00070 0.00048 0.00003
Ag9 -0.00170 0.00623 -0.00204
Ag10 0.00055 0.00119 -0.00019

Ag4 moved by 0.00217 0.00527 0.01388; energy -117456.088175
B1 0.00081 0.00088 -0.00048
B2 0.00054 0.00189 0.00510
B3 -0.00198 -0.00092 0.00067
B4 -0.00675 -0.00176 0.00348
B5 0.00140 0.00128 -0.00503
Al1 -0.00173 -0.00158 0.00081
S1 0.00011 0.00219 -0.00057
S2 0.00174 -0.00024 0.00024
S3 -0.00009 -0.00066 -0.00115
S4 0.00279 0.00062 -0.00271
S5 -0.00767 -0.00367 0.00113
S6 -0.00108 0.00132 -0.00029
S7 -0.00243 0.00158 0.00105
S8 -0.00061 -0.00147 0.00103
Se1 0.00033 -0.00013 -0.00050
Se2 -0.00286 -0.00934 -0.00354
Se3 0.00221 0.00014 -0.00058
Se4 0.00458 0.00880 0.00121
Se5 -0.00015 0.00152 -0.00132
Se6 0.02102 -0.00339 0.01535
Ag1 0.00024 0.00427 0.00100
Ag2 -0.00029 -0.00015 0.00068
Ag3 0.00005 0.00154 -0.00104
Ag4 -0.01838 -0.00107 -0.02883
Ag5 -0.00053 -0.00034 -0.00097
Ag6 0.00037 -0.00046 0.00071
Ag7 -0.00317 0.00063 -0.00652
Ag8 -0.00073 -0.00097 0.00243
Ag9 0.01212 -0.00100 0.01857
Ag10 0.00013 0.00052 0.00008

Ag4 moved by -0.00217 -0.00527 -0.01388; energy -117456.088175
B1 0.00179 -0.00263 0.00231
B2 0.00000 -0.00034 -0.00228
B3 -0.00053 -0.00038 0.00165
B4 0.00488 0.00240 -0.00450
B5 -0.00118 -0.00054 0.00514
Al1 -0.00108 0.00030 -0.00143
S1 -0.00010 0.00037 -0.00234
S2 -0.00103 0.00015 -0.00055
S3 -0.00023 -0.00078 -0.00058
S4 0.00131 0.00029 0.00376
S5 0.00813 0.00226 -0.00115
S6 0.00008 -0.00043 -0.00188
S7 0.00151 -0.00255 -0.00157
S8 -0.00007 -0.00061 -0.00035
Se1 0.00014 0.00026 -0.00001
Se2 0.00015 0.00790 0.00294
Se3 0.00359 0.00107 -0.00034
Se4 -0.00529 -0.01042 0.00040
Se5 0.00055 -0.00042 0.00097
Se6 -0.02143 0.00172 -0.01426
Ag1 0.00008 -0.00361 -0.00159
Ag2 -0.00097 -0.00013 -0.00100
Ag3 -0.00018 -0.00126 0.00114
Ag4 0.01883 0.00113 0.02921
Ag5 -0.00066 -0.00029 -0.00060
Ag6 0.00024 -0.00009 0.00005
Ag7 0.00450 0.00012 0.00636
Ag8 -0.00035 0.00118 -0.00099
Ag9 -0.01284 0.00391 -0.01888
Ag10 0.00019 0.00141 0.00039

Ag5 moved by 0.01500 0.00000 0.00000; energy -117456.088252
B1 -0.00063 -0.00038 0.00497
B2 0.00024 0.00101 0.00229
B3 -0.00071 0.00041 0.00246
B4 -0.00343 0.00075 -0.00165
B5 0.00004 0.00051 0.00006
Al1 0.00409 0.00123 0.00352
S1 -0.00113 0.00123 -0.00262
S2 0.00292 0.01019 -0.00038
S3 -0.00122 -0.00032 -0.00220
S4 0.00248 0.00000 0.00096
S5 0.00039 -0.00079 -0.00005
S6 -0.00058 0.00021 -0.00136
S7 0.00041 0.00016 0.00014
S8 -0.00096 -0.00049 -0.00569
Se1 -0.00056 -0.00051 -0.00117
Se2 0.00256 0.00029 0.00260
Se3 0.00910 -0.00411 -0.00055
Se4 -0.00003 -0.00090 0.00080
Se5 0.00104 -0.00505 -0.01360
Se6 -0.00070 -0.00042 -0.00009
Ag1 0.00043 0.00031 -0.00014
Ag2 -0.00011 -0.00133 -0.00009
Ag3 0.00099 0.00006 -0.00049
Ag4 0.00063 -0.00085 0.00021
Ag5 -0.01904 0.00142 0.00687
Ag6 -0.00058 0.00029 0.00129
Ag7 0.00054 0.00019 -0.00013
Ag8 -0.00162 -0.00029 0.00236
Ag9 0.00476 -0.00597 0.00217
Ag10 0.00068 0.00315 -0.00048

Ag5 moved by -0.01500 0.00000 0.00000; energy -117456.088268
B1 0.00316 -0.00135 -0.00308
B2 0.00027 0.00055 0.00056
B3 -0.00178 -0.00169 -0.00020
B4 0.00155 -0.00018 0.00068
B5 0.00017 0.00027 0.00002
Al1 -0.00697 -0.00257 -0.00421
S1 0.00117 0.00135 -0.00029
S2 -0.00228 -0.01014 0.00014
S3 0.00091 -0.00111 0.00043
S4 0.00162 0.00091 0.00007
S5 0.00014 -0.00063 0.00013
S6 -0.00044 0.00068 -0.00081
S7 -0.00122 -0.00119 -0.00072
S8 0.00041 -0.00161 0.00634
Se1 0.00107 0.00067 0.00063
Se2 -0.00528 -0.00137 -0.00332
Se3 -0.00395 0.00541 -0.00068
Se4 -0.00067 -0.00024 0.00098
Se5 -0.00057 0.00602 0.01295
Se6 -0.00069 -0.00098 0.00059
Ag1 -0.00015 0.00016 -0.00053
Ag2 -0.00115 0.00107 -0.00023
Ag3 -0.00109 0.00023 0.00058
Ag4 -0.00002 0.00042 -0.00032
Ag5 0.01814 -0.00167 -0.00791
Ag6 0.00120 -0.00084 -0.00053
Ag7 0.00079 0.00039 -0.00009
Ag8 0.00056 0.00048 -0.00095
Ag9 -0.00445 0.00831 -0.00123
Ag10 -0.00045 -0.00135 0.00099

Ag5 moved by 0.00343 0.01460 0.00002; energy -117456.088094
B1 -0.00064 -0.00222 0.00272
B2 0.00005 0.00122 0.00135
B3 0.00026 0.00237 0.00786
B4 -0.00724 0.00550 -0.00347
B5 0.00046 0.00120 -0.00101
Al1 -0.00287 -0.00211 -0.00043
S1 0.00099 0.00384 -0.00718
S2 0.01167 0.02510 -0.00444
S3 -0.00023 -0.00033 -0.00089
S4 0.00330 -0.00021 0.00174
S5 0.00048 -0.00100 -0.00001
S6 -0.00092 0.00074 -0.00260
S7 0.00030 -0.00039 -0.00023
S8 -0.00037 -0.00249 0.00217
Se1 0.00120 -0.00010 -0.00113
Se2 -0.00110 -0.00173 -0.00061
Se3 0.00607 -0.00228 0.00121
Se4 0.00053 -0.00144 0.00119
Se5 -0.00444 0.00749 0.01590
Se6 -0.00086 -0.00077 0.00008
Ag1 0.00015 0.00032 -0.00017
Ag2 -0.00109 0.00052 -0.00008
Ag3 0.00056 -0.00009 0.00005
Ag4 0.00029 -0.00034 -0.00002
Ag5 -0.00383 -0.04072 -0.01304
Ag6 0.00082 0.00039 0.00099
Ag7 0.00071 -0.00004 0.00011
Ag8 -0.00026 -0.00051 0.00156
Ag9 -0.00495 0.00626 -0.00179
Ag10 0.00095 0.00182 0.00014

Ag5 moved by -0.00343 -0.01460 -0.00002; energy -117456.088117
B1 0.00325 0.00045 -0.00090
B2 0.00046 0.00034 0.00149
B3 -0.00277 -0.00367 -0.00558
B4 0.00539 -0.00491 0.00249
B5 -0.00024 -0.00043 0.00119
Al1 0.00006 0.00083 -0.00016
S1 -0.00100 -0.00136 0.00440
S2 -0.01027 -0.02304 0.00417
S3 -0.00008 -0.00111 -0.00090
S4 0.00079 0.00115 -0.00074
S5 0.00004 -0.00043 0.00009
S6 -0.00010 0.00016 0.00043
S7 -0.00115 -0.00066 -0.00036
S8 -0.00033 0.00033 -0.00165
Se1 -0.00073 0.00026 0.00060
Se2 -0.00170 0.00063 -0.00021
Se3 -0.00025 0.00352 -0.00212
Se4 -0.00124 0.00030 0.00060
Se5 0.00499 -0.00639 -0.01654
Se6 -0.00052 -0.00066 0.00043
Ag1 0.00013 0.00015 -0.00052
Ag2 -0.00017 -0.00079 -0.00023
Ag3 -0.00069 0.00037 0.00005
Ag4 0.00031 -0.00007 -0.00010
Ag5 0.00167 0.03834 0.01169
Ag6 -0.00020 -0.00093 -0.00023
Ag7 0.00062 0.00063 -0.00033
Ag8 -0.00080 0.00071 -0.00013
Ag9 0.00534 -0.00374 0.00274
Ag10 -0.00078 0.00001 0.00033

Ag5 moved by 0.00217 0.00527 0.01388; energy -117456.087889
B1 0.00518 0.00076 0.00713
B2 0.00074 0.00071 0.00299
B3 -0.00059 0.00095 0.00273
B4 -0.00318 0.00233 -0.00284
B5 -0.00045 -0.00536 0.00127
Al1 -0.00372 -0.00247 0.00300
S1 -0.00015 0.00054 -0.00289
S2 0.00587 0.01123 -0.00331
S3 -0.00038 0.00026 -0.00239
S4 0.00261 -0.00043 0.00155
S5 -0.00026 -0.00049 -0.00091
S6 -0.00099 -0.00011 -0.00144
S7 -0.00142 -0.00003 -0.00170
S8 -0.00416 -0.00375 0.03003
Se1 0.00132 -0.00040 -0.00244
Se2 0.00137 -0.00088 0.00050
Se3 0.01030 -0.00205 -0.00127
Se4 -0.00003 -0.00078 0.00160
Se5 -0.01359 0.01830 0.03158
Se6 0.00000 0.00052 -0.00060
Ag1 0.00030 0.00048 0.00003
Ag2 -0.00141 0.00174 -0.00039
Ag3 -0.00166 0.00186 -0.00001
Ag4 0.00047 -0.00077 -0.00006
Ag5 0.00374 -0.02715 -0.06287
Ag6 0.00140 0.00131 0.00209
Ag7 0.00034 -0.00004 0.00014
Ag8 -0.00039 -0.00134 0.00224
Ag9 -0.00189 0.00273 -0.00307
Ag10 0.00067 0.00233 -0.00071

Ag5 moved by -0.00217 -0.00527 -0.01388; energy -117456.087916
B1 -0.00258 -0.00251 -0.00513
B2 -0.00023 0.00086 -0.00014
B3 -0.00190 -0.00221 -0.00040
B4 0.00126 -0.00171 0.00185
B5 0.00067 0.00609 -0.00115
Al1 0.00092 0.00118 -0.00362
S1 0.00017 0.00204 -0.00004
S2 -0.00509 -0.01117 0.00282
S3 0.00007 -0.00169 0.00060
S4 0.00149 0.00134 -0.00052
S5 0.00079 -0.00094 0.00100
S6 -0.00003 0.00099 -0.00075
S7 0.00061 -0.00101 0.00114
S8 0.00319 0.00132 -0.02737
Se1 -0.00082 0.00055 0.00191
Se2 -0.00403 -0.00022 -0.00129
Se3 -0.00484 0.00333 0.00039
Se4 -0.00066 -0.00038 0.00017
Se5 0.01518 -0.01828 -0.03364
Se6 -0.00138 -0.00195 0.00112
Ag1 -0.00002 -0.00001 -0.00072
Ag2 0.00015 -0.00202 0.00008
Ag3 0.00150 -0.00157 0.00012
Ag4 0.00014 0.00035 -0.00006
Ag5 -0.00564 0.02773 0.06097
Ag6 -0.00080 -0.00188 -0.00136
Ag7 0.00100 0.00063 -0.00036
Ag8 -0.00067 0.00157 -0.00083
Ag9 0.00199 0.00000 0.00399
Ag10 -0.00041 -0.00045 0.00123

Ag6 moved by 0.01500 0.00000 0.00000; energy -117456.087983
B1 0.00020 0.00030 -0.00150
B2 -0.00042 -0.00237 0.00248
B3 -0.00168 -0.00079 0.00117
B4 -0.00278 0.00022 -0.00380
B5 -0.00019 0.00076 0.00021
Al1 0.00584 -0.00235 -0.00638
S1 0.00026 0.00140 -0.00184
S2 0.00093 -0.00038 0.00021
S3 -0.00056 -0.00001 -0.00061
S4 0.00855 0.01010 0.00013
S5 0.00037 0.00037 0.00044
S6 -0.00020 0.00042 -0.00098
S7 0.00681 -0.00773 -0.01067
S8 -0.00004 -0.00117 0.00066
Se1 0.02837 -0.01018 0.01926
Se2 -0.00189 -0.00092 -0.00013
Se3 0.00155 0.00008 -0.00083
Se4 -0.00050 -0.00062 0.00155
Se5 0.01064 0.00610 0.00911
Se6 -0.00050 -0.00073 -0.00009
Ag1 0.00212 0.00175 0.00053
Ag2 0.00155 -0.00138 0.00018
Ag3 -0.00012 0.00068 0.00072
Ag4 0.00051 -0.00044 0.00007
Ag5 -0.00148 0.00042 0.00027
Ag6 -0.05568 0.00494 -0.00913
Ag7 -0.00006 -0.00031 0.00108
Ag8 -0.00228 0.00127 0.00042
Ag9 0.00040 0.00061 0.00210
Ag10 0.00029 -0.00005 -0.00461

Ag6 moved by -0.01500 0.00000 0.00000; energy -117456.087970
B1 0.00241 -0.00206 0.00335
B2 0.00092 0.00395 0.00036
B3 -0.00082 -0.00052 0.00115
B4 0.00088 0.00039 0.00284
B5 0.00040 -0.00003 -0.00011
Al1 -0.00868 0.00110 0.00573
S1 -0.00024 0.00117 -0.00107
S2 -0.00021 0.00030 -0.00051
S3 0.00024 -0.00144 -0.00118
S4 -0.00458 -0.00957 0.00107
S5 0.00016 -0.00178 -0.00036
S6 -0.00082 0.00047 -0.00120
S7 -0.00744 0.00630 0.00960
S8 -0.00066 -0.00091 0.00003
Se1 -0.02951 0.01109 -0.02106
Se2 -0.00091 -0.00016 -0.00071
Se3 0.00424 0.00113 -0.00006
Se4 -0.00020 -0.00055 0.00022
Se5 -0.00930 -0.00447 -0.00891
Se6 -0.00088 -0.00068 0.00061
Ag1 -0.00186 -0.00129 -0.00124
Ag2 -0.00282 0.00105 -0.00046
Ag3 0.00000 -0.00040 -0.00062
Ag4 0.00009 0.00003 -0.00019
Ag5 0.00030 -0.00104 -0.00182
Ag6 0.05697 -0.00598 0.01082
Ag7 0.00139 0.00089 -0.00131
Ag8 0.00119 -0.00110 0.00101
Ag9 -0.00029 0.00210 -0.00116
Ag10 0.00005 0.00200 0.00519

Ag6 moved by 0.00343 0.01460 0.00002; energy -117456.088216
B1 0.00216 -0.00172 0.00280
B2 -0.00043 0.00398 0.00111
B3 -0.00129 -0.00081 0.00076
B4 -0.00399 0.00008 -0.00693
B5 0.00018 0.00010 0.00057
Al1 -0.00145 0.00302 -0.00284
S1 0.00002 0.00152 -0.00166
S2 0.00102 -0.00044 0.00060
S3 0.00002 -0.00208 -0.00006
S4 0.00982 0.01059 0.00162
S5 -0.00011 -0.00113 -0.00036
S6 -0.00028 0.00017 -0.00119
S7 -0.00266 0.00005 0.00147
S8 -0.00048 -0.00110 -0.00010
Se1 -0.00104 -0.00077 0.00021
Se2 -0.00148 -0.00089 -0.00173
Se3 0.00062 0.00093 0.00216
Se4 -0.00099 -0.00080 0.00329
Se5 0.00600 0.00133 0.00353
Se6 -0.00092 0.00001 -0.00074
Ag1 -0.00046 -0.00025 0.00025
Ag2 0.00181 -0.00124 -0.00001
Ag3 0.00003 0.00022 -0.00019
Ag4 0.00034 -0.00044 -0.00015
Ag5 -0.00024 0.00038 0.00086
Ag6 -0.00726 -0.02317 -0.00222
Ag7 0.00040 0.00081 -0.00107
Ag8 0.00094 0.01251 -0.00064
Ag9 0.00020 0.00070 0.00200
Ag10 -0.00049 -0.00155 -0.00133

Ag6 moved by -0.00343 -0.01460 -0.00002; energy -117456.088224
B1 0.00045 -0.00003 -0.00093
B2 0.00096 -0.00242 0.00169
B3 -0.00121 -0.00049 0.00155
B4 0.00210 0.00053 0.00599
B5 0.00004 0.00063 -0.00047
Al1 -0.00138 -0.00431 0.00223
S1 0.00000 0.00104 -0.00125
S2 -0.00030 0.00034 -0.00090
S3 -0.00033 0.00063 -0.00173
S4 -0.00632 -0.01038 -0.00017
S5 0.00063 -0.00029 0.00044
S6 -0.00074 0.00071 -0.00098
S7 0.00189 -0.00110 -0.00212
S8 -0.00021 -0.00098 0.00078
Se1 0.00169 0.00087 -0.00065
Se2 -0.00132 -0.00018 0.00089
Se3 0.00509 0.00028 -0.00301
Se4 0.00030 -0.00036 -0.00154
Se5 -0.00526 -0.00017 -0.00380
Se6 -0.00047 -0.00139 0.00122
Ag1 0.00074 0.00072 -0.00095
Ag2 -0.00310 0.00097 -0.00030
Ag3 -0.00016 0.00006 0.00028
Ag4 0.00026 0.00003 0.00004
Ag5 -0.00094 -0.00102 -0.00241
Ag6 0.00789 0.02230 0.00241
Ag7 0.00092 -0.00023 0.00084
Ag8 -0.00194 -0.01126 0.00206
Ag9 -0.00009 0.00201 -0.00107
Ag10 0.00081 0.00349 0.00184

Ag6 moved by 0.00217 0.00527 0.01388; energy -117456.088185
B1 0.00158 -0.00152 0.00427
B2 0.00030 0.00643 -0.00164
B3 -0.00135 -0.00139 0.00267
B4 -0.00160 -0.00041 0.00098
B5 0.00073 0.00057 0.00095
Al1 -0.00031 0.00070 -0.00881
S1 0.00028 0.00164 -0.00151
S2 0.00020 0.00001 -0.00075
S3 0.00019 -0.00207 0.00141
S4 0.00399 0.00176 -0.00310
S5 -0.00033 -0.00208 -0.00075
S6 -0.00102 0.00064 -0.00127
S7 -0.00638 0.00108 0.00543
S8 -0.00061 -0.00126 -0.00083
Se1 0.01480 -0.00465 0.01024
Se2 -0.00117 -0.00101 -0.00222
Se3 0.00161 0.00169 0.00183
Se4 0.00036 -0.00046 0.00004
Se5 0.00726 0.00217 0.00676
Se6 -0.00088 -0.00050 -0.00026
Ag1 -0.00049 0.00115 0.00010
Ag2 -0.00060 -0.00082 -0.00078
Ag3 -0.00005 0.00016 0.00088
Ag4 0.00022 -0.00008 0.00017
Ag5 0.00033 0.00036 0.00133
Ag6 -0.01530 -0.00835 -0.02575
Ag7 0.00075 -0.00032 0.00126
Ag8 -0.00039 0.00491 -0.00148
Ag9 -0.00002 0.00106 0.00155
Ag10 -0.00211 0.00060 0.00927

Ag6 moved by -0.00217 -0.00527 -0.01388; energy -117456.088178
B1 0.00107 -0.00025 -0.00245
B2 0.00020 -0.00489 0.00450
B3 -0.00114 0.00008 -0.00036
B4 -0.00031 0.00101 -0.00197
B5 -0.00052 0.00016 -0.00086
Al1 -0.00252 -0.00199 0.00818
S1 -0.00024 0.00092 -0.00138
S2 0.00053 -0.00010 0.00046
S3 -0.00051 0.00064 -0.00320
S4 0.00015 -0.00075 0.00414
S5 0.00086 0.00068 0.00083
S6 0.00001 0.00026 -0.00093
S7 0.00590 -0.00234 -0.00631
S8 -0.00008 -0.00082 0.00152
Se1 -0.01480 0.00507 -0.01084
Se2 -0.00163 -0.00007 0.00139
Se3 0.00412 -0.00044 -0.00273
Se4 -0.00106 -0.00071 0.00173
Se5 -0.00627 -0.00087 -0.00697
Se6 -0.00050 -0.00092 0.00077
Ag1 0.00078 -0.00068 -0.00079
Ag2 -0.00065 0.00054 0.00047
Ag3 -0.00008 0.00013 -0.00078
Ag4 0.00038 -0.00033 -0.00030
Ag5 -0.00149 -0.00100 -0.00288
Ag6 0.01558 0.00740 0.02617
Ag7 0.00058 0.00091 -0.00149
Ag8 -0.00067 -0.00457 0.00286
Ag9 0.00013 0.00166 -0.00064
Ag10 0.00219 0.00127 -0.00816

Ag7 moved by 0.01500 0.00000 0.00000; energy -117456.087977
B1 0.00226 -0.00632 0.00138
B2 0.00037 0.00014 0.00223
B3 -0.00974 0.00387 -0.00512
B4 -0.00268 -0.00175 -0.00019
B5 0.00211 0.00125 -0.00091
Al1 -0.00064 -0.00221 -0.00121
S1 0.00685 0.00804 -0.00440
S2 0.00144 -0.00097 -0.00269
S3 -0.00027 -0.00003 -0.00123
S4 0.00303 0.00090 0.00012
S5 0.00097 -0.00106 -0.00087
S6 0.03364 -0.01602 0.00551
S7 -0.00033 -0.00028 -0.00045
S8 -0.00097 0.00019 0.00052
Se1 0.00466 0.00951 -0.02033
Se2 -0.00200 0.00194 0.00051
Se3 0.00281 0.00100 -0.00005
Se4 0.00563 -0.00087 0.01645
Se5 -0.00026 0.00098 -0.00050
Se6 0.00139 0.00594 0.00328
Ag1 0.00006 0.00175 -0.00022
Ag2 -0.00042 -0.00028 0.00043
Ag3 0.00681 0.01139 0.00404
Ag4 0.00445 -0.01761 0.00181
Ag5 -0.00072 -0.00024 -0.00115
Ag6 -0.00042 -0.00037 0.00062
Ag7 -0.05746 0.00003 0.00022
Ag8 -0.00044 -0.00005 0.00144
Ag9 -0.00024 0.00012 0.00056
Ag10 0.00011 0.00098 0.00021

Ag7 moved by -0.01500 0.00000 0.00000; energy -117456.087971
B1 0.00039 0.00458 0.00048
B2 0.00014 0.00144 0.00065
B3 0.00754 -0.00522 0.00733
B4 0.00084 0.00234 -0.00070
B5 -0.00190 -0.00047 0.00099
Al1 -0.00219 0.00095 0.00062
S1 -0.00672 -0.00537 0.00138
S2 -0.00074 0.00089 0.00232
S3 -0.00006 -0.00141 -0.00057
S4 0.00106 0.00001 0.00091
S5 -0.00048 -0.00037 0.00096
S6 -0.03226 0.01589 -0.00771
S7 -0.00051 -0.00079 -0.00013
S8 0.00028 -0.00228 0.00016
Se1 -0.00395 -0.00942 0.02001
Se2 -0.00082 -0.00305 -0.00135
Se3 0.00298 0.00018 -0.00087
Se4 -0.00643 -0.00022 -0.01506
Se5 0.00068 0.00014 0.00012
Se6 -0.00286 -0.00717 -0.00270
Ag1 0.00022 -0.00129 -0.00048
Ag2 -0.00084 0.00000 -0.00073
Ag3 -0.00710 -0.01153 -0.00412
Ag4 -0.00380 0.01759 -0.00199
Ag5 -0.00046 -0.00039 -0.00042
Ag6 0.00104 -0.00018 0.00014
Ag7 0.05602 0.00133 0.00009
Ag8 -0.00063 0.00025 0.00000
Ag9 0.00034 0.00259 0.00037
Ag10 0.00021 0.00097 0.00031

Ag7 moved by 0.00343 0.01460 0.00002; energy -117456.087847
B1 -0.00128 -0.00007 0.00172
B2 0.00043 0.00179 0.00207
B3 0.00024 -0.00164 0.00194
B4 -0.00202 0.00008 0.00004
B5 0.00424 0.00271 -0.00339
Al1 -0.00061 -0.00495 -0.00182
S1 0.00338 0.00486 -0.00331
S2 0.00003 0.00035 0.00101
S3 0.00000 -0.00045 -0.00111
S4 0.00236 -0.00017 -0.00002
S5 -0.00193 -0.00087 0.00041
S6 -0.00187 0.00034 -0.00287
S7 -0.00036 -0.00106 -0.00038
S8 -0.00203 0.00144 0.00145
Se1 0.00931 0.01132 -0.02173
Se2 -0.00150 -0.00058 0.00035
Se3 0.00316 0.00138 0.00027
Se4 -0.00093 -0.00259 0.00123
Se5 -0.00124 0.00110 0.00050
Se6 0.00744 0.01197 0.01079
Ag1 -0.00080 0.00298 -0.00048
Ag2 -0.00065 0.00008 -0.00010
Ag3 0.01332 0.01733 0.00900
Ag4 -0.01491 0.02704 -0.00878
Ag5 -0.00072 -0.00061 -0.00110
Ag6 -0.00045 0.00037 -0.00037
Ag7 -0.01229 -0.07334 0.01310
Ag8 -0.00026 -0.00088 0.00234
Ag9 -0.00023 0.00074 -0.00043
Ag10 0.00018 0.00133 -0.00033

Ag7 moved by -0.00343 -0.01460 -0.00002; energy -117456.087836
B1 0.00397 -0.00167 0.00013
B2 0.00007 -0.00022 0.00078
B3 -0.00245 0.00022 0.00030
B4 0.00004 0.00053 -0.00101
B5 -0.00397 -0.00193 0.00359
Al1 -0.00220 0.00364 0.00117
S1 -0.00339 -0.00236 0.00034
S2 0.00072 -0.00042 -0.00125
S3 -0.00032 -0.00098 -0.00067
S4 0.00176 0.00108 0.00108
S5 0.00242 -0.00054 -0.00032
S6 0.00073 0.00067 0.00061
S7 -0.00049 0.00001 -0.00021
S8 0.00139 -0.00359 -0.00081
Se1 -0.00908 -0.01136 0.02197
Se2 -0.00133 -0.00057 -0.00119
Se3 0.00262 -0.00019 -0.00119
Se4 0.00037 0.00132 0.00069
Se5 0.00164 0.00002 -0.00085
Se6 -0.00833 -0.01242 -0.00963
Ag1 0.00108 -0.00248 -0.00018
Ag2 -0.00061 -0.00036 -0.00021
Ag3 -0.01442 -0.01824 -0.00959
Ag4 0.01461 -0.02604 0.00816
Ag5 -0.00046 -0.00003 -0.00049
Ag6 0.00105 -0.00091 0.00113
Ag7 0.01493 0.07317 -0.01358
Ag8 -0.00081 0.00107 -0.00091
Ag9 0.00034 0.00198 0.00133
Ag10 0.00013 0.00061 0.00083

Ag7 moved by 0.00217 0.00527 0.01388; energy -117456.087943
B1 0.00041 -0.00064 0.00063
B2 -0.00002 0.00064 0.00189
B3 0.00376 -0.00054 0.00213
B4 -0.00695 0.00154 0.00543
B5 0.00287 0.00123 -0.00372
Al1 -0.00233 -0.00007 0.00209
S1 -0.00239 -0.00070 0.00018
S2 -0.00001 0.00018 0.00396
S3 0.00026 -0.00094 -0.00152
S4 0.00390 0.00080 -0.00267
S5 -0.00073 -0.00058 0.00051
S6 0.00072 0.00027 -0.00763
S7 -0.00017 -0.00021 -0.00035
S8 -0.00155 -0.00003 0.00171
Se1 -0.01721 -0.01667 0.02675
Se2 -0.00137 -0.00031 0.00047
Se3 0.00292 0.00057 -0.00140
Se4 0.01147 -0.00035 0.02144
Se5 0.00041 0.00119 -0.00157
Se6 0.00620 0.01261 0.00716
Ag1 -0.00144 0.00073 -0.00116
Ag2 -0.00040 -0.00079 0.00153
Ag3 0.01045 0.01725 0.00454
Ag4 -0.00344 -0.00077 -0.00624
Ag5 -0.00066 -0.00021 -0.00075
Ag6 0.00109 -0.00122 0.00178
Ag7 -0.00680 -0.01305 -0.05951
Ag8 0.00051 0.00031 0.00303
Ag9 0.00092 -0.00077 0.00038
Ag10 -0.00042 0.00056 0.00093

Ag7 moved by -0.00217 -0.00527 -0.01388; energy -117456.087930
B1 0.00221 -0.00109 0.00123
B2 0.00053 0.00094 0.00097
B3 -0.00612 -0.00080 0.00007
B4 0.00497 -0.00094 -0.00652
B5 -0.00267 -0.00050 0.00384
Al1 -0.00049 -0.00126 -0.00272
S1 0.00237 0.00321 -0.00305
S2 0.00081 -0.00029 -0.00439
S3 -0.00058 -0.00048 -0.00027
S4 0.00024 0.00014 0.00368
S5 0.00126 -0.00084 -0.00045
S6 -0.00200 0.00073 0.00539
S7 -0.00067 -0.00085 -0.00023
S8 0.00088 -0.00204 -0.00103
Se1 0.01703 0.01608 -0.02662
Se2 -0.00145 -0.00078 -0.00130
Se3 0.00287 0.00063 0.00048
Se4 -0.01310 -0.00060 -0.02141
Se5 -0.00001 -0.00008 0.00122
Se6 -0.00728 -0.01327 -0.00651
Ag1 0.00172 -0.00024 0.00049
Ag2 -0.00086 0.00051 -0.00184
Ag3 -0.01111 -0.01777 -0.00463
Ag4 0.00410 0.00020 0.00610
Ag5 -0.00052 -0.00043 -0.00083
Ag6 -0.00049 0.00067 -0.00101
Ag7 0.00999 0.01441 0.06082
Ag8 -0.00156 -0.00012 -0.00158
Ag9 -0.00080 0.00349 0.00054
Ag10 0.00073 0.00138 -0.00044

Ag8 moved by 0.01500 0.00000 0.00000; energy -117456.088237
B1 0.00098 -0.00087 0.00038
B2 0.00047 0.00182 0.00075
B3 -0.00097 -0.00028 0.00137
B4 -0.00133 -0.00012 0.00054
B5 -0.00353 0.00170 -0.00037
Al1 0.00738 0.00048 0.00015
S1 0.00062 0.00083 -0.00250
S2 0.00062 -0.00005 0.00010
S3 -0.00039 -0.00141 -0.00047
S4 0.00177 -0.00122 -0.00072
S5 0.00038 -0.00088 0.00055
S6 -0.00064 0.00029 -0.00130
S7 -0.00038 -0.00116 0.00016
S8 0.00049 -0.00034 0.00016
Se1 0.00145 0.00146 0.00067
Se2 -0.00177 -0.00045 -0.00007
Se3 0.01538 0.00364 -0.02127
Se4 -0.00029 0.00001 0.00013
Se5 -0.00107 0.00410 -0.00293
Se6 0.00333 -0.00498 0.00603
Ag1 0.00060 0.00013 -0.00024
Ag2 -0.00002 -0.00193 -0.00074
Ag3 -0.00012 -0.00014 -0.00028
Ag4 0.00044 -0.00006 -0.00034
Ag5 -0.00169 0.00022 -0.00067
Ag6 -0.00143 0.00162 0.00009
Ag7 0.00077 0.00055 0.00089
Ag8 -0.02097 -0.00714 0.01709
Ag9 0.00051 0.00133 0.00224
Ag10 -0.00060 0.00285 0.00060

Ag8 moved by -0.01500 0.00000 0.00000; energy -117456.088250
B1 0.00164 -0.00088 0.00147
B2 0.00002 -0.00022 0.00208
B3 -0.00153 -0.00102 0.00094
B4 -0.00059 0.00073 -0.00153
B5 0.00374 -0.00097 0.00047
Al1 -0.01023 -0.00182 -0.00070
S1 -0.00060 0.00173 -0.00041
S2 0.00010 -0.00003 -0.00039
S3 -0.00001 0.00001 -0.00132
S4 0.00234 0.00214 0.00176
S5 0.00016 -0.00054 -0.00045
S6 -0.00038 0.00060 -0.00087
S7 -0.00046 0.00010 -0.00073
S8 -0.00118 -0.00175 0.00053
Se1 -0.00104 -0.00138 -0.00125
Se2 -0.00106 -0.00062 -0.00076
Se3 -0.01004 -0.00273 0.02132
Se4 -0.00041 -0.00117 0.00163
Se5 0.00149 -0.00297 0.00255
Se6 -0.00474 0.00352 -0.00540
Ag1 -0.00031 0.00033 -0.00046
Ag2 -0.00123 0.00163 0.00043
Ag3 -0.00001 0.00042 0.00037
Ag4 0.00018 -0.00034 0.00022
Ag5 0.00048 -0.00085 -0.00090
Ag6 0.00204 -0.00214 0.00068
Ag7 0.00057 0.00004 -0.00113
Ag8 0.02055 0.00771 -0.01675
Ag9 -0.00039 0.00138 -0.00130
Ag10 0.00091 -0.00090 -0.00011

Ag8 moved by 0.00343 0.01460 0.00002; energy -117456.088194
B1 0.00149 -0.00124 0.00123
B2 0.00051 0.00238 0.00077
B3 -0.00129 -0.00107 0.00180
B4 -0.00054 0.00022 0.00264
B5 0.00247 0.00156 -0.00071
Al1 0.00151 -0.00284 -0.00028
S1 -0.00062 0.00158 -0.00046
S2 0.00026 0.00022 -0.00016
S3 -0.00081 -0.00051 -0.00059
S4 0.00171 -0.00327 -0.00202
S5 -0.00003 -0.00112 -0.00010
S6 -0.00065 0.00086 -0.00128
S7 -0.00083 -0.00101 0.00013
S8 -0.00027 -0.00095 0.00007
Se1 0.00156 0.00066 0.00024
Se2 -0.00120 -0.00042 -0.00002
Se3 0.01473 0.00470 -0.01662
Se4 0.00029 0.00020 0.00063
Se5 -0.00087 0.00099 0.00037
Se6 -0.00353 0.00792 -0.01694
Ag1 -0.00002 0.00170 -0.00067
Ag2 -0.00159 0.00073 -0.00011
Ag3 -0.00018 -0.00005 0.00002
Ag4 -0.00118 -0.00019 -0.00100
Ag5 -0.00122 -0.00072 -0.00203
Ag6 0.00106 0.01127 0.00071
Ag7 0.00054 -0.00058 0.00073
Ag8 -0.01226 -0.02508 0.03406
Ag9 0.00003 0.00177 -0.00075
Ag10 0.00092 0.00230 0.00034

Ag8 moved by -0.00343 -0.01460 -0.00002; energy -117456.088190
B1 0.00111 -0.00051 0.00060
B2 -0.00001 -0.00083 0.00206
B3 -0.00120 -0.00021 0.00051
B4 -0.00136 0.00037 -0.00351
B5 -0.00233 -0.00081 0.00081
Al1 -0.00432 0.00159 -0.00027
S1 0.00064 0.00096 -0.00246
S2 0.00047 -0.00031 -0.00013
S3 0.00048 -0.00093 -0.00120
S4 0.00239 0.00416 0.00297
S5 0.00057 -0.00028 0.00018
S6 -0.00037 0.00002 -0.00090
S7 -0.00001 -0.00003 -0.00071
S8 -0.00040 -0.00111 0.00062
Se1 -0.00112 -0.00051 -0.00081
Se2 -0.00162 -0.00064 -0.00082
Se3 -0.00919 -0.00340 0.01603
Se4 -0.00098 -0.00137 0.00111
Se5 0.00135 0.00009 -0.00073
Se6 0.00199 -0.00929 0.01687
Ag1 0.00030 -0.00126 -0.00005
Ag2 0.00030 -0.00099 -0.00019
Ag3 0.00005 0.00033 0.00006
Ag4 0.00180 -0.00021 0.00090
Ag5 0.00003 0.00008 0.00046
Ag6 -0.00047 -0.01282 0.00006
Ag7 0.00079 0.00118 -0.00095
Ag8 0.01162 0.02610 -0.03239
Ag9 0.00008 0.00095 0.00167
Ag10 -0.00061 -0.00032 0.00022

Ag8 moved by 0.00217 0.00527 0.01388; energy -117456.088099
B1 0.00092 -0.00073 0.00007
B2 -0.00013 0.00098 -0.00050
B3 -0.00130 -0.00074 0.00240
B4 -0.00094 0.00053 0.00321
B5 -0.00357 0.00117 0.00232
Al1 -0.00204 -0.00169 -0.00519
S1 0.00055 0.00104 -0.00194
S2 0.00027 0.00034 -0.00046
S3 -0.00052 -0.00103 0.00058
S4 0.00192 -0.00248 -0.00235
S5 0.00078 -0.00058 0.00038
S6 -0.00066 0.00093 -0.00108
S7 -0.00077 -0.00060 0.00022
S8 0.00087 0.00009 -0.00040
Se1 0.00060 0.00078 0.00097
Se2 -0.00132 -0.00023 -0.00108
Se3 -0.01615 -0.00448 0.02616
Se4 0.00062 -0.00034 -0.00043
Se5 0.00285 -0.00020 0.00097
Se6 0.00385 -0.01652 0.02525
Ag1 0.00108 -0.00051 -0.00083
Ag2 -0.00112 -0.00028 -0.00040
Ag3 0.00004 0.00027 0.00062
Ag4 0.00104 0.00017 0.00097
Ag5 0.00065 0.00001 -0.00009
Ag6 0.00020 0.00293 -0.00115
Ag7 0.00129 0.00138 0.00191
Ag8 0.01002 0.01818 -0.05234
Ag9 -0.00007 0.00125 0.00059
Ag10 0.00102 0.00036 0.00163

Ag8 moved by -0.00217 -0.00527 -0.01388; energy -117456.088078
B1 0.00170 -0.00102 0.00177
B2 0.00063 0.00058 0.00335
B3 -0.00120 -0.00054 -0.00009
B4 -0.00098 0.00009 -0.00412
B5 0.00371 -0.00043 -0.00224
Al1 -0.00075 0.00042 0.00462
S1 -0.00051 0.00151 -0.00099
S2 0.00047 -0.00042 0.00019
S3 0.00019 -0.00041 -0.00237
S4 0.00219 0.00338 0.00333
S5 -0.00024 -0.00083 -0.00030
S6 -0.00035 -0.00006 -0.00111
S7 -0.00007 -0.00044 -0.00081
S8 -0.00155 -0.00216 0.00108
Se1 -0.00014 -0.00065 -0.00149
Se2 -0.00150 -0.00083 0.00025
Se3 0.02105 0.00519 -0.02636
Se4 -0.00131 -0.00084 0.00216
Se5 -0.00243 0.00128 -0.00137
Se6 -0.00544 0.01611 -0.02599
Ag1 -0.00080 0.00096 0.00014
Ag2 -0.00015 0.00000 0.00009
Ag3 -0.00017 0.00001 -0.00055
Ag4 -0.00041 -0.00057 -0.00107
Ag5 -0.00183 -0.00065 -0.00147
Ag6 0.00042 -0.00355 0.00197
Ag7 0.00004 -0.00080 -0.00216
Ag8 -0.01004 -0.01839 0.05429
Ag9 0.00018 0.00147 0.00033
Ag10 -0.00072 0.00160 -0.00109

Ag9 moved by 0.01500 0.00000 0.00000; energy -117456.088196
B1 -0.00085 -0.00087 0.00214
B2 0.00035 0.00051 0.00177
B3 -0.00093 0.00544 0.00036
B4 0.00254 -0.00108 -0.00131
B5 -0.00010 -0.00161 -0.00358
Al1 -0.00412 -0.00066 -0.00117
S1 0.00499 0.00048 -0.00472
S2 -0.00143 -0.00057 -0.00084
S3 0.00020 -0.00007 -0.00091
S4 0.00258 -0.00009 0.00005
S5 0.00032 -0.00041 -0.00007
S6 0.00037 -0.00161 -0.00063
S7 -0.00023 -0.00059 -0.00093
S8 0.00057 -0.00127 -0.00085
Se1 0.00079 0.00004 -0.00048
Se2 -0.00021 0.00746 0.00066
Se3 0.00280 0.00109 -0.00067
Se4 0.00380 -0.01387 0.00206
Se5 0.00410 -0.00252 0.01293
Se6 -0.00157 -0.00045 0.00117
Ag1 0.00019 0.00011 0.00002
Ag2 -0.00188 0.00041 -0.00040
Ag3 0.00020 -0.00103 0.00101
Ag4 0.00640 0.00020 0.01255
Ag5 0.00391 -0.00651 -0.00120
Ag6 0.00066 -0.00020 0.00022
Ag7 0.00038 0.00006 0.00094
Ag8 -0.00007 -0.00004 0.00056
Ag9 -0.02709 0.01631 -0.01935
Ag10 0.00336 0.00136 0.00069

Ag9 moved by -0.01500 0.00000 0.00000; energy -117456.088194
B1 0.00346 -0.00089 -0.00028
B2 0.00016 0.00105 0.00108
B3 -0.00158 -0.00680 0.00195
B4 -0.00444 0.00162 0.00040
B5 0.00030 0.00236 0.00372
Al1 0.00127 -0.00063 0.00053
S1 -0.00546 0.00192 0.00214
S2 0.00219 0.00049 0.00052
S3 -0.00052 -0.00136 -0.00087
S4 0.00153 0.00099 0.00093
S5 0.00021 -0.00100 0.00014
S6 -0.00139 0.00251 -0.00155
S7 -0.00061 -0.00045 0.00035
S8 -0.00127 -0.00080 0.00156
Se1 -0.00031 0.00011 -0.00004
Se2 -0.00263 -0.00846 -0.00151
Se3 0.00298 0.00009 -0.00022
Se4 -0.00439 0.01228 -0.00026
Se5 -0.00356 0.00372 -0.01354
Se6 0.00019 -0.00095 -0.00067
Ag1 0.00009 0.00036 -0.00071
Ag2 0.00061 -0.00063 0.00016
Ag3 -0.00034 0.00131 -0.00091
Ag4 -0.00565 -0.00061 -0.01221
Ag5 -0.00530 0.00622 -0.00040
Ag6 -0.00004 -0.00034 0.00054
Ag7 0.00096 0.00051 -0.00118
Ag8 -0.00098 0.00022 0.00087
Ag9 0.02734 -0.01344 0.01971
Ag10 -0.00281 0.00059 -0.00023

Ag9 moved by 0.00343 0.01460 0.00002; energy -117456.088183
B1 -0.00325 -0.00054 0.00262
B2 0.00019 -0.00025 0.00148
B3 -0.00046 0.00304 -0.00076
B4 -0.00358 -0.00199 0.00467
B5 -0.00051 -0.00131 -0.00199
Al1 -0.00144 0.00000 -0.00244
S1 0.00276 0.00020 -0.00204
S2 0.00297 -0.00092 -0.00093
S3 0.00011 0.00000 -0.00062
S4 0.00087 0.00132 -0.00031
S5 0.00062 -0.00030 0.00016
S6 0.00133 -0.00159 -0.00031
S7 0.00003 0.00003 -0.00108
S8 -0.00010 -0.00137 0.00149
Se1 0.00011 0.00032 0.00036
Se2 0.00394 0.01382 0.00637
Se3 0.00299 0.00076 -0.00040
Se4 -0.00851 0.01432 -0.00384
Se5 -0.00237 0.00176 -0.01264
Se6 -0.00081 -0.00028 0.00124
Ag1 0.00058 0.00004 0.00034
Ag2 -0.00010 0.00358 0.00764
Ag3 0.00227 0.00247 -0.00098
Ag4 0.00180 -0.00501 0.00200
Ag5 -0.00661 0.00495 -0.00089
Ag6 -0.00034 -0.00074 0.00033
Ag7 -0.00060 -0.00009 -0.00179
Ag8 -0.00045 0.00048 0.00041
Ag9 0.00800 -0.03285 0.00071
Ag10 0.00057 0.00016 0.00121

Ag9 moved by -0.00343 -0.01460 -0.00002; energy -117456.088142
B1 0.00583 -0.00119 -0.00075
B2 0.00032 0.00181 0.00137
B3 -0.00206 -0.00435 0.00308
B4 0.00166 0.00258 -0.00565
B5 0.00074 0.00205 0.00208
Al1 -0.00136 -0.00128 0.00179
S1 -0.00287 0.00236 -0.00084
S2 -0.00223 0.00083 0.00064
S3 -0.00043 -0.00145 -0.00117
S4 0.00325 -0.00041 0.00133
S5 -0.00009 -0.00111 -0.00010
S6 -0.00235 0.00249 -0.00186
S7 -0.00086 -0.00108 0.00048
S8 -0.00059 -0.00071 -0.00079
Se1 0.00037 -0.00017 -0.00088
Se2 -0.00641 -0.01414 -0.00657
Se3 0.00281 0.00044 -0.00052
Se4 0.00847 -0.01629 0.00586
Se5 0.00271 -0.00086 0.01224
Se6 -0.00058 -0.00112 -0.00074
Ag1 -0.00029 0.00043 -0.00103
Ag2 -0.00113 -0.00395 -0.00828
Ag3 -0.00239 -0.00216 0.00105
Ag4 -0.00123 0.00452 -0.00218
Ag5 0.00518 -0.00539 -0.00071
Ag6 0.00095 0.00020 0.00044
Ag7 0.00194 0.00068 0.00158
Ag8 -0.00062 -0.00029 0.00102
Ag9 -0.00848 0.03581 -0.00020
Ag10 -0.00024 0.00177 -0.00069

Ag9 moved by 0.00217 0.00527 0.01388; energy -117456.087995
B1 -0.00251 -0.00105 0.00343
B2 0.00072 0.00088 0.00281
B3 -0.00132 -0.00180 0.00003
B4 -0.00134 0.00055 -0.00035
B5 -0.00110 0.00040 0.00105
Al1 -0.00583 -0.00269 0.00119
S1 -0.00013 0.00286 -0.00138
S2 0.00117 -0.00020 0.00036
S3 0.00016 0.00050 -0.00135
S4 -0.00026 0.00153 0.00170
S5 -0.00093 -0.00142 0.00101
S6 0.00147 -0.00040 -0.00101
S7 -0.00010 -0.00041 -0.00153
S8 -0.00012 -0.00115 0.00115
Se1 0.00100 -0.00021 -0.00148
Se2 0.00020 0.01387 0.00279
Se3 0.00245 0.00088 -0.00004
Se4 0.00025 -0.00611 0.00002
Se5 0.00827 -0.00974 0.01613
Se6 -0.00106 -0.00043 -0.00036
Ag1 0.00029 0.00039 0.00044
Ag2 -0.00231 0.01207 0.01372
Ag3 0.00198 0.00131 -0.00021
Ag4 0.01332 -0.00232 0.01910
Ag5 -0.00085 -0.00138 -0.00368
Ag6 0.00161 0.00067 0.00079
Ag7 0.00028 -0.00072 -0.00042
Ag8 0.00115 -0.00130 0.00106
Ag9 -0.01703 -0.00567 -0.05440
Ag10 0.00056 0.00106 -0.00056

Ag9 moved by -0.00217 -0.00527 -0.01388; energy -117456.087966
B1 0.00512 -0.00064 -0.00155
B2 -0.00021 0.00068 0.00005
B3 -0.00118 0.00051 0.00229
B4 -0.00055 0.00007 -0.00063
B5 0.00128 0.00032 -0.00094
Al1 0.00302 0.00142 -0.00182
S1 0.00016 -0.00032 -0.00154
S2 -0.00046 0.00012 -0.00065
S3 -0.00049 -0.00195 -0.00046
S4 0.00443 -0.00064 -0.00068
S5 0.00142 -0.00001 -0.00089
S6 -0.00250 0.00129 -0.00116
S7 -0.00073 -0.00064 0.00095
S8 -0.00058 -0.00092 -0.00044
Se1 -0.00053 0.00035 0.00095
Se2 -0.00284 -0.01416 -0.00333
Se3 0.00333 0.00031 -0.00088
Se4 -0.00110 0.00512 0.00165
Se5 -0.00838 0.01154 -0.01736
Se6 -0.00034 -0.00097 0.00087
Ag1 -0.00001 0.00008 -0.00113
Ag2 0.00117 -0.01323 -0.01529
Ag3 -0.00211 -0.00103 0.00030
Ag4 -0.01182 0.00175 -0.01799
Ag5 -0.00030 0.00071 0.00208
Ag6 -0.00099 -0.00120 -0.00003
Ag7 0.00106 0.00130 0.00021
Ag8 -0.00223 0.00150 0.00038
Ag9 0.01658 0.00780 0.05600
Ag10 -0.00022 0.00087 0.00107

Ag10 moved by 0.01500 0.00000 0.00000; energy -117456.088251
B1 0.00223 -0.00220 -0.00008
B2 -0.00018 0.00125 0.00128
B3 -0.00353 -0.00626 0.00109
B4 -0.00201 0.00535 -0.00040
B5 -0.00102 0.00529 0.00329
Al1 0.00031 -0.00236 -0.00007
S1 0.01096 -0.00476 0.00611
S2 0.00135 -0.00263 0.00074
S3 -0.00021 -0.00077 -0.00087
S4 0.00371 0.00464 0.00424
S5 -0.00065 -0.00195 -0.00114
S6 -0.00029 0.00211 -0.00146
S7 -0.00044 -0.00032 -0.00012
S8 -0.00063 -0.00106 0.00133
Se1 -0.00009 0.00018 -0.00056
Se2 -0.00115 -0.00192 -0.00118
Se3 0.00489 -0.00878 -0.00025
Se4 0.00198 0.00234 -0.00042
Se5 0.00152 0.00036 -0.00077
Se6 -0.00027 -0.00086 -0.00068
Ag1 0.00016 0.00035 -0.00059
Ag2 0.00049 -0.00007 0.00044
Ag3 -0.00009 0.00107 -0.00083
Ag4 0.00017 -0.00056 0.00008
Ag5 -0.00001 0.00049 -0.00057
Ag6 0.00041 -0.00096 -0.00172
Ag7 0.00062 0.00033 -0.00074
Ag8 -0.00129 0.00106 0.00141
Ag9 0.00301 0.00105 0.00055
Ag10 -0.01994 0.00958 -0.00812

Ag10 moved by -0.01500 0.00000 0.00000; energy -117456.088250
B1 0.00036 0.00047 0.00195
B2 0.00068 0.00031 0.00158
B3 0.00108 0.00502 0.00125
B4 0.00002 -0.00484 -0.00069
B5 0.00125 -0.00455 -0.00320
Al1 -0.00307 0.00111 -0.00055
S1 -0.01036 0.00693 -0.00836
S2 -0.00064 0.00259 -0.00105
S3 -0.00012 -0.00065 -0.00092
S4 0.00048 -0.00380 -0.00321
S5 0.00118 0.00055 0.00124
S6 -0.00074 -0.00124 -0.00071
S7 -0.00039 -0.00073 -0.00046
S8 -0.00005 -0.00103 -0.00061
Se1 0.00057 -0.00004 0.00003
Se2 -0.00167 0.00088 0.00036
Se3 0.00100 0.00970 -0.00064
Se4 -0.00263 -0.00358 0.00221
Se5 -0.00111 0.00076 0.00034
Se6 -0.00111 -0.00055 0.00116
Ag1 0.00012 0.00012 -0.00010
Ag2 -0.00174 -0.00022 -0.00075
Ag3 -0.00003 -0.00081 0.00093
Ag4 0.00043 0.00016 -0.00016
Ag5 -0.00114 -0.00103 -0.00099
Ag6 0.00017 0.00042 0.00244
Ag7 0.00072 0.00026 0.00051
Ag8 0.00022 -0.00086 0.00003
Ag9 -0.00316 0.00167 0.00044
Ag10 0.01970 -0.00704 0.00797

Ag10 moved by 0.00343 0.01460 0.00002; energy -117456.087762
B1 0.00098 -0.00065 0.00115
B2 0.00027 0.00036 0.00078
B3 -0.00258 0.00115 0.00192
B4 -0.00581 0.01136 -0.00878
B5 0.00045 -0.00013 -0.00055
Al1 -0.00477 -0.00163 -0.00400
S1 -0.00286 0.00054 -0.00389
S2 -0.00139 0.00600 -0.00162
S3 0.00074 -0.00127 0.00026
S4 0.00693 0.00782 0.01686
S5 0.00027 -0.00025 0.00029
S6 -0.00058 0.00050 -0.00099
S7 -0.00017 -0.00057 -0.00017
S8 0.00019 -0.00056 0.00145
Se1 0.00028 0.00093 0.00044
Se2 -0.00198 -0.00071 -0.00008
Se3 -0.00947 0.05904 -0.01755
Se4 0.00837 0.00616 -0.00336
Se5 0.00130 0.00155 -0.00091
Se6 -0.00098 -0.00051 -0.00011
Ag1 0.00022 0.00000 -0.00013
Ag2 0.00140 -0.00012 0.00040
Ag3 0.00023 0.00097 0.00012
Ag4 0.00053 -0.00056 -0.00041
Ag5 0.00179 0.00031 0.00025
Ag6 -0.00067 -0.00270 0.00059
Ag7 0.00067 0.00066 -0.00082
Ag8 0.00111 0.00121 -0.00040
Ag9 0.00111 0.00041 0.00085
Ag10 0.00442 -0.08931 0.01841

Ag10 moved by -0.00343 -0.01460 -0.00002; energy -117456.087733
B1 0.00162 -0.00110 0.00072
B2 0.00023 0.00122 0.00208
B3 0.00009 -0.00248 0.00040
B4 0.00372 -0.01258 0.00777
B5 -0.00027 0.00090 0.00067
Al1 0.00195 0.00035 0.00338
S1 0.00281 0.00206 0.00090
S2 0.00216 -0.00629 0.00135
S3 -0.00107 -0.00016 -0.00206
S4 -0.00304 -0.00753 -0.01659
S5 0.00025 -0.00119 -0.00023
S6 -0.00043 0.00040 -0.00121
S7 -0.00066 -0.00047 -0.00041
S8 -0.00085 -0.00151 -0.00072
Se1 0.00021 -0.00080 -0.00096
Se2 -0.00084 -0.00038 -0.00075
Se3 0.01444 -0.05472 0.01536
Se4 -0.00935 -0.00761 0.00533
Se5 -0.00084 -0.00045 0.00052
Se6 -0.00040 -0.00091 0.00060
Ag1 0.00005 0.00047 -0.00056
Ag2 -0.00267 -0.00016 -0.00072
Ag3 -0.00036 -0.00069 -0.00001
Ag4 0.00006 0.00017 0.00034
Ag5 -0.00284 -0.00082 -0.00179
Ag6 0.00128 0.00218 0.00016
Ag7 0.00068 -0.00008 0.00061
Ag8 -0.00219 -0.00100 0.00183
Ag9 -0.00105 0.00233 0.00007
Ag10 -0.00268 0.09084 -0.01605

Ag10 moved by 0.00217 0.00527 0.01388; energy -117456.088211
B1 0.00149 -0.00158 0.00185
B2 0.00056 0.00188 0.00211
B3 -0.00289 -0.00638 0.00198
B4 -0.00260 0.00840 -0.01225
B5 -0.00062 0.00270 0.00288
Al1 -0.00164 -0.00242 0.00086
S1 0.00996 -0.00224 0.00748
S2 0.00022 0.00219 0.00107
S3 0.00000 -0.00124 -0.00120
S4 0.00527 0.00764 0.01450
S5 -0.00029 -0.00170 -0.00179
S6 -0.00025 0.00171 -0.00188
S7 -0.00019 -0.00076 -0.00051
S8 0.00018 -0.00088 0.00110
Se1 0.00074 0.00010 -0.00014
Se2 -0.00179 0.00018 -0.00039
Se3 -0.00050 0.00316 -0.00321
Se4 0.00038 0.00043 0.00057
Se5 -0.00019 0.00042 -0.00013
Se6 -0.00052 -0.00079 -0.00082
Ag1 0.00023 0.00024 0.00009
Ag2 0.00203 0.00000 0.00009
Ag3 -0.00001 0.00027 0.00028
Ag4 0.00073 -0.00004 -0.00051
Ag5 -0.00039 0.00002 -0.00130
Ag6 -0.00442 -0.00161 0.00959
Ag7 0.00062 -0.00011 0.00049
Ag8 0.00034 0.00054 0.00168
Ag9 0.00106 0.00179 -0.00058
Ag10 -0.00753 -0.01194 -0.02189

Ag10 moved by -0.00217 -0.00527 -0.01388; energy -117456.088187
B1 0.00110 -0.00017 0.00003
B2 -0.00005 -0.00033 0.00075
B3 0.00040 0.00511 0.00035
B4 0.00060 -0.00816 0.01130
B5 0.00089 -0.00203 -0.00279
Al1 -0.00120 0.00116 -0.00147
S1 -0.00941 0.00457 -0.00986
S2 0.00048 -0.00222 -0.00138
S3 -0.00032 -0.00019 -0.00059
S4 -0.00142 -0.00768 -0.01413
S5 0.00082 0.00031 0.00189
S6 -0.00077 -0.00084 -0.00029
S7 -0.00065 -0.00028 -0.00008
S8 -0.00085 -0.00119 -0.00038
Se1 -0.00027 0.00006 -0.00039
Se2 -0.00102 -0.00125 -0.00045
Se3 0.00633 -0.00248 0.00237
Se4 -0.00105 -0.00162 0.00120
Se5 0.00062 0.00071 -0.00023
Se6 -0.00086 -0.00062 0.00135
Ag1 0.00005 0.00022 -0.00078
Ag2 -0.00331 -0.00029 -0.00039
Ag3 -0.00011 0.00003 -0.00020
Ag4 -0.00015 -0.00038 0.00042
Ag5 -0.00077 -0.00062 -0.00028
Ag6 0.00533 0.00115 -0.00949
Ag7 0.00072 0.00070 -0.00071
Ag8 -0.00141 -0.00034 -0.00024
Ag9 -0.00096 0.00092 0.00150
Ag10 0.00725 0.01575 0.02299
```

The force constants are Φ(iα, jβ) = −ΔF(jβ)/Δu(iα), with the forces at rest taken off. In the first cell the force on B1 changes by -0.22397 eV/Å along its shift, so its spring that way is 0.22397/0.015 = 14.931 eV/Å² from this one sense. The two senses are averaged, and symmetry supplies the other atoms.

An exact Φ is symmetric, and each row sums to zero over the atoms, since moving the whole crystal costs nothing. The raw one is asymmetric by 0.00061 eV/Å² in root mean square and 0.0091 at most, and its sums miss zero by up to 0.00022. Both faults were taken out. That repair, weighted by the masses and applied to a mode's eigenvector, measures the mode's noise, which is taken as no less than the root-mean-square asymmetry divided by the mode's mean mass, weighted by the squared displacements. For the lowest mode its size is 2.17e-05 eV/Å²/amu, which is worth 521.47 × √2.17e-05 = 2.4 cm⁻¹. A mode whose frequency is under its own noise can't be told from zero.

Each site's own block of Φ gives the springs that hold it when all other atoms stand still, and the frequencies at which it would rattle alone:

| Site | Atoms | Principal springs (eV/Å²) | Lone frequencies (cm⁻¹) |
| --- | --- | --- | --- |
| B1 | 1 | 14.11 14.60 17.40 | 596 606 662 |
| B2 | 1 | 5.49 24.93 29.27 | 372 792 858 |
| B3 | 1 | 4.76 21.51 29.67 | 346 736 864 |
| B4 | 1 | 5.57 18.23 25.48 | 374 677 801 |
| B5 | 1 | 12.82 13.99 16.66 | 568 593 647 |
| Al1 | 1 | 7.79 9.35 11.37 | 280 307 338 |
| S1 | 1 | 5.45 15.25 20.84 | 215 360 420 |
| S2 | 1 | 5.16 17.27 20.70 | 209 383 419 |
| S3 | 1 | 1.81 10.79 22.65 | 124 303 438 |
| S4 | 1 | 2.63 6.73 22.30 | 149 239 435 |
| S5 | 1 | 4.88 13.94 23.45 | 203 344 446 |
| S6 | 1 | 4.87 14.78 24.56 | 203 354 456 |
| S7 | 1 | 5.73 14.61 22.57 | 220 352 438 |
| S8 | 1 | 5.73 15.26 18.44 | 220 360 395 |
| Se1 | 1 | 4.37 7.71 11.27 | 123 163 197 |
| Se2 | 1 | 6.47 9.16 13.81 | 149 178 218 |
| Se3 | 1 | 4.70 6.28 9.68 | 127 147 183 |
| Se4 | 1 | 3.86 7.63 13.46 | 115 162 215 |
| Se5 | 1 | 4.47 6.06 8.56 | 124 144 172 |
| Se6 | 1 | 6.20 8.76 12.44 | 146 174 207 |
| Ag1 | 1 | 2.08 3.17 5.71 | 72 89 120 |
| Ag2 | 1 | 1.38 3.20 3.97 | 59 90 100 |
| Ag3 | 1 | 1.18 3.12 6.86 | 55 89 131 |
| Ag4 | 1 | 1.30 2.42 7.61 | 57 78 139 |
| Ag5 | 1 | 1.16 2.27 4.72 | 54 76 109 |
| Ag6 | 1 | 1.47 1.68 4.01 | 61 65 101 |
| Ag7 | 1 | 3.78 3.92 5.78 | 98 99 121 |
| Ag8 | 1 | 0.65 1.07 6.09 | 40 52 124 |
| Ag9 | 1 | 0.84 2.67 4.79 | 46 82 110 |
| Ag10 | 1 | 1.03 1.87 6.75 | 51 69 130 |

### The modes

Dividing Φ by the square roots of the two masses gives the dynamical matrix, whose eigenvalues are the squared frequencies. Three are the crystal's rigid translations, which leaves 87 optical modes. The matrix was first split by the point group's representations, so that each mode has a label however close two frequencies lie. By symmetry the optical modes are 87A, allowed in both Raman and infrared spectra.

For the highest mode the eigenvalue is 3.2787 eV/Å²/amu, and 521.47 × √3.2787 = 944.2 cm⁻¹. These are transverse frequencies, without the field of a long polar wave. The number of atoms that take part is the inverse of the sum of the squares of their shares of the kinetic energy.

| Mode | cm⁻¹ | THz | Symmetry | Allowed in | Atoms taking part | Kinetic energy and motion |
| --- | --- | --- | --- | --- | --- | --- |
| 1 | 17.6 | 0.53 | A | Raman and infrared | 4.5 | Ag 90% |
| 2 | 23.0 | 0.69 | A | Raman and infrared | 7.6 | Ag 84% |
| 3 | 27.7 | 0.83 | A | Raman and infrared | 7.1 | Ag 81% |
| 4 | 31.7 | 0.95 | A | Raman and infrared | 5.7 | Ag 90% |
| 5 | 32.5 | 0.97 | A | Raman and infrared | 7.0 | Ag 89% |
| 6 | 36.0 | 1.08 | A | Raman and infrared | 10.3 | Ag 77%, Se 20% |
| 7 | 37.7 | 1.13 | A | Raman and infrared | 4.4 | Ag 90% |
| 8 | 42.2 | 1.26 | A | Raman and infrared | 6.1 | Ag 81% |
| 9 | 43.5 | 1.30 | A | Raman and infrared | 9.1 | Ag 89% |
| 10 | 44.8 | 1.34 | A | Raman and infrared | 10.1 | Ag 81% |
| 11 | 46.0 | 1.38 | A | Raman and infrared | 10.4 | Ag 79%, Se 15% |
| 12 | 50.8 | 1.52 | A | Raman and infrared | 6.8 | Ag 82% |
| 13 | 54.0 | 1.62 | A | Raman and infrared | 7.3 | Ag 87% |
| 14 | 55.4 | 1.66 | A | Raman and infrared | 10.0 | Ag 74%, Se 15% |
| 15 | 55.9 | 1.68 | A | Raman and infrared | 12.6 | Ag 82% |
| 16 | 58.9 | 1.76 | A | Raman and infrared | 11.3 | Ag 76% |
| 17 | 61.3 | 1.84 | A | Raman and infrared | 9.5 | Ag 80% |
| 18 | 62.9 | 1.89 | A | Raman and infrared | 13.0 | Ag 74%, Se 20% |
| 19 | 66.1 | 1.98 | A | Raman and infrared | 8.8 | Ag 84% |
| 20 | 69.0 | 2.07 | A | Raman and infrared | 10.6 | Ag 76%, Se 19% |
| 21 | 72.6 | 2.18 | A | Raman and infrared | 4.8 | Ag 86% |
| 22 | 76.9 | 2.31 | A | Raman and infrared | 10.8 | Ag 72%, Se 23% |
| 23 | 81.1 | 2.43 | A | Raman and infrared | 11.6 | Ag 67%, Se 23% |
| 24 | 83.3 | 2.50 | A | Raman and infrared | 14.0 | Ag 56%, Se 26% |
| 25 | 89.6 | 2.69 | A | Raman and infrared | 8.2 | Se 48%, Ag 35% |
| 26 | 91.2 | 2.73 | A | Raman and infrared | 10.0 | Ag 68%, Se 22% |
| 27 | 96.6 | 2.90 | A | Raman and infrared | 6.4 | Ag 82% |
| 28 | 100.7 | 3.02 | A | Raman and infrared | 8.6 | S 40%, Ag 36%, Se 18% |
| 29 | 102.2 | 3.06 | A | Raman and infrared | 9.2 | Ag 40%, Se 33%, S 24% |
| 30 | 109.5 | 3.28 | A | Raman and infrared | 15.6 | S 45%, Ag 33% |
| 31 | 111.6 | 3.35 | A | Raman and infrared | 12.7 | Se 47%, Ag 30%, S 16% |
| 32 | 115.3 | 3.46 | A | Raman and infrared | 6.1 | Ag 57%, Se 28% |
| 33 | 127.0 | 3.81 | A | Raman and infrared | 10.0 | Se 62%, Ag 16% |
| 34 | 127.3 | 3.82 | A | Raman and infrared | 8.6 | Se 53%, Ag 27%, S 17% |
| 35 | 129.6 | 3.89 | A | Raman and infrared | 12.0 | Se 46%, Ag 28%, S 20% |
| 36 | 135.9 | 4.08 | A | Raman and infrared | 9.7 | Se 35%, S 34%, Ag 28% |
| 37 | 136.4 | 4.09 | A | Raman and infrared | 11.3 | Se 51%, Ag 27%, S 15% |
| 38 | 142.2 | 4.26 | A | Raman and infrared | 15.1 | S 39%, Se 36%, Ag 18% |
| 39 | 146.4 | 4.39 | A | Raman and infrared | 8.4 | Se 46%, Ag 38% |
| 40 | 151.7 | 4.55 | A | Raman and infrared | 14.6 | S 34%, Se 30%, Ag 29% |
| 41 | 154.7 | 4.64 | A | Raman and infrared | 10.0 | Se 39%, S 37%, Ag 21% |
| 42 | 160.5 | 4.81 | A | Raman and infrared | 8.8 | Se 62%, Ag 22% |
| 43 | 163.7 | 4.91 | A | Raman and infrared | 9.5 | Se 48%, S 27%, Ag 21% |
| 44 | 165.6 | 4.96 | A | Raman and infrared | 6.5 | Se 53%, Ag 23%, S 21% |
| 45 | 171.3 | 5.13 | A | Raman and infrared | 18.8 | Se 38%, S 31%, Ag 24% |
| 46 | 177.5 | 5.32 | A | Raman and infrared | 12.1 | Se 36%, S 33%, Ag 28% |
| 47 | 180.2 | 5.40 | A | Raman and infrared | 12.4 | Se 43%, Ag 32%, S 22% |
| 48 | 182.1 | 5.46 | A | Raman and infrared | 5.7 | Se 53%, Ag 32% |
| 49 | 189.7 | 5.69 | A | Raman and infrared | 5.4 | Se 65%, Ag 25% |
| 50 | 194.9 | 5.84 | A | Raman and infrared | 6.7 | Se 47%, Ag 27%, S 23% |
| 51 | 199.2 | 5.97 | A | Raman and infrared | 6.0 | S 70%, Se 19% |
| 52 | 200.0 | 6.00 | A | Raman and infrared | 13.3 | S 44%, Se 38% |
| 53 | 212.7 | 6.38 | A | Raman and infrared | 6.4 | S 54%, Se 30% |
| 54 | 216.0 | 6.48 | A | Raman and infrared | 9.7 | S 53%, Se 30% |
| 55 | 221.7 | 6.64 | A | Raman and infrared | 6.3 | S 62%, Se 28% |
| 56 | 234.4 | 7.03 | A | Raman and infrared | 6.9 | S 71%, Se 20% |
| 57 | 236.6 | 7.09 | A | Raman and infrared | 8.9 | S 53%, Se 29% |
| 58 | 245.6 | 7.36 | A | Raman and infrared | 5.6 | S 79% |
| 59 | 255.1 | 7.65 | A | Raman and infrared | 2.5 | S 75%, Se 15% |
| 60 | 265.5 | 7.96 | A | Raman and infrared | 10.4 | S 71% |
| 61 | 276.4 | 8.29 | A | Raman and infrared | 7.7 | S 71% |
| 62 | 285.0 | 8.55 | A | Raman and infrared | 6.6 | S 74% |
| 63 | 316.7 | 9.50 | A | Raman and infrared | 7.1 | S 70% |
| 64 | 326.8 | 9.80 | A | Raman and infrared | 5.8 | S 48%, Al 34% |
| 65 | 333.2 | 9.99 | A | Raman and infrared | 4.6 | S 42%, Al 40% |
| 66 | 338.5 | 10.15 | A | Raman and infrared | 2.8 | Al 58%, S 25% |
| 67 | 349.8 | 10.49 | A | Raman and infrared | 3.3 | B 77%, S 20% |
| 68 | 358.1 | 10.73 | A | Raman and infrared | 6.7 | S 64%, B 26% |
| 69 | 374.2 | 11.22 | A | Raman and infrared | 5.3 | S 65%, B 27% |
| 70 | 378.4 | 11.34 | A | Raman and infrared | 8.9 | S 60%, B 17%, Al 16% |
| 71 | 401.8 | 12.05 | A | Raman and infrared | 3.5 | S 49%, B 48% |
| 72 | 404.8 | 12.14 | A | Raman and infrared | 5.9 | S 50%, Al 30%, B 17% |
| 73 | 407.4 | 12.21 | A | Raman and infrared | 5.3 | B 54%, S 40% |
| 74 | 454.6 | 13.63 | A | Raman and infrared | 6.9 | S 86% |
| 75 | 481.5 | 14.44 | A | Raman and infrared | 5.6 | S 95% |
| 76 | 590.8 | 17.71 | A | Raman and infrared | 1.4 | B 89% |
| 77 | 619.6 | 18.58 | A | Raman and infrared | 2.8 | B 84%, S 16%; stretches B–S |
| 78 | 633.1 | 18.98 | A | Raman and infrared | 2.8 | B 85%; stretches B–S |
| 79 | 637.1 | 19.10 | A | Raman and infrared | 2.0 | B 85%; stretches B–S |
| 80 | 686.6 | 20.59 | A | Raman and infrared | 3.0 | B 84%, S 16%; stretches B–S |
| 81 | 721.5 | 21.63 | A | Raman and infrared | 2.6 | B 85%; stretches B–S |
| 82 | 724.9 | 21.73 | A | Raman and infrared | 1.7 | B 84%; stretches B–S |
| 83 | 804.0 | 24.10 | A | Raman and infrared | 1.7 | B 84%, S 15%; stretches B–S |
| 84 | 860.5 | 25.80 | A | Raman and infrared | 1.9 | B 84%, S 16%; stretches B–S |
| 85 | 866.8 | 25.99 | A | Raman and infrared | 2.2 | B 82%, S 17%; stretches B–S |
| 86 | 932.6 | 27.96 | A | Raman and infrared | 1.6 | B 85%; stretches B–S |
| 87 | 944.2 | 28.31 | A | Raman and infrared | 1.9 | B 85%; stretches B–S |

The eigenvectors of the lowest and highest modes follow, weighted by mass and of unit length, with one partner of any degenerate set:

| Atom | 18 cm⁻¹ (A) | 23 cm⁻¹ (A) | 28 cm⁻¹ (A) | 933 cm⁻¹ (A) | 944 cm⁻¹ (A) |
| --- | --- | --- | --- | --- | --- |
| B1 | 0.002 -0.021 0.014 | 0.011 0.000 -0.023 | 0.044 -0.007 -0.006 | 0.018 0.036 0.050 | -0.024 -0.078 -0.049 |
| B2 | -0.015 -0.003 0.028 | -0.019 -0.010 -0.028 | 0.001 0.011 0.012 | 0.298 0.443 0.708 | -0.057 -0.163 -0.133 |
| B3 | 0.008 -0.017 0.011 | 0.002 0.002 -0.010 | 0.006 0.016 0.007 | -0.038 0.045 -0.203 | -0.158 0.171 -0.814 |
| B4 | 0.033 -0.010 -0.007 | -0.014 -0.008 0.003 | -0.016 0.035 0.032 | 0.040 -0.024 0.021 | 0.131 -0.120 0.223 |
| B5 | -0.023 -0.008 0.016 | 0.018 0.014 -0.042 | -0.001 0.026 0.013 | -0.064 0.051 -0.076 | 0.016 0.005 -0.031 |
| Al1 | 0.005 -0.001 0.024 | -0.023 -0.046 -0.041 | 0.019 0.041 0.045 | -0.001 0.025 0.007 | -0.001 -0.002 0.003 |
| S1 | 0.006 -0.025 0.027 | 0.001 0.001 -0.051 | -0.018 0.042 0.023 | 0.008 -0.014 0.028 | -0.002 -0.065 0.053 |
| S2 | 0.042 -0.029 0.015 | -0.015 -0.005 -0.011 | -0.018 0.050 0.010 | -0.003 0.025 0.040 | -0.012 0.096 0.144 |
| S3 | 0.024 -0.001 0.032 | -0.134 -0.056 -0.018 | -0.032 0.033 0.035 | -0.074 0.022 -0.203 | 0.011 0.005 0.028 |
| S4 | 0.086 -0.008 -0.015 | -0.038 -0.004 0.006 | -0.047 0.132 0.079 | -0.004 0.004 -0.008 | -0.019 0.024 -0.095 |
| S5 | -0.080 -0.025 0.089 | 0.039 0.011 -0.103 | -0.020 0.019 0.034 | -0.078 -0.201 -0.179 | 0.021 0.051 0.046 |
| S6 | 0.024 -0.035 0.014 | 0.053 0.000 -0.026 | 0.147 -0.007 -0.027 | 0.012 -0.028 0.054 | 0.062 -0.102 0.271 |
| S7 | -0.011 -0.013 0.030 | -0.058 -0.014 -0.021 | 0.045 0.012 0.001 | -0.015 -0.118 -0.029 | 0.004 0.059 0.005 |
| S8 | -0.006 -0.017 0.025 | 0.036 0.012 -0.116 | 0.043 0.042 0.020 | 0.000 -0.015 0.005 | 0.012 0.016 0.005 |
| Se1 | -0.016 0.020 0.016 | -0.065 -0.040 -0.106 | 0.033 0.099 0.045 | 0.001 -0.001 -0.003 | 0.001 -0.001 -0.002 |
| Se2 | 0.001 -0.134 0.067 | 0.099 0.059 -0.018 | 0.109 -0.128 0.035 | 0.001 -0.003 -0.002 | -0.001 0.006 0.005 |
| Se3 | 0.004 -0.034 0.072 | -0.045 -0.002 -0.077 | 0.085 0.133 -0.006 | 0.003 -0.004 0.003 | -0.002 0.000 -0.002 |
| Se4 | 0.057 -0.054 -0.041 | -0.004 -0.037 0.046 | -0.030 -0.019 0.125 | -0.004 0.001 0.003 | -0.004 0.005 -0.003 |
| Se5 | 0.045 -0.052 0.044 | 0.026 -0.180 -0.050 | 0.003 0.085 0.008 | 0.000 -0.003 0.000 | 0.001 -0.001 -0.001 |
| Se6 | -0.135 0.008 -0.057 | 0.065 0.059 -0.060 | -0.073 0.127 -0.044 | 0.006 -0.003 0.002 | -0.003 0.000 0.004 |
| Ag1 | -0.028 0.078 -0.103 | -0.148 -0.112 0.221 | 0.046 0.137 0.098 | -0.003 0.000 0.001 | 0.001 0.000 -0.001 |
| Ag2 | 0.170 -0.008 -0.078 | -0.179 -0.395 0.184 | -0.121 0.021 0.030 | -0.002 -0.002 -0.002 | -0.001 0.000 0.001 |
| Ag3 | 0.011 -0.065 -0.180 | -0.014 0.119 0.466 | 0.045 0.035 0.080 | 0.000 0.000 0.000 | 0.001 -0.001 -0.001 |
| Ag4 | -0.267 -0.267 0.051 | 0.108 0.013 -0.174 | -0.083 -0.401 -0.300 | 0.006 0.001 -0.004 | -0.001 -0.001 0.000 |
| Ag5 | 0.073 -0.047 0.046 | 0.105 -0.044 -0.202 | 0.033 0.110 0.039 | -0.001 0.001 -0.001 | 0.001 0.004 0.000 |
| Ag6 | 0.086 0.392 -0.064 | -0.076 0.170 -0.037 | 0.061 -0.071 -0.044 | 0.000 -0.001 0.000 | 0.000 0.001 0.001 |
| Ag7 | 0.050 -0.131 -0.018 | 0.185 0.104 0.059 | 0.360 -0.107 0.098 | -0.002 0.000 0.000 | -0.006 0.002 0.001 |
| Ag8 | -0.204 0.576 0.188 | -0.063 0.303 0.056 | -0.142 -0.197 -0.282 | 0.000 0.000 0.001 | 0.000 0.000 0.000 |
| Ag9 | -0.058 -0.155 -0.023 | 0.133 0.013 -0.073 | -0.381 -0.139 -0.001 | -0.001 0.000 -0.001 | -0.001 -0.002 0.001 |
| Ag10 | 0.155 -0.062 -0.057 | -0.041 0.003 -0.037 | -0.002 0.134 0.007 | 0.000 0.001 -0.001 | 0.001 0.003 0.003 |

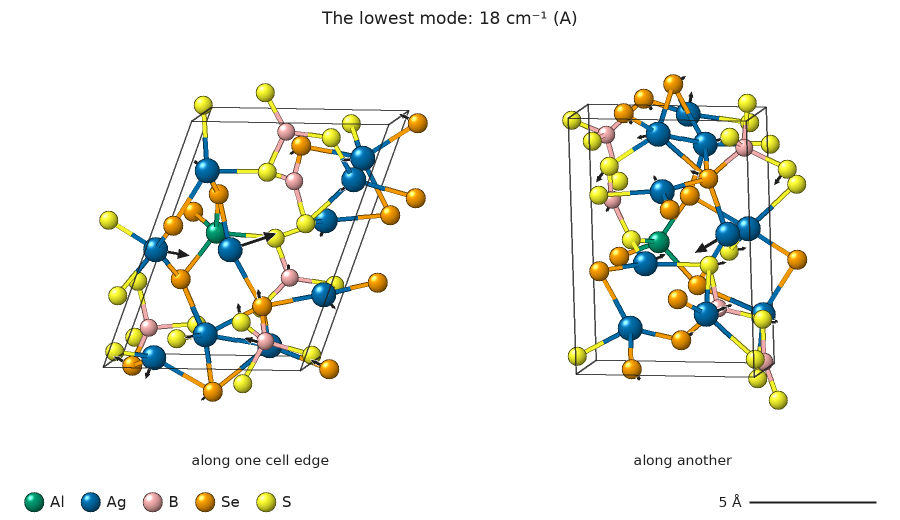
The lowest mode of ordering F1-1 (P1), at 18 cm⁻¹ (A). Its kinetic energy and motion: Ag 90%. The arrows give the atoms' displacements, much enlarged and seen along two edges of the cell. Those under 15% of the largest are left out.

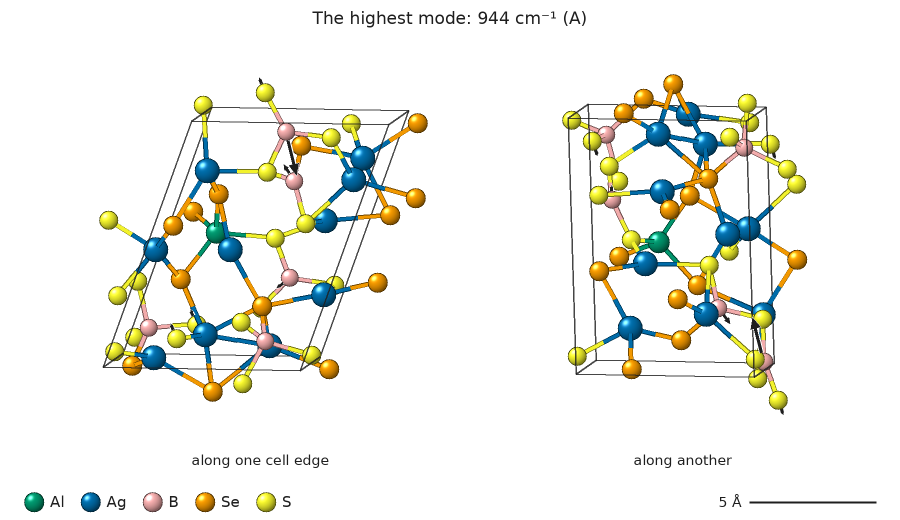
The highest mode of ordering F1-1 (P1), at 944 cm⁻¹ (A). Its kinetic energy and motion: B 85%; stretches B–S. The arrows give the atoms' displacements, much enlarged and seen along two edges of the cell. Those under 15% of the largest are left out.

### Convergence and error bars

To test the settings, a mode was frozen in, by 0.03 Å for the atom that moves most, in both senses. The table has its normal coordinate Q in Å √amu, and the returned forces projected on it, in eV/(Å √amu). The frequency is 521.47 times the root of (F₋ − F₊)/2Q.

| Mode | k-mesh | Cutoff (eV) | Q | F₊ | F₋ | cm⁻¹ |
| --- | --- | --- | --- | --- | --- | --- |
| 18 cm⁻¹ (A) | 4×4×3 | 500 | 0.48763 | -0.000531 | 0.000579 | 17.60 |
| 18 cm⁻¹ (A) | 6×6×5 | 500 | 0.48763 | -0.000531 | 0.000579 | 17.59 |
| 18 cm⁻¹ (A) | 4×4×3 | 650 | 0.48763 | -0.000538 | 0.000573 | 17.60 |
| 944 cm⁻¹ (A) | 4×4×3 | 500 | 0.11658 | -0.394406 | 0.371655 | 945.23 |
| 944 cm⁻¹ (A) | 6×6×5 | 500 | 0.11658 | -0.394373 | 0.371686 | 945.23 |
| 944 cm⁻¹ (A) | 4×4×3 | 650 | 0.11658 | -0.394218 | 0.371658 | 945.12 |

So the mode at 18 cm⁻¹ (A) moves by 0.00 for the finer mesh, 0.00 for the higher cutoff, 0.04 for freezing the mode in place of single atoms and 0.17 for the noise in the force constants, which add in quadrature to ±0.2 cm⁻¹.

So the mode at 944 cm⁻¹ (A) moves by 0.00 for the finer mesh, 0.11 for the higher cutoff, 1.00 for freezing the mode in place of single atoms and 0.05 for the noise in the force constants, which add in quadrature to ±1.1 cm⁻¹.

The error bars are numerical, and rounded up. They leave out the functional's own error, which is usually the larger, and all effects of temperature.

### Against the learned potential

The search for structures calculated the same modes in its learned interatomic potential, which is neither PET-MAD nor PET-OMat, and returned the frequencies in the last column.

| Place | DFT (cm⁻¹) | Potential (cm⁻¹) |
| --- | --- | --- |
| 1 | 18 | 14 |
| 2 | 23 | 22 |
| 3 | 28 | 30 |
| 4 | 32 | 32 |
| 5 | 32 | 34 |
| 6 | 36 | 37 |
| 7 | 38 | 39 |
| 8 | 42 | 41 |
| 9 | 43 | 44 |
| 10 | 45 | 45 |
| 11 | 46 | 47 |
| 12 | 51 | 52 |
| 13 | 54 | 53 |
| 14 | 55 | 55 |
| 15 | 56 | 58 |
| 16 | 59 | 60 |
| 17 | 61 | 61 |
| 18 | 63 | 63 |
| 19 | 66 | 66 |
| 20 | 69 | 68 |
| 21 | 73 | 71 |
| 22 | 77 | 77 |
| 23 | 81 | 79 |
| 24 | 83 | 83 |
| 25 | 90 | 88 |
| 26 | 91 | 93 |
| 27 | 97 | 96 |
| 28 | 101 | 102 |
| 29 | 102 | 104 |
| 30 | 109 | 111 |
| 31 | 112 | 114 |
| 32 | 115 | 115 |
| 33 | 127 | 130 |
| 34 | 127 | 131 |
| 35 | 130 | 132 |
| 36 | 136 | 142 |
| 37 | 136 | 143 |
| 38 | 142 | 147 |
| 39 | 146 | 151 |
| 40 | 152 | 156 |
| 41 | 155 | 158 |
| 42 | 161 | 166 |
| 43 | 164 | 168 |
| 44 | 166 | 170 |
| 45 | 171 | 177 |
| 46 | 177 | 183 |
| 47 | 180 | 185 |
| 48 | 182 | 189 |
| 49 | 190 | 196 |
| 50 | 195 | 199 |
| 51 | 199 | 203 |
| 52 | 200 | 204 |
| 53 | 213 | 215 |
| 54 | 216 | 220 |
| 55 | 222 | 226 |
| 56 | 234 | 236 |
| 57 | 237 | 241 |
| 58 | 246 | 247 |
| 59 | 255 | 260 |
| 60 | 266 | 268 |
| 61 | 276 | 279 |
| 62 | 285 | 290 |
| 63 | 317 | 321 |
| 64 | 327 | 333 |
| 65 | 333 | 341 |
| 66 | 338 | 344 |
| 67 | 350 | 363 |
| 68 | 358 | 370 |
| 69 | 374 | 380 |
| 70 | 378 | 385 |
| 71 | 402 | 411 |
| 72 | 405 | 412 |
| 73 | 407 | 419 |
| 74 | 455 | 462 |
| 75 | 482 | 487 |
| 76 | 591 | 615 |
| 77 | 620 | 642 |
| 78 | 633 | 658 |
| 79 | 637 | 665 |
| 80 | 687 | 712 |
| 81 | 722 | 745 |
| 82 | 725 | 750 |
| 83 | 804 | 826 |
| 84 | 861 | 874 |
| 85 | 867 | 881 |
| 86 | 933 | 946 |
| 87 | 944 | 967 |

Paired in order of frequency, the learned potential's 87 optical modes differ from DFT's by 9 cm⁻¹ in root mean square, and by 28 at most. Above 100 cm⁻¹ the potential is 2.2% higher at the median. Its lowest is 14 cm⁻¹ and its highest 967. Each method is on its own relaxed cell.

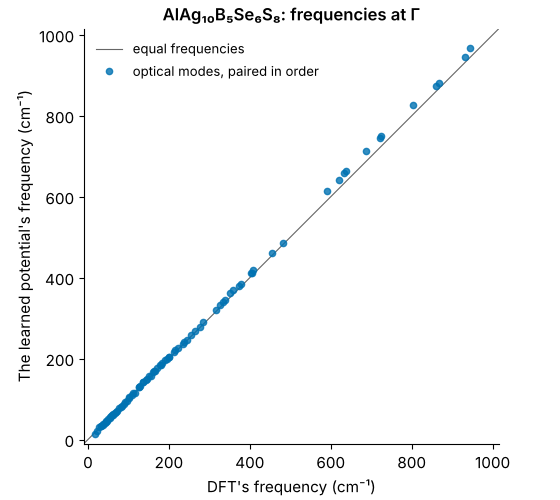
The optical frequencies at Γ of ordering F1-1 (P1), in the learned potential against DFT, paired in order of frequency and not by symmetry. An imaginary frequency is drawn as negative.


```
Our DFT code, r²SCAN+rVV10, a relaxation of the cell and the atoms: 30 atoms (P1 at rest), 4×4×3 k-points, 500 eV, 12 s on one NVIDIA H100 GPU
Our DFT code, r²SCAN+rVV10, the forces and stress at rest: 30 atoms (P1 at rest), 4×4×3 k-points, 500 eV, 6 s on one NVIDIA H100 GPU
Our DFT code, r²SCAN+rVV10, the forces of a displaced cell: 30 atoms (P1 at rest), 4×4×3 k-points, 500 eV, 4 s (median of 180 runs) on one NVIDIA H100 GPU
Our DFT code, r²SCAN+rVV10, the forces of a frozen mode: 30 atoms (P1 at rest), 4×4×3 k-points, 500 eV, 4 s (median of 4 runs) on one NVIDIA H100 GPU
Our DFT code, r²SCAN+rVV10, the forces of a frozen mode: 30 atoms (P1 at rest), 6×6×5 k-points, 500 eV, 8 s (median of 4 runs) on one NVIDIA H100 GPU
Our DFT code, r²SCAN+rVV10, the forces of a frozen mode: 30 atoms (P1 at rest), 4×4×3 k-points, 650 eV, 5 s (median of 4 runs) on one NVIDIA H100 GPU
```

### Limits

Only Γ was calculated, so these modes say nothing of distortions that enlarge the cell. They are harmonic, at 0 K.

## The vibrations under pressure: polymorph F1 of AlAg10B5Se6S8

### Ordering F1-1 (P1)

It stands for 94% of the polymorph at 300 K. Its modes are its own, so what follows isn't averaged with other orderings.

The modes are from r²SCAN+rVV10, in our DFT code.

Pressure shortens bonds and usually raises their frequencies, and a mode that falls instead may point to a coming distortion. The elastic constants and the atoms' shifts under strain, from strained cells, gave the cell and the atoms for a small pressure of each sign. Each of those cells then had its force constants calculated as the relaxed one had, by displacements of 0.015 Å in r²SCAN+rVV10, in our DFT code.

### The squeezed cell

Its vectors, as rows in Å, are:

```
7.3964  0.0026  0.0056
1.8817  8.0222  0.0085
1.5482  3.7416  9.8424
```

It returned this stress in GPa, positive in tension:

```
-0.5565  -0.0001   0.0033
-0.0001  -0.5527  -0.0018
 0.0033  -0.0018  -0.5508
```

So its pressure is +0.5526 GPa from the relaxed cell's 0.0007, at a volume -1.20% from it. The largest force left on an atom is 5.4 meV/Å. Its displaced cells returned these forces in eV/Å, with the shifts in Å:

```
at rest
B1 0.00149 -0.00053 0.00072
B2 0.00118 -0.00034 0.00168
B3 -0.00146 -0.00051 0.00072
B4 -0.00122 0.00087 -0.00205
B5 0.00024 0.00033 0.00054
Al1 -0.00036 -0.00038 0.00011
S1 -0.00138 0.00107 -0.00076
S2 -0.00048 0.00045 0.00188
S3 -0.00134 -0.00098 -0.00511
S4 0.00082 -0.00194 0.00355
S5 0.00122 0.00112 0.00117
S6 -0.00005 -0.00039 -0.00093
S7 -0.00070 -0.00101 -0.00079
S8 0.00062 -0.00228 0.00039
Se1 0.00023 -0.00014 -0.00029
Se2 -0.00249 -0.00037 0.00116
Se3 0.00221 0.00095 -0.00402
Se4 -0.00020 -0.00133 0.00057
Se5 0.00273 -0.00087 0.00011
Se6 -0.00137 -0.00138 -0.00016
Ag1 0.00033 0.00038 -0.00041
Ag2 0.00024 -0.00039 0.00001
Ag3 -0.00131 0.00051 0.00059
Ag4 0.00029 0.00034 0.00024
Ag5 0.00041 -0.00003 0.00096
Ag6 0.00004 0.00167 0.00026
Ag7 0.00022 0.00041 0.00007
Ag8 -0.00172 0.00113 -0.00076
Ag9 0.00059 0.00153 0.00035
Ag10 0.00125 0.00210 0.00022

B1 moved by 0.01500 0.00001 0.00001
B1 -0.22591 -0.01580 -0.00519
B2 0.00484 -0.00767 -0.00243
B3 0.00321 -0.00342 -0.00185
B4 0.00116 0.00066 -0.00161
B5 -0.00410 0.01715 -0.00906
Al1 -0.00050 -0.00064 -0.00075
S1 -0.00598 -0.00375 0.00163
S2 0.00008 0.00007 -0.00040
S3 -0.00291 0.00016 -0.00489
S4 0.00097 -0.00171 0.00284
S5 0.00521 0.00133 0.00472
S6 0.02197 0.01203 0.00534
S7 0.02414 -0.00047 0.01848
S8 0.10939 0.02561 0.02920
Se1 -0.00026 0.00029 0.00038
Se2 0.06045 -0.01178 -0.04401
Se3 0.00035 0.00045 -0.00452
Se4 -0.00164 0.00027 0.00073
Se5 0.00251 -0.00039 0.00223
Se6 -0.00277 -0.00464 0.00050
Ag1 0.00448 -0.00052 0.00328
Ag2 0.00047 -0.00043 -0.00014
Ag3 0.00583 -0.00121 0.00047
Ag4 0.00157 -0.00462 0.00128
Ag5 -0.00137 -0.00154 0.00602
Ag6 -0.00107 0.00279 0.00025
Ag7 0.00121 -0.00261 0.00007
Ag8 -0.00200 0.00140 -0.00119
Ag9 -0.00151 -0.00256 -0.00183
Ag10 0.00219 0.00154 0.00044

B1 moved by -0.01500 -0.00001 -0.00001
B1 0.23604 0.02168 0.01390
B2 -0.00238 0.00704 0.00591
B3 -0.00606 0.00248 0.00339
B4 -0.00359 0.00108 -0.00251
B5 0.00443 -0.01662 0.01014
Al1 -0.00022 -0.00009 0.00098
S1 0.00321 0.00603 -0.00320
S2 -0.00105 0.00082 0.00415
S3 0.00024 -0.00221 -0.00533
S4 0.00065 -0.00217 0.00427
S5 -0.00280 0.00089 -0.00240
S6 -0.02230 -0.01395 -0.00746
S7 -0.02607 -0.00163 -0.02051
S8 -0.11728 -0.03455 -0.03154
Se1 0.00071 -0.00059 -0.00099
Se2 -0.06282 0.00973 0.04298
Se3 0.00411 0.00146 -0.00357
Se4 0.00123 -0.00295 0.00041
Se5 0.00297 -0.00134 -0.00197
Se6 0.00006 0.00188 -0.00082
Ag1 -0.00378 0.00129 -0.00411
Ag2 0.00000 -0.00036 0.00012
Ag3 -0.00837 0.00216 0.00060
Ag4 -0.00096 0.00528 -0.00083
Ag5 0.00215 0.00149 -0.00417
Ag6 0.00115 0.00056 0.00029
Ag7 -0.00082 0.00346 0.00007
Ag8 -0.00146 0.00086 -0.00032
Ag9 0.00268 0.00561 0.00250
Ag10 0.00032 0.00266 0.00001

B1 moved by 0.00343 0.01460 0.00002
B1 -0.06706 -0.24200 -0.01825
B2 -0.00228 0.00113 -0.01392
B3 -0.00466 0.01096 -0.02139
B4 -0.00221 0.00321 -0.00316
B5 0.00951 0.01248 0.00336
Al1 -0.00017 -0.00121 0.00052
S1 -0.00240 -0.00564 0.00291
S2 0.00164 0.00072 0.00591
S3 -0.00215 0.00273 -0.00586
S4 0.00109 -0.00309 0.00460
S5 0.00212 -0.00029 0.00104
S6 0.01496 0.11641 0.02439
S7 0.00615 0.03041 0.00464
S8 0.04788 0.04726 0.00767
Se1 0.00022 -0.00002 -0.00052
Se2 -0.00220 0.02507 0.00904
Se3 0.00177 0.00071 -0.00508
Se4 -0.00010 0.00013 0.00096
Se5 0.00354 0.00077 0.00193
Se6 -0.00074 -0.00342 -0.00070
Ag1 -0.00064 0.00028 -0.00055
Ag2 0.00005 -0.00013 -0.00091
Ag3 0.00325 -0.00455 -0.00104
Ag4 -0.00257 0.00290 0.00140
Ag5 0.00048 -0.00179 0.00428
Ag6 0.00093 0.00085 -0.00015
Ag7 -0.00486 0.00183 0.00031
Ag8 -0.00178 0.00083 -0.00055
Ag9 0.00009 0.00095 -0.00046
Ag10 0.00015 0.00250 -0.00044

B1 moved by -0.00343 -0.01460 -0.00002
B1 0.07466 0.22929 0.01990
B2 0.00469 -0.00183 0.01742
B3 0.00181 -0.01153 0.02283
B4 -0.00021 -0.00145 -0.00098
B5 -0.00937 -0.01200 -0.00234
Al1 -0.00057 0.00048 -0.00030
S1 -0.00037 0.00783 -0.00453
S2 -0.00262 0.00015 -0.00213
S3 -0.00052 -0.00477 -0.00433
S4 0.00053 -0.00079 0.00253
S5 0.00031 0.00236 0.00135
S6 -0.01494 -0.10549 -0.02533
S7 -0.00773 -0.03200 -0.00677
S8 -0.05027 -0.05278 -0.00800
Se1 0.00025 -0.00027 -0.00010
Se2 -0.00346 -0.02532 -0.00623
Se3 0.00264 0.00119 -0.00295
Se4 -0.00031 -0.00281 0.00019
Se5 0.00192 -0.00251 -0.00171
Se6 -0.00200 0.00061 0.00040
Ag1 0.00125 0.00048 -0.00029
Ag2 0.00042 -0.00065 0.00090
Ag3 -0.00586 0.00559 0.00220
Ag4 0.00320 -0.00223 -0.00091
Ag5 0.00034 0.00173 -0.00235
Ag6 -0.00083 0.00248 0.00065
Ag7 0.00527 -0.00098 -0.00015
Ag8 -0.00166 0.00143 -0.00097
Ag9 0.00107 0.00211 0.00112
Ag10 0.00236 0.00169 0.00089

B1 moved by 0.00218 0.00527 0.01387
B1 -0.04819 -0.10123 -0.22575
B2 -0.00184 -0.02172 -0.00789
B3 -0.00569 -0.01131 -0.01253
B4 -0.00131 0.00137 -0.00025
B5 -0.00346 0.01402 -0.00126
Al1 0.00129 -0.00358 0.00060
S1 0.00010 -0.00432 0.00456
S2 -0.00074 0.00072 0.00288
S3 -0.00277 0.00905 -0.00873
S4 0.00103 -0.00215 0.00182
S5 0.00469 0.00503 0.00721
S6 0.01211 0.06209 0.04064
S7 0.01853 0.00615 0.10360
S8 0.05480 0.02027 0.02630
Se1 -0.00065 -0.00052 -0.00004
Se2 -0.03714 0.02248 0.06245
Se3 0.00087 0.00163 -0.00495
Se4 0.00048 -0.00191 -0.00017
Se5 0.00253 -0.00064 -0.00055
Se6 -0.00264 -0.00641 0.00459
Ag1 0.00616 -0.00011 -0.00243
Ag2 0.00163 -0.00015 0.00165
Ag3 -0.00034 -0.00500 -0.00059
Ag4 0.00057 0.00460 -0.00222
Ag5 0.00401 0.00009 0.00759
Ag6 -0.00194 0.00368 0.00293
Ag7 -0.00112 0.00135 -0.00047
Ag8 -0.00228 0.00144 -0.00164
Ag9 0.00140 0.00242 0.00169
Ag10 -0.00006 0.00264 0.00095

B1 moved by -0.00218 -0.00527 -0.01387
B1 0.04935 0.10281 0.22132
B2 0.00421 0.02101 0.01124
B3 0.00278 0.01014 0.01400
B4 -0.00111 0.00037 -0.00389
B5 0.00384 -0.01338 0.00219
Al1 -0.00204 0.00286 -0.00038
S1 -0.00284 0.00647 -0.00608
S2 -0.00027 0.00023 0.00081
S3 0.00011 -0.01110 -0.00149
S4 0.00058 -0.00173 0.00530
S5 -0.00224 -0.00277 -0.00484
S6 -0.01214 -0.06151 -0.04263
S7 -0.01841 -0.00998 -0.09696
S8 -0.05605 -0.02587 -0.02529
Se1 0.00111 0.00023 -0.00058
Se2 0.03485 -0.02419 -0.06227
Se3 0.00356 0.00028 -0.00310
Se4 -0.00090 -0.00076 0.00131
Se5 0.00292 -0.00107 0.00080
Se6 -0.00011 0.00374 -0.00497
Ag1 -0.00547 0.00085 0.00164
Ag2 -0.00116 -0.00064 -0.00167
Ag3 -0.00223 0.00605 0.00173
Ag4 -0.00001 -0.00397 0.00274
Ag5 -0.00326 -0.00015 -0.00578
Ag6 0.00206 -0.00037 -0.00239
Ag7 0.00162 -0.00057 0.00061
Ag8 -0.00116 0.00081 0.00015
Ag9 -0.00019 0.00065 -0.00103
Ag10 0.00257 0.00155 -0.00050

B2 moved by 0.01500 0.00001 0.00001
B1 0.00514 -0.00492 -0.00139
B2 -0.12777 -0.01736 -0.11785
B3 -0.00156 -0.00048 0.00175
B4 -0.00287 0.00100 -0.00163
B5 0.00841 0.00914 0.01105
Al1 0.00359 -0.00874 0.00011
S1 -0.00006 -0.00006 0.00154
S2 -0.00033 -0.00011 0.00032
S3 0.04193 -0.01554 0.06480
S4 0.00230 -0.00200 0.00278
S5 0.04645 0.02563 0.03535
S6 -0.00003 -0.00036 0.00050
S7 0.02231 0.00831 0.00172
S8 -0.00099 -0.00164 0.00022
Se1 0.00216 0.00059 0.00043
Se2 -0.00229 0.00147 -0.00004
Se3 0.00165 0.00011 -0.00389
Se4 0.00079 -0.00126 -0.00021
Se5 0.00287 0.00077 -0.00027
Se6 0.00126 -0.00168 -0.00095
Ag1 -0.00118 0.00032 -0.00090
Ag2 0.00226 0.00167 0.00268
Ag3 -0.00131 0.00035 0.00046
Ag4 -0.00277 -0.00164 0.00153
Ag5 0.00036 -0.00024 0.00152
Ag6 -0.00058 0.00104 0.00057
Ag7 0.00033 0.00057 -0.00032
Ag8 -0.00157 0.00138 -0.00129
Ag9 0.00068 0.00144 0.00084
Ag10 0.00083 0.00224 0.00055

B2 moved by -0.01500 -0.00001 -0.00001
B1 -0.00208 0.00394 0.00296
B2 0.13067 0.01897 0.12026
B3 -0.00135 -0.00050 -0.00031
B4 0.00046 0.00073 -0.00245
B5 -0.00783 -0.00850 -0.01017
Al1 -0.00435 0.00812 0.00016
S1 -0.00279 0.00222 -0.00317
S2 -0.00064 0.00102 0.00343
S3 -0.04544 0.01308 -0.07382
S4 -0.00068 -0.00190 0.00430
S5 -0.04333 -0.02377 -0.03335
S6 -0.00007 -0.00041 -0.00243
S7 -0.02408 -0.01180 -0.00313
S8 0.00222 -0.00289 0.00054
Se1 -0.00169 -0.00090 -0.00106
Se2 -0.00270 -0.00222 0.00236
Se3 0.00281 0.00176 -0.00414
Se4 -0.00119 -0.00138 0.00135
Se5 0.00261 -0.00250 0.00050
Se6 -0.00397 -0.00111 0.00067
Ag1 0.00167 0.00034 0.00010
Ag2 -0.00181 -0.00247 -0.00263
Ag3 -0.00130 0.00067 0.00070
Ag4 0.00329 0.00233 -0.00099
Ag5 0.00045 0.00018 0.00040
Ag6 0.00070 0.00230 -0.00009
Ag7 0.00011 0.00022 0.00045
Ag8 -0.00186 0.00087 -0.00020
Ag9 0.00048 0.00163 -0.00015
Ag10 0.00170 0.00196 -0.00010

B2 moved by 0.00343 0.01460 0.00002
B1 -0.00485 0.00180 -0.02249
B2 -0.04449 -0.39212 -0.04106
B3 -0.00259 0.00087 -0.00304
B4 -0.00117 0.00058 -0.00060
B5 0.01487 -0.01390 0.00744
Al1 -0.00272 0.00446 -0.00707
S1 -0.00608 -0.00066 -0.00489
S2 -0.00040 -0.00005 0.00283
S3 -0.00729 0.04785 -0.03109
S4 0.00262 -0.00044 0.00235
S5 0.04245 0.13869 0.10316
S6 0.00221 0.00011 0.00355
S7 0.00723 0.21040 -0.02215
S8 0.00282 0.00099 0.00240
Se1 0.00071 -0.00523 -0.00118
Se2 -0.00244 0.00275 0.00537
Se3 0.00011 0.00098 -0.00528
Se4 0.00057 -0.00130 -0.00078
Se5 0.00245 -0.00174 -0.00051
Se6 -0.00511 -0.00030 -0.00108
Ag1 0.00863 -0.00053 -0.00077
Ag2 -0.00020 -0.00416 0.00484
Ag3 -0.00113 0.00101 0.00022
Ag4 -0.00465 -0.00218 0.00310
Ag5 0.00064 0.00031 0.00081
Ag6 -0.00318 0.00546 0.00520
Ag7 -0.00040 0.00162 -0.00052
Ag8 -0.00058 0.00256 -0.00137
Ag9 0.00036 0.00055 0.00101
Ag10 0.00162 0.00161 0.00161

B2 moved by -0.00343 -0.01460 -0.00002
B1 0.00779 -0.00251 0.02367
B2 0.04984 0.37748 0.05643
B3 -0.00034 -0.00186 0.00445
B4 -0.00125 0.00116 -0.00350
B5 -0.01459 0.01450 -0.00637
Al1 0.00205 -0.00504 0.00733
S1 0.00330 0.00285 0.00334
S2 -0.00056 0.00098 0.00094
S3 0.00427 -0.04908 0.01991
S4 -0.00098 -0.00343 0.00474
S5 -0.04235 -0.14136 -0.10863
S6 -0.00231 -0.00081 -0.00549
S7 -0.00901 -0.19476 0.01739
S8 -0.00144 -0.00559 -0.00147
Se1 -0.00026 0.00490 0.00056
Se2 -0.00257 -0.00352 -0.00292
Se3 0.00435 0.00087 -0.00270
Se4 -0.00096 -0.00136 0.00191
Se5 0.00299 -0.00004 0.00073
Se6 0.00238 -0.00248 0.00076
Ag1 -0.00792 0.00128 -0.00005
Ag2 0.00073 0.00337 -0.00480
Ag3 -0.00150 0.00003 0.00096
Ag4 0.00524 0.00287 -0.00264
Ag5 0.00017 -0.00038 0.00109
Ag6 0.00326 -0.00207 -0.00468
Ag7 0.00085 -0.00080 0.00066
Ag8 -0.00284 -0.00028 -0.00014
Ag9 0.00080 0.00251 -0.00030
Ag10 0.00090 0.00259 -0.00117

B2 moved by 0.00218 0.00527 0.01387
B1 -0.00443 -0.01398 -0.01144
B2 -0.13330 -0.15156 -0.37602
B3 -0.00095 -0.00117 0.00115
B4 -0.00351 0.00019 0.00161
B5 0.01941 -0.00834 0.02130
Al1 0.00074 -0.02281 -0.00229
S1 -0.00147 -0.00032 -0.00045
S2 -0.00145 0.00011 0.00019
S3 0.06142 -0.02462 0.18571
S4 0.00075 -0.00239 0.00060
S5 0.05855 0.13839 0.13935
S6 0.00204 -0.00283 0.00496
S7 0.00908 0.06433 0.03194
S8 -0.00075 0.00201 -0.00125
Se1 -0.00026 0.00208 0.00207
Se2 -0.00172 0.00188 0.00152
Se3 -0.00195 0.00485 -0.00794
Se4 0.00143 -0.00125 -0.00185
Se5 0.00376 0.00260 0.00046
Se6 -0.00790 0.00124 -0.00042
Ag1 0.00320 0.00002 -0.00265
Ag2 0.00428 0.00437 0.00431
Ag3 -0.00098 0.00024 0.00073
Ag4 -0.00770 -0.00035 0.00587
Ag5 0.00129 -0.00018 0.00247
Ag6 -0.00025 0.00258 -0.00093
Ag7 0.00075 0.00127 0.00004
Ag8 -0.00210 0.00116 -0.00269
Ag9 0.00082 0.00114 0.00195
Ag10 0.00120 0.00135 0.00169

B2 moved by -0.00218 -0.00527 -0.01387
B1 0.00738 0.01296 0.01279
B2 0.13682 0.16884 0.38052
B3 -0.00196 0.00017 0.00028
B4 0.00108 0.00157 -0.00574
B5 -0.01929 0.00891 -0.02062
Al1 -0.00138 0.02193 0.00260
S1 -0.00136 0.00250 -0.00117
S2 0.00049 0.00079 0.00355
S3 -0.05969 0.01769 -0.18531
S4 0.00087 -0.00151 0.00652
S5 -0.06160 -0.14819 -0.14796
S6 -0.00213 0.00206 -0.00681
S7 -0.01050 -0.06728 -0.03385
S8 0.00203 -0.00659 0.00202
Se1 0.00070 -0.00227 -0.00266
Se2 -0.00329 -0.00262 0.00079
Se3 0.00639 -0.00298 -0.00006
Se4 -0.00184 -0.00140 0.00301
Se5 0.00170 -0.00432 -0.00026
Se6 0.00528 -0.00404 0.00012
Ag1 -0.00259 0.00077 0.00182
Ag2 -0.00370 -0.00511 -0.00424
Ag3 -0.00165 0.00078 0.00046
Ag4 0.00838 0.00105 -0.00544
Ag5 -0.00049 0.00011 -0.00055
Ag6 0.00034 0.00075 0.00140
Ag7 -0.00031 -0.00046 0.00011
Ag8 -0.00135 0.00110 0.00119
Ag9 0.00034 0.00193 -0.00125
Ag10 0.00133 0.00285 -0.00126

B3 moved by 0.01500 0.00001 0.00001
B1 0.00613 -0.00482 -0.00285
B2 0.00110 -0.00145 0.00270
B3 -0.09011 -0.01340 -0.07449
B4 0.00001 0.00673 0.01225
B5 0.00548 0.00163 0.00496
Al1 -0.00066 -0.00064 -0.00050
S1 0.02293 0.01334 0.00079
S2 0.03279 0.00647 0.02209
S3 -0.00104 -0.00027 -0.00720
S4 0.00389 -0.00473 0.00469
S5 0.00106 0.00170 0.00091
S6 0.02311 -0.01034 0.03592
S7 -0.00066 0.00071 -0.00143
S8 -0.00211 -0.00133 0.00029
Se1 0.00173 -0.00153 0.00069
Se2 -0.00202 -0.00179 0.00131
Se3 0.00292 0.00051 -0.00268
Se4 0.00277 -0.00018 -0.00054
Se5 0.00268 -0.00113 -0.00020
Se6 -0.00077 -0.00262 -0.00200
Ag1 0.00047 0.00077 -0.00044
Ag2 -0.00017 -0.00049 0.00018
Ag3 -0.00076 0.00164 0.00086
Ag4 0.00053 -0.00047 -0.00024
Ag5 0.00091 0.00138 0.00109
Ag6 -0.00040 0.00173 0.00017
Ag7 -0.00819 0.00401 0.00536
Ag8 -0.00144 0.00104 -0.00081
Ag9 0.00090 0.00237 -0.00009
Ag10 -0.00108 0.00118 -0.00076

B3 moved by -0.01500 -0.00001 -0.00001
B1 -0.00314 0.00400 0.00444
B2 0.00130 0.00081 0.00072
B3 0.08699 0.01286 0.07618
B4 -0.00218 -0.00511 -0.01649
B5 -0.00500 -0.00094 -0.00412
Al1 -0.00010 -0.00007 0.00076
S1 -0.02582 -0.01209 -0.00208
S2 -0.03314 -0.00541 -0.01795
S3 -0.00163 -0.00173 -0.00303
S4 -0.00238 0.00091 0.00240
S5 0.00137 0.00054 0.00144
S6 -0.02387 0.00967 -0.03839
S7 -0.00075 -0.00286 -0.00014
S8 0.00339 -0.00313 0.00055
Se1 -0.00128 0.00129 -0.00133
Se2 -0.00296 0.00106 0.00097
Se3 0.00148 0.00140 -0.00537
Se4 -0.00314 -0.00254 0.00181
Se5 0.00280 -0.00063 0.00042
Se6 -0.00199 -0.00017 0.00168
Ag1 0.00016 -0.00001 -0.00040
Ag2 0.00066 -0.00029 -0.00019
Ag3 -0.00185 -0.00068 0.00033
Ag4 0.00004 0.00119 0.00073
Ag5 -0.00008 -0.00140 0.00084
Ag6 0.00050 0.00161 0.00033
Ag7 0.00877 -0.00331 -0.00540
Ag8 -0.00200 0.00121 -0.00070
Ag9 0.00021 0.00075 0.00079
Ag10 0.00363 0.00307 0.00118

B3 moved by 0.00343 0.01460 0.00002
B1 -0.00030 0.01027 -0.01541
B2 0.00117 0.00078 0.00070
B3 -0.03562 -0.33414 0.01647
B4 0.00727 -0.01137 -0.00488
B5 0.00407 0.01127 0.01641
Al1 0.00001 -0.00062 -0.00137
S1 0.02441 0.17904 -0.02208
S2 0.01210 0.07070 0.07636
S3 -0.00169 -0.00096 -0.00743
S4 -0.00411 0.00044 0.00057
S5 0.00027 -0.00145 -0.00043
S6 -0.01021 0.06398 -0.04779
S7 -0.00028 0.00458 -0.00159
S8 -0.00081 -0.00657 0.00024
Se1 -0.00007 0.00023 0.00064
Se2 -0.00229 -0.00279 0.00009
Se3 0.00315 0.00151 -0.00292
Se4 -0.00186 0.00234 0.00104
Se5 0.00116 -0.00112 0.00257
Se6 -0.00017 -0.00142 -0.00402
Ag1 0.00024 0.00100 -0.00036
Ag2 0.00109 -0.00078 -0.00038
Ag3 -0.00160 0.00091 0.00092
Ag4 -0.00024 0.00049 -0.00014
Ag5 0.00151 0.00310 0.00142
Ag6 -0.00023 0.00154 -0.00042
Ag7 0.00268 -0.00065 0.00155
Ag8 -0.00133 0.00066 -0.00073
Ag9 0.00660 0.00409 -0.00282
Ag10 -0.00491 0.00493 -0.00621

B3 moved by -0.00343 -0.01460 -0.00002
B1 0.00331 -0.01154 0.01701
B2 0.00120 -0.00143 0.00269
B3 0.03037 0.31602 -0.01209
B4 -0.00981 0.01297 0.00087
B5 -0.00350 -0.01010 -0.01520
Al1 -0.00073 -0.00016 0.00156
S1 -0.02532 -0.16055 0.01860
S2 -0.01320 -0.06987 -0.07537
S3 -0.00099 -0.00102 -0.00281
S4 0.00578 -0.00431 0.00653
S5 0.00213 0.00360 0.00270
S6 0.01065 -0.06419 0.04750
S7 -0.00112 -0.00663 0.00001
S8 0.00211 0.00219 0.00066
Se1 0.00051 -0.00051 -0.00116
Se2 -0.00268 0.00199 0.00222
Se3 0.00126 0.00040 -0.00510
Se4 0.00148 -0.00495 0.00007
Se5 0.00427 -0.00062 -0.00232
Se6 -0.00253 -0.00137 0.00360
Ag1 0.00041 -0.00022 -0.00047
Ag2 -0.00060 -0.00001 0.00039
Ag3 -0.00102 0.00012 0.00027
Ag4 0.00083 0.00019 0.00060
Ag5 -0.00072 -0.00323 0.00046
Ag6 0.00030 0.00181 0.00092
Ag7 -0.00226 0.00148 -0.00143
Ag8 -0.00211 0.00158 -0.00078
Ag9 -0.00538 -0.00097 0.00348
Ag10 0.00734 -0.00068 0.00658

B3 moved by 0.00218 0.00527 0.01387
B1 -0.00127 -0.01739 -0.01044
B2 0.00211 -0.00378 0.00309
B3 -0.08737 -0.08160 -0.38627
B4 0.02292 -0.02157 0.01334
B5 0.00326 0.01052 -0.00328
Al1 -0.00078 0.00122 0.00221
S1 0.01029 0.03724 0.03554
S2 0.02082 0.09428 0.16925
S3 -0.00216 0.00068 -0.00848
S4 -0.00314 0.00071 -0.00043
S5 0.00091 0.00176 0.00017
S6 0.04039 -0.05030 0.18716
S7 -0.00062 0.00459 -0.00120
S8 0.00227 0.00354 0.00056
Se1 0.00087 -0.00031 -0.00327
Se2 -0.00296 0.00337 0.00251
Se3 0.00130 0.00046 -0.00450
Se4 -0.00535 0.00358 0.00244
Se5 0.00253 -0.00249 0.00036
Se6 -0.00054 -0.00146 -0.00040
Ag1 0.00062 0.00033 -0.00015
Ag2 0.00080 -0.00071 0.00037
Ag3 -0.00103 0.00046 -0.00008
Ag4 0.00004 0.00003 -0.00027
Ag5 0.00217 0.00716 0.00023
Ag6 -0.00004 0.00126 0.00161
Ag7 -0.00553 0.00233 0.00239
Ag8 -0.00137 0.00149 0.00024
Ag9 0.00201 0.00083 -0.00118
Ag10 -0.00113 0.00375 -0.00152

B3 moved by -0.00218 -0.00527 -0.01387
B1 0.00427 0.01614 0.01197
B2 0.00023 0.00312 0.00024
B3 0.08644 0.09431 0.39634
B4 -0.02590 0.02359 -0.01769
B5 -0.00278 -0.00968 0.00433
Al1 0.00006 -0.00201 -0.00201
S1 -0.01308 -0.03527 -0.03761
S2 -0.02486 -0.10176 -0.18104
S3 -0.00051 -0.00265 -0.00166
S4 0.00489 -0.00456 0.00752
S5 0.00154 0.00051 0.00223
S6 -0.03877 0.04389 -0.18168
S7 -0.00078 -0.00666 -0.00037
S8 -0.00099 -0.00791 0.00021
Se1 -0.00043 0.00002 0.00272
Se2 -0.00207 -0.00403 -0.00017
Se3 0.00312 0.00144 -0.00353
Se4 0.00507 -0.00632 -0.00136
Se5 0.00294 0.00077 -0.00014
Se6 -0.00222 -0.00128 0.00013
Ag1 0.00003 0.00044 -0.00067
Ag2 -0.00032 -0.00006 -0.00036
Ag3 -0.00159 0.00058 0.00126
Ag4 0.00055 0.00064 0.00076
Ag5 -0.00139 -0.00733 0.00168
Ag6 0.00011 0.00209 -0.00111
Ag7 0.00579 -0.00143 -0.00213
Ag8 -0.00207 0.00077 -0.00176
Ag9 -0.00091 0.00222 0.00190
Ag10 0.00363 0.00045 0.00201

B4 moved by 0.01500 0.00001 0.00001
B1 0.00388 -0.00211 0.00084
B2 -0.00049 0.00010 -0.00071
B3 -0.00023 0.00796 0.02371
B4 -0.26219 0.08569 -0.02585
B5 0.00035 -0.00057 0.00400
Al1 0.00111 -0.00147 -0.00104
S1 0.00072 0.00034 -0.00435
S2 0.13779 -0.06909 0.02916
S3 -0.00070 -0.00054 -0.00370
S4 0.03390 -0.00955 0.03418
S5 0.00064 0.00189 0.00250
S6 -0.00128 0.00034 -0.00550
S7 -0.00025 -0.00062 -0.00110
S8 -0.00111 -0.00090 -0.00138
Se1 -0.00103 0.00008 0.00153
Se2 -0.00428 0.00120 0.00205
Se3 0.00312 0.00226 -0.00263
Se4 0.08886 -0.00364 -0.04900
Se5 0.00237 0.00095 0.00037
Se6 -0.00032 0.00046 0.00050
Ag1 0.00064 0.00059 -0.00091
Ag2 0.00380 -0.00263 0.00553
Ag3 -0.00166 0.00482 -0.00122
Ag4 -0.00050 -0.00538 -0.00355
Ag5 -0.00218 -0.00590 0.00120
Ag6 -0.00178 -0.00096 0.00082
Ag7 -0.00139 -0.00030 -0.00572
Ag8 -0.00215 0.00168 -0.00087
Ag9 0.00397 -0.00198 0.00074
Ag10 0.00042 -0.00273 0.00040

B4 moved by -0.01500 -0.00001 -0.00001
B1 -0.00087 0.00105 0.00061
B2 0.00284 -0.00077 0.00405
B3 -0.00241 -0.00901 -0.02230
B4 0.25430 -0.07758 0.01138
B5 0.00014 0.00120 -0.00293
Al1 -0.00182 0.00070 0.00126
S1 -0.00351 0.00177 0.00283
S2 -0.12960 0.06371 -0.02187
S3 -0.00197 -0.00142 -0.00650
S4 -0.03130 0.00515 -0.02539
S5 0.00178 0.00036 -0.00012
S6 0.00106 -0.00115 0.00365
S7 -0.00115 -0.00140 -0.00047
S8 0.00236 -0.00361 0.00212
Se1 0.00147 -0.00034 -0.00214
Se2 -0.00069 -0.00199 0.00026
Se3 0.00128 -0.00036 -0.00538
Se4 -0.09396 0.00161 0.05510
Se5 0.00309 -0.00267 -0.00014
Se6 -0.00245 -0.00325 -0.00088
Ag1 0.00003 0.00017 0.00012
Ag2 -0.00339 0.00187 -0.00554
Ag3 -0.00098 -0.00378 0.00240
Ag4 0.00109 0.00608 0.00404
Ag5 0.00300 0.00580 0.00074
Ag6 0.00184 0.00430 -0.00029
Ag7 0.00183 0.00114 0.00599
Ag8 -0.00128 0.00061 -0.00062
Ag9 -0.00285 0.00507 0.00000
Ag10 0.00214 0.00675 0.00000

B4 moved by 0.00343 0.01460 0.00002
B1 0.00183 0.00149 0.00041
B2 0.00093 -0.00056 0.00052
B3 0.00452 -0.01222 -0.01363
B4 0.01874 -0.11104 0.05695
B5 0.00020 0.00155 -0.00034
Al1 -0.00098 -0.00018 -0.00107
S1 -0.00078 0.00728 0.00314
S2 -0.03470 0.04782 0.00657
S3 -0.00085 -0.00059 -0.00471
S4 -0.00028 0.02618 -0.04723
S5 0.00082 0.00137 0.00180
S6 0.00022 0.00013 0.00247
S7 -0.00077 -0.00084 -0.00098
S8 0.00134 -0.00271 0.00054
Se1 -0.00008 0.00109 -0.00147
Se2 -0.00237 0.00249 0.00097
Se3 0.00410 0.00499 -0.00353
Se4 0.00879 0.01944 -0.00723
Se5 0.00287 -0.00083 0.00049
Se6 -0.00133 -0.00016 0.00262
Ag1 0.00013 0.00031 -0.00089
Ag2 -0.00185 -0.00071 0.00008
Ag3 -0.00095 0.00025 -0.00024
Ag4 -0.00121 -0.00277 -0.00180
Ag5 0.00036 0.00379 0.00113
Ag6 -0.00060 0.00069 -0.00013
Ag7 -0.00229 0.00048 0.00029
Ag8 -0.00223 0.00136 -0.00039
Ag9 0.00010 -0.00131 0.00161
Ag10 0.00633 0.01316 0.00407

B4 moved by -0.00343 -0.01460 -0.00002
B1 0.00116 -0.00253 0.00104
B2 0.00143 -0.00012 0.00285
B3 -0.00756 0.01092 0.01493
B4 -0.02210 0.11190 -0.06131
B5 0.00025 -0.00084 0.00151
Al1 0.00020 -0.00056 0.00122
S1 -0.00197 -0.00513 -0.00478
S2 0.03439 -0.04627 -0.00266
S3 -0.00183 -0.00139 -0.00552
S4 0.00168 -0.03106 0.05463
S5 0.00160 0.00084 0.00053
S6 -0.00032 -0.00090 -0.00425
S7 -0.00062 -0.00117 -0.00061
S8 -0.00011 -0.00187 0.00023
Se1 0.00055 -0.00135 0.00092
Se2 -0.00260 -0.00328 0.00133
Se3 0.00029 -0.00295 -0.00448
Se4 -0.00878 -0.02212 0.00812
Se5 0.00259 -0.00090 -0.00026
Se6 -0.00142 -0.00263 -0.00299
Ag1 0.00053 0.00045 0.00010
Ag2 0.00243 -0.00010 -0.00006
Ag3 -0.00171 0.00082 0.00144
Ag4 0.00179 0.00343 0.00228
Ag5 0.00048 -0.00379 0.00079
Ag6 0.00063 0.00256 0.00067
Ag7 0.00270 0.00036 -0.00019
Ag8 -0.00119 0.00095 -0.00112
Ag9 0.00106 0.00436 -0.00091
Ag10 -0.00355 -0.00761 -0.00346

B4 moved by 0.00218 0.00527 0.01387
B1 0.00217 -0.00103 0.00277
B2 0.00136 0.00090 0.00421
B3 0.01411 -0.01007 0.01252
B4 -0.02480 0.02389 -0.30010
B5 0.00003 0.00043 0.00249
Al1 -0.00021 -0.00060 -0.00114
S1 0.00059 0.00352 -0.00050
S2 0.01675 0.00630 0.02927
S3 -0.00218 -0.00186 -0.00630
S4 0.02740 -0.02965 0.20318
S5 0.00045 0.00021 -0.00086
S6 -0.00125 0.00161 0.00084
S7 -0.00038 -0.00081 -0.00205
S8 0.00107 -0.00174 -0.00061
Se1 -0.00084 0.00213 -0.00254
Se2 -0.00255 0.00053 -0.00098
Se3 0.00269 0.00442 -0.00190
Se4 -0.04074 0.00100 0.05432
Se5 0.00193 0.00015 0.00075
Se6 -0.00180 -0.00183 -0.00331
Ag1 0.00122 0.00036 0.00227
Ag2 0.00862 -0.00104 -0.00087
Ag3 -0.00144 -0.00041 0.00277
Ag4 0.00004 0.00114 0.00228
Ag5 -0.00082 -0.00161 -0.00017
Ag6 -0.00328 -0.00435 0.00412
Ag7 -0.00044 0.00083 0.00565
Ag8 -0.00101 0.00406 0.00185
Ag9 -0.00018 0.00532 -0.00077
Ag10 0.00350 -0.00181 -0.00719

B4 moved by -0.00218 -0.00527 -0.01387
B1 0.00080 -0.00001 -0.00137
B2 0.00099 -0.00156 -0.00090
B3 -0.01694 0.00893 -0.01136
B4 0.02696 -0.02702 0.30877
B5 0.00045 0.00031 -0.00142
Al1 -0.00052 -0.00017 0.00132
S1 -0.00324 -0.00125 -0.00097
S2 -0.01803 -0.00552 -0.02590
S3 -0.00048 -0.00011 -0.00388
S4 -0.02756 0.03087 -0.20983
S5 0.00197 0.00201 0.00324
S6 0.00110 -0.00242 -0.00261
S7 -0.00101 -0.00122 0.00048
S8 0.00016 -0.00283 0.00140
Se1 0.00127 -0.00237 0.00199
Se2 -0.00243 -0.00131 0.00332
Se3 0.00174 -0.00257 -0.00612
Se4 0.03784 -0.00384 -0.05185
Se5 0.00352 -0.00189 -0.00051
Se6 -0.00095 -0.00095 0.00302
Ag1 -0.00057 0.00041 -0.00309
Ag2 -0.00826 0.00028 0.00087
Ag3 -0.00120 0.00148 -0.00161
Ag4 0.00051 -0.00048 -0.00181
Ag5 0.00167 0.00162 0.00211
Ag6 0.00338 0.00774 -0.00369
Ag7 0.00087 -0.00003 -0.00541
Ag8 -0.00242 -0.00184 -0.00339
Ag9 0.00138 -0.00229 0.00148
Ag10 -0.00100 0.00607 0.00775

B5 moved by 0.01500 0.00001 0.00001
B1 -0.00279 0.01025 -0.00659
B2 0.00943 0.01283 0.01635
B3 0.00378 0.00217 0.00209
B4 -0.00108 0.00081 -0.00227
B5 -0.21237 0.01827 -0.02333
Al1 0.00171 -0.00194 0.00173
S1 0.02139 0.00190 0.01045
S2 -0.00272 0.00057 0.00163
S3 -0.00548 -0.00283 -0.01057
S4 0.00086 -0.00105 0.00444
S5 0.08287 -0.03645 0.03158
S6 0.00162 0.00087 -0.00049
S7 -0.00179 -0.00614 -0.00084
S8 0.03789 -0.01170 0.01202
Se1 -0.00144 -0.00064 -0.00139
Se2 -0.00306 -0.00219 0.00145
Se3 0.00191 0.00042 -0.00283
Se4 0.00004 -0.00304 0.00025
Se5 0.00275 -0.00035 -0.00071
Se6 0.05846 0.00467 -0.02911
Ag1 0.00368 -0.00378 -0.00027
Ag2 0.00103 0.00023 -0.00018
Ag3 -0.00343 0.00221 0.00065
Ag4 0.00919 0.00068 0.00020
Ag5 0.00032 0.00034 0.00028
Ag6 -0.00024 0.00179 0.00094
Ag7 0.00226 0.00416 0.00133
Ag8 -0.00533 0.00429 -0.00533
Ag9 0.00045 0.00094 -0.00083
Ag10 0.00010 0.00272 -0.00066

B5 moved by -0.01500 -0.00001 -0.00001
B1 0.00574 -0.01117 0.00810
B2 -0.00681 -0.01360 -0.01292
B3 -0.00670 -0.00318 -0.00076
B4 -0.00130 0.00092 -0.00183
B5 0.21058 -0.01293 0.01558
Al1 -0.00244 0.00123 -0.00153
S1 -0.02400 0.00058 -0.01100
S2 0.00172 0.00027 0.00211
S3 0.00270 0.00086 0.00043
S4 0.00075 -0.00286 0.00264
S5 -0.07462 0.03539 -0.02539
S6 -0.00166 -0.00158 -0.00137
S7 0.00042 0.00411 -0.00075
S8 -0.03656 0.00617 -0.01100
Se1 0.00192 0.00033 0.00080
Se2 -0.00191 0.00146 0.00087
Se3 0.00249 0.00148 -0.00518
Se4 -0.00043 0.00041 0.00091
Se5 0.00271 -0.00138 0.00094
Se6 -0.06516 -0.00822 0.03237
Ag1 -0.00307 0.00456 -0.00052
Ag2 -0.00056 -0.00102 0.00019
Ag3 0.00080 -0.00113 0.00052
Ag4 -0.00859 0.00000 0.00030
Ag5 0.00049 -0.00039 0.00168
Ag6 0.00031 0.00156 -0.00043
Ag7 -0.00185 -0.00340 -0.00118
Ag8 0.00189 -0.00206 0.00386
Ag9 0.00074 0.00213 0.00150
Ag10 0.00242 0.00146 0.00106

B5 moved by 0.00343 0.01460 0.00002
B1 0.01699 0.01051 0.00764
B2 0.01158 -0.01359 0.00082
B3 0.00099 0.01046 0.00733
B4 -0.00204 0.00225 -0.00243
B5 -0.03263 -0.22306 0.01061
Al1 -0.00113 0.00166 0.00066
S1 0.00277 0.03936 0.01709
S2 -0.00033 -0.00196 0.00332
S3 -0.00208 -0.00035 -0.00067
S4 0.00069 -0.00146 0.00487
S5 -0.02159 0.05239 -0.00826
S6 -0.00123 -0.00416 0.00099
S7 -0.00360 0.00170 -0.00386
S8 0.00991 0.09767 -0.01717
Se1 -0.00016 0.00027 -0.00221
Se2 -0.00551 -0.00138 -0.00050
Se3 0.00244 0.00070 -0.00371
Se4 -0.00042 -0.00331 0.00069
Se5 0.00399 -0.00092 -0.00111
Se6 0.01941 0.02320 -0.01555
Ag1 0.00057 -0.00312 0.00255
Ag2 0.00009 -0.00086 0.00034
Ag3 -0.00580 0.00445 0.00009
Ag4 0.00156 0.00028 0.00136
Ag5 0.00046 0.00086 -0.00557
Ag6 0.00038 0.00133 0.00070
Ag7 0.00159 0.00356 0.00036
Ag8 -0.00129 0.00274 -0.00158
Ag9 -0.00137 0.00014 0.00092
Ag10 0.00577 0.00065 0.00227

B5 moved by -0.00343 -0.01460 -0.00002
B1 -0.01390 -0.01114 -0.00631
B2 -0.00933 0.01279 0.00264
B3 -0.00390 -0.01157 -0.00628
B4 -0.00037 -0.00052 -0.00166
B5 0.03349 0.21380 -0.00381
Al1 0.00040 -0.00239 -0.00044
S1 -0.00570 -0.03807 -0.02058
S2 -0.00071 0.00266 0.00037
S3 -0.00060 -0.00160 -0.00951
S4 0.00093 -0.00243 0.00221
S5 0.02391 -0.04946 0.01019
S6 0.00124 0.00339 -0.00282
S7 0.00223 -0.00371 0.00226
S8 -0.00857 -0.09246 0.01490
Se1 0.00064 -0.00058 0.00160
Se2 0.00045 0.00062 0.00281
Se3 0.00196 0.00119 -0.00431
Se4 0.00002 0.00067 0.00042
Se5 0.00147 -0.00083 0.00132
Se6 -0.02227 -0.02577 0.01540
Ag1 0.00005 0.00394 -0.00338
Ag2 0.00039 0.00007 -0.00032
Ag3 0.00321 -0.00339 0.00107
Ag4 -0.00098 0.00038 -0.00085
Ag5 0.00036 -0.00084 0.00742
Ag6 -0.00030 0.00201 -0.00018
Ag7 -0.00121 -0.00278 -0.00022
Ag8 -0.00218 -0.00046 0.00006
Ag9 0.00253 0.00292 -0.00021
Ag10 -0.00324 0.00354 -0.00182

B5 moved by 0.00218 0.00527 0.01387
B1 -0.00206 0.00884 0.00056
B2 0.01537 -0.00007 0.02008
B3 0.00393 0.01759 -0.00667
B4 0.00173 -0.00028 -0.00014
B5 -0.04256 -0.06242 -0.19646
Al1 -0.00092 -0.00183 0.00273
S1 0.00652 0.03421 0.09352
S2 -0.00440 -0.00767 -0.00175
S3 -0.00144 0.00109 -0.00598
S4 -0.00008 -0.00146 0.00314
S5 0.02713 -0.00016 0.02928
S6 0.00281 -0.00040 0.00107
S7 -0.00134 -0.00390 -0.00135
S8 0.01458 0.01044 0.02207
Se1 0.00043 0.00220 -0.00108
Se2 -0.00298 -0.00100 0.00179
Se3 0.00148 0.00105 -0.00476
Se4 -0.00168 -0.00161 0.00146
Se5 0.00368 -0.00048 -0.00197
Se6 -0.02102 0.00060 0.04077
Ag1 -0.00126 0.00170 0.00042
Ag2 0.00024 -0.00021 0.00086
Ag3 -0.00171 0.00057 0.00097
Ag4 0.00258 0.00181 -0.00503
Ag5 0.00049 -0.00075 0.00014
Ag6 0.00030 0.00202 0.00115
Ag7 -0.00002 -0.00130 -0.00226
Ag8 -0.00213 0.00118 0.00126
Ag9 -0.00356 -0.00015 0.00251
Ag10 0.00589 0.00037 0.00367

B5 moved by -0.00218 -0.00527 -0.01387
B1 0.00507 -0.00991 0.00075
B2 -0.01278 -0.00069 -0.01670
B3 -0.00689 -0.01877 0.00783
B4 -0.00409 0.00200 -0.00398
B5 0.04363 0.07100 0.20727
Al1 0.00018 0.00111 -0.00252
S1 -0.01030 -0.03751 -0.10509
S2 0.00333 0.00836 0.00548
S3 -0.00128 -0.00304 -0.00416
S4 0.00169 -0.00244 0.00397
S5 -0.02373 0.00161 -0.02676
S6 -0.00287 -0.00030 -0.00292
S7 0.00000 0.00199 -0.00019
S8 -0.01349 -0.01615 -0.02113
Se1 0.00005 -0.00247 0.00046
Se2 -0.00201 0.00026 0.00053
Se3 0.00292 0.00084 -0.00326
Se4 0.00128 -0.00101 -0.00027
Se5 0.00178 -0.00127 0.00220
Se6 0.01763 -0.00367 -0.04067
Ag1 0.00189 -0.00094 -0.00125
Ag2 0.00024 -0.00057 -0.00085
Ag3 -0.00088 0.00042 0.00020
Ag4 -0.00202 -0.00111 0.00547
Ag5 0.00034 0.00077 0.00171
Ag6 -0.00022 0.00132 -0.00064
Ag7 0.00047 0.00204 0.00239
Ag8 -0.00135 0.00107 -0.00278
Ag9 0.00475 0.00323 -0.00186
Ag10 -0.00333 0.00382 -0.00326

Al1 moved by 0.01500 0.00001 0.00001
B1 0.00134 -0.00028 0.00246
B2 0.00518 -0.00371 0.00352
B3 -0.00174 -0.00006 0.00014
B4 0.00024 -0.00008 -0.00176
B5 0.00233 -0.00094 0.00010
Al1 -0.14233 -0.00351 -0.00264
S1 -0.00277 0.00089 0.00045
S2 -0.00075 0.00055 0.00182
S3 0.00606 -0.01107 -0.00285
S4 0.00061 -0.00182 0.00372
S5 0.00012 0.00128 -0.00004
S6 0.00068 -0.00048 -0.00102
S7 -0.00048 0.00062 -0.00383
S8 -0.00080 -0.00134 -0.00043
Se1 0.01651 -0.01778 -0.02563
Se2 -0.00090 0.00025 0.00171
Se3 0.04491 0.01326 0.04339
Se4 -0.00018 -0.00224 0.00250
Se5 0.05958 0.02711 -0.01500
Se6 -0.00205 -0.00038 0.00024
Ag1 -0.00183 -0.00237 0.00040
Ag2 -0.00429 0.00133 0.00016
Ag3 -0.00112 0.00031 0.00014
Ag4 -0.00057 0.00027 0.00006
Ag5 0.00591 -0.00281 -0.00136
Ag6 0.00737 -0.00016 0.00102
Ag7 0.00094 0.00099 -0.00124
Ag8 0.00724 0.00178 -0.00305
Ag9 -0.00205 0.00214 -0.00415
Ag10 0.00286 -0.00175 0.00118

Al1 moved by -0.01500 -0.00001 -0.00001
B1 0.00162 -0.00076 -0.00100
B2 -0.00276 0.00307 -0.00007
B3 -0.00118 -0.00095 0.00130
B4 -0.00268 0.00181 -0.00235
B5 -0.00182 0.00160 0.00097
Al1 0.14323 0.00533 -0.00104
S1 0.00000 0.00126 -0.00196
S2 -0.00021 0.00037 0.00194
S3 -0.00857 0.00868 -0.00735
S4 0.00100 -0.00207 0.00339
S5 0.00231 0.00094 0.00239
S6 -0.00077 -0.00031 -0.00085
S7 -0.00090 -0.00263 0.00221
S8 0.00207 -0.00324 0.00122
Se1 -0.01640 0.01729 0.02476
Se2 -0.00408 -0.00101 0.00058
Se3 -0.03846 -0.01088 -0.04867
Se4 -0.00022 -0.00040 -0.00139
Se5 -0.05771 -0.03117 0.01655
Se6 -0.00070 -0.00239 -0.00056
Ag1 0.00249 0.00314 -0.00122
Ag2 0.00478 -0.00217 -0.00017
Ag3 -0.00150 0.00072 0.00105
Ag4 0.00116 0.00041 0.00042
Ag5 -0.00521 0.00275 0.00327
Ag6 -0.00725 0.00349 -0.00047
Ag7 -0.00051 -0.00021 0.00140
Ag8 -0.01063 0.00050 0.00149
Ag9 0.00323 0.00092 0.00489
Ag10 -0.00034 0.00591 -0.00073

Al1 moved by 0.00343 0.01460 0.00002
B1 0.00119 -0.00125 -0.00193
B2 -0.00612 0.00569 -0.02280
B3 -0.00179 -0.00057 0.00240
B4 -0.00195 0.00109 -0.00221
B5 -0.00082 0.00244 -0.00178
Al1 -0.03562 -0.15439 -0.02571
S1 -0.00117 0.00139 0.00059
S2 -0.00111 0.00098 0.00197
S3 -0.00854 0.07802 0.00177
S4 0.00104 -0.00329 0.00257
S5 0.00284 0.00147 0.00557
S6 0.00054 0.00017 -0.00125
S7 0.00021 -0.00798 0.00534
S8 0.00076 -0.00295 0.00084
Se1 -0.01182 0.02995 0.03104
Se2 -0.00167 -0.00050 0.00237
Se3 0.01661 0.01143 0.01392
Se4 0.00060 -0.00020 0.00042
Se5 0.04164 0.02582 -0.01268
Se6 -0.00132 -0.00089 0.00071
Ag1 0.00079 0.00237 -0.00012
Ag2 0.00298 0.00838 0.00130
Ag3 -0.00157 0.00151 0.00253
Ag4 0.00074 0.00016 -0.00084
Ag5 0.00352 -0.00253 -0.00101
Ag6 0.00000 0.00534 0.00053
Ag7 -0.00106 -0.00340 0.00206
Ag8 0.00121 -0.00128 -0.00157
Ag9 -0.00004 0.00233 -0.00308
Ag10 -0.00008 0.00068 -0.00098

Al1 moved by -0.00343 -0.01460 -0.00002
B1 0.00178 0.00020 0.00338
B2 0.00845 -0.00614 0.02599
B3 -0.00111 -0.00044 -0.00096
B4 -0.00050 0.00064 -0.00189
B5 0.00131 -0.00175 0.00283
Al1 0.03796 0.14896 0.02684
S1 -0.00160 0.00075 -0.00210
S2 0.00014 -0.00007 0.00178
S3 0.00466 -0.07433 -0.01245
S4 0.00058 -0.00063 0.00452
S5 -0.00041 0.00077 -0.00317
S6 -0.00064 -0.00095 -0.00063
S7 -0.00162 0.00591 -0.00697
S8 0.00050 -0.00163 -0.00006
Se1 0.01280 -0.03042 -0.03256
Se2 -0.00332 -0.00024 -0.00006
Se3 -0.01223 -0.00972 -0.02199
Se4 -0.00099 -0.00245 0.00070
Se5 -0.03841 -0.02827 0.01359
Se6 -0.00143 -0.00190 -0.00103
Ag1 -0.00014 -0.00160 -0.00074
Ag2 -0.00251 -0.00918 -0.00131
Ag3 -0.00105 -0.00049 -0.00134
Ag4 -0.00016 0.00052 0.00132
Ag5 -0.00277 0.00247 0.00293
Ag6 0.00011 -0.00197 0.00002
Ag7 0.00150 0.00420 -0.00193
Ag8 -0.00470 0.00351 0.00008
Ag9 0.00120 0.00074 0.00378
Ag10 0.00258 0.00352 0.00142

Al1 moved by 0.00218 0.00527 0.01387
B1 0.00056 -0.00020 0.00027
B2 -0.00120 -0.00525 -0.00679
B3 -0.00218 -0.00175 0.00396
B4 -0.00245 0.00005 -0.00284
B5 0.00148 0.00118 0.00199
Al1 -0.02632 -0.07878 -0.13726
S1 -0.00130 0.00167 -0.00130
S2 -0.00118 0.00045 0.00143
S3 -0.00029 0.02956 0.00701
S4 0.00151 -0.00182 0.00445
S5 0.00053 0.00084 0.00194
S6 0.00067 0.00035 -0.00219
S7 0.00045 -0.00446 0.00289
S8 0.00018 -0.00238 -0.00095
Se1 -0.02400 0.04281 0.06482
Se2 -0.00178 -0.00090 0.00124
Se3 0.04885 0.01437 0.05121
Se4 0.00077 -0.00068 0.00000
Se5 0.00473 0.00489 0.00742
Se6 -0.00176 -0.00166 -0.00094
Ag1 0.00296 0.00444 0.00122
Ag2 0.00040 -0.00045 -0.00087
Ag3 -0.00117 0.00192 0.00462
Ag4 0.00005 0.00024 0.00103
Ag5 0.00546 -0.00208 0.00321
Ag6 -0.00503 0.00180 -0.00678
Ag7 -0.00100 -0.00219 0.00370
Ag8 0.00055 0.00027 -0.00601
Ag9 -0.00059 -0.00001 0.00116
Ag10 0.00109 -0.00222 0.00237

Al1 moved by -0.00218 -0.00527 -0.01387
B1 0.00239 -0.00086 0.00117
B2 0.00360 0.00457 0.01028
B3 -0.00073 0.00075 -0.00254
B4 0.00001 0.00169 -0.00127
B5 -0.00103 -0.00051 -0.00093
Al1 0.01951 0.08066 0.13880
S1 -0.00146 0.00048 -0.00021
S2 0.00022 0.00047 0.00234
S3 -0.00235 -0.03170 -0.01746
S4 0.00012 -0.00205 0.00263
S5 0.00193 0.00138 0.00042
S6 -0.00076 -0.00113 0.00032
S7 -0.00184 0.00246 -0.00451
S8 0.00112 -0.00223 0.00173
Se1 0.02657 -0.04595 -0.06888
Se2 -0.00320 0.00016 0.00110
Se3 -0.04108 -0.01219 -0.05667
Se4 -0.00116 -0.00197 0.00113
Se5 0.00123 -0.00635 -0.00744
Se6 -0.00099 -0.00112 0.00062
Ag1 -0.00230 -0.00370 -0.00209
Ag2 0.00005 -0.00034 0.00087
Ag3 -0.00145 -0.00089 -0.00342
Ag4 0.00054 0.00043 -0.00055
Ag5 -0.00475 0.00203 -0.00132
Ag6 0.00516 0.00152 0.00735
Ag7 0.00146 0.00297 -0.00358
Ag8 -0.00398 0.00197 0.00447
Ag9 0.00175 0.00307 -0.00048
Ag10 0.00141 0.00638 -0.00191

S1 moved by 0.01500 0.00001 0.00001
B1 -0.00314 -0.00051 0.00301
B2 0.00255 -0.00549 0.00338
B3 0.02316 0.01989 0.00168
B4 0.00088 0.00094 -0.00037
B5 0.02293 -0.00058 0.00617
Al1 -0.00176 0.00017 0.00020
S1 -0.09384 -0.02950 -0.02430
S2 -0.00137 0.00563 0.00383
S3 0.00028 0.00008 -0.00265
S4 0.00056 -0.00308 0.00367
S5 0.00906 0.01176 0.02109
S6 -0.00450 -0.00337 -0.00147
S7 -0.00053 -0.00137 -0.00082
S8 -0.00012 0.00035 0.00191
Se1 0.00092 -0.00023 -0.00137
Se2 -0.00129 0.00104 0.00137
Se3 0.00360 0.00175 -0.00334
Se4 0.00971 0.00059 0.00004
Se5 0.00415 0.00032 -0.00205
Se6 0.00223 -0.00460 -0.01546
Ag1 -0.00016 0.00102 -0.00081
Ag2 0.00024 -0.00057 -0.00038
Ag3 -0.00127 -0.00015 0.00074
Ag4 0.00242 -0.00023 0.00017
Ag5 -0.00080 0.00124 0.00051
Ag6 0.00028 0.00163 0.00054
Ag7 0.00723 0.00246 -0.00449
Ag8 -0.00111 0.00037 0.00003
Ag9 0.00763 0.00388 -0.00210
Ag10 0.01206 -0.00341 0.01126

S1 moved by -0.01500 -0.00001 -0.00001
B1 0.00606 -0.00058 -0.00160
B2 -0.00019 0.00479 0.00003
B3 -0.02558 -0.01979 -0.00093
B4 -0.00334 0.00071 -0.00375
B5 -0.02247 0.00131 -0.00575
Al1 0.00102 -0.00092 0.00000
S1 0.09033 0.03009 0.02479
S2 0.00042 -0.00482 -0.00005
S3 -0.00294 -0.00203 -0.00755
S4 0.00109 -0.00080 0.00343
S5 -0.00661 -0.00947 -0.01848
S6 0.00448 0.00271 -0.00035
S7 -0.00086 -0.00064 -0.00076
S8 0.00138 -0.00491 -0.00109
Se1 -0.00045 -0.00004 0.00078
Se2 -0.00368 -0.00175 0.00096
Se3 0.00079 0.00015 -0.00470
Se4 -0.01019 -0.00340 0.00099
Se5 0.00133 -0.00205 0.00225
Se6 -0.00492 0.00182 0.01526
Ag1 0.00081 -0.00025 -0.00002
Ag2 0.00025 -0.00023 0.00038
Ag3 -0.00134 0.00118 0.00044
Ag4 -0.00185 0.00093 0.00035
Ag5 0.00160 -0.00132 0.00143
Ag6 -0.00020 0.00171 -0.00003
Ag7 -0.00682 -0.00166 0.00468
Ag8 -0.00232 0.00189 -0.00155
Ag9 -0.00579 -0.00054 0.00241
Ag10 -0.01000 0.00790 -0.01158

S1 moved by 0.00343 0.01460 0.00002
B1 -0.00428 -0.00608 -0.00153
B2 0.00039 -0.00299 0.00131
B3 0.01567 0.16299 -0.02512
B4 -0.00145 0.00716 -0.00149
B5 0.00611 0.03909 0.02605
Al1 -0.00085 0.00010 0.00064
S1 -0.05053 -0.29864 -0.01928
S2 0.00887 0.02547 0.01964
S3 -0.00117 0.00007 -0.00454
S4 0.00125 -0.00070 0.00489
S5 0.00414 0.00122 0.00728
S6 0.00203 0.02682 -0.01450
S7 -0.00050 0.00097 -0.00060
S8 0.00824 0.03325 0.01738
Se1 0.00083 -0.00027 -0.00199
Se2 -0.00133 0.00154 0.00167
Se3 0.00110 0.00299 -0.00614
Se4 0.00207 -0.00162 0.00094
Se5 0.00463 0.00085 -0.00352
Se6 -0.00264 -0.00379 0.00202
Ag1 0.00044 0.00027 -0.00056
Ag2 0.00004 -0.00024 -0.00001
Ag3 -0.00075 -0.00025 0.00093
Ag4 0.00091 -0.00013 0.00125
Ag5 0.00003 0.00323 -0.00104
Ag6 0.00019 0.00187 0.00061
Ag7 0.00855 0.00298 -0.00497
Ag8 -0.00199 0.00131 -0.00089
Ag9 0.00207 0.00112 0.00178
Ag10 -0.00205 0.00139 -0.00022

S1 moved by -0.00343 -0.01460 -0.00002
B1 0.00732 0.00513 0.00301
B2 0.00198 0.00236 0.00203
B3 -0.02018 -0.17988 0.02855
B4 -0.00102 -0.00564 -0.00267
B5 -0.00549 -0.03760 -0.02271
Al1 0.00014 -0.00087 -0.00044
S1 0.04939 0.31630 0.01356
S2 -0.01014 -0.02529 -0.01640
S3 -0.00150 -0.00206 -0.00569
S4 0.00042 -0.00319 0.00225
S5 -0.00178 0.00089 -0.00506
S6 -0.00207 -0.02812 0.01306
S7 -0.00092 -0.00301 -0.00100
S8 -0.00695 -0.03707 -0.01608
Se1 -0.00038 -0.00002 0.00144
Se2 -0.00363 -0.00227 0.00066
Se3 0.00331 -0.00105 -0.00189
Se4 -0.00251 -0.00094 0.00016
Se5 0.00082 -0.00262 0.00372
Se6 -0.00004 0.00099 -0.00254
Ag1 0.00021 0.00051 -0.00027
Ag2 0.00045 -0.00054 0.00002
Ag3 -0.00188 0.00129 0.00026
Ag4 -0.00032 0.00080 -0.00078
Ag5 0.00080 -0.00314 0.00288
Ag6 -0.00013 0.00148 -0.00011
Ag7 -0.00826 -0.00217 0.00522
Ag8 -0.00145 0.00094 -0.00061
Ag9 -0.00060 0.00199 -0.00119
Ag10 0.00443 0.00279 0.00059

S1 moved by 0.00218 0.00527 0.01387
B1 0.00132 0.00043 0.00389
B2 0.00320 -0.00606 0.00339
B3 0.00779 0.04297 0.03530
B4 -0.00451 0.00769 -0.00272
B5 0.01409 0.03229 0.10639
Al1 0.00047 0.00086 -0.00080
S1 -0.04795 -0.12447 -0.22620
S2 0.01266 0.03770 0.01842
S3 -0.00058 -0.00022 -0.00194
S4 0.00257 -0.00176 0.00582
S5 0.01494 0.01238 0.02564
S6 -0.00185 -0.01288 -0.00398
S7 -0.00105 -0.00214 -0.00081
S8 0.00235 0.01277 0.00480
Se1 0.00006 -0.00026 -0.00012
Se2 -0.00235 0.00049 0.00114
Se3 0.00457 0.00161 -0.00278
Se4 0.00201 -0.00015 -0.00028
Se5 0.00213 -0.00144 0.00217
Se6 -0.01114 0.00194 0.01852
Ag1 0.00057 -0.00073 0.00008
Ag2 0.00004 -0.00086 0.00004
Ag3 -0.00138 0.00037 0.00100
Ag4 0.00023 0.00020 0.00149
Ag5 -0.00091 -0.00412 0.00095
Ag6 -0.00027 0.00163 0.00049
Ag7 0.00083 0.00023 0.00049
Ag8 -0.00276 0.00232 -0.00152
Ag9 -0.00253 0.00146 0.00146
Ag10 0.00745 -0.00224 0.00968

S1 moved by -0.00218 -0.00527 -0.01387
B1 0.00164 -0.00153 -0.00242
B2 -0.00075 0.00535 0.00005
B3 -0.01081 -0.04392 -0.03314
B4 0.00202 -0.00602 -0.00143
B5 -0.01267 -0.02637 -0.09562
Al1 -0.00122 -0.00160 0.00101
S1 0.04480 0.12152 0.21383
S2 -0.01381 -0.03753 -0.01487
S3 -0.00209 -0.00175 -0.00822
S4 -0.00096 -0.00219 0.00122
S5 -0.01208 -0.01003 -0.02266
S6 0.00176 0.01213 0.00200
S7 -0.00034 0.00011 -0.00076
S8 -0.00107 -0.01704 -0.00390
Se1 0.00040 0.00000 -0.00048
Se2 -0.00266 -0.00122 0.00117
Se3 -0.00015 0.00025 -0.00520
Se4 -0.00245 -0.00251 0.00147
Se5 0.00332 -0.00029 -0.00192
Se6 0.00826 -0.00467 -0.01851
Ag1 0.00006 0.00149 -0.00091
Ag2 0.00045 0.00007 -0.00003
Ag3 -0.00123 0.00064 0.00017
Ag4 0.00036 0.00047 -0.00101
Ag5 0.00173 0.00406 0.00096
Ag6 0.00035 0.00171 0.00001
Ag7 -0.00035 0.00059 -0.00038
Ag8 -0.00068 -0.00005 0.00001
Ag9 0.00367 0.00162 -0.00073
Ag10 -0.00548 0.00673 -0.00969

S2 moved by 0.01500 0.00001 0.00001
B1 0.00208 0.00154 -0.00040
B2 0.00134 -0.00030 0.00059
B3 0.03130 0.00459 0.01785
B4 0.12805 -0.06288 0.01952
B5 -0.00199 0.00102 -0.00355
Al1 -0.00064 -0.00095 -0.00039
S1 -0.00233 0.01104 0.00986
S2 -0.19728 0.05847 -0.06395
S3 -0.00029 -0.00125 -0.00726
S4 0.00978 -0.00831 0.01656
S5 0.00097 0.00095 0.00103
S6 -0.00601 0.00130 0.01082
S7 -0.00072 -0.00160 -0.00071
S8 0.00236 0.00019 -0.00057
Se1 0.00007 -0.00030 0.00006
Se2 0.00119 -0.00449 0.00369
Se3 0.00293 0.00088 -0.00328
Se4 0.02433 -0.01717 -0.00335
Se5 0.00297 -0.00159 -0.00033
Se6 -0.00197 -0.00165 0.00127
Ag1 0.00016 0.00042 -0.00090
Ag2 -0.00091 -0.00007 0.00006
Ag3 -0.00081 -0.00051 0.00031
Ag4 0.00052 0.00180 0.00109
Ag5 0.00334 0.01130 0.00235
Ag6 0.00060 0.00221 -0.00019
Ag7 0.00136 -0.00026 -0.00043
Ag8 -0.00141 0.00099 -0.00076
Ag9 -0.00125 0.00461 0.00037
Ag10 0.00226 0.00001 0.00065

S2 moved by -0.01500 -0.00001 -0.00001
B1 0.00094 -0.00259 0.00185
B2 0.00103 -0.00040 0.00277
B3 -0.03464 -0.00606 -0.01739
B4 -0.13935 0.07093 -0.02701
B5 0.00245 -0.00041 0.00466
Al1 -0.00009 0.00021 0.00061
S1 -0.00053 -0.00893 -0.01151
S2 0.20630 -0.06355 0.07200
S3 -0.00238 -0.00073 -0.00300
S4 -0.00812 0.00444 -0.00956
S5 0.00145 0.00131 0.00134
S6 0.00575 -0.00213 -0.01266
S7 -0.00069 -0.00043 -0.00087
S8 -0.00110 -0.00468 0.00128
Se1 0.00039 0.00001 -0.00065
Se2 -0.00614 0.00368 -0.00132
Se3 0.00146 0.00101 -0.00477
Se4 -0.02530 0.01492 0.00469
Se5 0.00250 -0.00013 0.00056
Se6 -0.00077 -0.00111 -0.00160
Ag1 0.00049 0.00035 0.00008
Ag2 0.00138 -0.00073 -0.00003
Ag3 -0.00184 0.00154 0.00088
Ag4 0.00006 -0.00113 -0.00063
Ag5 -0.00242 -0.01149 -0.00043
Ag6 -0.00053 0.00113 0.00071
Ag7 -0.00093 0.00108 0.00060
Ag8 -0.00203 0.00128 -0.00076
Ag9 0.00241 -0.00157 0.00035
Ag10 0.00025 0.00419 -0.00021

S2 moved by 0.00343 0.01460 0.00002
B1 0.00126 0.00030 0.00064
B2 0.00068 -0.00073 0.00132
B3 0.01189 0.06975 0.08248
B4 -0.03548 0.04721 -0.00397
B5 -0.00009 -0.00178 -0.00792
Al1 -0.00033 0.00001 -0.00022
S1 0.00356 0.02783 0.03168
S2 0.01325 -0.17622 -0.09001
S3 -0.00155 -0.00192 -0.00429
S4 -0.00357 -0.00596 -0.00164
S5 0.00162 0.00234 0.00152
S6 -0.00119 -0.00392 -0.00645
S7 -0.00054 -0.00147 -0.00014
S8 0.00308 0.00724 -0.00487
Se1 0.00008 -0.00028 -0.00013
Se2 -0.00583 0.00166 -0.00139
Se3 0.00400 0.00132 -0.00338
Se4 -0.00073 -0.00545 0.00067
Se5 0.00255 0.00293 0.00128
Se6 -0.00094 -0.00079 0.00004
Ag1 0.00042 0.00033 -0.00036
Ag2 0.00060 -0.00083 0.00046
Ag3 -0.00072 0.00046 0.00012
Ag4 0.00047 0.00032 0.00031
Ag5 0.01134 0.02395 0.00309
Ag6 -0.00014 0.00153 0.00032
Ag7 -0.00044 0.00087 0.00018
Ag8 -0.00165 0.00137 -0.00041
Ag9 -0.00035 0.00150 0.00055
Ag10 -0.00126 0.00841 0.00051

S2 moved by -0.00343 -0.01460 -0.00002
B1 0.00173 -0.00139 0.00081
B2 0.00171 0.00002 0.00207
B3 -0.01462 -0.07054 -0.07783
B4 0.03260 -0.04665 -0.00008
B5 0.00061 0.00256 0.00911
Al1 -0.00038 -0.00074 0.00044
S1 -0.00614 -0.02507 -0.03245
S2 -0.01334 0.17975 0.08981
S3 -0.00114 -0.00003 -0.00593
S4 0.00533 0.00205 0.00871
S5 0.00082 -0.00009 0.00083
S6 0.00102 0.00313 0.00440
S7 -0.00088 -0.00053 -0.00146
S8 -0.00187 -0.01195 0.00584
Se1 0.00036 0.00001 -0.00048
Se2 0.00088 -0.00241 0.00373
Se3 0.00038 0.00057 -0.00467
Se4 0.00045 0.00271 0.00046
Se5 0.00291 -0.00476 -0.00109
Se6 -0.00181 -0.00199 -0.00038
Ag1 0.00024 0.00043 -0.00047
Ag2 -0.00013 0.00004 -0.00044
Ag3 -0.00191 0.00057 0.00107
Ag4 0.00012 0.00035 0.00017
Ag5 -0.01146 -0.02628 -0.00127
Ag6 0.00021 0.00181 0.00019
Ag7 0.00089 -0.00007 -0.00005
Ag8 -0.00179 0.00091 -0.00110
Ag9 0.00154 0.00157 0.00014
Ag10 0.00368 -0.00398 -0.00010

S2 moved by 0.00218 0.00527 0.01387
B1 -0.00065 0.00424 0.00035
B2 -0.00043 0.00077 -0.00046
B3 0.02548 0.09684 0.18476
B4 0.01859 0.01244 0.02304
B5 -0.00026 0.00109 -0.00695
Al1 -0.00041 -0.00019 -0.00054
S1 0.00213 0.02829 0.02164
S2 -0.07299 -0.13476 -0.27731
S3 -0.00288 -0.00105 0.00238
S4 0.02210 -0.01792 0.02002
S5 0.00191 0.00128 0.00228
S6 0.00906 -0.00041 0.02013
S7 -0.00063 -0.00186 -0.00034
S8 0.00126 -0.00014 0.00163
Se1 -0.00015 -0.00115 0.00143
Se2 -0.00107 -0.00262 0.00202
Se3 0.00397 0.00067 -0.00294
Se4 -0.00422 -0.00223 -0.00211
Se5 0.00230 0.00268 0.00178
Se6 -0.00193 -0.00153 0.00120
Ag1 0.00015 0.00043 -0.00106
Ag2 -0.00173 -0.00095 0.00122
Ag3 -0.00145 0.00027 0.00091
Ag4 0.00048 0.00057 0.00061
Ag5 0.00429 0.00568 0.00023
Ag6 0.00032 0.00230 -0.00061
Ag7 -0.00255 0.00231 0.00431
Ag8 -0.00140 0.00117 -0.00088
Ag9 -0.00051 0.00115 0.00123
Ag10 0.00125 0.00263 0.00201

S2 moved by -0.00218 -0.00527 -0.01387
B1 0.00366 -0.00525 0.00109
B2 0.00279 -0.00144 0.00380
B3 -0.02509 -0.08982 -0.16832
B4 -0.02072 -0.01071 -0.02710
B5 0.00072 -0.00035 0.00799
Al1 -0.00029 -0.00060 0.00074
S1 -0.00482 -0.02544 -0.02289
S2 0.06809 0.12715 0.26535
S3 0.00031 -0.00093 -0.01273
S4 -0.02058 0.01430 -0.01306
S5 0.00052 0.00094 0.00008
S6 -0.00894 -0.00048 -0.02149
S7 -0.00077 -0.00015 -0.00125
S8 0.00000 -0.00439 -0.00090
Se1 0.00060 0.00087 -0.00200
Se2 -0.00387 0.00178 0.00030
Se3 0.00041 0.00122 -0.00511
Se4 0.00406 -0.00061 0.00319
Se5 0.00318 -0.00448 -0.00158
Se6 -0.00082 -0.00125 -0.00150
Ag1 0.00050 0.00034 0.00024
Ag2 0.00221 0.00018 -0.00123
Ag3 -0.00118 0.00074 0.00027
Ag4 0.00011 0.00014 -0.00012
Ag5 -0.00356 -0.00593 0.00185
Ag6 -0.00025 0.00106 0.00111
Ag7 0.00287 -0.00145 -0.00403
Ag8 -0.00206 0.00107 -0.00066
Ag9 0.00164 0.00195 -0.00052
Ag10 0.00128 0.00155 -0.00154

S3 moved by 0.01500 0.00001 0.00001
B1 -0.00009 -0.00098 -0.00043
B2 0.04532 -0.01634 0.06612
B3 -0.00117 -0.00093 -0.00007
B4 -0.00058 0.00123 -0.00321
B5 -0.00387 0.00055 0.00102
Al1 0.00684 -0.00860 0.00335
S1 0.00024 0.00086 -0.00011
S2 0.00056 0.00001 0.00019
S3 -0.06970 0.01792 -0.10404
S4 0.00780 -0.00155 0.00508
S5 0.00173 0.00428 0.01943
S6 -0.00018 -0.00054 -0.00032
S7 -0.00495 -0.00623 0.00534
S8 0.00108 -0.00256 0.00061
Se1 -0.00021 -0.00255 -0.00096
Se2 -0.00295 -0.00085 0.00206
Se3 0.00843 -0.00685 0.00309
Se4 -0.00067 -0.00092 0.00075
Se5 0.00406 0.00223 -0.00185
Se6 0.00069 -0.00110 -0.00179
Ag1 0.00230 0.00183 -0.00124
Ag2 0.00571 0.01200 0.00473
Ag3 -0.00126 0.00049 0.00057
Ag4 0.00164 0.00067 0.00002
Ag5 -0.00067 0.00016 0.00082
Ag6 -0.00034 0.00192 0.00058
Ag7 0.00012 0.00061 0.00048
Ag8 -0.00204 0.00051 -0.00087
Ag9 0.00095 0.00174 0.00057
Ag10 0.00123 0.00304 0.00007

S3 moved by -0.01500 -0.00001 -0.00001
B1 0.00306 -0.00005 0.00183
B2 -0.04207 0.01619 -0.06364
B3 -0.00175 -0.00008 0.00149
B4 -0.00186 0.00051 -0.00090
B5 0.00432 0.00014 0.00006
Al1 -0.00779 0.00829 -0.00304
S1 -0.00299 0.00128 -0.00141
S2 -0.00153 0.00090 0.00361
S3 0.06586 -0.02115 0.09429
S4 -0.00613 -0.00228 0.00206
S5 0.00092 -0.00210 -0.01721
S6 0.00009 -0.00025 -0.00155
S7 0.00362 0.00408 -0.00687
S8 0.00017 -0.00200 0.00017
Se1 0.00065 0.00229 0.00036
Se2 -0.00204 0.00011 0.00028
Se3 -0.00391 0.00863 -0.01098
Se4 0.00028 -0.00173 0.00038
Se5 0.00141 -0.00401 0.00209
Se6 -0.00337 -0.00166 0.00140
Ag1 -0.00168 -0.00107 0.00042
Ag2 -0.00518 -0.01225 -0.00449
Ag3 -0.00136 0.00053 0.00060
Ag4 -0.00105 0.00000 0.00046
Ag5 0.00147 -0.00023 0.00111
Ag6 0.00041 0.00142 -0.00005
Ag7 0.00033 0.00021 -0.00034
Ag8 -0.00135 0.00176 -0.00064
Ag9 0.00022 0.00133 0.00012
Ag10 0.00127 0.00116 0.00037

S3 moved by 0.00343 0.01460 0.00002
B1 0.00226 0.00286 0.00955
B2 -0.00258 0.04748 -0.02275
B3 -0.00069 -0.00074 0.00223
B4 -0.00063 0.00125 -0.00339
B5 -0.00251 0.00146 0.00268
Al1 -0.00770 0.07347 0.00506
S1 0.00002 0.00184 -0.00026
S2 -0.00050 -0.00052 0.00179
S3 0.00095 -0.18310 0.03172
S4 0.00447 0.00140 0.00569
S5 0.00759 -0.00539 0.01439
S6 -0.00116 0.00040 -0.00443
S7 -0.01118 0.01983 -0.03642
S8 -0.00021 -0.00273 -0.00095
Se1 -0.00203 0.00614 0.00162
Se2 -0.00259 -0.00088 -0.00018
Se3 -0.00017 0.00384 -0.00713
Se4 -0.00035 -0.00101 0.00035
Se5 0.00623 0.01151 -0.00259
Se6 -0.00109 -0.00098 -0.00065
Ag1 0.00101 0.00144 -0.00254
Ag2 0.00945 0.01497 0.00460
Ag3 -0.00128 0.00013 0.00055
Ag4 0.00073 0.00085 0.00009
Ag5 0.00055 0.00032 0.00177
Ag6 0.00057 0.00028 -0.00063
Ag7 0.00086 0.00055 -0.00020
Ag8 -0.00244 0.00135 -0.00116
Ag9 0.00130 0.00218 0.00136
Ag10 0.00114 0.00181 -0.00017

S3 moved by -0.00343 -0.01460 -0.00002
B1 0.00069 -0.00387 -0.00814
B2 0.00517 -0.04856 0.02663
B3 -0.00224 -0.00027 -0.00080
B4 -0.00179 0.00048 -0.00067
B5 0.00296 -0.00072 -0.00166
Al1 0.00828 -0.07954 -0.00432
S1 -0.00278 0.00029 -0.00123
S2 -0.00046 0.00145 0.00194
S3 -0.00601 0.18528 -0.04316
S4 -0.00282 -0.00529 0.00143
S5 -0.00510 0.00769 -0.01189
S6 0.00107 -0.00119 0.00256
S7 0.00951 -0.02161 0.03432
S8 0.00146 -0.00184 0.00172
Se1 0.00253 -0.00657 -0.00227
Se2 -0.00240 0.00014 0.00250
Se3 0.00468 -0.00203 -0.00083
Se4 -0.00005 -0.00164 0.00076
Se5 -0.00086 -0.01339 0.00292
Se6 -0.00164 -0.00182 0.00032
Ag1 -0.00032 -0.00066 0.00168
Ag2 -0.00796 -0.01425 -0.00406
Ag3 -0.00134 0.00088 0.00063
Ag4 -0.00013 -0.00017 0.00038
Ag5 0.00026 -0.00039 0.00014
Ag6 -0.00050 0.00310 0.00114
Ag7 -0.00041 0.00026 0.00036
Ag8 -0.00100 0.00091 -0.00034
Ag9 -0.00014 0.00090 -0.00067
Ag10 0.00137 0.00242 0.00061

S3 moved by 0.00218 0.00527 0.01387
B1 0.00188 -0.00011 0.00047
B2 0.06428 -0.02105 0.18199
B3 -0.00311 -0.00236 -0.00124
B4 0.00032 0.00111 -0.00407
B5 -0.00609 0.00610 -0.00082
Al1 -0.00068 0.03291 0.01170
S1 0.00147 0.00136 0.00222
S2 -0.00244 0.00131 0.00922
S3 -0.09377 -0.01163 -0.24788
S4 0.00423 0.00070 0.00530
S5 0.01826 -0.00215 0.03286
S6 0.00042 -0.00065 -0.00017
S7 -0.00105 -0.01227 -0.00085
S8 0.00091 -0.00302 0.00129
Se1 -0.00112 0.00266 -0.00088
Se2 -0.00273 -0.00076 0.00202
Se3 0.01080 -0.00783 0.00186
Se4 -0.00067 -0.00089 0.00163
Se5 0.00420 0.00003 -0.00184
Se6 -0.00036 -0.00212 0.00014
Ag1 -0.00173 -0.00137 0.00049
Ag2 0.00647 0.00969 0.00560
Ag3 -0.00137 0.00052 0.00008
Ag4 0.00157 0.00061 -0.00037
Ag5 -0.00085 0.00040 -0.00015
Ag6 0.00049 0.00188 0.00191
Ag7 0.00012 0.00037 -0.00053
Ag8 -0.00158 0.00139 0.00044
Ag9 0.00086 0.00206 0.00023
Ag10 0.00126 0.00312 -0.00064

S3 moved by -0.00218 -0.00527 -0.01387
B1 0.00110 -0.00094 0.00094
B2 -0.06640 0.02530 -0.18906
B3 0.00016 0.00134 0.00264
B4 -0.00276 0.00063 -0.00005
B5 0.00658 -0.00550 0.00186
Al1 0.00002 -0.03375 -0.01114
S1 -0.00426 0.00079 -0.00376
S2 0.00139 -0.00039 -0.00529
S3 0.09535 0.00417 0.24829
S4 -0.00251 -0.00456 0.00181
S5 -0.01623 0.00443 -0.03135
S6 -0.00049 -0.00014 -0.00167
S7 -0.00029 0.01018 -0.00059
S8 0.00034 -0.00155 -0.00050
Se1 0.00161 -0.00295 0.00030
Se2 -0.00226 0.00003 0.00029
Se3 -0.00636 0.00968 -0.00993
Se4 0.00029 -0.00176 -0.00050
Se5 0.00130 -0.00161 0.00203
Se6 -0.00241 -0.00065 -0.00044
Ag1 0.00238 0.00213 -0.00129
Ag2 -0.00552 -0.00984 -0.00549
Ag3 -0.00125 0.00051 0.00110
Ag4 -0.00100 0.00006 0.00082
Ag5 0.00166 -0.00046 0.00208
Ag6 -0.00042 0.00144 -0.00140
Ag7 0.00032 0.00045 0.00067
Ag8 -0.00189 0.00087 -0.00195
Ag9 0.00032 0.00101 0.00049
Ag10 0.00125 0.00108 0.00108

S4 moved by 0.01500 0.00001 0.00001
B1 0.00164 -0.00027 0.00083
B2 0.00268 0.00115 0.00080
B3 0.00167 -0.00633 -0.00189
B4 0.03098 -0.00757 0.02526
B5 0.00029 0.00019 -0.00037
Al1 -0.00054 -0.00010 0.00078
S1 -0.00164 0.00156 0.00101
S2 0.00848 -0.00636 0.02622
S3 0.00559 0.00107 -0.00339
S4 -0.10545 0.01163 -0.03222
S5 0.00123 0.00125 0.00212
S6 -0.00063 -0.00004 0.00164
S7 0.00057 -0.00135 -0.00295
S8 0.00091 -0.00249 0.00070
Se1 0.00026 -0.00150 -0.00041
Se2 -0.00228 -0.00062 0.00116
Se3 0.00268 0.00271 -0.00433
Se4 -0.00214 0.00067 -0.01869
Se5 0.00784 -0.00146 0.00049
Se6 -0.00137 -0.00138 0.00087
Ag1 0.00085 0.00017 0.00254
Ag2 0.03824 -0.01037 -0.00178
Ag3 -0.00135 -0.00091 0.00060
Ag4 0.00048 0.00137 0.00058
Ag5 0.00085 0.00113 0.00104
Ag6 0.00727 0.00987 -0.00159
Ag7 0.00115 0.00050 0.00184
Ag8 -0.00198 0.00091 -0.00072
Ag9 0.00111 0.00021 -0.00173
Ag10 0.00259 0.00639 0.00158

S4 moved by -0.01500 -0.00001 -0.00001
B1 0.00133 -0.00077 0.00059
B2 -0.00031 -0.00185 0.00255
B3 -0.00461 0.00531 0.00337
B4 -0.03422 0.00986 -0.03082
B5 0.00017 0.00046 0.00145
Al1 -0.00015 -0.00066 -0.00058
S1 -0.00110 0.00057 -0.00252
S2 -0.00940 0.00703 -0.02222
S3 -0.00835 -0.00315 -0.00690
S4 0.11094 -0.01690 0.04062
S5 0.00120 0.00100 0.00023
S6 0.00055 -0.00075 -0.00347
S7 -0.00198 -0.00069 0.00137
S8 0.00034 -0.00207 0.00008
Se1 0.00019 0.00127 -0.00019
Se2 -0.00270 -0.00012 0.00116
Se3 0.00172 -0.00082 -0.00369
Se4 0.00181 -0.00333 0.01993
Se5 -0.00243 -0.00021 -0.00029
Se6 -0.00137 -0.00143 -0.00123
Ag1 -0.00016 0.00060 -0.00338
Ag2 -0.04088 0.01037 0.00183
Ag3 -0.00127 0.00194 0.00058
Ag4 0.00011 -0.00070 -0.00009
Ag5 -0.00004 -0.00119 0.00089
Ag6 -0.00711 -0.00611 0.00195
Ag7 -0.00072 0.00033 -0.00169
Ag8 -0.00147 0.00138 -0.00079
Ag9 0.00005 0.00290 0.00247
Ag10 -0.00014 -0.00228 -0.00120

S4 moved by 0.00343 0.01460 0.00002
B1 0.00175 -0.00167 0.00094
B2 0.00148 0.00150 0.00046
B3 -0.00348 0.00119 0.00216
B4 -0.00080 0.02965 -0.03812
B5 0.00113 0.00057 0.00060
Al1 -0.00030 -0.00165 0.00089
S1 -0.00256 0.00271 -0.00051
S2 -0.00462 -0.00359 -0.00761
S3 0.00060 0.00275 -0.00324
S4 -0.01073 -0.05552 0.06145
S5 0.00143 0.00093 0.00159
S6 -0.00009 -0.00046 -0.00207
S7 0.00066 -0.00131 -0.00250
S8 0.00025 -0.00240 0.00044
Se1 -0.00152 0.00444 -0.00505
Se2 -0.00264 -0.00065 0.00133
Se3 0.00280 0.00992 -0.00430
Se4 -0.00096 -0.00927 -0.00755
Se5 0.00303 0.00281 -0.00045
Se6 -0.00019 -0.00126 0.00342
Ag1 0.00015 0.00015 -0.00046
Ag2 -0.00081 -0.00361 -0.00187
Ag3 -0.00097 0.00081 -0.00007
Ag4 0.00016 0.00122 0.00017
Ag5 0.00003 -0.00023 0.00029
Ag6 0.01292 0.01391 -0.00429
Ag7 0.00087 -0.00032 0.00099
Ag8 -0.00340 -0.00219 -0.00231
Ag9 0.00020 0.00224 0.00075
Ag10 0.00562 0.00936 0.00493

S4 moved by -0.00343 -0.01460 -0.00002
B1 0.00123 0.00062 0.00050
B2 0.00089 -0.00220 0.00292
B3 0.00059 -0.00217 -0.00076
B4 -0.00147 -0.02696 0.03301
B5 -0.00066 0.00008 0.00047
Al1 -0.00045 0.00094 -0.00065
S1 -0.00022 -0.00054 -0.00098
S2 0.00366 0.00455 0.01133
S3 -0.00328 -0.00473 -0.00700
S4 0.01105 0.04921 -0.05313
S5 0.00100 0.00132 0.00076
S6 -0.00001 -0.00033 0.00020
S7 -0.00202 -0.00071 0.00087
S8 0.00099 -0.00215 0.00033
Se1 0.00196 -0.00463 0.00438
Se2 -0.00235 -0.00009 0.00097
Se3 0.00156 -0.00797 -0.00368
Se4 0.00054 0.00670 0.00858
Se5 0.00247 -0.00453 0.00067
Se6 -0.00258 -0.00151 -0.00384
Ag1 0.00052 0.00060 -0.00032
Ag2 0.00154 0.00278 0.00189
Ag3 -0.00166 0.00020 0.00125
Ag4 0.00043 -0.00056 0.00031
Ag5 0.00079 0.00016 0.00165
Ag6 -0.01205 -0.00972 0.00423
Ag7 -0.00043 0.00115 -0.00082
Ag8 -0.00002 0.00446 0.00086
Ag9 0.00097 0.00083 -0.00007
Ag10 -0.00300 -0.00478 -0.00393

S4 moved by 0.00218 0.00527 0.01387
B1 0.00093 0.00021 -0.00126
B2 0.00068 -0.00054 -0.00130
B3 -0.00094 -0.00332 -0.00191
B4 0.02934 -0.04712 0.21676
B5 0.00140 0.00147 -0.00045
Al1 -0.00020 -0.00179 0.00165
S1 -0.00167 0.00292 0.00129
S2 0.01073 -0.00936 0.01762
S3 0.00120 0.00218 -0.00342
S4 -0.04446 0.04518 -0.27490
S5 0.00179 0.00179 0.00332
S6 -0.00013 -0.00061 0.00128
S7 -0.00189 -0.00132 0.00146
S8 0.00005 -0.00312 0.00153
Se1 0.00097 -0.00592 0.00579
Se2 -0.00241 -0.00153 0.00298
Se3 0.00354 0.00457 -0.00450
Se4 -0.01124 -0.00911 0.02707
Se5 0.00366 0.00039 -0.00074
Se6 0.00050 0.00098 0.00907
Ag1 0.00176 0.00061 -0.00055
Ag2 -0.00008 -0.00368 0.00077
Ag3 -0.00083 0.00242 -0.00140
Ag4 -0.00041 -0.00103 -0.00227
Ag5 0.00073 0.00100 0.00128
Ag6 0.00409 0.00663 -0.00533
Ag7 0.00016 -0.00033 -0.00239
Ag8 -0.00343 -0.00216 -0.00316
Ag9 0.00009 0.00105 0.00187
Ag10 0.00609 0.01954 0.00983

S4 moved by -0.00218 -0.00527 -0.01387
B1 0.00204 -0.00127 0.00270
B2 0.00168 -0.00013 0.00465
B3 -0.00199 0.00234 0.00331
B4 -0.02983 0.04375 -0.20714
B5 -0.00092 -0.00082 0.00152
Al1 -0.00053 0.00103 -0.00149
S1 -0.00102 -0.00076 -0.00274
S2 -0.01154 0.00995 -0.01376
S3 -0.00386 -0.00417 -0.00676
S4 0.04401 -0.04407 0.26722
S5 0.00064 0.00045 -0.00096
S6 0.00002 -0.00019 -0.00313
S7 0.00052 -0.00070 -0.00306
S8 0.00118 -0.00144 -0.00076
Se1 -0.00052 0.00574 -0.00638
Se2 -0.00258 0.00078 -0.00068
Se3 0.00088 -0.00274 -0.00349
Se4 0.01052 0.00613 -0.02544
Se5 0.00181 -0.00214 0.00099
Se6 -0.00330 -0.00385 -0.00962
Ag1 -0.00112 0.00015 -0.00023
Ag2 0.00069 0.00288 -0.00074
Ag3 -0.00179 -0.00135 0.00257
Ag4 0.00100 0.00170 0.00275
Ag5 0.00011 -0.00105 0.00066
Ag6 -0.00406 -0.00337 0.00577
Ag7 0.00027 0.00115 0.00254
Ag8 0.00001 0.00444 0.00166
Ag9 0.00107 0.00200 -0.00117
Ag10 -0.00339 -0.01444 -0.00878

S5 moved by 0.01500 0.00001 0.00001
B1 0.00549 -0.00054 0.00385
B2 0.04574 0.03273 0.04707
B3 -0.00161 -0.00144 0.00075
B4 -0.00179 0.00061 -0.00269
B5 0.07616 -0.03979 0.02966
Al1 -0.00146 0.00157 -0.00123
S1 0.00644 0.00228 0.01212
S2 -0.00072 0.00092 0.00250
S3 -0.00104 0.00541 0.01115
S4 0.00082 -0.00173 0.00409
S5 -0.18488 -0.00661 -0.09610
S6 0.00170 0.00599 0.00034
S7 -0.00778 0.00613 0.00133
S8 0.00364 -0.00953 0.00369
Se1 0.00191 -0.00145 0.00044
Se2 -0.00011 0.00340 -0.00176
Se3 0.00288 0.00104 -0.00358
Se4 0.00074 -0.00160 -0.00029
Se5 0.00309 -0.00067 0.00042
Se6 0.03777 -0.00743 0.00061
Ag1 0.00115 0.00246 0.00051
Ag2 -0.00058 -0.00146 0.00038
Ag3 -0.00202 0.00100 0.00064
Ag4 0.01343 0.00435 -0.01225
Ag5 0.00052 0.00017 0.00031
Ag6 0.00011 0.00127 -0.00025
Ag7 0.00102 -0.00209 -0.00021
Ag8 -0.00153 0.00079 -0.00010
Ag9 0.00061 0.00190 -0.00110
Ag10 0.00031 0.00232 -0.00028

S5 moved by -0.01500 -0.00001 -0.00001
B1 -0.00252 -0.00050 -0.00241
B2 -0.04402 -0.03344 -0.04377
B3 -0.00130 0.00040 0.00069
B4 -0.00065 0.00115 -0.00142
B5 -0.08134 0.04400 -0.03253
Al1 0.00074 -0.00230 0.00141
S1 -0.00926 -0.00011 -0.01377
S2 -0.00024 -0.00001 0.00127
S3 -0.00185 -0.00742 -0.02118
S4 0.00079 -0.00216 0.00301
S5 0.19369 0.00491 0.10315
S6 -0.00176 -0.00686 -0.00221
S7 0.00628 -0.00819 -0.00299
S8 -0.00233 0.00495 -0.00291
Se1 -0.00141 0.00112 -0.00100
Se2 -0.00485 -0.00408 0.00401
Se3 0.00154 0.00087 -0.00444
Se4 -0.00112 -0.00106 0.00141
Se5 0.00236 -0.00107 -0.00020
Se6 -0.04133 0.00490 -0.00090
Ag1 -0.00048 -0.00167 -0.00131
Ag2 0.00107 0.00068 -0.00036
Ag3 -0.00061 0.00004 0.00054
Ag4 -0.01191 -0.00332 0.01208
Ag5 0.00030 -0.00024 0.00162
Ag6 -0.00004 0.00207 0.00075
Ag7 -0.00056 0.00287 0.00037
Ag8 -0.00192 0.00146 -0.00140
Ag9 0.00055 0.00117 0.00180
Ag10 0.00219 0.00187 0.00071

S5 moved by 0.00343 0.01460 0.00002
B1 0.00262 -0.00187 0.00603
B2 0.03663 0.14409 0.11198
B3 -0.00094 -0.00339 0.00229
B4 -0.00061 0.00091 -0.00331
B5 -0.01690 0.04962 -0.01021
Al1 -0.00046 0.00040 -0.00064
S1 0.01080 -0.00085 0.01328
S2 -0.00071 0.00182 0.00176
S3 0.00187 -0.00680 -0.00260
S4 0.00094 -0.00212 0.00445
S5 -0.04869 -0.23724 -0.11765
S6 0.00494 0.00854 0.00132
S7 0.00398 0.03066 0.01342
S8 -0.01290 0.00961 -0.00829
Se1 -0.00002 0.00086 -0.00024
Se2 -0.00118 0.00286 -0.00173
Se3 0.00267 0.00089 -0.00346
Se4 -0.00126 -0.00022 0.00156
Se5 0.00284 -0.00042 0.00103
Se6 0.00559 -0.00664 0.00032
Ag1 -0.00050 0.00221 0.00026
Ag2 -0.00005 -0.00024 -0.00082
Ag3 -0.00034 -0.00059 0.00068
Ag4 0.01135 0.00195 -0.00736
Ag5 0.00036 -0.00025 0.00115
Ag6 0.00110 0.00092 -0.00119
Ag7 0.00002 -0.00022 0.00023
Ag8 -0.00181 0.00068 -0.00030
Ag9 0.00087 0.00195 -0.00095
Ag10 -0.00019 0.00289 -0.00103

S5 moved by -0.00343 -0.01460 -0.00002
B1 0.00036 0.00090 -0.00460
B2 -0.03183 -0.13980 -0.10084
B3 -0.00200 0.00235 -0.00089
B4 -0.00184 0.00084 -0.00081
B5 0.01696 -0.04950 0.01137
Al1 -0.00028 -0.00111 0.00082
S1 -0.01347 0.00314 -0.01474
S2 -0.00025 -0.00090 0.00202
S3 -0.00456 0.00479 -0.00765
S4 0.00069 -0.00177 0.00265
S5 0.04894 0.23411 0.11210
S6 -0.00520 -0.00962 -0.00329
S7 -0.00536 -0.03178 -0.01461
S8 0.01396 -0.01396 0.00893
Se1 0.00048 -0.00114 -0.00034
Se2 -0.00381 -0.00361 0.00405
Se3 0.00175 0.00100 -0.00456
Se4 0.00087 -0.00242 -0.00041
Se5 0.00263 -0.00132 -0.00078
Se6 -0.00815 0.00390 -0.00063
Ag1 0.00116 -0.00142 -0.00108
Ag2 0.00053 -0.00055 0.00084
Ag3 -0.00226 0.00162 0.00050
Ag4 -0.01058 -0.00138 0.00769
Ag5 0.00045 0.00018 0.00078
Ag6 -0.00100 0.00242 0.00167
Ag7 0.00041 0.00104 -0.00009
Ag8 -0.00162 0.00158 -0.00121
Ag9 0.00030 0.00110 0.00164
Ag10 0.00271 0.00130 0.00146

S5 moved by 0.00218 0.00527 0.01387
B1 0.00542 -0.00195 0.00871
B2 0.05070 0.15198 0.15153
B3 -0.00156 -0.00305 0.00082
B4 0.00019 0.00119 -0.00492
B5 0.02482 0.00093 0.02790
Al1 -0.00159 0.00447 -0.00099
S1 0.02150 0.00198 0.02549
S2 -0.00072 0.00134 0.00287
S3 0.01698 0.00589 0.02345
S4 0.00174 -0.00181 0.00584
S5 -0.12263 -0.17802 -0.24498
S6 0.00260 0.00762 -0.00105
S7 0.00473 0.02316 0.00337
S8 0.00081 -0.00764 0.00132
Se1 0.00171 -0.00061 -0.00013
Se2 -0.00399 -0.00597 0.00266
Se3 0.00347 0.00032 -0.00240
Se4 -0.00242 -0.00067 0.00354
Se5 0.00319 -0.00159 0.00141
Se6 -0.00005 -0.00387 -0.00278
Ag1 -0.00020 0.00160 0.00094
Ag2 -0.00138 -0.00262 -0.00114
Ag3 -0.00139 0.00087 0.00093
Ag4 -0.00122 -0.00035 -0.00052
Ag5 0.00031 -0.00012 0.00007
Ag6 0.00079 0.00089 -0.00095
Ag7 -0.00069 0.00060 0.00052
Ag8 -0.00127 0.00070 -0.00015
Ag9 0.00059 0.00186 0.00078
Ag10 -0.00044 0.00288 -0.00214

S5 moved by -0.00218 -0.00527 -0.01387
B1 -0.00247 0.00091 -0.00723
B2 -0.04308 -0.14087 -0.13755
B3 -0.00144 0.00199 0.00057
B4 -0.00260 0.00056 0.00079
B5 -0.02542 0.00033 -0.02734
Al1 0.00087 -0.00515 0.00119
S1 -0.02479 0.00016 -0.02760
S2 -0.00023 -0.00043 0.00092
S3 -0.01923 -0.00771 -0.03281
S4 -0.00010 -0.00208 0.00126
S5 0.12036 0.16766 0.23703
S6 -0.00272 -0.00855 -0.00078
S7 -0.00604 -0.02490 -0.00503
S8 0.00046 0.00302 -0.00051
Se1 -0.00125 0.00037 -0.00048
Se2 -0.00100 0.00520 -0.00028
Se3 0.00095 0.00157 -0.00561
Se4 0.00205 -0.00201 -0.00242
Se5 0.00227 -0.00016 -0.00119
Se6 -0.00244 0.00103 0.00250
Ag1 0.00085 -0.00081 -0.00175
Ag2 0.00186 0.00180 0.00116
Ag3 -0.00123 0.00016 0.00025
Ag4 0.00207 0.00115 0.00089
Ag5 0.00051 0.00005 0.00185
Ag6 -0.00071 0.00244 0.00146
Ag7 0.00112 0.00022 -0.00037
Ag8 -0.00217 0.00155 -0.00135
Ag9 0.00059 0.00122 -0.00013
Ag10 0.00297 0.00130 0.00256

S6 moved by 0.01500 0.00001 0.00001
B1 0.02377 0.01006 0.00667
B2 0.00121 0.00199 0.00307
B3 0.02261 -0.01684 0.04681
B4 -0.00241 0.00142 -0.00332
B5 0.00188 -0.00135 0.00395
Al1 0.00035 0.00006 0.00062
S1 -0.00588 0.00422 -0.00323
S2 -0.00630 0.00064 0.01248
S3 -0.00146 -0.00212 -0.00417
S4 0.00024 -0.00185 0.00353
S5 0.00293 0.00594 0.00195
S6 -0.08651 0.01559 -0.05484
S7 -0.00373 -0.00813 0.00057
S8 0.00279 0.01600 -0.00107
Se1 0.00329 -0.00068 -0.00325
Se2 0.00027 -0.01816 -0.00642
Se3 0.00263 0.00128 -0.00453
Se4 0.00522 -0.00537 0.00182
Se5 0.00303 -0.00128 -0.00028
Se6 -0.00033 -0.00367 -0.00156
Ag1 -0.00009 0.00025 -0.00049
Ag2 0.00025 -0.00021 -0.00034
Ag3 0.00016 0.00192 0.00125
Ag4 0.00059 0.00142 -0.00085
Ag5 0.00032 -0.00044 0.00059
Ag6 0.00036 0.00184 -0.00039
Ag7 0.03370 -0.00875 0.00007
Ag8 -0.00187 0.00101 -0.00086
Ag9 0.00149 0.00322 0.00172
Ag10 0.00149 0.00198 0.00050

S6 moved by -0.01500 -0.00001 -0.00001
B1 -0.02051 -0.01037 -0.00493
B2 0.00117 -0.00265 0.00033
B3 -0.02438 0.01572 -0.04401
B4 -0.00007 0.00031 -0.00073
B5 -0.00140 0.00197 -0.00293
Al1 -0.00110 -0.00080 -0.00037
S1 0.00310 -0.00210 0.00168
S2 0.00545 0.00019 -0.00870
S3 -0.00120 0.00012 -0.00605
S4 0.00141 -0.00203 0.00358
S5 -0.00054 -0.00366 0.00038
S6 0.08769 -0.01766 0.05155
S7 0.00226 0.00615 -0.00224
S8 -0.00155 -0.02070 0.00186
Se1 -0.00291 0.00039 0.00275
Se2 -0.00538 0.01733 0.00867
Se3 0.00179 0.00062 -0.00351
Se4 -0.00571 0.00275 -0.00080
Se5 0.00243 -0.00045 0.00050
Se6 -0.00243 0.00088 0.00122
Ag1 0.00074 0.00051 -0.00033
Ag2 0.00023 -0.00058 0.00036
Ag3 -0.00281 -0.00093 -0.00010
Ag4 -0.00003 -0.00073 0.00132
Ag5 0.00050 0.00038 0.00133
Ag6 -0.00026 0.00150 0.00090
Ag7 -0.03562 0.01052 0.00001
Ag8 -0.00156 0.00124 -0.00065
Ag9 -0.00032 -0.00013 -0.00101
Ag10 0.00102 0.00222 -0.00006

S6 moved by 0.00343 0.01460 0.00002
B1 0.01908 0.10406 0.02365
B2 0.00122 0.00063 -0.00075
B3 -0.00608 0.06196 -0.06277
B4 -0.00076 0.00135 -0.00047
B5 0.00177 -0.00409 0.00259
Al1 -0.00028 0.00030 0.00079
S1 -0.00541 0.03024 -0.02498
S2 -0.00014 -0.00342 0.00559
S3 -0.00151 -0.00041 -0.00545
S4 0.00103 -0.00207 0.00333
S5 0.00799 0.00998 0.00606
S6 -0.00344 -0.26728 0.05613
S7 -0.00296 0.01984 -0.01344
S8 0.00774 0.02061 -0.00048
Se1 0.00182 -0.00037 -0.00264
Se2 -0.01240 0.01737 0.01059
Se3 0.00171 0.00084 -0.00468
Se4 -0.00065 -0.00122 0.00147
Se5 0.00341 -0.00058 -0.00114
Se6 -0.00302 0.00496 0.00238
Ag1 0.00052 -0.00013 -0.00053
Ag2 0.00027 -0.00035 -0.00001
Ag3 -0.00198 0.00089 0.00044
Ag4 0.00012 -0.00007 0.00122
Ag5 0.00017 0.00022 0.00022
Ag6 0.00012 0.00146 0.00036
Ag7 -0.00816 0.00163 0.00077
Ag8 -0.00190 0.00156 -0.00039
Ag9 -0.00120 0.00036 0.00070
Ag10 0.00293 0.00176 0.00142

S6 moved by -0.00343 -0.01460 -0.00002
B1 -0.01621 -0.11659 -0.02325
B2 0.00116 -0.00135 0.00413
B3 0.00255 -0.06339 0.06260
B4 -0.00166 0.00040 -0.00364
B5 -0.00137 0.00477 -0.00159
Al1 -0.00045 -0.00106 -0.00058
S1 0.00255 -0.02755 0.02298
S2 -0.00081 0.00433 -0.00182
S3 -0.00117 -0.00155 -0.00477
S4 0.00060 -0.00181 0.00377
S5 -0.00531 -0.00744 -0.00357
S6 0.00397 0.27865 -0.05511
S7 0.00162 -0.02217 0.01215
S8 -0.00671 -0.02578 0.00120
Se1 -0.00136 0.00011 0.00206
Se2 0.00744 -0.01817 -0.00838
Se3 0.00269 0.00107 -0.00334
Se4 0.00026 -0.00144 -0.00035
Se5 0.00204 -0.00115 0.00135
Se6 0.00024 -0.00768 -0.00268
Ag1 0.00012 0.00090 -0.00029
Ag2 0.00022 -0.00044 0.00002
Ag3 -0.00063 0.00015 0.00074
Ag4 0.00047 0.00074 -0.00074
Ag5 0.00064 -0.00030 0.00171
Ag6 -0.00004 0.00189 0.00014
Ag7 0.00874 -0.00096 -0.00065
Ag8 -0.00154 0.00070 -0.00112
Ag9 0.00236 0.00270 0.00000
Ag10 -0.00041 0.00244 -0.00097

S6 moved by 0.00218 0.00527 0.01387
B1 0.01508 0.06114 0.04203
B2 0.00255 0.00413 0.00505
B3 0.03178 -0.02976 0.17657
B4 -0.00536 0.00522 -0.00077
B5 0.00130 0.00031 0.00280
Al1 -0.00037 -0.00038 -0.00076
S1 -0.00356 -0.00127 -0.00753
S2 0.00999 -0.00857 0.02552
S3 -0.00084 -0.00431 -0.00320
S4 0.00321 -0.00360 0.00592
S5 0.00494 0.00652 0.00189
S6 -0.05509 -0.03493 -0.25530
S7 -0.00110 -0.02530 0.00255
S8 0.00323 0.00953 -0.00062
Se1 -0.00222 0.00010 0.00259
Se2 -0.01212 0.01697 0.00725
Se3 0.00270 0.00074 -0.00360
Se4 0.00183 -0.00183 0.00235
Se5 0.00245 -0.00092 0.00051
Se6 -0.00243 0.00309 0.00074
Ag1 -0.00024 0.00040 -0.00055
Ag2 -0.00044 -0.00034 -0.00046
Ag3 -0.00144 0.00059 0.00107
Ag4 0.00006 0.00011 0.00141
Ag5 0.00005 -0.00130 0.00089
Ag6 0.00015 0.00146 0.00014
Ag7 0.00594 -0.00298 -0.00620
Ag8 -0.00199 0.00118 -0.00049
Ag9 0.00038 0.00184 0.00033
Ag10 0.00154 0.00215 -0.00013

S6 moved by -0.00218 -0.00527 -0.01387
B1 -0.01223 -0.06407 -0.04014
B2 -0.00017 -0.00481 -0.00168
B3 -0.03651 0.03410 -0.18246
B4 0.00293 -0.00356 -0.00336
B5 -0.00084 0.00030 -0.00170
Al1 -0.00036 -0.00038 0.00096
S1 0.00091 0.00340 0.00605
S2 -0.01118 0.00963 -0.02255
S3 -0.00183 0.00233 -0.00702
S4 -0.00159 -0.00026 0.00117
S5 -0.00244 -0.00420 0.00041
S6 0.05656 0.03067 0.26123
S7 -0.00032 0.02330 -0.00428
S8 -0.00200 -0.01415 0.00141
Se1 0.00268 -0.00037 -0.00319
Se2 0.00730 -0.01776 -0.00494
Se3 0.00171 0.00116 -0.00441
Se4 -0.00223 -0.00081 -0.00121
Se5 0.00301 -0.00081 -0.00026
Se6 -0.00034 -0.00579 -0.00107
Ag1 0.00089 0.00036 -0.00026
Ag2 0.00093 -0.00045 0.00047
Ag3 -0.00117 0.00046 0.00012
Ag4 0.00053 0.00054 -0.00091
Ag5 0.00076 0.00124 0.00103
Ag6 -0.00008 0.00188 0.00036
Ag7 -0.00519 0.00374 0.00635
Ag8 -0.00145 0.00108 -0.00102
Ag9 0.00077 0.00119 0.00034
Ag10 0.00096 0.00205 0.00057

S7 moved by 0.01500 0.00001 0.00001
B1 0.02690 0.00084 0.01645
B2 0.02455 0.00358 0.00761
B3 -0.00142 -0.00008 0.00064
B4 -0.00077 0.00068 -0.00171
B5 -0.00088 -0.00246 0.00102
Al1 -0.00018 0.00052 0.00098
S1 -0.00122 0.00126 -0.00125
S2 -0.00050 0.00064 0.00188
S3 -0.00567 -0.01065 -0.00120
S4 0.00209 -0.00087 0.00164
S5 -0.00576 0.00764 0.00560
S6 -0.00304 -0.00210 -0.00023
S7 -0.09827 0.00313 -0.03327
S8 0.01471 -0.00094 0.02520
Se1 0.00959 0.00135 -0.00002
Se2 -0.00376 -0.00050 -0.01017
Se3 0.00298 0.00128 -0.00326
Se4 -0.00025 -0.00146 0.00011
Se5 0.00178 -0.00112 0.00004
Se6 0.00185 -0.00119 -0.00144
Ag1 0.02737 -0.00257 -0.00320
Ag2 0.00101 -0.00073 0.00291
Ag3 -0.00182 0.00121 -0.00008
Ag4 0.00131 -0.00078 -0.00169
Ag5 0.00119 0.00049 -0.00049
Ag6 0.00760 -0.00257 -0.00630
Ag7 0.00033 0.00043 0.00033
Ag8 -0.00169 0.00068 -0.00098
Ag9 0.00075 0.00194 0.00050
Ag10 0.00123 0.00235 0.00039

S7 moved by -0.01500 -0.00001 -0.00001
B1 -0.02331 -0.00163 -0.01478
B2 -0.02185 -0.00235 -0.00412
B3 -0.00151 -0.00092 0.00080
B4 -0.00167 0.00105 -0.00238
B5 0.00134 0.00302 0.00005
Al1 -0.00059 -0.00126 -0.00075
S1 -0.00155 0.00091 -0.00028
S2 -0.00048 0.00028 0.00187
S3 0.00289 0.00865 -0.00905
S4 -0.00046 -0.00302 0.00547
S5 0.00830 -0.00528 -0.00335
S6 0.00295 0.00121 -0.00159
S7 0.09387 -0.00741 0.03161
S8 -0.01358 -0.00364 -0.02480
Se1 -0.00908 -0.00146 -0.00057
Se2 -0.00128 -0.00025 0.01245
Se3 0.00143 0.00061 -0.00478
Se4 -0.00014 -0.00119 0.00101
Se5 0.00367 -0.00060 0.00020
Se6 -0.00449 -0.00162 0.00109
Ag1 -0.02440 0.00309 0.00215
Ag2 -0.00053 -0.00006 -0.00285
Ag3 -0.00078 -0.00018 0.00122
Ag4 -0.00073 0.00143 0.00215
Ag5 -0.00038 -0.00057 0.00243
Ag6 -0.00769 0.00627 0.00726
Ag7 0.00011 0.00038 -0.00018
Ag8 -0.00175 0.00158 -0.00053
Ag9 0.00041 0.00114 0.00019
Ag10 0.00128 0.00185 0.00005

S7 moved by 0.00343 0.01460 0.00002
B1 0.00778 0.03073 0.00098
B2 0.01635 0.19218 -0.00380
B3 0.00027 0.00485 0.00432
B4 -0.00073 0.00090 -0.00184
B5 -0.00501 0.00354 -0.00314
Al1 0.00126 -0.00744 -0.00081
S1 -0.00170 0.00320 -0.00278
S2 -0.00105 0.00016 0.00120
S3 -0.00725 0.01852 -0.02335
S4 0.00080 -0.00191 0.00291
S5 0.00653 0.03185 0.01494
S6 -0.00774 0.02203 -0.03408
S7 -0.01753 -0.30750 0.03099
S8 0.00575 -0.00544 0.00910
Se1 0.00152 0.00683 0.00136
Se2 -0.00268 -0.00252 -0.00089
Se3 0.00223 0.00225 -0.00412
Se4 -0.00043 -0.00122 0.00086
Se5 0.00570 0.00232 0.00457
Se6 -0.00041 -0.00033 -0.00001
Ag1 0.00046 -0.00374 -0.00155
Ag2 0.00120 0.00049 0.00054
Ag3 -0.00174 0.00060 0.00071
Ag4 0.00071 0.00180 0.00126
Ag5 0.00123 0.00007 0.00104
Ag6 -0.00558 0.00296 0.00127
Ag7 0.00048 -0.00017 0.00067
Ag8 -0.00238 0.00073 -0.00064
Ag9 0.00054 0.00219 0.00027
Ag10 0.00144 0.00206 0.00001

S7 moved by -0.00343 -0.01460 -0.00002
B1 -0.00483 -0.03198 0.00042
B2 -0.01368 -0.20973 0.01018
B3 -0.00322 -0.00574 -0.00300
B4 -0.00171 0.00083 -0.00226
B5 0.00547 -0.00297 0.00423
Al1 -0.00200 0.00677 0.00101
S1 -0.00106 -0.00102 0.00126
S2 0.00009 0.00075 0.00257
S3 0.00473 -0.02084 0.01356
S4 0.00086 -0.00195 0.00417
S5 -0.00417 -0.03027 -0.01304
S6 0.00749 -0.02251 0.03181
S7 0.01596 0.32311 -0.03551
S8 -0.00443 0.00096 -0.00821
Se1 -0.00105 -0.00709 -0.00196
Se2 -0.00235 0.00179 0.00343
Se3 0.00219 -0.00036 -0.00389
Se4 0.00005 -0.00144 0.00026
Se5 -0.00024 -0.00409 -0.00427
Se6 -0.00240 -0.00244 -0.00029
Ag1 0.00029 0.00442 0.00071
Ag2 -0.00073 -0.00130 -0.00055
Ag3 -0.00087 0.00044 0.00047
Ag4 -0.00012 -0.00114 -0.00080
Ag5 -0.00042 -0.00013 0.00087
Ag6 0.00554 0.00040 -0.00064
Ag7 -0.00003 0.00098 -0.00052
Ag8 -0.00106 0.00154 -0.00087
Ag9 0.00062 0.00087 0.00041
Ag10 0.00106 0.00214 0.00043

S7 moved by 0.00218 0.00527 0.01387
B1 0.02249 0.01286 0.09473
B2 0.01026 0.05339 0.03949
B3 -0.00144 0.00079 0.00192
B4 -0.00131 0.00076 -0.00315
B5 -0.00178 -0.00160 -0.00025
Al1 -0.00256 0.00360 0.00149
S1 -0.00151 0.00205 -0.00161
S2 -0.00061 0.00097 0.00185
S3 0.00189 -0.02946 0.00066
S4 -0.00114 -0.00301 0.00624
S5 0.00463 0.02538 0.00548
S6 -0.00165 -0.00499 -0.00472
S7 -0.04133 -0.07680 -0.20145
S8 0.01887 -0.00070 0.02243
Se1 0.00122 0.00263 -0.00020
Se2 -0.00678 -0.00029 0.02117
Se3 0.00401 -0.00040 -0.00181
Se4 -0.00036 -0.00119 0.00149
Se5 0.00693 0.00556 0.00777
Se6 -0.00090 0.00028 -0.00091
Ag1 0.00081 -0.00206 -0.00031
Ag2 0.00220 -0.00124 0.00157
Ag3 -0.00156 0.00143 0.00114
Ag4 0.00001 0.00090 0.00184
Ag5 0.00115 0.00000 -0.00059
Ag6 -0.01173 0.00634 0.00653
Ag7 0.00018 0.00016 0.00028
Ag8 -0.00145 0.00126 -0.00038
Ag9 0.00000 0.00123 -0.00058
Ag10 0.00148 0.00216 -0.00011

S7 moved by -0.00218 -0.00527 -0.01387
B1 -0.02117 -0.01206 -0.10142
B2 -0.00795 -0.05336 -0.03597
B3 -0.00150 -0.00185 -0.00054
B4 -0.00114 0.00098 -0.00099
B5 0.00222 0.00219 0.00129
Al1 0.00182 -0.00438 -0.00129
S1 -0.00125 0.00012 0.00009
S2 -0.00035 -0.00005 0.00191
S3 -0.00455 0.02737 -0.01101
S4 0.00271 -0.00090 0.00093
S5 -0.00232 -0.02355 -0.00319
S6 0.00163 0.00406 0.00308
S7 0.04258 0.07250 0.20810
S8 -0.01795 -0.00384 -0.02191
Se1 -0.00077 -0.00286 -0.00038
Se2 0.00194 -0.00043 -0.01921
Se3 0.00041 0.00230 -0.00619
Se4 -0.00004 -0.00145 -0.00035
Se5 -0.00139 -0.00708 -0.00733
Se6 -0.00186 -0.00303 0.00057
Ag1 -0.00035 0.00283 -0.00051
Ag2 -0.00167 0.00045 -0.00159
Ag3 -0.00107 -0.00040 0.00004
Ag4 0.00059 -0.00027 -0.00139
Ag5 -0.00035 -0.00007 0.00246
Ag6 0.01129 -0.00271 -0.00575
Ag7 0.00027 0.00064 -0.00011
Ag8 -0.00198 0.00099 -0.00112
Ag9 0.00117 0.00184 0.00125
Ag10 0.00101 0.00203 0.00055

S8 moved by 0.01500 0.00001 0.00001
B1 0.11926 0.02548 0.03550
B2 -0.00041 0.00222 -0.00052
B3 -0.00420 -0.00138 0.00327
B4 -0.00294 0.00202 -0.00173
B5 0.03741 0.00134 0.00963
Al1 -0.00179 0.00009 -0.00035
S1 -0.00210 0.00924 -0.00183
S2 0.00124 0.00262 0.00149
S3 -0.00089 -0.00194 -0.00452
S4 0.00109 -0.00239 0.00307
S5 0.00421 -0.01344 0.00644
S6 0.00214 0.00657 -0.00108
S7 0.01348 0.00090 0.01630
S8 -0.25024 -0.03862 -0.04717
Se1 0.00206 -0.00171 -0.00245
Se2 0.04050 0.00645 -0.00245
Se3 0.00431 0.00165 -0.00375
Se4 0.00250 -0.00091 0.00026
Se5 0.00291 -0.00091 -0.00061
Se6 0.00382 0.01445 -0.01096
Ag1 0.00167 0.00121 -0.00306
Ag2 0.00019 -0.00041 -0.00024
Ag3 0.02560 -0.01965 0.00665
Ag4 -0.00066 0.00142 -0.00024
Ag5 -0.00063 0.00018 -0.00260
Ag6 0.00034 0.00146 0.00002
Ag7 -0.00042 -0.00118 -0.00051
Ag8 -0.00092 0.00101 0.00045
Ag9 0.00153 0.00154 0.00040
Ag10 0.00094 0.00268 0.00060

S8 moved by -0.01500 -0.00001 -0.00001
B1 -0.10742 -0.02225 -0.03076
B2 0.00280 -0.00292 0.00393
B3 0.00131 0.00033 -0.00177
B4 0.00054 -0.00028 -0.00239
B5 -0.03702 -0.00021 -0.00847
Al1 0.00108 -0.00085 0.00057
S1 -0.00060 -0.00677 0.00031
S2 -0.00222 -0.00166 0.00229
S3 -0.00179 -0.00001 -0.00572
S4 0.00052 -0.00150 0.00404
S5 -0.00176 0.01556 -0.00402
S6 -0.00221 -0.00728 -0.00080
S7 -0.01482 -0.00289 -0.01765
S8 0.24362 0.02765 0.04451
Se1 -0.00160 0.00147 0.00189
Se2 -0.04474 -0.00708 0.00452
Se3 0.00008 0.00024 -0.00429
Se4 -0.00290 -0.00175 0.00091
Se5 0.00255 -0.00084 0.00084
Se6 -0.00652 -0.01740 0.01081
Ag1 -0.00102 -0.00043 0.00226
Ag2 0.00029 -0.00036 0.00024
Ag3 -0.02997 0.02207 -0.00601
Ag4 0.00123 -0.00077 0.00073
Ag5 0.00136 -0.00019 0.00476
Ag6 -0.00027 0.00189 0.00050
Ag7 0.00086 0.00197 0.00066
Ag8 -0.00254 0.00124 -0.00197
Ag9 -0.00037 0.00153 0.00027
Ag10 0.00156 0.00152 -0.00017

S8 moved by 0.00343 0.01460 0.00002
B1 0.05845 0.04860 0.01219
B2 0.00142 0.00338 0.00440
B3 -0.00118 -0.00533 0.00887
B4 -0.00029 0.00040 -0.00133
B5 0.00006 0.09285 -0.01745
Al1 0.00022 -0.00115 0.00011
S1 0.00097 0.03701 0.00104
S2 0.00227 0.00999 0.00019
S3 -0.00151 -0.00159 -0.00556
S4 0.00067 -0.00213 0.00262
S5 -0.00510 0.01120 -0.00721
S6 0.01855 0.02050 0.00153
S7 0.00382 -0.00411 0.00586
S8 -0.08973 -0.24268 0.01410
Se1 -0.00072 0.00310 0.00208
Se2 0.00987 -0.00079 0.00058
Se3 0.00245 0.00124 -0.00455
Se4 -0.00160 0.00273 -0.00138
Se5 0.00117 -0.00013 0.00134
Se6 0.01044 0.01487 -0.01391
Ag1 -0.00063 0.00057 -0.00099
Ag2 0.00042 -0.00047 0.00012
Ag3 -0.01365 0.00382 -0.00134
Ag4 0.00085 0.00067 -0.00043
Ag5 0.00071 -0.00164 -0.00214
Ag6 -0.00001 0.00160 -0.00001
Ag7 0.00127 0.00247 -0.00005
Ag8 -0.00087 0.00103 0.00062
Ag9 0.00051 0.00128 0.00041
Ag10 0.00117 0.00270 0.00030

S8 moved by -0.00343 -0.01460 -0.00002
B1 -0.05179 -0.04860 -0.00954
B2 0.00094 -0.00408 -0.00105
B3 -0.00167 0.00424 -0.00755
B4 -0.00213 0.00133 -0.00277
B5 0.00049 -0.10173 0.02148
Al1 -0.00097 0.00039 0.00010
S1 -0.00379 -0.03580 -0.00276
S2 -0.00325 -0.00905 0.00350
S3 -0.00117 -0.00038 -0.00466
S4 0.00096 -0.00177 0.00447
S5 0.00763 -0.00905 0.00963
S6 -0.01815 -0.02066 -0.00327
S7 -0.00531 0.00204 -0.00750
S8 0.08741 0.24739 -0.01767
Se1 0.00115 -0.00339 -0.00265
Se2 -0.01501 -0.00004 0.00176
Se3 0.00200 0.00066 -0.00342
Se4 0.00121 -0.00532 0.00248
Se5 0.00430 -0.00163 -0.00112
Se6 -0.01338 -0.01792 0.01396
Ag1 0.00130 0.00020 0.00014
Ag2 0.00007 -0.00032 -0.00011
Ag3 0.01072 -0.00273 0.00249
Ag4 -0.00027 0.00000 0.00092
Ag5 0.00011 0.00157 0.00414
Ag6 0.00009 0.00174 0.00052
Ag7 -0.00086 -0.00160 0.00020
Ag8 -0.00260 0.00124 -0.00216
Ag9 0.00065 0.00178 0.00029
Ag10 0.00133 0.00149 0.00015

S8 moved by 0.00218 0.00527 0.01387
B1 0.05789 0.01989 0.02754
B2 0.00104 0.00304 0.00020
B3 -0.00167 -0.00249 0.00413
B4 -0.00265 0.00131 -0.00273
B5 0.01308 0.01808 0.02062
Al1 -0.00101 -0.00001 -0.00139
S1 0.00080 0.03002 -0.00195
S2 -0.00023 -0.00089 0.00450
S3 -0.00117 -0.00259 -0.00386
S4 0.00107 -0.00205 0.00429
S5 0.00217 -0.00502 0.00225
S6 0.00541 0.00704 -0.00068
S7 0.02521 0.00077 0.02036
S8 -0.09102 -0.06841 -0.09585
Se1 -0.00047 0.00171 0.00179
Se2 -0.00580 -0.00265 -0.00287
Se3 0.00461 0.00131 -0.00207
Se4 0.00014 -0.00095 -0.00015
Se5 0.00228 -0.00197 0.00195
Se6 -0.00592 -0.00739 -0.00257
Ag1 -0.00252 0.00008 0.00123
Ag2 -0.00004 -0.00023 -0.00089
Ag3 0.00233 -0.00135 -0.00296
Ag4 0.00022 0.00042 0.00071
Ag5 -0.00481 0.00232 0.02769
Ag6 0.00033 0.00115 -0.00089
Ag7 0.00072 0.00205 0.00096
Ag8 -0.00151 0.00087 -0.00081
Ag9 -0.00055 0.00282 0.00088
Ag10 0.00208 0.00314 0.00054

S8 moved by -0.00218 -0.00527 -0.01387
B1 -0.05224 -0.01990 -0.02659
B2 0.00136 -0.00373 0.00316
B3 -0.00126 0.00141 -0.00264
B4 0.00015 0.00045 -0.00139
B5 -0.01271 -0.01679 -0.01980
Al1 0.00027 -0.00073 0.00157
S1 -0.00358 -0.02839 0.00038
S2 -0.00073 0.00174 -0.00077
S3 -0.00151 0.00061 -0.00634
S4 0.00057 -0.00184 0.00281
S5 0.00029 0.00728 0.00005
S6 -0.00540 -0.00774 -0.00115
S7 -0.02606 -0.00282 -0.02154
S8 0.08857 0.06250 0.09942
Se1 0.00092 -0.00195 -0.00236
Se2 0.00060 0.00188 0.00524
Se3 -0.00021 0.00060 -0.00599
Se4 -0.00051 -0.00170 0.00128
Se5 0.00321 0.00024 -0.00180
Se6 0.00326 0.00482 0.00203
Ag1 0.00314 0.00068 -0.00206
Ag2 0.00052 -0.00056 0.00089
Ag3 -0.00461 0.00220 0.00409
Ag4 0.00034 0.00025 -0.00023
Ag5 0.00596 -0.00210 -0.02784
Ag6 -0.00026 0.00219 0.00139
Ag7 -0.00029 -0.00124 -0.00083
Ag8 -0.00192 0.00140 -0.00069
Ag9 0.00177 0.00021 -0.00021
Ag10 0.00039 0.00102 -0.00012

Se1 moved by 0.01500 0.00001 0.00001
B1 0.00099 -0.00043 -0.00020
B2 0.00310 -0.00028 0.00083
B3 0.00008 -0.00116 0.00143
B4 -0.00246 0.00084 -0.00297
B5 -0.00144 0.00033 0.00102
Al1 0.01628 -0.01675 -0.02332
S1 -0.00071 0.00152 -0.00122
S2 -0.00064 0.00035 0.00154
S3 -0.00176 -0.00323 -0.00567
S4 0.00085 -0.00374 0.00502
S5 0.00286 0.00048 0.00275
S6 0.00310 0.00053 -0.00445
S7 0.00863 -0.00194 -0.00086
S8 0.00246 -0.00368 -0.00014
Se1 -0.08559 -0.00722 0.03156
Se2 -0.00234 0.00012 0.00162
Se3 0.00105 0.00254 0.00142
Se4 0.00063 -0.00054 0.00108
Se5 0.01041 -0.00305 -0.00863
Se6 0.00111 0.00074 -0.00172
Ag1 0.00773 0.02480 0.00380
Ag2 0.00138 -0.00041 -0.00020
Ag3 -0.00203 0.00066 0.00173
Ag4 0.00071 0.00049 0.00022
Ag5 -0.00041 0.00113 0.00176
Ag6 0.02970 -0.00722 0.01596
Ag7 0.00488 0.00945 -0.02329
Ag8 -0.00063 0.00216 -0.00096
Ag9 0.00112 0.00127 0.00115
Ag10 0.00094 0.00222 0.00075

Se1 moved by -0.01500 -0.00001 -0.00001
B1 0.00196 -0.00062 0.00163
B2 -0.00075 -0.00038 0.00251
B3 -0.00294 0.00013 0.00001
B4 0.00004 0.00090 -0.00110
B5 0.00193 0.00036 0.00006
Al1 -0.01663 0.01613 0.02384
S1 -0.00207 0.00061 -0.00029
S2 -0.00033 0.00056 0.00222
S3 -0.00090 0.00124 -0.00456
S4 0.00078 -0.00014 0.00205
S5 -0.00045 0.00177 -0.00042
S6 -0.00311 -0.00129 0.00251
S7 -0.01003 -0.00020 -0.00073
S8 -0.00120 -0.00091 0.00088
Se1 0.08399 0.00797 -0.03330
Se2 -0.00263 -0.00084 0.00072
Se3 0.00334 -0.00065 -0.00942
Se4 -0.00101 -0.00211 0.00008
Se5 -0.00503 0.00133 0.00906
Se6 -0.00384 -0.00346 0.00138
Ag1 -0.00691 -0.02463 -0.00472
Ag2 -0.00089 -0.00037 0.00021
Ag3 -0.00058 0.00038 -0.00053
Ag4 -0.00013 0.00017 0.00027
Ag5 0.00123 -0.00122 0.00016
Ag6 -0.02804 0.00989 -0.01425
Ag7 -0.00461 -0.00854 0.02307
Ag8 -0.00279 0.00010 -0.00055
Ag9 0.00004 0.00181 -0.00047
Ag10 0.00156 0.00198 -0.00031

Se1 moved by 0.00343 0.01460 0.00002
B1 0.00179 -0.00048 0.00003
B2 0.00234 -0.00557 0.00568
B3 -0.00248 0.00004 0.00063
B4 -0.00129 0.00202 -0.00039
B5 -0.00062 0.00088 0.00298
Al1 -0.01404 0.03014 0.03162
S1 -0.00133 0.00106 -0.00094
S2 -0.00066 0.00032 0.00081
S3 -0.00382 0.00549 -0.00453
S4 -0.00050 0.00247 -0.00380
S5 0.00033 0.00227 0.00072
S6 0.00013 -0.00031 -0.00133
S7 0.00275 0.00541 -0.00067
S8 -0.00048 0.00100 0.00104
Se1 -0.02534 -0.11988 -0.01847
Se2 -0.00232 0.00117 0.00264
Se3 0.00352 0.00207 0.00494
Se4 0.00046 -0.00122 0.00074
Se5 0.00673 -0.00233 -0.00118
Se6 0.00387 0.00873 -0.00188
Ag1 0.02287 0.04795 0.01014
Ag2 0.00029 -0.00064 -0.00032
Ag3 -0.00086 -0.00088 0.00008
Ag4 0.00021 0.00063 -0.00004
Ag5 -0.00037 0.00020 0.00074
Ag6 -0.00420 0.00142 -0.00079
Ag7 0.01122 0.01179 -0.02825
Ag8 -0.00017 0.00160 -0.00038
Ag9 0.00068 0.00171 0.00015
Ag10 0.00130 0.00295 0.00003

Se1 moved by -0.00343 -0.01460 -0.00002
B1 0.00116 -0.00058 0.00139
B2 0.00002 0.00488 -0.00228
B3 -0.00042 -0.00105 0.00075
B4 -0.00113 -0.00030 -0.00374
B5 0.00110 -0.00017 -0.00189
Al1 0.01272 -0.03073 -0.03051
S1 -0.00146 0.00106 -0.00057
S2 -0.00029 0.00059 0.00296
S3 0.00109 -0.00731 -0.00566
S4 0.00217 -0.00642 0.01105
S5 0.00208 -0.00003 0.00161
S6 -0.00024 -0.00049 -0.00050
S7 -0.00425 -0.00747 -0.00093
S8 0.00178 -0.00559 -0.00032
Se1 0.02804 0.12279 0.01876
Se2 -0.00267 -0.00192 -0.00033
Se3 0.00087 -0.00022 -0.01289
Se4 -0.00087 -0.00146 0.00039
Se5 -0.00127 0.00062 0.00139
Se6 -0.00651 -0.01146 0.00146
Ag1 -0.02395 -0.05061 -0.01193
Ag2 0.00017 -0.00015 0.00034
Ag3 -0.00176 0.00195 0.00115
Ag4 0.00037 0.00005 0.00051
Ag5 0.00119 -0.00027 0.00119
Ag6 0.00411 0.00198 0.00122
Ag7 -0.01051 -0.01093 0.02755
Ag8 -0.00325 0.00064 -0.00112
Ag9 0.00049 0.00136 0.00054
Ag10 0.00120 0.00126 0.00040

Se1 moved by 0.00218 0.00527 0.01387
B1 0.00220 -0.00085 0.00070
B2 0.00241 -0.00323 0.00572
B3 -0.00078 0.00030 -0.00265
B4 0.00036 -0.00023 -0.00344
B5 -0.00117 -0.00103 0.00142
Al1 -0.02861 0.04663 0.06848
S1 -0.00232 -0.00030 0.00002
S2 -0.00024 0.00049 0.00310
S3 -0.00287 0.00321 -0.00620
S4 0.00023 -0.00492 0.00872
S5 0.00167 0.00138 0.00123
S6 -0.00254 -0.00189 0.00262
S7 0.00139 0.00281 -0.00126
S8 -0.00163 0.00149 0.00194
Se1 0.01612 -0.07012 -0.14453
Se2 -0.00256 0.00160 0.00354
Se3 0.00425 0.00729 0.01110
Se4 -0.00202 -0.00341 0.00562
Se5 -0.00260 -0.00048 0.00568
Se6 0.00025 0.00184 -0.00105
Ag1 0.01227 0.02844 0.00523
Ag2 -0.00031 -0.00061 0.00009
Ag3 0.00081 0.00041 0.00011
Ag4 0.00046 -0.00045 0.00023
Ag5 -0.00075 -0.00050 -0.00087
Ag6 0.01971 -0.00334 0.01035
Ag7 -0.01491 -0.01156 0.02467
Ag8 -0.00024 0.00160 0.00037
Ag9 0.00045 0.00224 -0.00111
Ag10 0.00101 0.00319 0.00014

Se1 moved by -0.00218 -0.00527 -0.01387
B1 0.00077 -0.00021 0.00070
B2 -0.00005 0.00251 -0.00232
B3 -0.00209 -0.00129 0.00407
B4 -0.00282 0.00199 -0.00064
B5 0.00168 0.00173 -0.00037
Al1 0.02570 -0.04454 -0.06488
S1 -0.00046 0.00243 -0.00153
S2 -0.00073 0.00042 0.00066
S3 0.00018 -0.00511 -0.00403
S4 0.00140 0.00102 -0.00169
S5 0.00076 0.00086 0.00113
S6 0.00247 0.00111 -0.00449
S7 -0.00282 -0.00478 -0.00028
S8 0.00297 -0.00615 -0.00120
Se1 -0.01418 0.06765 0.14112
Se2 -0.00245 -0.00237 -0.00127
Se3 0.00027 -0.00524 -0.01876
Se4 0.00160 0.00082 -0.00462
Se5 0.00800 -0.00124 -0.00547
Se6 -0.00301 -0.00471 0.00073
Ag1 -0.01214 -0.02880 -0.00608
Ag2 0.00079 -0.00018 -0.00006
Ag3 -0.00349 0.00057 0.00095
Ag4 0.00012 0.00111 0.00024
Ag5 0.00154 0.00044 0.00280
Ag6 -0.01907 0.00637 -0.00967
Ag7 0.01603 0.01308 -0.02527
Ag8 -0.00318 0.00067 -0.00187
Ag9 0.00073 0.00084 0.00180
Ag10 0.00149 0.00101 0.00032

Se2 moved by 0.01500 0.00001 0.00001
B1 0.06185 -0.01366 -0.04088
B2 0.00139 -0.00030 0.00251
B3 -0.00099 -0.00041 0.00014
B4 -0.00299 0.00143 -0.00206
B5 -0.00036 -0.00259 0.00123
Al1 0.00124 0.00010 0.00044
S1 -0.00020 0.00197 -0.00112
S2 0.00316 -0.00380 0.00443
S3 -0.00180 -0.00098 -0.00530
S4 0.00102 -0.00215 0.00369
S5 0.00360 0.00192 -0.00114
S6 0.00281 -0.01120 -0.00773
S7 -0.00192 -0.00091 -0.00537
S8 0.04287 0.00048 -0.01061
Se1 0.00038 0.00001 -0.00043
Se2 -0.18395 0.00370 0.04338
Se3 0.00704 0.00196 -0.01309
Se4 0.00228 -0.00090 0.00037
Se5 0.00392 -0.00065 0.00424
Se6 0.00146 -0.00289 0.00217
Ag1 0.00015 0.00093 0.00050
Ag2 0.00054 -0.00066 -0.00041
Ag3 0.05340 0.03235 0.01706
Ag4 0.00014 -0.01479 0.00446
Ag5 0.00458 -0.00068 0.00350
Ag6 -0.00043 0.00168 0.00056
Ag7 -0.00036 0.00042 0.00021
Ag8 -0.00215 0.00145 -0.00073
Ag9 0.00170 0.00683 0.00000
Ag10 0.00160 0.00133 -0.00002

Se2 moved by -0.01500 -0.00001 -0.00001
B1 -0.06144 0.01387 0.04579
B2 0.00098 -0.00035 0.00089
B3 -0.00193 -0.00058 0.00132
B4 0.00059 0.00035 -0.00208
B5 0.00078 0.00327 -0.00014
Al1 -0.00194 -0.00085 -0.00024
S1 -0.00259 0.00017 -0.00039
S2 -0.00417 0.00482 -0.00072
S3 -0.00088 -0.00099 -0.00493
S4 0.00060 -0.00175 0.00342
S5 -0.00113 0.00033 0.00344
S6 -0.00283 0.01046 0.00590
S7 0.00057 -0.00115 0.00372
S8 -0.04238 -0.00510 0.01184
Se1 0.00009 -0.00028 -0.00016
Se2 0.17934 -0.00763 -0.04550
Se3 -0.00252 -0.00004 0.00489
Se4 -0.00268 -0.00169 0.00077
Se5 0.00158 -0.00111 -0.00400
Se6 -0.00417 0.00008 -0.00244
Ag1 0.00050 -0.00015 -0.00137
Ag2 -0.00005 -0.00013 0.00041
Ag3 -0.05300 -0.02943 -0.01494
Ag4 0.00025 0.01546 -0.00401
Ag5 -0.00393 0.00062 -0.00175
Ag6 0.00049 0.00166 -0.00004
Ag7 0.00082 0.00041 -0.00003
Ag8 -0.00131 0.00081 -0.00078
Ag9 -0.00051 -0.00393 0.00066
Ag10 0.00089 0.00285 0.00047

Se2 moved by 0.00343 0.01460 0.00002
B1 0.00517 0.02387 0.00649
B2 0.00301 0.00236 0.00294
B3 -0.00277 -0.00251 0.00549
B4 -0.00010 0.00352 -0.00229
B5 -0.00167 -0.00094 0.00053
Al1 0.00062 -0.00054 -0.00035
S1 0.00023 0.00284 -0.00075
S2 -0.00363 0.00244 -0.00035
S3 -0.00192 -0.00138 -0.00535
S4 0.00062 -0.00220 0.00248
S5 0.00534 0.00366 -0.00664
S6 -0.01682 0.01904 0.01031
S7 -0.00109 -0.00311 -0.00099
S8 0.01696 -0.00349 -0.00488
Se1 0.00073 0.00133 0.00115
Se2 -0.03953 -0.13330 -0.00793
Se3 0.00310 0.00029 -0.00487
Se4 0.00011 0.00824 0.00035
Se5 0.00372 -0.00038 0.00399
Se6 -0.00332 0.00190 -0.00258
Ag1 0.00006 -0.00057 -0.00096
Ag2 0.00069 -0.00080 -0.00041
Ag3 0.03625 0.01583 0.01639
Ag4 -0.01720 0.04504 -0.02382
Ag5 0.00219 -0.00158 0.00160
Ag6 -0.00042 0.00141 -0.00001
Ag7 0.00248 -0.00018 0.00019
Ag8 -0.00167 0.00132 -0.00047
Ag9 0.00910 0.01577 0.00955
Ag10 -0.00023 0.00214 0.00119

Se2 moved by -0.00343 -0.01460 -0.00002
B1 -0.00194 -0.02515 -0.00525
B2 -0.00067 -0.00309 0.00046
B3 -0.00021 0.00159 -0.00405
B4 -0.00238 -0.00177 -0.00183
B5 0.00215 0.00157 0.00053
Al1 -0.00134 -0.00021 0.00059
S1 -0.00303 -0.00075 -0.00076
S2 0.00264 -0.00153 0.00411
S3 -0.00077 -0.00057 -0.00489
S4 0.00101 -0.00167 0.00461
S5 -0.00302 -0.00146 0.00913
S6 0.01649 -0.01965 -0.01201
S7 -0.00026 0.00108 -0.00075
S8 -0.01567 -0.00093 0.00563
Se1 -0.00027 -0.00160 -0.00173
Se2 0.03216 0.13526 0.00923
Se3 0.00134 0.00162 -0.00317
Se4 -0.00043 -0.01089 0.00070
Se5 0.00171 -0.00135 -0.00385
Se6 0.00061 -0.00469 0.00228
Ag1 0.00059 0.00133 0.00010
Ag2 -0.00020 0.00002 0.00042
Ag3 -0.03718 -0.01454 -0.01470
Ag4 0.01899 -0.04661 0.02568
Ag5 -0.00138 0.00155 0.00031
Ag6 0.00049 0.00195 0.00054
Ag7 -0.00199 0.00100 -0.00002
Ag8 -0.00179 0.00094 -0.00103
Ag9 -0.00834 -0.01348 -0.00953
Ag10 0.00273 0.00206 -0.00075

Se2 moved by 0.00218 0.00527 0.01387
B1 -0.03514 0.02457 0.06359
B2 0.00073 0.00487 0.00114
B3 -0.00176 -0.00228 0.00411
B4 -0.00009 0.00149 -0.00429
B5 -0.00022 -0.00195 0.00179
Al1 0.00062 0.00063 -0.00047
S1 -0.00053 0.00220 -0.00099
S2 0.00093 -0.00206 0.00287
S3 -0.00075 -0.00260 -0.00392
S4 0.00075 -0.00188 0.00496
S5 0.00021 -0.00002 0.00086
S6 -0.01295 0.01664 0.00583
S7 -0.01157 -0.00140 0.02081
S8 0.00606 -0.00240 -0.00587
Se1 0.00084 0.00172 0.00208
Se2 0.01577 -0.06670 -0.12159
Se3 -0.00234 -0.00025 0.00575
Se4 -0.00080 0.00436 0.00224
Se5 0.00501 0.00003 0.00711
Se6 0.00077 -0.00195 0.00172
Ag1 0.00022 0.00086 0.00101
Ag2 0.00038 -0.00107 -0.00088
Ag3 0.02687 0.01727 0.01050
Ag4 -0.00261 -0.00720 -0.00355
Ag5 0.00413 -0.00144 0.00212
Ag6 0.00013 0.00031 -0.00113
Ag7 0.00182 0.00072 0.00066
Ag8 -0.00142 0.00153 -0.00146
Ag9 0.00504 0.01333 0.00446
Ag10 -0.00010 0.00267 0.00053

Se2 moved by -0.00218 -0.00527 -0.01387
B1 0.03504 -0.02464 -0.05989
B2 0.00160 -0.00548 0.00225
B3 -0.00120 0.00128 -0.00268
B4 -0.00235 0.00023 0.00015
B5 0.00070 0.00260 -0.00071
Al1 -0.00133 -0.00138 0.00063
S1 -0.00224 -0.00007 -0.00053
S2 -0.00190 0.00300 0.00090
S3 -0.00192 0.00062 -0.00630
S4 0.00087 -0.00200 0.00218
S5 0.00222 0.00227 0.00145
S6 0.01268 -0.01725 -0.00766
S7 0.00984 -0.00066 -0.02190
S8 -0.00466 -0.00222 0.00659
Se1 -0.00037 -0.00197 -0.00263
Se2 -0.01782 0.06492 0.12204
Se3 0.00691 0.00220 -0.01391
Se4 0.00038 -0.00712 -0.00109
Se5 0.00038 -0.00178 -0.00703
Se6 -0.00352 -0.00080 -0.00209
Ag1 0.00048 -0.00009 -0.00180
Ag2 0.00009 0.00029 0.00088
Ag3 -0.02861 -0.01580 -0.00942
Ag4 0.00308 0.00817 0.00384
Ag5 -0.00342 0.00140 -0.00023
Ag6 -0.00004 0.00303 0.00164
Ag7 -0.00135 0.00013 -0.00049
Ag8 -0.00203 0.00071 -0.00005
Ag9 -0.00414 -0.01108 -0.00407
Ag10 0.00261 0.00152 -0.00009

Se3 moved by 0.01500 0.00001 0.00001
B1 -0.00039 -0.00053 -0.00041
B2 0.00061 -0.00237 -0.00196
B3 -0.00074 0.00030 -0.00070
B4 -0.00030 0.00261 -0.00235
B5 -0.00004 0.00065 -0.00032
Al1 0.04032 0.00441 0.03896
S1 0.00002 -0.00039 0.00215
S2 0.00029 0.00217 0.00306
S3 0.00480 -0.00489 0.00464
S4 0.00129 -0.00142 0.00471
S5 0.00188 0.00143 0.00231
S6 0.00038 -0.00100 -0.00024
S7 0.00007 -0.00117 0.00110
S8 0.00276 -0.00255 0.00279
Se1 -0.00089 0.00151 0.00145
Se2 0.00225 -0.00059 -0.00446
Se3 -0.09872 -0.00026 -0.03479
Se4 -0.00062 0.00023 0.00116
Se5 0.02452 -0.00237 0.00150
Se6 0.00023 -0.00185 0.00039
Ag1 0.00030 0.00029 -0.00041
Ag2 0.00064 0.00133 0.00019
Ag3 -0.00148 0.00014 -0.00061
Ag4 0.00042 -0.00003 -0.00043
Ag5 0.00894 0.00169 0.00878
Ag6 -0.00133 -0.00031 -0.00012
Ag7 0.00011 0.00069 0.00001
Ag8 0.01138 0.01076 -0.02733
Ag9 0.00055 0.00171 -0.00022
Ag10 0.00274 -0.01020 0.00112

Se3 moved by -0.01500 -0.00001 -0.00001
B1 0.00337 -0.00052 0.00191
B2 0.00176 0.00172 0.00534
B3 -0.00217 -0.00131 0.00211
B4 -0.00215 -0.00087 -0.00176
B5 0.00054 0.00001 0.00139
Al1 -0.04307 -0.00562 -0.04144
S1 -0.00278 0.00255 -0.00363
S2 -0.00119 -0.00119 0.00073
S3 -0.00753 0.00301 -0.01498
S4 0.00034 -0.00247 0.00239
S5 0.00055 0.00080 0.00003
S6 -0.00046 0.00021 -0.00163
S7 -0.00148 -0.00085 -0.00268
S8 -0.00147 -0.00201 -0.00196
Se1 0.00139 -0.00175 -0.00201
Se2 -0.00731 -0.00016 0.00687
Se3 0.10419 0.00210 0.03004
Se4 0.00021 -0.00290 -0.00003
Se5 -0.01910 0.00047 -0.00134
Se6 -0.00300 -0.00091 -0.00072
Ag1 0.00034 0.00047 -0.00041
Ag2 -0.00016 -0.00210 -0.00018
Ag3 -0.00114 0.00089 0.00179
Ag4 0.00015 0.00070 0.00090
Ag5 -0.00741 -0.00179 -0.00642
Ag6 0.00145 0.00369 0.00066
Ag7 0.00033 0.00012 0.00014
Ag8 -0.01443 -0.00824 0.02477
Ag9 0.00062 0.00135 0.00089
Ag10 -0.00039 0.01460 -0.00078

Se3 moved by 0.00343 0.01460 0.00002
B1 0.00057 -0.00066 0.00129
B2 0.00023 -0.00057 0.00498
B3 -0.00173 0.00033 -0.00030
B4 0.00026 0.00487 -0.00006
B5 -0.00035 0.00029 0.00059
Al1 0.02094 0.00870 0.01848
S1 -0.00027 0.00256 -0.00020
S2 -0.00037 0.00124 0.00173
S3 -0.00745 0.00281 -0.01267
S4 0.00264 0.00669 0.00414
S5 0.00145 0.00111 0.00079
S6 0.00037 -0.00072 -0.00097
S7 -0.00019 0.00018 -0.00228
S8 0.00180 -0.00222 0.00115
Se1 0.00154 0.00104 0.00614
Se2 -0.00042 -0.00129 -0.00124
Se3 -0.02247 -0.08750 0.00390
Se4 -0.00030 0.00184 0.00246
Se5 0.00815 -0.00265 0.00153
Se6 0.00037 -0.00167 -0.00166
Ag1 0.00014 -0.00028 -0.00008
Ag2 -0.00007 -0.00091 0.00014
Ag3 -0.00106 0.00015 0.00040
Ag4 0.00039 0.00024 -0.00047
Ag5 -0.00263 -0.00170 0.00121
Ag6 -0.00079 0.00170 0.00129
Ag7 0.00057 0.00115 -0.00030
Ag8 0.00422 0.00608 -0.01303
Ag9 0.00114 0.00165 0.00041
Ag10 -0.00667 0.05755 -0.01738

Se3 moved by -0.00343 -0.01460 -0.00002
B1 0.00241 -0.00040 0.00014
B2 0.00211 -0.00012 -0.00166
B3 -0.00119 -0.00135 0.00173
B4 -0.00272 -0.00328 -0.00410
B5 0.00082 0.00040 0.00050
Al1 -0.02166 -0.00923 -0.01829
S1 -0.00247 -0.00044 -0.00131
S2 -0.00058 -0.00030 0.00204
S3 0.00478 -0.00479 0.00248
S4 -0.00100 -0.01063 0.00295
S5 0.00099 0.00111 0.00155
S6 -0.00046 -0.00006 -0.00090
S7 -0.00120 -0.00220 0.00073
S8 -0.00054 -0.00235 -0.00036
Se1 -0.00106 -0.00128 -0.00678
Se2 -0.00454 0.00059 0.00354
Se3 0.02614 0.09268 -0.01290
Se4 -0.00007 -0.00441 -0.00126
Se5 -0.00276 0.00093 -0.00134
Se6 -0.00313 -0.00109 0.00130
Ag1 0.00050 0.00104 -0.00075
Ag2 0.00056 0.00013 -0.00013
Ag3 -0.00156 0.00086 0.00076
Ag4 0.00020 0.00043 0.00095
Ag5 0.00320 0.00162 0.00062
Ag6 0.00089 0.00165 -0.00079
Ag7 -0.00014 -0.00034 0.00044
Ag8 -0.00750 -0.00394 0.01133
Ag9 0.00002 0.00143 0.00029
Ag10 0.00997 -0.05667 0.01919

Se3 moved by 0.00218 0.00527 0.01387
B1 0.00057 -0.00149 0.00035
B2 0.00092 -0.00179 -0.00084
B3 -0.00027 0.00060 -0.00070
B4 0.00065 0.00260 0.00052
B5 0.00111 0.00038 -0.00043
Al1 0.05078 0.01011 0.05254
S1 -0.00026 -0.00064 0.00157
S2 0.00030 0.00131 0.00271
S3 0.00334 -0.00437 -0.00062
S4 0.00120 0.00099 0.00344
S5 0.00174 0.00156 0.00249
S6 -0.00034 -0.00108 -0.00022
S7 0.00023 -0.00087 0.00099
S8 0.00146 -0.00288 0.00299
Se1 0.00557 0.00758 0.01336
Se2 -0.00986 0.00040 0.01072
Se3 -0.04146 -0.01683 -0.11386
Se4 -0.00031 0.00200 0.00178
Se5 0.00702 -0.00161 -0.00204
Se6 -0.00312 -0.00206 0.00195
Ag1 -0.00062 -0.00143 -0.00053
Ag2 0.00020 0.00000 0.00033
Ag3 -0.00070 0.00016 0.00021
Ag4 0.00030 0.00005 -0.00003
Ag5 0.00058 0.00112 0.00016
Ag6 -0.00070 0.00412 0.00196
Ag7 0.00069 0.00129 -0.00124
Ag8 -0.01810 -0.00658 0.02482
Ag9 0.00050 0.00164 0.00075
Ag10 -0.00142 0.00572 -0.00312

Se3 moved by -0.00218 -0.00527 -0.01387
B1 0.00235 0.00042 0.00110
B2 0.00143 0.00113 0.00418
B3 -0.00265 -0.00161 0.00213
B4 -0.00308 -0.00086 -0.00460
B5 -0.00061 0.00032 0.00150
Al1 -0.05490 -0.01107 -0.05492
S1 -0.00249 0.00280 -0.00307
S2 -0.00124 -0.00036 0.00106
S3 -0.00603 0.00243 -0.00956
S4 0.00042 -0.00488 0.00362
S5 0.00070 0.00067 -0.00014
S6 0.00025 0.00029 -0.00164
S7 -0.00163 -0.00116 -0.00253
S8 -0.00016 -0.00171 -0.00215
Se1 -0.00522 -0.00802 -0.01427
Se2 0.00469 -0.00116 -0.00824
Se3 0.04866 0.01818 0.10905
Se4 -0.00007 -0.00454 -0.00065
Se5 -0.00154 -0.00008 0.00229
Se6 0.00036 -0.00069 -0.00231
Ag1 0.00128 0.00223 -0.00033
Ag2 0.00029 -0.00080 -0.00033
Ag3 -0.00191 0.00088 0.00109
Ag4 0.00029 0.00062 0.00050
Ag5 0.00031 -0.00121 0.00172
Ag6 0.00081 -0.00085 -0.00149
Ag7 -0.00026 -0.00049 0.00140
Ag8 0.01544 0.00924 -0.02696
Ag9 0.00068 0.00142 -0.00004
Ag10 0.00386 -0.00116 0.00358

Se4 moved by 0.01500 0.00001 0.00001
B1 0.00006 -0.00008 0.00152
B2 0.00216 0.00020 0.00309
B3 0.00157 -0.00290 -0.00446
B4 0.09249 -0.01181 -0.05660
B5 0.00048 0.00004 -0.00102
Al1 -0.00036 0.00045 0.00085
S1 0.00858 0.00111 0.00012
S2 0.02462 -0.00611 -0.00419
S3 -0.00181 -0.00102 -0.00555
S4 -0.00120 -0.00226 -0.00777
S5 0.00214 -0.00018 -0.00086
S6 0.00546 -0.00217 0.00106
S7 -0.00075 -0.00124 -0.00087
S8 0.00333 -0.00434 0.00110
Se1 0.00106 0.00036 -0.00261
Se2 -0.00001 -0.00066 0.00024
Se3 0.00180 0.00093 -0.00406
Se4 -0.15367 0.02328 0.05961
Se5 0.00334 -0.00297 0.00059
Se6 -0.00080 -0.00182 0.00027
Ag1 0.00016 0.00030 -0.00053
Ag2 0.00171 0.00041 -0.00005
Ag3 -0.00339 -0.00144 -0.00019
Ag4 -0.00038 0.00684 0.00322
Ag5 0.00081 0.00072 0.00094
Ag6 -0.00009 0.00106 0.00125
Ag7 0.00646 -0.00160 0.01366
Ag8 -0.00170 0.00178 0.00002
Ag9 0.00445 -0.00812 0.00399
Ag10 0.00350 0.01123 -0.00276

Se4 moved by -0.01500 -0.00001 -0.00001
B1 0.00293 -0.00097 -0.00008
B2 0.00018 -0.00090 0.00028
B3 -0.00435 0.00191 0.00589
B4 -0.09035 0.01292 0.04770
B5 0.00002 0.00060 0.00204
Al1 -0.00040 -0.00117 -0.00061
S1 -0.01133 0.00107 -0.00156
S2 -0.02501 0.00673 0.00769
S3 -0.00086 -0.00095 -0.00468
S4 0.00275 -0.00166 0.01487
S5 0.00028 0.00245 0.00326
S6 -0.00547 0.00133 -0.00293
S7 -0.00064 -0.00078 -0.00071
S8 -0.00208 -0.00018 -0.00033
Se1 -0.00059 -0.00063 0.00193
Se2 -0.00498 -0.00006 0.00206
Se3 0.00263 0.00097 -0.00395
Se4 0.14803 -0.02555 -0.05385
Se5 0.00212 0.00126 -0.00039
Se6 -0.00201 -0.00098 -0.00066
Ag1 0.00048 0.00046 -0.00029
Ag2 -0.00122 -0.00121 0.00009
Ag3 0.00075 0.00253 0.00136
Ag4 0.00091 -0.00617 -0.00273
Ag5 0.00002 -0.00078 0.00098
Ag6 0.00017 0.00228 -0.00073
Ag7 -0.00593 0.00236 -0.01292
Ag8 -0.00173 0.00047 -0.00152
Ag9 -0.00331 0.01154 -0.00334
Ag10 -0.00101 -0.00690 0.00315

Se4 moved by 0.00343 0.01460 0.00002
B1 0.00272 0.00069 -0.00037
B2 0.00146 -0.00021 0.00206
B3 0.00037 0.00233 0.00328
B4 0.01675 0.01934 -0.01888
B5 -0.00137 -0.00134 0.00074
Al1 -0.00125 0.00114 0.00059
S1 0.00289 0.00029 0.00070
S2 -0.01047 -0.00139 0.00231
S3 -0.00105 -0.00077 -0.00490
S4 0.00226 -0.01054 -0.00412
S5 0.00117 0.00198 0.00102
S6 -0.00275 0.00025 -0.00078
S7 -0.00085 -0.00092 -0.00070
S8 0.00167 0.00113 -0.00060
Se1 0.00118 -0.00009 -0.00314
Se2 -0.00159 0.00905 0.00335
Se3 0.00363 0.00367 -0.00192
Se4 -0.01015 -0.07875 0.02892
Se5 0.00263 0.00099 -0.00059
Se6 0.00038 0.00035 0.00156
Ag1 0.00011 -0.00041 -0.00002
Ag2 -0.00009 -0.00093 -0.00172
Ag3 -0.00348 0.01667 -0.00871
Ag4 0.00258 0.00732 0.00892
Ag5 0.00006 -0.00053 0.00113
Ag6 -0.00003 0.00133 0.00072
Ag7 0.00132 -0.00202 0.00413
Ag8 -0.00112 0.00192 -0.00065
Ag9 -0.01202 0.01839 -0.00981
Ag10 0.00506 0.01107 -0.00252

Se4 moved by -0.00343 -0.01460 -0.00002
B1 0.00024 -0.00172 0.00181
B2 0.00089 -0.00049 0.00130
B3 -0.00327 -0.00331 -0.00185
B4 -0.01978 -0.01779 0.01515
B5 0.00188 0.00199 0.00032
Al1 0.00053 -0.00190 -0.00037
S1 -0.00554 0.00187 -0.00216
S2 0.00944 0.00237 0.00151
S3 -0.00162 -0.00119 -0.00532
S4 -0.00071 0.00649 0.01123
S5 0.00127 0.00026 0.00135
S6 0.00265 -0.00104 -0.00108
S7 -0.00055 -0.00110 -0.00088
S8 -0.00038 -0.00577 0.00140
Se1 -0.00073 -0.00020 0.00253
Se2 -0.00349 -0.00977 -0.00099
Se3 0.00078 -0.00185 -0.00620
Se4 0.01107 0.07651 -0.02911
Se5 0.00280 -0.00270 0.00080
Se6 -0.00311 -0.00311 -0.00187
Ag1 0.00055 0.00117 -0.00079
Ag2 0.00058 0.00013 0.00175
Ag3 0.00090 -0.01695 0.01081
Ag4 -0.00193 -0.00634 -0.00800
Ag5 0.00076 0.00045 0.00079
Ag6 0.00010 0.00203 -0.00019
Ag7 -0.00098 0.00285 -0.00410
Ag8 -0.00232 0.00036 -0.00085
Ag9 0.01246 -0.01452 0.01013
Ag10 -0.00246 -0.00671 0.00289

Se4 moved by 0.00218 0.00527 0.01387
B1 0.00199 0.00026 -0.00052
B2 0.00062 -0.00136 0.00000
B3 -0.00173 0.00108 0.00312
B4 -0.03584 0.01081 0.04709
B5 -0.00063 -0.00008 0.00137
Al1 0.00111 -0.00033 -0.00032
S1 0.00035 0.00127 -0.00121
S2 -0.00631 0.00037 -0.00074
S3 -0.00110 -0.00115 -0.00394
S4 -0.01645 -0.00845 0.03023
S5 0.00045 0.00247 0.00370
S6 0.00056 0.00030 0.00064
S7 -0.00117 -0.00061 0.00008
S8 0.00085 -0.00292 0.00007
Se1 0.00108 -0.00004 0.00360
Se2 -0.00218 0.00290 0.00363
Se3 0.00324 0.00356 -0.00275
Se4 0.03714 -0.01278 -0.11691
Se5 0.00376 -0.00297 0.00263
Se6 0.00327 0.00227 0.00635
Ag1 0.00056 -0.00012 -0.00100
Ag2 0.00065 0.00032 -0.00008
Ag3 -0.00404 -0.00736 0.00206
Ag4 -0.00036 0.00753 0.00267
Ag5 0.00020 0.00019 0.00159
Ag6 0.00058 0.00364 -0.00121
Ag7 0.01657 -0.00384 0.02370
Ag8 -0.00224 0.00136 -0.00182
Ag9 -0.00242 0.00189 -0.00234
Ag10 0.00148 0.00180 0.00031

Se4 moved by -0.00218 -0.00527 -0.01387
B1 0.00098 -0.00132 0.00194
B2 0.00173 0.00068 0.00334
B3 -0.00124 -0.00209 -0.00167
B4 0.03571 -0.00890 -0.05234
B5 0.00111 0.00076 -0.00026
Al1 -0.00185 -0.00043 0.00052
S1 -0.00307 0.00088 -0.00037
S2 0.00519 0.00059 0.00458
S3 -0.00158 -0.00083 -0.00629
S4 0.01847 0.00474 -0.02356
S5 0.00194 -0.00022 -0.00128
S6 -0.00060 -0.00110 -0.00246
S7 -0.00022 -0.00141 -0.00165
S8 0.00037 -0.00163 0.00070
Se1 -0.00063 -0.00024 -0.00412
Se2 -0.00281 -0.00361 -0.00130
Se3 0.00117 -0.00171 -0.00529
Se4 -0.04117 0.00945 0.11738
Se5 0.00170 0.00122 -0.00241
Se6 -0.00591 -0.00495 -0.00655
Ag1 0.00009 0.00088 0.00017
Ag2 -0.00021 -0.00109 0.00008
Ag3 0.00140 0.00855 -0.00102
Ag4 0.00092 -0.00633 -0.00197
Ag5 0.00062 -0.00026 0.00034
Ag6 -0.00052 -0.00032 0.00173
Ag7 -0.01502 0.00432 -0.02186
Ag8 -0.00120 0.00091 0.00031
Ag9 0.00365 0.00114 0.00313
Ag10 0.00099 0.00231 0.00017

Se5 moved by 0.01500 0.00001 0.00001
B1 0.00125 0.00037 0.00020
B2 0.00131 -0.00064 0.00289
B3 -0.00152 -0.00210 0.00111
B4 -0.00159 0.00111 -0.00297
B5 0.00026 0.00162 0.00107
Al1 0.06005 0.02816 -0.01830
S1 0.00004 0.00271 -0.00224
S2 -0.00024 0.00022 0.00145
S3 -0.00003 0.00236 -0.00501
S4 0.00595 -0.00290 0.00411
S5 0.00158 0.00114 0.00161
S6 0.00025 0.00025 -0.00153
S7 -0.00163 0.00226 0.00263
S8 0.00081 -0.00393 0.00049
Se1 0.00798 0.00217 -0.00822
Se2 -0.00134 0.00038 0.00318
Se3 0.02402 0.00151 -0.00296
Se4 0.00040 -0.00156 0.00168
Se5 -0.11505 -0.02041 0.01846
Se6 -0.00051 -0.00176 -0.00073
Ag1 0.00086 0.00077 -0.00084
Ag2 0.00339 -0.01249 -0.00262
Ag3 -0.00148 0.00078 0.00117
Ag4 0.00006 0.00033 -0.00011
Ag5 0.00098 -0.00513 -0.01305
Ag6 0.01017 0.00552 0.00470
Ag7 -0.00024 -0.00100 0.00088
Ag8 -0.00256 -0.00042 0.00330
Ag9 0.00416 -0.00212 0.01031
Ag10 0.00266 0.00284 -0.00068

Se5 moved by -0.01500 -0.00001 -0.00001
B1 0.00171 -0.00141 0.00123
B2 0.00105 -0.00003 0.00047
B3 -0.00139 0.00107 0.00033
B4 -0.00087 0.00065 -0.00118
B5 0.00022 -0.00096 0.00001
Al1 -0.05725 -0.02663 0.01717
S1 -0.00278 -0.00054 0.00071
S2 -0.00071 0.00068 0.00230
S3 -0.00267 -0.00431 -0.00520
S4 -0.00432 -0.00106 0.00302
S5 0.00085 0.00110 0.00074
S6 -0.00035 -0.00103 -0.00034
S7 0.00026 -0.00429 -0.00418
S8 0.00045 -0.00063 0.00030
Se1 -0.00746 -0.00245 0.00742
Se2 -0.00368 -0.00114 -0.00088
Se3 -0.01960 0.00053 -0.00498
Se4 -0.00081 -0.00110 -0.00055
Se5 0.11790 0.01690 -0.01665
Se6 -0.00224 -0.00100 0.00040
Ag1 -0.00020 0.00000 0.00000
Ag2 -0.00291 0.01138 0.00256
Ag3 -0.00113 0.00025 0.00001
Ag4 0.00054 0.00034 0.00061
Ag5 -0.00017 0.00519 0.01518
Ag6 -0.01101 -0.00263 -0.00464
Ag7 0.00069 0.00180 -0.00072
Ag8 -0.00091 0.00279 -0.00486
Ag9 -0.00303 0.00516 -0.00939
Ag10 -0.00015 0.00134 0.00112

Se5 moved by 0.00343 0.01460 0.00002
B1 0.00189 0.00120 0.00018
B2 0.00282 -0.00163 0.00584
B3 -0.00172 -0.00105 -0.00081
B4 0.00047 0.00054 -0.00131
B5 0.00075 0.00046 0.00106
Al1 0.04245 0.02662 -0.01061
S1 0.00008 0.00291 -0.00242
S2 -0.00114 0.00445 0.00415
S3 0.00204 0.01157 -0.00922
S4 0.00135 0.00163 0.00365
S5 0.00149 0.00153 0.00033
S6 -0.00038 0.00013 -0.00120
S7 -0.00119 0.00300 0.00537
S8 0.00063 -0.00190 -0.00104
Se1 -0.00016 -0.00059 -0.00094
Se2 -0.00201 0.00022 0.00237
Se3 0.00587 -0.00040 -0.00379
Se4 -0.00211 0.00094 -0.00194
Se5 -0.04323 -0.08205 0.00213
Se6 -0.00192 -0.00155 -0.00051
Ag1 0.00054 0.00077 -0.00012
Ag2 -0.00970 0.01623 -0.00069
Ag3 -0.00168 0.00015 0.00088
Ag4 0.00067 0.00042 0.00110
Ag5 -0.00510 0.00704 0.01540
Ag6 0.00777 0.00210 0.00238
Ag7 0.00053 0.00055 0.00070
Ag8 0.00130 0.00080 -0.00159
Ag9 -0.00170 0.00260 -0.00878
Ag10 0.00138 0.00333 -0.00054

Se5 moved by -0.00343 -0.01460 -0.00002
B1 0.00107 -0.00227 0.00128
B2 -0.00042 0.00096 -0.00243
B3 -0.00120 0.00005 0.00223
B4 -0.00290 0.00119 -0.00279
B5 -0.00026 0.00019 0.00003
Al1 -0.04102 -0.02667 0.01006
S1 -0.00287 -0.00076 0.00094
S2 0.00018 -0.00346 -0.00037
S3 -0.00463 -0.01343 -0.00109
S4 0.00022 -0.00558 0.00346
S5 0.00094 0.00071 0.00201
S6 0.00029 -0.00092 -0.00065
S7 -0.00024 -0.00502 -0.00710
S8 0.00061 -0.00267 0.00181
Se1 0.00060 0.00030 0.00040
Se2 -0.00300 -0.00099 -0.00008
Se3 -0.00134 0.00231 -0.00418
Se4 0.00173 -0.00362 0.00309
Se5 0.04614 0.08068 -0.00131
Se6 -0.00084 -0.00121 0.00017
Ag1 0.00012 -0.00001 -0.00071
Ag2 0.01096 -0.01826 0.00063
Ag3 -0.00093 0.00088 0.00030
Ag4 -0.00008 0.00025 -0.00061
Ag5 0.00571 -0.00713 -0.01315
Ag6 -0.00801 0.00123 -0.00198
Ag7 -0.00009 0.00027 -0.00056
Ag8 -0.00473 0.00147 0.00007
Ag9 0.00286 0.00064 0.00956
Ag10 0.00114 0.00087 0.00098

Se5 moved by 0.00218 0.00527 0.01387
B1 0.00358 0.00143 -0.00098
B2 0.00142 -0.00133 0.00386
B3 -0.00184 0.00159 -0.00042
B4 -0.00039 0.00107 -0.00137
B5 -0.00034 -0.00052 -0.00083
Al1 0.00358 0.00183 0.00854
S1 -0.00276 -0.00115 0.00205
S2 -0.00112 0.00313 0.00396
S3 -0.00188 0.00153 -0.00740
S4 0.00170 -0.00131 0.00294
S5 0.00162 0.00206 0.00184
S6 -0.00051 -0.00126 -0.00021
S7 -0.00104 0.00477 0.00754
S8 -0.00005 -0.00091 0.00138
Se1 -0.00758 0.00053 0.00557
Se2 0.00160 0.00275 0.00717
Se3 0.00621 0.00157 -0.00666
Se4 -0.00041 -0.00129 0.00248
Se5 -0.00370 -0.03352 -0.08824
Se6 -0.00087 -0.00202 0.00038
Ag1 0.00021 0.00026 -0.00032
Ag2 -0.00338 0.00334 0.00076
Ag3 -0.00209 0.00026 0.00047
Ag4 -0.00003 0.00063 -0.00066
Ag5 -0.01439 0.02123 0.03361
Ag6 0.01201 0.00391 0.00617
Ag7 -0.00001 0.00109 -0.00128
Ag8 -0.00316 0.00184 0.00045
Ag9 0.01273 -0.01352 0.01894
Ag10 0.00092 0.00203 0.00024

Se5 moved by -0.00218 -0.00527 -0.01387
B1 -0.00058 -0.00249 0.00241
B2 0.00094 0.00066 -0.00050
B3 -0.00108 -0.00259 0.00186
B4 -0.00204 0.00068 -0.00275
B5 0.00082 0.00117 0.00191
Al1 -0.00478 -0.00274 -0.00810
S1 -0.00003 0.00327 -0.00354
S2 0.00015 -0.00213 -0.00018
S3 -0.00082 -0.00355 -0.00284
S4 -0.00008 -0.00257 0.00418
S5 0.00080 0.00017 0.00049
S6 0.00042 0.00048 -0.00166
S7 -0.00041 -0.00696 -0.00931
S8 0.00126 -0.00362 -0.00056
Se1 0.00808 -0.00082 -0.00615
Se2 -0.00652 -0.00344 -0.00476
Se3 -0.00177 0.00037 -0.00139
Se4 0.00000 -0.00137 -0.00132
Se5 0.01066 0.03179 0.08580
Se6 -0.00187 -0.00074 -0.00071
Ag1 0.00045 0.00050 -0.00052
Ag2 0.00391 -0.00416 -0.00066
Ag3 -0.00054 0.00077 0.00072
Ag4 0.00062 0.00005 0.00115
Ag5 0.01411 -0.02016 -0.03008
Ag6 -0.01245 -0.00070 -0.00573
Ag7 0.00047 -0.00027 0.00142
Ag8 -0.00029 0.00041 -0.00194
Ag9 -0.01103 0.01583 -0.01741
Ag10 0.00160 0.00216 0.00018

Se6 moved by 0.01500 0.00001 0.00001
B1 0.00007 0.00045 -0.00078
B2 0.00381 -0.00478 -0.00416
B3 -0.00085 0.00057 0.00112
B4 -0.00015 0.00066 -0.00261
B5 0.06394 0.00768 -0.03449
Al1 -0.00105 -0.00016 -0.00028
S1 0.00217 -0.00111 -0.01102
S2 -0.00109 0.00105 0.00115
S3 0.00064 -0.00119 -0.00424
S4 0.00081 -0.00073 0.00513
S5 0.04112 -0.00116 -0.00302
S6 0.00099 -0.00230 -0.00149
S7 0.00242 -0.00073 -0.00087
S8 0.00578 0.00876 -0.00965
Se1 0.00271 0.00459 -0.00074
Se2 0.00030 -0.00303 0.00402
Se3 0.00382 0.00238 -0.00670
Se4 0.00040 0.00032 0.00480
Se5 0.00360 -0.00163 0.00081
Se6 -0.15931 0.00251 0.03723
Ag1 0.00574 -0.02146 -0.00760
Ag2 0.00020 -0.00025 -0.00024
Ag3 -0.00146 -0.00092 0.00113
Ag4 0.01896 0.00057 0.02021
Ag5 0.00042 -0.00020 0.00178
Ag6 0.00022 0.00138 0.00014
Ag7 0.00243 0.00826 0.00447
Ag8 0.00197 -0.00287 0.00541
Ag9 -0.00028 0.00162 0.00001
Ag10 0.00166 0.00171 0.00049

Se6 moved by -0.01500 -0.00001 -0.00001
B1 0.00290 -0.00151 0.00225
B2 -0.00143 0.00413 0.00753
B3 -0.00206 -0.00156 0.00031
B4 -0.00228 0.00106 -0.00150
B5 -0.05969 -0.00623 0.03204
Al1 0.00030 -0.00059 0.00050
S1 -0.00497 0.00322 0.00940
S2 0.00011 -0.00013 0.00260
S3 -0.00341 -0.00080 -0.00598
S4 0.00081 -0.00318 0.00194
S5 -0.03798 0.00328 0.00515
S6 -0.00111 0.00153 -0.00037
S7 -0.00392 -0.00129 -0.00070
S8 -0.00456 -0.01328 0.01030
Se1 -0.00223 -0.00492 0.00013
Se2 -0.00534 0.00233 -0.00178
Se3 0.00058 -0.00046 -0.00135
Se4 -0.00080 -0.00297 -0.00369
Se5 0.00187 -0.00012 -0.00058
Se6 0.15331 -0.00629 -0.03235
Ag1 -0.00505 0.02274 0.00687
Ag2 0.00029 -0.00053 0.00025
Ag3 -0.00116 0.00192 0.00005
Ag4 -0.01934 0.00015 -0.02083
Ag5 0.00039 0.00014 0.00016
Ag6 -0.00014 0.00196 0.00037
Ag7 -0.00195 -0.00764 -0.00438
Ag8 -0.00543 0.00511 -0.00694
Ag9 0.00145 0.00145 0.00067
Ag10 0.00085 0.00249 -0.00005

Se6 moved by 0.00343 0.01460 0.00002
B1 -0.00198 -0.00155 -0.00402
B2 0.00150 -0.00023 0.00276
B3 -0.00250 -0.00003 0.00080
B4 0.00082 0.00164 -0.00323
B5 0.02074 0.02488 -0.01468
Al1 0.00047 -0.00004 -0.00052
S1 -0.00377 -0.00106 0.00159
S2 -0.00088 0.00125 0.00136
S3 -0.00063 -0.00066 -0.00587
S4 0.00084 -0.00155 0.00641
S5 0.00415 -0.00325 0.00009
S6 -0.00196 0.00591 0.00134
S7 0.00025 0.00006 0.00053
S8 0.01747 0.01312 -0.01580
Se1 0.00280 0.01056 -0.00088
Se2 -0.00330 0.00264 0.00006
Se3 0.00211 0.00108 -0.00518
Se4 -0.00046 0.00086 0.00470
Se5 0.00256 -0.00113 -0.00031
Se6 -0.03213 -0.11304 0.02908
Ag1 -0.01616 0.03600 0.00418
Ag2 0.00002 -0.00022 0.00067
Ag3 -0.00126 0.00047 -0.00105
Ag4 0.00647 -0.00489 0.00375
Ag5 0.00069 -0.00018 0.00246
Ag6 0.00006 0.00232 0.00019
Ag7 0.00750 0.01317 0.00996
Ag8 -0.00523 0.00971 -0.01892
Ag9 0.00064 0.00190 0.00040
Ag10 0.00119 0.00225 0.00013

Se6 moved by -0.00343 -0.01460 -0.00002
B1 0.00500 0.00053 0.00538
B2 0.00087 -0.00050 0.00066
B3 -0.00039 -0.00101 0.00062
B4 -0.00328 0.00010 -0.00086
B5 -0.01995 -0.02433 0.01539
Al1 -0.00118 -0.00069 0.00074
S1 0.00089 0.00323 -0.00299
S2 -0.00009 -0.00034 0.00241
S3 -0.00209 -0.00128 -0.00436
S4 0.00079 -0.00235 0.00069
S5 -0.00192 0.00550 0.00230
S6 0.00200 -0.00690 -0.00326
S7 -0.00162 -0.00208 -0.00208
S8 -0.01590 -0.01743 0.01619
Se1 -0.00240 -0.01085 0.00038
Se2 -0.00170 -0.00340 0.00225
Se3 0.00229 0.00080 -0.00280
Se4 0.00008 -0.00354 -0.00359
Se5 0.00291 -0.00061 0.00054
Se6 0.03054 0.10931 -0.02886
Ag1 0.01556 -0.03343 -0.00477
Ag2 0.00047 -0.00057 -0.00065
Ag3 -0.00136 0.00059 0.00219
Ag4 -0.00577 0.00573 -0.00315
Ag5 0.00013 0.00012 -0.00053
Ag6 0.00002 0.00103 0.00033
Ag7 -0.00757 -0.01338 -0.01050
Ag8 0.00184 -0.00739 0.01775
Ag9 0.00054 0.00119 0.00028
Ag10 0.00130 0.00196 0.00031

Se6 moved by 0.00218 0.00527 0.01387
B1 0.00076 -0.00150 0.00386
B2 0.00072 -0.00125 0.00185
B3 -0.00347 -0.00348 0.00197
B4 0.00022 0.00367 -0.00673
B5 -0.01648 0.00171 0.04099
Al1 0.00026 0.00052 -0.00127
S1 -0.01605 0.00560 0.01787
S2 0.00066 0.00066 0.00283
S3 -0.00245 -0.00099 -0.00477
S4 0.00181 0.00156 0.01273
S5 0.00541 -0.00032 -0.00236
S6 -0.00195 0.00445 -0.00006
S7 -0.00134 -0.00021 -0.00104
S8 -0.00314 -0.00700 -0.00252
Se1 -0.00008 0.00281 -0.00076
Se2 -0.00051 -0.00224 0.00357
Se3 0.00277 -0.00046 -0.00196
Se4 0.00016 0.00106 0.00808
Se5 0.00219 -0.00121 0.00070
Se6 0.00990 -0.02060 -0.12231
Ag1 -0.00724 0.01491 0.00203
Ag2 0.00010 -0.00046 0.00009
Ag3 -0.00183 -0.00048 0.00054
Ag4 0.01864 -0.00313 0.01589
Ag5 0.00019 -0.00016 0.00077
Ag6 -0.00029 0.00100 0.00010
Ag7 0.00613 0.01497 0.00729
Ag8 0.00308 -0.01382 0.02399
Ag9 0.00137 0.00242 -0.00068
Ag10 0.00044 0.00199 -0.00070

Se6 moved by -0.00218 -0.00527 -0.01387
B1 0.00225 0.00047 -0.00243
B2 0.00166 0.00060 0.00160
B3 0.00062 0.00247 -0.00060
B4 -0.00268 -0.00190 0.00264
B5 0.01788 -0.00077 -0.04046
Al1 -0.00099 -0.00123 0.00147
S1 0.01361 -0.00354 -0.01982
S2 -0.00162 0.00024 0.00093
S3 -0.00028 -0.00097 -0.00546
S4 -0.00013 -0.00531 -0.00548
S5 -0.00316 0.00255 0.00467
S6 0.00193 -0.00535 -0.00180
S7 -0.00007 -0.00183 -0.00055
S8 0.00428 0.00232 0.00346
Se1 0.00059 -0.00302 0.00012
Se2 -0.00455 0.00154 -0.00128
Se3 0.00161 0.00232 -0.00602
Se4 -0.00058 -0.00378 -0.00705
Se5 0.00326 -0.00052 -0.00049
Se6 -0.01221 0.01892 0.12273
Ag1 0.00761 -0.01392 -0.00295
Ag2 0.00038 -0.00033 -0.00006
Ag3 -0.00079 0.00150 0.00064
Ag4 -0.01911 0.00411 -0.01607
Ag5 0.00062 0.00011 0.00114
Ag6 0.00036 0.00233 0.00041
Ag7 -0.00599 -0.01506 -0.00736
Ag8 -0.00634 0.01523 -0.02444
Ag9 -0.00022 0.00064 0.00137
Ag10 0.00206 0.00220 0.00111

Ag1 moved by 0.01500 0.00001 0.00001
B1 0.00557 -0.00246 0.00709
B2 -0.00025 0.00852 0.00166
B3 -0.00131 -0.00063 0.00105
B4 -0.00091 0.00059 -0.00102
B5 0.00363 -0.00024 -0.00150
Al1 -0.00254 0.00062 0.00294
S1 -0.00187 0.00131 -0.00050
S2 -0.00065 0.00059 0.00167
S3 0.00064 -0.00081 -0.00769
S4 0.00132 -0.00226 0.00518
S5 0.00203 0.00006 0.00085
S6 -0.00046 -0.00009 -0.00159
S7 0.02396 -0.00690 -0.00188
S8 0.00198 -0.00358 -0.00243
Se1 0.00750 0.02241 0.00329
Se2 -0.00267 -0.00060 0.00110
Se3 0.00219 0.00077 -0.00497
Se4 -0.00036 -0.00151 0.00092
Se5 0.00326 -0.00077 -0.00013
Se6 0.00401 -0.01909 -0.00242
Ag1 -0.04577 -0.00369 0.00564
Ag2 -0.00029 -0.00051 -0.00412
Ag3 -0.00200 0.00214 -0.00385
Ag4 -0.00053 0.00117 0.00027
Ag5 0.00068 -0.00009 0.00110
Ag6 0.00208 0.00063 -0.00028
Ag7 0.00013 -0.00051 -0.00125
Ag8 -0.00126 0.00082 0.00026
Ag9 0.00063 0.00196 0.00032
Ag10 0.00126 0.00219 0.00028

Ag1 moved by -0.01500 -0.00001 -0.00001
B1 -0.00269 0.00143 -0.00565
B2 0.00260 -0.00914 0.00168
B3 -0.00161 -0.00038 0.00037
B4 -0.00152 0.00115 -0.00307
B5 -0.00312 0.00080 0.00257
Al1 0.00178 -0.00135 -0.00269
S1 -0.00090 0.00084 -0.00103
S2 -0.00032 0.00033 0.00209
S3 -0.00334 -0.00126 -0.00245
S4 0.00031 -0.00163 0.00199
S5 0.00040 0.00215 0.00145
S6 0.00037 -0.00069 -0.00027
S7 -0.02781 0.00506 0.00046
S8 -0.00072 -0.00098 0.00312
Se1 -0.00715 -0.02225 -0.00385
Se2 -0.00233 -0.00014 0.00115
Se3 0.00222 0.00113 -0.00306
Se4 -0.00004 -0.00114 0.00023
Se5 0.00220 -0.00096 0.00036
Se6 -0.00678 0.01596 0.00199
Ag1 0.04910 0.00439 -0.00650
Ag2 0.00079 -0.00027 0.00416
Ag3 -0.00066 -0.00110 0.00501
Ag4 0.00113 -0.00054 0.00018
Ag5 0.00014 0.00002 0.00082
Ag6 -0.00199 0.00270 0.00080
Ag7 0.00030 0.00131 0.00139
Ag8 -0.00217 0.00143 -0.00177
Ag9 0.00054 0.00111 0.00036
Ag10 0.00124 0.00201 0.00016

Ag1 moved by 0.00343 0.01460 0.00002
B1 0.00156 -0.00086 0.00173
B2 0.00087 0.00075 0.00162
B3 -0.00105 -0.00002 0.00048
B4 -0.00095 0.00069 -0.00183
B5 -0.00304 -0.00236 0.00309
Al1 -0.00352 0.00246 0.00445
S1 -0.00088 0.00086 -0.00186
S2 -0.00049 0.00043 0.00190
S3 0.00050 -0.00021 -0.00800
S4 0.00072 -0.00219 0.00427
S5 0.00338 0.00221 0.00155
S6 -0.00027 -0.00081 -0.00086
S7 0.00254 -0.00577 -0.00188
S8 0.00174 -0.00258 -0.00069
Se1 0.02683 0.05032 0.01079
Se2 -0.00201 -0.00149 0.00199
Se3 0.00212 0.00027 -0.00590
Se4 -0.00031 -0.00214 0.00042
Se5 0.00322 -0.00054 -0.00024
Se6 -0.02107 0.03349 0.00263
Ag1 -0.01597 -0.08513 -0.00950
Ag2 0.00010 -0.00136 -0.00100
Ag3 -0.00047 0.00281 -0.00746
Ag4 0.00217 0.00212 0.00374
Ag5 0.00055 0.00003 0.00120
Ag6 0.00201 0.00063 0.00120
Ag7 0.00166 0.00257 -0.00085
Ag8 -0.00176 0.00248 -0.00188
Ag9 0.00048 0.00148 0.00058
Ag10 0.00136 0.00186 0.00030

Ag1 moved by -0.00343 -0.01460 -0.00002
B1 0.00143 -0.00019 -0.00036
B2 0.00155 -0.00148 0.00172
B3 -0.00187 -0.00100 0.00096
B4 -0.00149 0.00105 -0.00228
B5 0.00353 0.00303 -0.00200
Al1 0.00284 -0.00321 -0.00426
S1 -0.00189 0.00129 0.00034
S2 -0.00048 0.00048 0.00186
S3 -0.00323 -0.00175 -0.00214
S4 0.00091 -0.00169 0.00285
S5 -0.00101 0.00000 0.00079
S6 0.00017 0.00002 -0.00101
S7 -0.00377 0.00383 0.00032
S8 -0.00047 -0.00199 0.00146
Se1 -0.02463 -0.04716 -0.01040
Se2 -0.00298 0.00076 0.00034
Se3 0.00229 0.00163 -0.00212
Se4 -0.00008 -0.00050 0.00071
Se5 0.00223 -0.00119 0.00048
Se6 0.01955 -0.03802 -0.00327
Ag1 0.01349 0.08422 0.00838
Ag2 0.00041 0.00059 0.00098
Ag3 -0.00212 -0.00173 0.00843
Ag4 -0.00166 -0.00157 -0.00344
Ag5 0.00027 -0.00009 0.00072
Ag6 -0.00193 0.00273 -0.00068
Ag7 -0.00121 -0.00174 0.00100
Ag8 -0.00167 -0.00024 0.00036
Ag9 0.00069 0.00159 0.00011
Ag10 0.00114 0.00234 0.00013

Ag1 moved by 0.00218 0.00527 0.01387
B1 0.00517 -0.00168 -0.00070
B2 0.00051 0.00041 -0.00041
B3 -0.00132 -0.00028 0.00090
B4 -0.00159 0.00042 0.00100
B5 -0.00063 0.00208 0.00112
Al1 -0.00086 0.00083 0.00332
S1 -0.00160 0.00096 -0.00058
S2 -0.00095 0.00062 0.00123
S3 -0.00131 -0.00251 -0.00464
S4 0.00359 -0.00278 0.00359
S5 0.00289 0.00188 0.00233
S6 -0.00022 -0.00063 -0.00104
S7 -0.00035 -0.00363 -0.00057
S8 -0.00134 -0.00242 0.00183
Se1 0.01416 0.02900 0.00518
Se2 -0.00149 -0.00148 0.00296
Se3 0.00218 0.00101 -0.00496
Se4 -0.00036 -0.00123 -0.00018
Se5 0.00255 -0.00036 0.00001
Se6 -0.01489 0.01605 0.00216
Ag1 -0.00272 -0.04068 -0.03871
Ag2 -0.00340 -0.00062 0.01239
Ag3 -0.00354 -0.00572 0.01050
Ag4 0.00203 0.00242 0.00227
Ag5 0.00062 0.00010 0.00133
Ag6 0.00177 0.00167 0.00070
Ag7 0.00083 0.00095 -0.00109
Ag8 -0.00164 0.00126 -0.00150
Ag9 0.00087 0.00208 0.00091
Ag10 0.00105 0.00228 0.00064

Ag1 moved by -0.00218 -0.00527 -0.01387
B1 -0.00223 0.00065 0.00218
B2 0.00185 -0.00104 0.00378
B3 -0.00160 -0.00073 0.00055
B4 -0.00087 0.00131 -0.00507
B5 0.00109 -0.00149 0.00002
Al1 0.00021 -0.00158 -0.00317
S1 -0.00117 0.00119 -0.00096
S2 -0.00002 0.00030 0.00252
S3 -0.00137 0.00055 -0.00560
S4 -0.00187 -0.00115 0.00353
S5 -0.00048 0.00034 0.00001
S6 0.00014 -0.00017 -0.00083
S7 -0.00095 0.00157 -0.00098
S8 0.00261 -0.00211 -0.00108
Se1 -0.01320 -0.02809 -0.00573
Se2 -0.00355 0.00078 -0.00070
Se3 0.00224 0.00089 -0.00302
Se4 -0.00004 -0.00141 0.00131
Se5 0.00290 -0.00135 0.00026
Se6 0.01247 -0.01918 -0.00234
Ag1 0.00260 0.04048 0.03741
Ag2 0.00359 -0.00020 -0.01150
Ag3 0.00110 0.00708 -0.00981
Ag4 -0.00151 -0.00192 -0.00195
Ag5 0.00019 -0.00017 0.00058
Ag6 -0.00168 0.00170 -0.00021
Ag7 -0.00037 -0.00013 0.00126
Ag8 -0.00180 0.00099 -0.00003
Ag9 0.00029 0.00098 -0.00022
Ag10 0.00145 0.00192 -0.00021

Ag2 moved by 0.01500 0.00001 0.00001
B1 0.00172 -0.00077 0.00227
B2 0.00321 -0.00131 0.00602
B3 -0.00187 0.00045 0.00102
B4 0.00243 -0.00218 0.00764
B5 0.00103 -0.00001 0.00055
Al1 -0.00487 0.00350 -0.00047
S1 -0.00139 0.00087 -0.00090
S2 -0.00161 0.00108 -0.00030
S3 0.00405 0.00649 -0.00247
S4 0.04200 -0.01282 0.00096
S5 0.00040 0.00101 -0.00041
S6 -0.00003 -0.00037 -0.00167
S7 0.00006 -0.00020 0.00084
S8 0.00057 -0.00209 0.00002
Se1 0.00137 -0.00032 -0.00100
Se2 -0.00220 0.00002 0.00112
Se3 0.00261 0.00054 -0.00397
Se4 0.00127 -0.00202 0.00111
Se5 0.00591 -0.01211 0.00002
Se6 -0.00141 -0.00161 -0.00023
Ag1 -0.00022 0.00035 -0.00410
Ag2 -0.05581 0.01102 -0.00684
Ag3 -0.00136 0.00023 0.00077
Ag4 0.00003 0.00063 0.00054
Ag5 0.00092 -0.00060 0.00029
Ag6 0.00226 0.00368 -0.00081
Ag7 0.00042 0.00032 0.00035
Ag8 -0.00103 -0.00004 -0.00093
Ag9 -0.00077 0.00233 -0.00167
Ag10 0.00233 0.00392 0.00223

Ag2 moved by -0.01500 -0.00001 -0.00001
B1 0.00126 -0.00028 -0.00087
B2 -0.00086 0.00060 -0.00270
B3 -0.00105 -0.00148 0.00041
B4 -0.00475 0.00392 -0.01180
B5 -0.00056 0.00067 0.00053
Al1 0.00420 -0.00428 0.00069
S1 -0.00137 0.00128 -0.00062
S2 0.00067 -0.00020 0.00409
S3 -0.00685 -0.00883 -0.00790
S4 -0.03713 0.00816 0.00626
S5 0.00205 0.00122 0.00276
S6 -0.00005 -0.00042 -0.00018
S7 -0.00148 -0.00182 -0.00250
S8 0.00067 -0.00247 0.00076
Se1 -0.00090 0.00009 0.00039
Se2 -0.00278 -0.00076 0.00120
Se3 0.00181 0.00137 -0.00407
Se4 -0.00166 -0.00065 0.00013
Se5 -0.00039 0.01056 0.00027
Se6 -0.00132 -0.00117 -0.00010
Ag1 0.00086 0.00041 0.00324
Ag2 0.05291 -0.01071 0.00696
Ag3 -0.00126 0.00080 0.00041
Ag4 0.00055 0.00004 -0.00007
Ag5 -0.00011 0.00054 0.00164
Ag6 -0.00218 -0.00036 0.00134
Ag7 0.00002 0.00049 -0.00021
Ag8 -0.00242 0.00230 -0.00059
Ag9 0.00195 0.00070 0.00231
Ag10 0.00019 0.00029 -0.00178

Ag2 moved by 0.00343 0.01460 0.00002
B1 0.00150 -0.00032 0.00125
B2 0.00365 -0.00481 0.00896
B3 -0.00165 -0.00065 0.00060
B4 -0.00260 0.00039 -0.00024
B5 0.00103 -0.00035 0.00087
Al1 0.00028 0.00893 -0.00354
S1 -0.00155 0.00122 -0.00133
S2 -0.00043 0.00009 0.00092
S3 0.01122 0.01191 -0.00086
S4 -0.00045 -0.00511 0.00138
S5 -0.00001 0.00149 -0.00151
S6 0.00014 -0.00039 -0.00107
S7 -0.00085 0.00016 -0.00163
S8 0.00058 -0.00230 0.00050
Se1 0.00048 -0.00042 -0.00060
Se2 -0.00269 -0.00063 0.00061
Se3 0.00397 -0.00006 -0.00350
Se4 0.00093 -0.00221 0.00156
Se5 -0.00856 0.01715 -0.00171
Se6 -0.00125 -0.00129 -0.00033
Ag1 0.00007 -0.00058 -0.00106
Ag2 -0.00045 -0.03638 -0.01411
Ag3 -0.00120 0.00074 0.00043
Ag4 0.00007 0.00012 0.00042
Ag5 -0.00064 0.00077 0.00256
Ag6 -0.00061 0.00133 -0.00021
Ag7 0.00011 0.00064 -0.00064
Ag8 -0.00343 0.00222 -0.00121
Ag9 0.00077 0.00584 0.01265
Ag10 0.00155 0.00250 0.00083

Ag2 moved by -0.00343 -0.01460 -0.00002
B1 0.00147 -0.00075 0.00021
B2 -0.00130 0.00411 -0.00560
B3 -0.00127 -0.00036 0.00084
B4 0.00013 0.00136 -0.00382
B5 -0.00055 0.00102 0.00021
Al1 -0.00105 -0.00960 0.00374
S1 -0.00122 0.00093 -0.00020
S2 -0.00055 0.00081 0.00282
S3 -0.01489 -0.01527 -0.00997
S4 0.00166 0.00134 0.00569
S5 0.00244 0.00074 0.00384
S6 -0.00023 -0.00040 -0.00080
S7 -0.00055 -0.00216 0.00002
S8 0.00065 -0.00225 0.00026
Se1 0.00000 0.00015 -0.00002
Se2 -0.00230 -0.00011 0.00170
Se3 0.00045 0.00196 -0.00454
Se4 -0.00131 -0.00046 -0.00044
Se5 0.01328 -0.01762 0.00196
Se6 -0.00150 -0.00148 0.00000
Ag1 0.00056 0.00133 0.00028
Ag2 0.00319 0.03544 0.01436
Ag3 -0.00142 0.00028 0.00074
Ag4 0.00051 0.00055 0.00006
Ag5 0.00145 -0.00084 -0.00062
Ag6 0.00069 0.00202 0.00072
Ag7 0.00033 0.00018 0.00078
Ag8 -0.00002 0.00004 -0.00031
Ag9 0.00037 -0.00267 -0.01156
Ag10 0.00096 0.00170 -0.00038

Ag2 moved by 0.00218 0.00527 0.01387
B1 0.00139 -0.00129 0.00298
B2 0.00462 0.00190 0.00694
B3 -0.00138 -0.00090 0.00118
B4 0.00365 -0.00064 -0.00206
B5 0.00041 0.00041 0.00141
Al1 -0.00028 0.00443 -0.00260
S1 -0.00181 0.00118 -0.00091
S2 -0.00049 0.00078 0.00247
S3 0.00773 0.00715 0.00030
S4 0.00118 -0.00513 0.00414
S5 0.00105 0.00039 -0.00078
S6 -0.00030 -0.00033 -0.00146
S7 0.00190 -0.00063 0.00020
S8 0.00039 -0.00211 -0.00051
Se1 0.00020 -0.00054 -0.00023
Se2 -0.00292 -0.00075 0.00025
Se3 0.00303 0.00065 -0.00356
Se4 0.00025 -0.00336 0.00153
Se5 -0.00344 0.00468 0.00053
Se6 -0.00155 -0.00070 -0.00038
Ag1 -0.00349 0.00001 0.01124
Ag2 -0.00984 -0.02475 -0.04175
Ag3 -0.00117 0.00009 0.00093
Ag4 0.00029 0.00069 0.00101
Ag5 0.00014 0.00027 0.00120
Ag6 0.00025 0.00170 -0.00062
Ag7 0.00077 0.00043 0.00154
Ag8 -0.00283 0.00166 -0.00112
Ag9 0.00025 0.01192 0.01763
Ag10 0.00201 0.00276 0.00050

Ag2 moved by -0.00218 -0.00527 -0.01387
B1 0.00159 0.00025 -0.00158
B2 -0.00233 -0.00276 -0.00360
B3 -0.00153 -0.00011 0.00024
B4 -0.00605 0.00236 -0.00209
B5 0.00008 0.00024 -0.00033
Al1 -0.00050 -0.00516 0.00281
S1 -0.00098 0.00097 -0.00061
S2 -0.00047 0.00013 0.00132
S3 -0.01089 -0.00983 -0.01072
S4 0.00030 0.00131 0.00293
S5 0.00136 0.00186 0.00310
S6 0.00021 -0.00046 -0.00040
S7 -0.00341 -0.00135 -0.00183
S8 0.00086 -0.00244 0.00128
Se1 0.00026 0.00024 -0.00036
Se2 -0.00207 0.00000 0.00207
Se3 0.00137 0.00125 -0.00448
Se4 -0.00062 0.00064 -0.00036
Se5 0.00883 -0.00631 -0.00035
Se6 -0.00118 -0.00210 0.00004
Ag1 0.00443 0.00081 -0.01294
Ag2 0.01100 0.02378 0.04171
Ag3 -0.00145 0.00093 0.00024
Ag4 0.00029 -0.00002 -0.00052
Ag5 0.00067 -0.00033 0.00071
Ag6 -0.00017 0.00164 0.00115
Ag7 -0.00031 0.00039 -0.00137
Ag8 -0.00060 0.00060 -0.00038
Ag9 0.00082 -0.00796 -0.01561
Ag10 0.00050 0.00143 -0.00007

Ag3 moved by 0.01500 0.00001 0.00001
B1 0.00854 0.00238 -0.00056
B2 0.00118 -0.00015 0.00197
B3 -0.00091 -0.00093 0.00109
B4 -0.00155 0.00133 -0.00232
B5 -0.00186 -0.00379 0.00199
Al1 -0.00017 -0.00068 0.00035
S1 -0.00136 0.00165 -0.00106
S2 0.00004 0.00095 0.00146
S3 -0.00129 -0.00096 -0.00519
S4 0.00077 -0.00157 0.00395
S5 0.00051 0.00227 0.00076
S6 0.00145 -0.00142 -0.00092
S7 -0.00123 -0.00134 -0.00084
S8 0.02931 -0.02200 0.00728
Se1 -0.00051 0.00049 0.00190
Se2 0.04917 0.02394 0.01282
Se3 0.00203 0.00124 -0.00345
Se4 -0.00227 -0.00320 -0.00130
Se5 0.00256 -0.00122 -0.00057
Se6 -0.00152 -0.00131 -0.00073
Ag1 -0.00034 0.00138 -0.00319
Ag2 0.00019 -0.00026 0.00012
Ag3 -0.09273 -0.02290 -0.01962
Ag4 0.00045 0.00241 -0.00042
Ag5 0.00147 0.00032 -0.00120
Ag6 -0.00004 0.00179 0.00024
Ag7 0.00783 0.01425 0.00627
Ag8 -0.00180 0.00101 -0.00061
Ag9 0.00085 0.00389 0.00162
Ag10 0.00123 0.00243 0.00017

Ag3 moved by -0.01500 -0.00001 -0.00001
B1 -0.00566 -0.00363 0.00193
B2 0.00119 -0.00052 0.00139
B3 -0.00200 -0.00007 0.00034
B4 -0.00087 0.00039 -0.00182
B5 0.00236 0.00448 -0.00092
Al1 -0.00055 -0.00007 -0.00013
S1 -0.00142 0.00050 -0.00046
S2 -0.00098 -0.00002 0.00228
S3 -0.00139 -0.00101 -0.00503
S4 0.00085 -0.00230 0.00318
S5 0.00193 -0.00004 0.00160
S6 -0.00152 0.00066 -0.00095
S7 -0.00019 -0.00069 -0.00072
S8 -0.02627 0.01610 -0.00597
Se1 0.00094 -0.00076 -0.00250
Se2 -0.05724 -0.02656 -0.01130
Se3 0.00238 0.00065 -0.00459
Se4 0.00187 0.00032 0.00259
Se5 0.00290 -0.00053 0.00080
Se6 -0.00122 -0.00148 0.00041
Ag1 0.00101 -0.00062 0.00235
Ag2 0.00029 -0.00052 -0.00011
Ag3 0.09127 0.02697 0.02081
Ag4 0.00014 -0.00173 0.00091
Ag5 -0.00063 -0.00040 0.00308
Ag6 0.00012 0.00155 0.00028
Ag7 -0.00723 -0.01289 -0.00589
Ag8 -0.00165 0.00124 -0.00091
Ag9 0.00031 -0.00079 -0.00091
Ag10 0.00128 0.00177 0.00026

Ag3 moved by 0.00343 0.01460 0.00002
B1 0.00147 -0.00450 -0.00333
B2 0.00103 0.00023 0.00130
B3 -0.00020 -0.00047 0.00051
B4 0.00287 -0.00026 -0.00328
B5 0.00140 0.00291 -0.00065
Al1 -0.00052 0.00059 0.00128
S1 -0.00203 0.00058 -0.00063
S2 -0.00136 0.00074 0.00163
S3 -0.00135 -0.00135 -0.00499
S4 -0.00058 -0.00124 0.00558
S5 0.00152 0.00017 0.00183
S6 0.00171 -0.00059 -0.00109
S7 -0.00015 -0.00116 0.00008
S8 -0.01330 0.00144 0.00016
Se1 0.00019 -0.00146 0.00068
Se2 0.03891 0.01339 0.01329
Se3 0.00181 0.00075 -0.00412
Se4 -0.00258 0.01621 -0.01503
Se5 0.00294 -0.00137 -0.00020
Se6 -0.00278 -0.00114 -0.00120
Ag1 0.00172 0.00250 -0.00861
Ag2 -0.00004 -0.00007 -0.00047
Ag3 -0.04634 -0.06020 0.00058
Ag4 0.00032 0.00401 0.00034
Ag5 0.00054 -0.00016 0.00241
Ag6 0.00056 0.00165 0.00023
Ag7 0.01449 0.02036 0.01312
Ag8 -0.00200 0.00098 -0.00049
Ag9 -0.00043 0.00459 0.00107
Ag10 0.00218 0.00286 -0.00001

Ag3 moved by -0.00343 -0.01460 -0.00002
B1 0.00150 0.00349 0.00480
B2 0.00134 -0.00091 0.00208
B3 -0.00271 -0.00053 0.00092
B4 -0.00535 0.00205 -0.00083
B5 -0.00089 -0.00228 0.00173
Al1 -0.00020 -0.00137 -0.00106
S1 -0.00074 0.00155 -0.00087
S2 0.00040 0.00016 0.00214
S3 -0.00133 -0.00062 -0.00525
S4 0.00222 -0.00266 0.00149
S5 0.00091 0.00207 0.00050
S6 -0.00175 -0.00020 -0.00076
S7 -0.00127 -0.00086 -0.00167
S8 0.01459 -0.00594 0.00061
Se1 0.00025 0.00116 -0.00122
Se2 -0.04551 -0.01440 -0.01142
Se3 0.00261 0.00116 -0.00393
Se4 0.00223 -0.01752 0.01513
Se5 0.00251 -0.00036 0.00042
Se6 0.00005 -0.00169 0.00090
Ag1 -0.00113 -0.00176 0.00805
Ag2 0.00053 -0.00071 0.00049
Ag3 0.04424 0.05886 0.00095
Ag4 0.00026 -0.00335 0.00015
Ag5 0.00028 0.00010 -0.00050
Ag6 -0.00049 0.00170 0.00029
Ag7 -0.01303 -0.01822 -0.01219
Ag8 -0.00144 0.00128 -0.00103
Ag9 0.00161 -0.00153 -0.00037
Ag10 0.00031 0.00134 0.00044

Ag3 moved by 0.00218 0.00527 0.01387
B1 0.00186 -0.00334 -0.00143
B2 0.00101 -0.00045 0.00182
B3 -0.00072 -0.00027 -0.00014
B4 -0.00146 0.00009 0.00010
B5 0.00060 0.00055 0.00074
Al1 -0.00088 0.00191 0.00390
S1 -0.00148 0.00121 -0.00045
S2 -0.00103 0.00020 0.00227
S3 -0.00134 -0.00116 -0.00556
S4 0.00032 -0.00230 0.00255
S5 0.00133 0.00091 0.00171
S6 0.00130 -0.00081 -0.00051
S7 -0.00114 -0.00083 0.00008
S8 0.00311 -0.00532 -0.00252
Se1 0.00124 -0.00131 -0.00005
Se2 0.03046 0.01733 0.00980
Se3 0.00096 0.00096 -0.00437
Se4 -0.00187 -0.00447 0.00015
Se5 0.00333 -0.00092 -0.00032
Se6 -0.00139 -0.00294 -0.00008
Ag1 -0.00341 -0.00557 0.00996
Ag2 0.00030 -0.00046 0.00024
Ag3 -0.04189 -0.01837 -0.02695
Ag4 -0.00001 0.00150 -0.00065
Ag5 0.00004 0.00008 0.00144
Ag6 0.00089 0.00127 0.00115
Ag7 0.01010 0.01712 0.00594
Ag8 -0.00210 0.00114 -0.00008
Ag9 0.00113 0.00164 0.00080
Ag10 0.00073 0.00259 0.00046

Ag3 moved by -0.00218 -0.00527 -0.01387
B1 0.00110 0.00222 0.00280
B2 0.00135 -0.00023 0.00152
B3 -0.00219 -0.00074 0.00157
B4 -0.00103 0.00168 -0.00419
B5 -0.00008 0.00016 0.00031
Al1 0.00005 -0.00262 -0.00368
S1 -0.00129 0.00092 -0.00107
S2 0.00008 0.00071 0.00149
S3 -0.00132 -0.00082 -0.00465
S4 0.00132 -0.00159 0.00451
S5 0.00111 0.00131 0.00067
S6 -0.00138 0.00004 -0.00136
S7 -0.00028 -0.00119 -0.00165
S8 -0.00201 0.00078 0.00328
Se1 -0.00074 0.00106 -0.00041
Se2 -0.03627 -0.01847 -0.00731
Se3 0.00349 0.00089 -0.00378
Se4 0.00156 0.00177 0.00107
Se5 0.00212 -0.00081 0.00052
Se6 -0.00136 0.00016 -0.00024
Ag1 0.00386 0.00596 -0.01028
Ag2 0.00019 -0.00033 -0.00021
Ag3 0.03970 0.01931 0.02726
Ag4 0.00060 -0.00080 0.00113
Ag5 0.00082 -0.00015 0.00050
Ag6 -0.00080 0.00206 -0.00063
Ag7 -0.00908 -0.01541 -0.00565
Ag8 -0.00132 0.00113 -0.00145
Ag9 0.00005 0.00144 -0.00007
Ag10 0.00177 0.00159 -0.00001

Ag4 moved by 0.01500 0.00001 0.00001
B1 0.00276 -0.00377 0.00208
B2 -0.00184 -0.00470 -0.00487
B3 -0.00122 -0.00113 0.00065
B4 -0.00203 -0.00048 -0.00168
B5 0.00913 -0.00045 0.00201
Al1 -0.00123 0.00029 -0.00028
S1 0.00076 0.00120 -0.00124
S2 -0.00026 0.00059 0.00200
S3 0.00001 -0.00086 -0.00398
S4 0.00101 -0.00212 0.00283
S5 0.01341 0.00927 -0.00543
S6 0.00027 -0.00065 -0.00113
S7 0.00031 -0.00081 -0.00132
S8 -0.00031 -0.00148 0.00016
Se1 0.00065 -0.00032 -0.00011
Se2 -0.00243 -0.01895 0.00510
Se3 0.00234 0.00101 -0.00405
Se4 -0.00083 0.00119 -0.00094
Se5 0.00249 -0.00042 -0.00037
Se6 0.01829 0.00037 0.01711
Ag1 -0.00051 0.00256 0.00082
Ag2 -0.00002 -0.00056 0.00010
Ag3 -0.00115 0.00051 0.00024
Ag4 -0.05149 0.03075 -0.02480
Ag5 0.00074 -0.00012 0.00113
Ag6 0.00025 0.00166 0.00013
Ag7 0.00422 -0.01623 0.00150
Ag8 -0.00151 -0.00042 0.00063
Ag9 0.00702 0.00173 0.01327
Ag10 0.00118 0.00237 0.00042

Ag4 moved by -0.01500 -0.00001 -0.00001
B1 0.00023 0.00275 -0.00063
B2 0.00421 0.00402 0.00824
B3 -0.00171 0.00009 0.00080
B4 -0.00043 0.00222 -0.00246
B5 -0.00864 0.00111 -0.00076
Al1 0.00050 -0.00105 0.00048
S1 -0.00352 0.00093 -0.00032
S2 -0.00072 0.00033 0.00176
S3 -0.00268 -0.00111 -0.00624
S4 0.00063 -0.00176 0.00428
S5 -0.01192 -0.00734 0.00844
S6 -0.00034 -0.00014 -0.00072
S7 -0.00172 -0.00119 -0.00023
S8 0.00158 -0.00308 0.00060
Se1 -0.00019 0.00004 -0.00048
Se2 -0.00232 0.01818 -0.00287
Se3 0.00207 0.00088 -0.00397
Se4 0.00045 -0.00377 0.00212
Se5 0.00296 -0.00131 0.00060
Se6 -0.02002 -0.00319 -0.01636
Ag1 0.00116 -0.00177 -0.00163
Ag2 0.00050 -0.00023 -0.00010
Ag3 -0.00147 0.00052 0.00094
Ag4 0.05187 -0.02941 0.02393
Ag5 0.00008 0.00005 0.00079
Ag6 -0.00017 0.00168 0.00037
Ag7 -0.00380 0.01670 -0.00131
Ag8 -0.00192 0.00268 -0.00215
Ag9 -0.00600 0.00136 -0.01310
Ag10 0.00133 0.00182 -0.00003

Ag4 moved by 0.00343 0.01460 0.00002
B1 -0.00306 0.00244 0.00487
B2 -0.00146 -0.00341 0.00054
B3 -0.00221 -0.00031 0.00038
B4 -0.00697 -0.00123 0.00045
B5 0.00261 0.00002 0.00237
Al1 -0.00063 -0.00040 0.00000
S1 -0.00147 0.00079 -0.00079
S2 0.00100 0.00013 0.00205
S3 -0.00070 -0.00052 -0.00478
S4 0.00186 -0.00133 0.00154
S5 0.00771 0.00383 -0.00197
S6 0.00107 -0.00110 -0.00111
S7 -0.00156 0.00075 -0.00076
S8 0.00150 -0.00199 0.00023
Se1 0.00047 0.00006 -0.00117
Se2 -0.01781 0.04577 -0.02314
Se3 0.00188 0.00095 -0.00427
Se4 0.00594 0.00445 0.00430
Se5 0.00266 -0.00068 0.00027
Se6 0.00310 -0.00642 0.00180
Ag1 0.00099 0.00259 0.00143
Ag2 0.00047 -0.00071 0.00047
Ag3 0.00074 0.00372 0.00018
Ag4 0.01807 -0.07601 0.02160
Ag5 -0.00011 -0.00004 0.00052
Ag6 -0.00013 0.00150 0.00044
Ag7 -0.01584 0.02787 -0.00913
Ag8 -0.00151 0.00076 -0.00003
Ag9 0.00250 -0.00329 0.00311
Ag10 0.00089 0.00182 0.00061

Ag4 moved by -0.00343 -0.01460 -0.00002
B1 0.00600 -0.00346 -0.00347
B2 0.00378 0.00272 0.00281
B3 -0.00072 -0.00071 0.00106
B4 0.00456 0.00297 -0.00456
B5 -0.00210 0.00064 -0.00132
Al1 -0.00010 -0.00037 0.00022
S1 -0.00131 0.00138 -0.00073
S2 -0.00197 0.00078 0.00172
S3 -0.00197 -0.00145 -0.00545
S4 -0.00024 -0.00256 0.00557
S5 -0.00551 -0.00153 0.00454
S6 -0.00116 0.00031 -0.00074
S7 0.00013 -0.00278 -0.00077
S8 -0.00021 -0.00253 0.00056
Se1 -0.00003 -0.00036 0.00063
Se2 0.01167 -0.04431 0.02409
Se3 0.00253 0.00095 -0.00377
Se4 -0.00643 -0.00738 -0.00354
Se5 0.00279 -0.00106 -0.00006
Se6 -0.00609 0.00348 -0.00226
Ag1 -0.00029 -0.00171 -0.00219
Ag2 0.00002 -0.00007 -0.00046
Ag3 -0.00335 -0.00270 0.00099
Ag4 -0.01692 0.07618 -0.02013
Ag5 0.00093 -0.00002 0.00141
Ag6 0.00020 0.00184 0.00007
Ag7 0.01736 -0.02860 0.00977
Ag8 -0.00193 0.00149 -0.00147
Ag9 -0.00128 0.00647 -0.00233
Ag10 0.00164 0.00238 -0.00020

Ag4 moved by 0.00218 0.00527 0.01387
B1 0.00091 0.00120 -0.00067
B2 0.00122 0.00072 0.00538
B3 -0.00217 -0.00072 0.00025
B4 -0.00685 -0.00107 0.00187
B5 0.00162 0.00124 -0.00435
Al1 -0.00068 -0.00133 0.00123
S1 -0.00137 0.00195 0.00010
S2 0.00085 0.00023 0.00223
S3 -0.00123 -0.00090 -0.00542
S4 0.00152 -0.00186 0.00029
S5 -0.00687 -0.00190 0.00228
S6 -0.00062 0.00050 -0.00014
S7 -0.00276 0.00107 0.00057
S8 0.00042 -0.00267 0.00106
Se1 0.00032 -0.00034 -0.00050
Se2 -0.00385 -0.00988 -0.00202
Se3 0.00149 0.00043 -0.00407
Se4 0.00473 0.00813 0.00089
Se5 0.00236 0.00011 -0.00104
Se6 0.02094 -0.00438 0.01537
Ag1 0.00057 0.00480 0.00119
Ag2 0.00059 -0.00042 0.00085
Ag3 -0.00118 0.00190 -0.00046
Ag4 -0.01926 0.00010 -0.02979
Ag5 0.00046 -0.00007 0.00078
Ag6 0.00011 0.00150 0.00055
Ag7 -0.00368 0.00078 -0.00652
Ag8 -0.00186 0.00004 0.00100
Ag9 0.01320 -0.00072 0.01879
Ag10 0.00106 0.00156 0.00030

Ag4 moved by -0.00218 -0.00527 -0.01387
B1 0.00207 -0.00226 0.00207
B2 0.00117 -0.00141 -0.00205
B3 -0.00076 -0.00029 0.00120
B4 0.00444 0.00284 -0.00603
B5 -0.00112 -0.00057 0.00544
Al1 -0.00004 0.00057 -0.00102
S1 -0.00141 0.00019 -0.00161
S2 -0.00183 0.00068 0.00152
S3 -0.00145 -0.00107 -0.00475
S4 0.00011 -0.00202 0.00684
S5 0.00924 0.00414 -0.00005
S6 0.00055 -0.00129 -0.00172
S7 0.00128 -0.00302 -0.00209
S8 0.00083 -0.00189 -0.00029
Se1 0.00013 0.00004 -0.00007
Se2 -0.00104 0.00877 0.00458
Se3 0.00294 0.00148 -0.00396
Se4 -0.00515 -0.01123 0.00009
Se5 0.00310 -0.00186 0.00128
Se6 -0.02270 0.00134 -0.01509
Ag1 0.00014 -0.00382 -0.00190
Ag2 -0.00010 -0.00037 -0.00086
Ag3 -0.00145 -0.00088 0.00165
Ag4 0.01967 0.00103 0.03072
Ag5 0.00035 0.00000 0.00114
Ag6 -0.00004 0.00184 -0.00004
Ag7 0.00411 0.00020 0.00673
Ag8 -0.00159 0.00223 -0.00252
Ag9 -0.01289 0.00398 -0.01933
Ag10 0.00146 0.00263 0.00007

Ag5 moved by 0.01500 0.00001 0.00001
B1 -0.00031 -0.00004 0.00477
B2 0.00114 -0.00009 0.00255
B3 -0.00096 0.00054 0.00215
B4 -0.00380 0.00140 -0.00321
B5 0.00016 0.00042 0.00060
Al1 0.00516 0.00151 0.00399
S1 -0.00258 0.00097 -0.00195
S2 0.00236 0.01157 0.00150
S3 -0.00240 -0.00059 -0.00645
S4 0.00126 -0.00244 0.00401
S5 0.00133 0.00105 0.00108
S6 -0.00013 -0.00062 -0.00121
S7 0.00009 -0.00035 -0.00035
S8 -0.00030 -0.00174 -0.00548
Se1 -0.00058 -0.00074 -0.00119
Se2 0.00181 0.00046 0.00431
Se3 0.01002 -0.00391 -0.00347
Se4 0.00020 -0.00176 0.00045
Se5 0.00333 -0.00660 -0.01332
Se6 -0.00136 -0.00110 -0.00051
Ag1 0.00060 0.00046 -0.00025
Ag2 0.00075 -0.00158 0.00009
Ag3 -0.00025 0.00041 0.00004
Ag4 0.00063 -0.00028 0.00048
Ag5 -0.01965 0.00103 0.00758
Ag6 -0.00084 0.00228 0.00118
Ag7 0.00010 0.00030 0.00004
Ag8 -0.00293 0.00072 0.00103
Ag9 0.00529 -0.00570 0.00207
Ag10 0.00189 0.00440 -0.00054

Ag5 moved by -0.01500 -0.00001 -0.00001
B1 0.00321 -0.00101 -0.00329
B2 0.00123 -0.00059 0.00081
B3 -0.00195 -0.00152 -0.00076
B4 0.00138 0.00030 -0.00090
B5 0.00033 0.00029 0.00046
Al1 -0.00595 -0.00233 -0.00384
S1 -0.00018 0.00119 0.00044
S2 -0.00340 -0.01050 0.00231
S3 -0.00026 -0.00138 -0.00376
S4 0.00037 -0.00145 0.00310
S5 0.00111 0.00119 0.00127
S6 0.00005 -0.00017 -0.00064
S7 -0.00147 -0.00167 -0.00122
S8 0.00168 -0.00283 0.00620
Se1 0.00107 0.00047 0.00058
Se2 -0.00671 -0.00120 -0.00188
Se3 -0.00635 0.00593 -0.00494
Se4 -0.00060 -0.00086 0.00069
Se5 0.00218 0.00472 0.01328
Se6 -0.00139 -0.00167 0.00017
Ag1 0.00006 0.00030 -0.00057
Ag2 -0.00027 0.00081 -0.00008
Ag3 -0.00235 0.00063 0.00114
Ag4 -0.00004 0.00094 0.00001
Ag5 0.02085 -0.00076 -0.00507
Ag6 0.00093 0.00107 -0.00067
Ag7 0.00034 0.00051 0.00012
Ag8 -0.00049 0.00153 -0.00257
Ag9 -0.00392 0.00841 -0.00135
Ag10 0.00054 -0.00034 0.00098

Ag5 moved by 0.00343 0.01460 0.00002
B1 -0.00038 -0.00184 0.00252
B2 0.00097 0.00011 0.00161
B3 0.00000 0.00257 0.00737
B4 -0.00748 0.00611 -0.00508
B5 0.00058 0.00113 -0.00054
Al1 -0.00180 -0.00181 -0.00001
S1 -0.00043 0.00390 -0.00656
S2 0.01164 0.02660 -0.00239
S3 -0.00139 -0.00059 -0.00512
S4 0.00204 -0.00250 0.00472
S5 0.00144 0.00084 0.00113
S6 -0.00046 -0.00008 -0.00240
S7 -0.00001 -0.00088 -0.00073
S8 0.00056 -0.00384 0.00192
Se1 0.00119 -0.00030 -0.00116
Se2 -0.00215 -0.00161 0.00102
Se3 0.00579 -0.00220 -0.00210
Se4 0.00062 -0.00208 0.00092
Se5 -0.00212 0.00610 0.01639
Se6 -0.00153 -0.00144 -0.00031
Ag1 0.00033 0.00047 -0.00026
Ag2 -0.00020 0.00028 0.00007
Ag3 -0.00073 0.00028 0.00062
Ag4 0.00029 0.00021 0.00027
Ag5 -0.00385 -0.04171 -0.01141
Ag6 0.00055 0.00234 0.00091
Ag7 0.00028 0.00007 0.00029
Ag8 -0.00144 0.00046 0.00012
Ag9 -0.00442 0.00635 -0.00189
Ag10 0.00211 0.00306 0.00008

Ag5 moved by -0.00343 -0.01460 -0.00002
B1 0.00336 0.00077 -0.00112
B2 0.00140 -0.00079 0.00175
B3 -0.00292 -0.00358 -0.00596
B4 0.00509 -0.00440 0.00096
B5 -0.00009 -0.00042 0.00171
Al1 0.00107 0.00104 0.00025
S1 -0.00237 -0.00184 0.00518
S2 -0.01186 -0.02349 0.00617
S3 -0.00128 -0.00139 -0.00511
S4 -0.00042 -0.00135 0.00236
S5 0.00099 0.00139 0.00122
S6 0.00038 -0.00069 0.00054
S7 -0.00140 -0.00114 -0.00085
S8 0.00066 -0.00079 -0.00132
Se1 -0.00073 0.00003 0.00057
Se2 -0.00284 0.00085 0.00131
Se3 -0.00134 0.00416 -0.00591
Se4 -0.00103 -0.00054 0.00023
Se5 0.00772 -0.00785 -0.01644
Se6 -0.00121 -0.00134 -0.00001
Ag1 0.00032 0.00029 -0.00057
Ag2 0.00068 -0.00105 -0.00007
Ag3 -0.00190 0.00074 0.00057
Ag4 0.00030 0.00047 0.00021
Ag5 0.00362 0.03983 0.01357
Ag6 -0.00048 0.00100 -0.00040
Ag7 0.00016 0.00074 -0.00014
Ag8 -0.00199 0.00179 -0.00164
Ag9 0.00586 -0.00347 0.00261
Ag10 0.00024 0.00103 0.00033

Ag5 moved by 0.00218 0.00527 0.01387
B1 0.00540 0.00107 0.00687
B2 0.00162 -0.00041 0.00323
B3 -0.00078 0.00112 0.00232
B4 -0.00345 0.00292 -0.00444
B5 -0.00028 -0.00540 0.00176
Al1 -0.00267 -0.00215 0.00343
S1 -0.00153 0.00035 -0.00223
S2 0.00526 0.01203 -0.00148
S3 -0.00155 -0.00001 -0.00660
S4 0.00136 -0.00284 0.00456
S5 0.00070 0.00133 0.00023
S6 -0.00055 -0.00093 -0.00126
S7 -0.00173 -0.00052 -0.00218
S8 -0.00302 -0.00519 0.03073
Se1 0.00128 -0.00062 -0.00247
Se2 0.00040 -0.00073 0.00209
Se3 0.01085 -0.00183 -0.00462
Se4 0.00011 -0.00146 0.00125
Se5 -0.01151 0.01734 0.03195
Se6 -0.00068 -0.00015 -0.00101
Ag1 0.00047 0.00062 -0.00007
Ag2 -0.00051 0.00143 -0.00025
Ag3 -0.00303 0.00227 0.00065
Ag4 0.00047 -0.00021 0.00024
Ag5 0.00335 -0.02726 -0.06215
Ag6 0.00113 0.00328 0.00201
Ag7 -0.00008 0.00010 0.00033
Ag8 -0.00153 -0.00050 0.00102
Ag9 -0.00130 0.00285 -0.00313
Ag10 0.00184 0.00351 -0.00078

Ag5 moved by -0.00218 -0.00527 -0.01387
B1 -0.00243 -0.00213 -0.00529
B2 0.00075 -0.00026 0.00013
B3 -0.00213 -0.00209 -0.00087
B4 0.00099 -0.00118 0.00032
B5 0.00077 0.00607 -0.00065
Al1 0.00195 0.00138 -0.00321
S1 -0.00124 0.00182 0.00070
S2 -0.00616 -0.01097 0.00504
S3 -0.00111 -0.00196 -0.00363
S4 0.00028 -0.00104 0.00255
S5 0.00173 0.00090 0.00212
S6 0.00046 0.00014 -0.00062
S7 0.00036 -0.00149 0.00064
S8 0.00399 0.00027 -0.02796
Se1 -0.00079 0.00035 0.00188
Se2 -0.00524 -0.00003 0.00026
Se3 -0.00680 0.00382 -0.00337
Se4 -0.00049 -0.00118 -0.00012
Se5 0.01815 -0.02018 -0.03340
Se6 -0.00207 -0.00264 0.00069
Ag1 0.00018 0.00015 -0.00076
Ag2 0.00100 -0.00221 0.00026
Ag3 0.00037 -0.00124 0.00055
Ag4 0.00012 0.00088 0.00024
Ag5 -0.00324 0.02842 0.06372
Ag6 -0.00107 0.00003 -0.00152
Ag7 0.00052 0.00072 -0.00018
Ag8 -0.00190 0.00279 -0.00258
Ag9 0.00246 0.00024 0.00384
Ag10 0.00062 0.00062 0.00123

Ag6 moved by 0.01500 0.00001 0.00001
B1 0.00038 0.00063 -0.00171
B2 0.00054 -0.00348 0.00266
B3 -0.00191 -0.00067 0.00077
B4 -0.00303 0.00067 -0.00529
B5 -0.00003 0.00075 0.00071
Al1 0.00694 -0.00213 -0.00590
S1 -0.00114 0.00118 -0.00117
S2 0.00008 0.00015 0.00222
S3 -0.00171 -0.00036 -0.00480
S4 0.00794 0.00898 0.00269
S5 0.00129 0.00217 0.00157
S6 0.00027 -0.00038 -0.00086
S7 0.00706 -0.00871 -0.01184
S8 0.00092 -0.00240 0.00070
Se1 0.02830 -0.01082 0.01971
Se2 -0.00295 -0.00073 0.00145
Se3 0.00082 0.00042 -0.00439
Se4 -0.00033 -0.00136 0.00120
Se5 0.01379 0.00502 0.00983
Se6 -0.00119 -0.00141 -0.00053
Ag1 0.00235 0.00192 0.00053
Ag2 0.00246 -0.00160 0.00035
Ag3 -0.00139 0.00107 0.00131
Ag4 0.00050 0.00012 0.00037
Ag5 -0.00048 0.00071 0.00202
Ag6 -0.05786 0.00571 -0.00893
Ag7 -0.00047 -0.00020 0.00125
Ag8 -0.00352 0.00283 -0.00108
Ag9 0.00095 0.00082 0.00194
Ag10 0.00143 0.00110 -0.00478

Ag6 moved by -0.01500 -0.00001 -0.00001
B1 0.00260 -0.00170 0.00315
B2 0.00182 0.00283 0.00069
B3 -0.00101 -0.00034 0.00066
B4 0.00059 0.00108 0.00118
B5 0.00052 -0.00008 0.00037
Al1 -0.00769 0.00140 0.00609
S1 -0.00163 0.00097 -0.00035
S2 -0.00105 0.00077 0.00154
S3 -0.00097 -0.00162 -0.00542
S4 -0.00644 -0.01328 0.00461
S5 0.00114 0.00006 0.00077
S6 -0.00036 -0.00040 -0.00101
S7 -0.00824 0.00628 0.00975
S8 0.00031 -0.00216 0.00007
Se1 -0.02943 0.01131 -0.02159
Se2 -0.00204 -0.00001 0.00086
Se3 0.00360 0.00150 -0.00361
Se4 -0.00007 -0.00129 -0.00007
Se5 -0.00738 -0.00622 -0.00903
Se6 -0.00155 -0.00137 0.00021
Ag1 -0.00172 -0.00117 -0.00139
Ag2 -0.00198 0.00078 -0.00031
Ag3 -0.00123 -0.00004 -0.00013
Ag4 0.00008 0.00056 0.00011
Ag5 0.00129 -0.00077 -0.00008
Ag6 0.05853 -0.00284 0.01040
Ag7 0.00091 0.00101 -0.00111
Ag8 0.00006 -0.00059 -0.00044
Ag9 0.00023 0.00225 -0.00123
Ag10 0.00110 0.00310 0.00529

Ag6 moved by 0.00343 0.01460 0.00002
B1 0.00232 -0.00134 0.00254
B2 0.00044 0.00285 0.00146
B3 -0.00150 -0.00069 0.00034
B4 -0.00418 0.00049 -0.00861
B5 0.00029 0.00006 0.00107
Al1 -0.00049 0.00329 -0.00238
S1 -0.00137 0.00130 -0.00097
S2 0.00018 0.00011 0.00263
S3 -0.00118 -0.00232 -0.00428
S4 0.00989 0.01018 0.00382
S5 0.00084 0.00070 0.00076
S6 0.00019 -0.00065 -0.00106
S7 -0.00323 -0.00044 0.00129
S8 0.00048 -0.00233 -0.00005
Se1 -0.00140 -0.00102 0.00004
Se2 -0.00259 -0.00072 -0.00011
Se3 -0.00010 0.00132 -0.00132
Se4 -0.00082 -0.00155 0.00296
Se5 0.00929 -0.00006 0.00432
Se6 -0.00162 -0.00067 -0.00119
Ag1 -0.00021 -0.00007 0.00025
Ag2 0.00271 -0.00147 0.00011
Ag3 -0.00121 0.00058 0.00034
Ag4 0.00033 0.00012 0.00016
Ag5 0.00080 0.00066 0.00263
Ag6 -0.00906 -0.02390 -0.00220
Ag7 -0.00002 0.00094 -0.00088
Ag8 -0.00008 0.01410 -0.00217
Ag9 0.00074 0.00089 0.00182
Ag10 0.00058 -0.00038 -0.00129

Ag6 moved by -0.00343 -0.01460 -0.00002
B1 0.00066 0.00027 -0.00110
B2 0.00195 -0.00354 0.00186
B3 -0.00142 -0.00031 0.00109
B4 0.00175 0.00124 0.00453
B5 0.00020 0.00060 0.00001
Al1 -0.00027 -0.00405 0.00261
S1 -0.00140 0.00084 -0.00055
S2 -0.00114 0.00079 0.00113
S3 -0.00149 0.00033 -0.00594
S4 -0.00895 -0.01488 0.00378
S5 0.00158 0.00153 0.00159
S6 -0.00028 -0.00015 -0.00080
S7 0.00191 -0.00159 -0.00293
S8 0.00076 -0.00223 0.00082
Se1 0.00204 0.00068 -0.00053
Se2 -0.00240 -0.00002 0.00242
Se3 0.00443 0.00061 -0.00663
Se4 0.00043 -0.00111 -0.00185
Se5 -0.00347 -0.00164 -0.00398
Se6 -0.00114 -0.00208 0.00084
Ag1 0.00087 0.00084 -0.00109
Ag2 -0.00224 0.00069 -0.00010
Ag3 -0.00141 0.00044 0.00084
Ag4 0.00025 0.00056 0.00032
Ag5 0.00003 -0.00073 -0.00068
Ag6 0.00920 0.02702 0.00207
Ag7 0.00046 -0.00013 0.00103
Ag8 -0.00327 -0.01075 0.00064
Ag9 0.00044 0.00217 -0.00111
Ag10 0.00193 0.00458 0.00172

Ag6 moved by 0.00218 0.00527 0.01387
B1 0.00172 -0.00113 0.00401
B2 0.00118 0.00523 -0.00130
B3 -0.00158 -0.00121 0.00219
B4 -0.00190 0.00021 -0.00063
B5 0.00087 0.00053 0.00143
Al1 0.00074 0.00092 -0.00838
S1 -0.00109 0.00144 -0.00076
S2 -0.00062 0.00047 0.00132
S3 -0.00101 -0.00233 -0.00284
S4 0.00306 -0.00031 -0.00039
S5 0.00063 -0.00021 0.00039
S6 -0.00053 -0.00023 -0.00110
S7 -0.00723 0.00098 0.00537
S8 0.00036 -0.00250 -0.00078
Se1 0.01513 -0.00524 0.01049
Se2 -0.00228 -0.00084 -0.00058
Se3 0.00091 0.00214 -0.00170
Se4 0.00049 -0.00119 -0.00022
Se5 0.01030 0.00091 0.00715
Se6 -0.00155 -0.00118 -0.00067
Ag1 -0.00024 0.00132 0.00004
Ag2 0.00029 -0.00106 -0.00058
Ag3 -0.00130 0.00055 0.00145
Ag4 0.00021 0.00045 0.00045
Ag5 0.00136 0.00069 0.00311
Ag6 -0.01599 -0.00738 -0.02703
Ag7 0.00029 -0.00022 0.00146
Ag8 -0.00150 0.00628 -0.00300
Ag9 0.00051 0.00123 0.00141
Ag10 -0.00122 0.00169 0.00968

Ag6 moved by -0.00218 -0.00527 -0.01387
B1 0.00130 0.00005 -0.00261
B2 0.00119 -0.00593 0.00467
B3 -0.00134 0.00019 -0.00076
B4 -0.00055 0.00152 -0.00350
B5 -0.00039 0.00013 -0.00036
Al1 -0.00149 -0.00169 0.00859
S1 -0.00166 0.00070 -0.00074
S2 -0.00034 0.00044 0.00245
S3 -0.00166 0.00037 -0.00739
S4 -0.00138 -0.00345 0.00752
S5 0.00181 0.00245 0.00196
S6 0.00045 -0.00054 -0.00080
S7 0.00621 -0.00323 -0.00724
S8 0.00088 -0.00205 0.00155
Se1 -0.01516 0.00525 -0.01117
Se2 -0.00271 0.00011 0.00290
Se3 0.00345 -0.00019 -0.00631
Se4 -0.00088 -0.00146 0.00136
Se5 -0.00426 -0.00247 -0.00677
Se6 -0.00120 -0.00160 0.00035
Ag1 0.00090 -0.00055 -0.00087
Ag2 0.00021 0.00028 0.00060
Ag3 -0.00132 0.00047 -0.00026
Ag4 0.00038 0.00023 0.00003
Ag5 -0.00051 -0.00075 -0.00116
Ag6 0.01572 0.01029 0.02719
Ag7 0.00015 0.00104 -0.00132
Ag8 -0.00192 -0.00388 0.00142
Ag9 0.00066 0.00184 -0.00072
Ag10 0.00346 0.00244 -0.00861

Ag7 moved by 0.01500 0.00001 0.00001
B1 0.00253 -0.00597 0.00114
B2 0.00129 -0.00099 0.00251
B3 -0.00975 0.00400 -0.00586
B4 -0.00281 -0.00133 -0.00163
B5 0.00230 0.00132 -0.00042
Al1 0.00036 -0.00185 -0.00075
S1 0.00569 0.00811 -0.00393
S2 0.00066 -0.00049 -0.00091
S3 -0.00144 -0.00031 -0.00547
S4 0.00174 -0.00149 0.00317
S5 0.00198 0.00073 0.00023
S6 0.03587 -0.01774 0.00602
S7 -0.00059 -0.00079 -0.00094
S8 -0.00002 -0.00104 0.00056
Se1 0.00509 0.00988 -0.02145
Se2 -0.00309 0.00205 0.00204
Se3 0.00210 0.00134 -0.00364
Se4 0.00595 -0.00158 0.01658
Se5 0.00227 -0.00044 -0.00024
Se6 0.00077 0.00594 0.00335
Ag1 0.00024 0.00187 -0.00033
Ag2 0.00044 -0.00055 0.00062
Ag3 0.00613 0.01266 0.00499
Ag4 0.00433 -0.01745 0.00220
Ag5 0.00029 0.00006 0.00062
Ag6 -0.00064 0.00158 0.00047
Ag7 -0.06158 -0.00094 0.00040
Ag8 -0.00158 0.00099 0.00000
Ag9 0.00026 0.00032 0.00049
Ag10 0.00122 0.00212 0.00019

Ag7 moved by -0.01500 -0.00001 -0.00001
B1 0.00049 0.00491 0.00029
B2 0.00108 0.00034 0.00089
B3 0.00719 -0.00506 0.00716
B4 0.00042 0.00305 -0.00239
B5 -0.00181 -0.00060 0.00149
Al1 -0.00110 0.00112 0.00100
S1 -0.00835 -0.00586 0.00230
S2 -0.00164 0.00141 0.00459
S3 -0.00123 -0.00167 -0.00477
S4 -0.00013 -0.00239 0.00393
S5 0.00041 0.00150 0.00213
S6 -0.03346 0.01590 -0.00789
S7 -0.00080 -0.00126 -0.00063
S8 0.00126 -0.00352 0.00020
Se1 -0.00439 -0.01022 0.02110
Se2 -0.00191 -0.00282 0.00027
Se3 0.00232 0.00056 -0.00440
Se4 -0.00644 -0.00100 -0.01585
Se5 0.00320 -0.00129 0.00045
Se6 -0.00361 -0.00852 -0.00359
Ag1 0.00041 -0.00112 -0.00051
Ag2 0.00004 -0.00023 -0.00061
Ag3 -0.00893 -0.01209 -0.00399
Ag4 -0.00369 0.01851 -0.00178
Ag5 0.00053 -0.00012 0.00131
Ag6 0.00073 0.00176 0.00004
Ag7 0.05910 0.00262 0.00030
Ag8 -0.00186 0.00127 -0.00150
Ag9 0.00090 0.00275 0.00021
Ag10 0.00128 0.00208 0.00025

Ag7 moved by 0.00343 0.01460 0.00002
B1 -0.00119 0.00032 0.00149
B2 0.00137 0.00068 0.00230
B3 0.00032 -0.00144 0.00134
B4 -0.00233 0.00059 -0.00149
B5 0.00443 0.00289 -0.00284
Al1 0.00039 -0.00467 -0.00142
S1 0.00221 0.00473 -0.00280
S2 -0.00086 0.00087 0.00313
S3 -0.00117 -0.00073 -0.00530
S4 0.00112 -0.00259 0.00297
S5 -0.00104 0.00097 0.00156
S6 -0.00156 -0.00066 -0.00280
S7 -0.00065 -0.00154 -0.00086
S8 -0.00103 0.00037 0.00146
Se1 0.00993 0.01136 -0.02261
Se2 -0.00264 -0.00044 0.00189
Se3 0.00245 0.00172 -0.00329
Se4 -0.00063 -0.00343 0.00113
Se5 0.00125 -0.00031 0.00080
Se6 0.00712 0.01222 0.01121
Ag1 -0.00058 0.00310 -0.00057
Ag2 0.00021 -0.00018 0.00008
Ag3 0.01310 0.01890 0.01016
Ag4 -0.01529 0.02897 -0.00891
Ag5 0.00028 -0.00033 0.00068
Ag6 -0.00071 0.00233 -0.00052
Ag7 -0.01461 -0.07733 0.01328
Ag8 -0.00142 0.00016 0.00085
Ag9 0.00026 0.00095 -0.00053
Ag10 0.00128 0.00250 -0.00041

Ag7 moved by -0.00343 -0.01460 -0.00002
B1 0.00425 -0.00138 -0.00006
B2 0.00098 -0.00135 0.00105
B3 -0.00294 0.00030 0.00002
B4 -0.00019 0.00114 -0.00263
B5 -0.00388 -0.00217 0.00403
Al1 -0.00111 0.00388 0.00160
S1 -0.00500 -0.00266 0.00123
S2 -0.00008 0.00006 0.00069
S3 -0.00150 -0.00124 -0.00492
S4 0.00053 -0.00129 0.00417
S5 0.00344 0.00127 0.00079
S6 0.00135 0.00001 0.00084
S7 -0.00076 -0.00049 -0.00071
S8 0.00233 -0.00499 -0.00074
Se1 -0.00974 -0.01184 0.02282
Se2 -0.00238 -0.00037 0.00042
Se3 0.00195 0.00018 -0.00473
Se4 0.00037 0.00066 0.00015
Se5 0.00420 -0.00142 -0.00055
Se6 -0.00935 -0.01400 -0.01085
Ag1 0.00124 -0.00231 -0.00023
Ag2 0.00028 -0.00060 -0.00007
Ag3 -0.01677 -0.01913 -0.00969
Ag4 0.01495 -0.02681 0.00887
Ag5 0.00054 0.00025 0.00123
Ag6 0.00077 0.00102 0.00103
Ag7 0.01642 0.07735 -0.01341
Ag8 -0.00202 0.00208 -0.00237
Ag9 0.00091 0.00214 0.00121
Ag10 0.00122 0.00170 0.00083

Ag7 moved by 0.00218 0.00527 0.01387
B1 0.00057 -0.00034 0.00040
B2 0.00091 -0.00049 0.00217
B3 0.00365 -0.00031 0.00187
B4 -0.00717 0.00212 0.00393
B5 0.00303 0.00131 -0.00326
Al1 -0.00127 0.00014 0.00250
S1 -0.00390 -0.00102 0.00090
S2 -0.00099 0.00075 0.00624
S3 -0.00090 -0.00120 -0.00573
S4 0.00264 -0.00166 0.00040
S5 0.00019 0.00125 0.00165
S6 0.00151 -0.00084 -0.00773
S7 -0.00044 -0.00068 -0.00086
S8 -0.00056 -0.00122 0.00177
Se1 -0.01770 -0.01719 0.02699
Se2 -0.00247 -0.00016 0.00200
Se3 0.00224 0.00092 -0.00491
Se4 0.01181 -0.00097 0.02134
Se5 0.00290 -0.00022 -0.00128
Se6 0.00598 0.01295 0.00747
Ag1 -0.00122 0.00087 -0.00122
Ag2 0.00050 -0.00106 0.00176
Ag3 0.00989 0.01844 0.00521
Ag4 -0.00358 -0.00009 -0.00616
Ag5 0.00032 0.00008 0.00102
Ag6 0.00081 0.00073 0.00166
Ag7 -0.00816 -0.01451 -0.06088
Ag8 -0.00066 0.00131 0.00155
Ag9 0.00143 -0.00054 0.00027
Ag10 0.00065 0.00164 0.00093

Ag7 moved by -0.00218 -0.00527 -0.01387
B1 0.00241 -0.00071 0.00103
B2 0.00146 -0.00018 0.00121
B3 -0.00640 -0.00074 -0.00056
B4 0.00464 -0.00039 -0.00816
B5 -0.00255 -0.00065 0.00437
Al1 0.00054 -0.00095 -0.00230
S1 0.00109 0.00312 -0.00238
S2 0.00011 0.00014 -0.00262
S3 -0.00177 -0.00076 -0.00450
S4 -0.00097 -0.00220 0.00669
S5 0.00224 0.00098 0.00068
S6 -0.00187 0.00017 0.00578
S7 -0.00096 -0.00135 -0.00071
S8 0.00182 -0.00333 -0.00100
Se1 0.01750 0.01617 -0.02693
Se2 -0.00253 -0.00059 0.00031
Se3 0.00218 0.00099 -0.00312
Se4 -0.01316 -0.00147 -0.02197
Se5 0.00254 -0.00152 0.00152
Se6 -0.00841 -0.01492 -0.00763
Ag1 0.00188 -0.00009 0.00041
Ag2 -0.00001 0.00028 -0.00175
Ag3 -0.01307 -0.01824 -0.00420
Ag4 0.00422 0.00059 0.00662
Ag5 0.00050 -0.00015 0.00090
Ag6 -0.00075 0.00260 -0.00114
Ag7 0.01048 0.01609 0.06259
Ag8 -0.00276 0.00093 -0.00305
Ag9 -0.00025 0.00362 0.00042
Ag10 0.00185 0.00256 -0.00052

Ag8 moved by 0.01500 0.00001 0.00001
B1 0.00122 -0.00053 0.00015
B2 0.00132 0.00081 0.00082
B3 -0.00118 -0.00017 0.00093
B4 -0.00166 0.00044 -0.00107
B5 -0.00337 0.00164 0.00019
Al1 0.00855 0.00053 0.00082
S1 -0.00078 0.00066 -0.00182
S2 -0.00018 0.00045 0.00219
S3 -0.00172 -0.00163 -0.00464
S4 0.00057 -0.00361 0.00238
S5 0.00142 0.00097 0.00169
S6 -0.00020 -0.00055 -0.00114
S7 -0.00067 -0.00171 -0.00024
S8 0.00143 -0.00158 0.00022
Se1 0.00128 0.00115 0.00060
Se2 -0.00293 -0.00021 0.00149
Se3 0.01487 0.00382 -0.02481
Se4 -0.00018 -0.00072 -0.00023
Se5 0.00193 0.00241 -0.00255
Se6 0.00232 -0.00592 0.00614
Ag1 0.00078 0.00023 -0.00035
Ag2 0.00095 -0.00231 -0.00058
Ag3 -0.00138 0.00024 0.00028
Ag4 0.00051 0.00051 0.00000
Ag5 -0.00082 0.00054 0.00114
Ag6 -0.00175 0.00374 -0.00001
Ag7 0.00036 0.00068 0.00108
Ag8 -0.02227 -0.00539 0.01458
Ag9 0.00109 0.00152 0.00225
Ag10 0.00050 0.00400 0.00049

Ag8 moved by -0.01500 -0.00001 -0.00001
B1 0.00177 -0.00053 0.00128
B2 0.00103 -0.00145 0.00253
B3 -0.00174 -0.00084 0.00051
B4 -0.00080 0.00130 -0.00306
B5 0.00386 -0.00098 0.00089
Al1 -0.00931 -0.00134 -0.00054
S1 -0.00199 0.00149 0.00030
S2 -0.00079 0.00046 0.00157
S3 -0.00103 -0.00031 -0.00558
S4 0.00107 -0.00026 0.00475
S5 0.00103 0.00126 0.00067
S6 0.00010 -0.00024 -0.00072
S7 -0.00073 -0.00033 -0.00132
S8 -0.00019 -0.00298 0.00056
Se1 -0.00089 -0.00149 -0.00124
Se2 -0.00208 -0.00052 0.00083
Se3 -0.01094 -0.00220 0.01777
Se4 -0.00022 -0.00194 0.00136
Se5 0.00357 -0.00417 0.00279
Se6 -0.00508 0.00311 -0.00635
Ag1 -0.00013 0.00054 -0.00049
Ag2 -0.00044 0.00152 0.00059
Ag3 -0.00124 0.00078 0.00089
Ag4 0.00010 0.00017 0.00048
Ag5 0.00161 -0.00060 0.00078
Ag6 0.00183 -0.00038 0.00054
Ag7 0.00009 0.00013 -0.00094
Ag8 0.01945 0.00806 -0.01724
Ag9 0.00010 0.00156 -0.00153
Ag10 0.00200 0.00020 -0.00007

Ag8 moved by 0.00343 0.01460 0.00002
B1 0.00169 -0.00089 0.00100
B2 0.00146 0.00128 0.00095
B3 -0.00148 -0.00086 0.00133
B4 -0.00080 0.00085 0.00122
B5 0.00247 0.00152 -0.00030
Al1 0.00230 -0.00269 0.00026
S1 -0.00198 0.00132 0.00023
S2 -0.00055 0.00072 0.00192
S3 -0.00203 -0.00077 -0.00477
S4 0.00053 -0.00560 0.00105
S5 0.00094 0.00071 0.00104
S6 -0.00019 0.00002 -0.00109
S7 -0.00113 -0.00148 -0.00033
S8 0.00070 -0.00219 0.00011
Se1 0.00146 0.00041 0.00014
Se2 -0.00229 -0.00021 0.00157
Se3 0.01426 0.00454 -0.01956
Se4 0.00045 -0.00056 0.00026
Se5 0.00103 -0.00011 0.00050
Se6 -0.00448 0.00706 -0.01727
Ag1 0.00014 0.00177 -0.00077
Ag2 -0.00076 0.00054 0.00010
Ag3 -0.00144 0.00032 0.00059
Ag4 -0.00116 0.00037 -0.00072
Ag5 -0.00026 -0.00048 -0.00045
Ag6 0.00126 0.01366 0.00071
Ag7 0.00012 -0.00045 0.00088
Ag8 -0.01281 -0.02420 0.03201
Ag9 0.00055 0.00196 -0.00097
Ag10 0.00199 0.00346 0.00035

Ag8 moved by -0.00343 -0.01460 -0.00002
B1 0.00129 -0.00017 0.00041
B2 0.00090 -0.00196 0.00239
B3 -0.00144 -0.00013 0.00010
B4 -0.00164 0.00088 -0.00523
B5 -0.00206 -0.00083 0.00138
Al1 -0.00302 0.00197 0.00002
S1 -0.00078 0.00081 -0.00175
S2 -0.00041 0.00019 0.00183
S3 -0.00065 -0.00120 -0.00545
S4 0.00110 0.00171 0.00598
S5 0.00150 0.00153 0.00131
S6 0.00010 -0.00082 -0.00078
S7 -0.00026 -0.00055 -0.00124
S8 0.00056 -0.00235 0.00066
Se1 -0.00104 -0.00068 -0.00076
Se2 -0.00272 -0.00051 0.00075
Se3 -0.01008 -0.00252 0.01183
Se4 -0.00084 -0.00210 0.00084
Se5 0.00452 -0.00167 -0.00025
Se6 0.00156 -0.00980 0.01637
Ag1 0.00051 -0.00102 -0.00009
Ag2 0.00121 -0.00130 -0.00008
Ag3 -0.00118 0.00069 0.00058
Ag4 0.00176 0.00032 0.00121
Ag5 0.00107 0.00041 0.00237
Ag6 -0.00124 -0.01135 -0.00019
Ag7 0.00033 0.00128 -0.00074
Ag8 0.00981 0.02730 -0.03328
Ag9 0.00063 0.00111 0.00166
Ag10 0.00051 0.00078 0.00014

Ag8 moved by 0.00218 0.00527 0.01387
B1 0.00114 -0.00037 -0.00016
B2 0.00079 -0.00015 -0.00032
B3 -0.00149 -0.00057 0.00194
B4 -0.00122 0.00121 0.00170
B5 -0.00345 0.00106 0.00281
Al1 -0.00092 -0.00144 -0.00458
S1 -0.00083 0.00083 -0.00125
S2 -0.00048 0.00088 0.00170
S3 -0.00172 -0.00132 -0.00361
S4 0.00074 -0.00488 0.00073
S5 0.00173 0.00126 0.00155
S6 -0.00020 0.00010 -0.00087
S7 -0.00107 -0.00107 -0.00025
S8 0.00182 -0.00114 -0.00037
Se1 0.00055 0.00053 0.00093
Se2 -0.00243 -0.00003 0.00052
Se3 -0.01711 -0.00376 0.02122
Se4 0.00076 -0.00109 -0.00076
Se5 0.00582 -0.00208 0.00130
Se6 0.00334 -0.01692 0.02399
Ag1 0.00122 -0.00041 -0.00093
Ag2 -0.00023 -0.00056 -0.00019
Ag3 -0.00122 0.00065 0.00114
Ag4 0.00108 0.00074 0.00130
Ag5 0.00176 0.00028 0.00184
Ag6 0.00009 0.00501 -0.00125
Ag7 0.00088 0.00147 0.00209
Ag8 0.00815 0.01881 -0.05229
Ag9 0.00047 0.00143 0.00043
Ag10 0.00203 0.00153 0.00162

Ag8 moved by -0.00218 -0.00527 -0.01387
B1 0.00184 -0.00070 0.00158
B2 0.00157 -0.00053 0.00368
B3 -0.00141 -0.00042 -0.00051
B4 -0.00124 0.00054 -0.00574
B5 0.00386 -0.00038 -0.00176
Al1 0.00022 0.00069 0.00485
S1 -0.00193 0.00130 -0.00029
S2 -0.00046 0.00004 0.00209
S3 -0.00096 -0.00066 -0.00661
S4 0.00090 0.00100 0.00634
S5 0.00071 0.00099 0.00080
S6 0.00012 -0.00091 -0.00101
S7 -0.00033 -0.00096 -0.00133
S8 -0.00057 -0.00340 0.00113
Se1 -0.00011 -0.00082 -0.00151
Se2 -0.00258 -0.00069 0.00180
Se3 0.02067 0.00521 -0.02862
Se4 -0.00114 -0.00158 0.00185
Se5 -0.00035 0.00030 -0.00111
Se6 -0.00632 0.01513 -0.02554
Ag1 -0.00057 0.00116 0.00010
Ag2 0.00071 -0.00021 0.00021
Ag3 -0.00140 0.00037 0.00002
Ag4 -0.00046 -0.00005 -0.00080
Ag5 -0.00093 -0.00036 0.00011
Ag6 -0.00001 -0.00175 0.00183
Ag7 -0.00044 -0.00067 -0.00197
Ag8 -0.01054 -0.01698 0.05133
Ag9 0.00070 0.00164 0.00026
Ag10 0.00046 0.00270 -0.00116

Ag9 moved by 0.01500 0.00001 0.00001
B1 -0.00061 -0.00055 0.00191
B2 0.00128 -0.00059 0.00202
B3 -0.00112 0.00554 -0.00007
B4 0.00219 -0.00046 -0.00291
B5 0.00010 -0.00162 -0.00316
Al1 -0.00303 -0.00041 -0.00075
S1 0.00504 0.00078 -0.00490
S2 -0.00230 -0.00008 0.00120
S3 -0.00097 -0.00033 -0.00512
S4 0.00135 -0.00247 0.00312
S5 0.00125 0.00140 0.00106
S6 0.00086 -0.00243 -0.00051
S7 -0.00053 -0.00109 -0.00142
S8 0.00156 -0.00256 -0.00089
Se1 0.00077 -0.00017 -0.00052
Se2 -0.00141 0.00837 0.00263
Se3 0.00217 0.00153 -0.00431
Se4 0.00374 -0.01502 0.00181
Se5 0.00638 -0.00403 0.01350
Se6 -0.00224 -0.00113 0.00073
Ag1 0.00037 0.00027 -0.00006
Ag2 -0.00112 0.00018 -0.00024
Ag3 -0.00104 -0.00061 0.00155
Ag4 0.00688 0.00074 0.01342
Ag5 0.00491 -0.00622 0.00060
Ag6 0.00040 0.00174 0.00009
Ag7 -0.00010 0.00015 0.00113
Ag8 -0.00121 0.00096 -0.00090
Ag9 -0.02896 0.01557 -0.01941
Ag10 0.00540 0.00253 0.00041

Ag9 moved by -0.01500 -0.00001 -0.00001
B1 0.00359 -0.00052 -0.00048
B2 0.00109 -0.00009 0.00134
B3 -0.00181 -0.00660 0.00150
B4 -0.00463 0.00213 -0.00113
B5 0.00038 0.00230 0.00428
Al1 0.00226 -0.00037 0.00094
S1 -0.00838 0.00117 0.00377
S2 0.00136 0.00100 0.00254
S3 -0.00170 -0.00164 -0.00510
S4 0.00029 -0.00143 0.00394
S5 0.00119 0.00084 0.00128
S6 -0.00095 0.00165 -0.00136
S7 -0.00087 -0.00093 -0.00015
S8 -0.00034 -0.00198 0.00170
Se1 -0.00031 -0.00011 -0.00007
Se2 -0.00362 -0.00904 -0.00034
Se3 0.00224 0.00036 -0.00369
Se4 -0.00403 0.01195 -0.00066
Se5 -0.00080 0.00238 -0.01351
Se6 -0.00051 -0.00163 -0.00107
Ag1 0.00028 0.00050 -0.00077
Ag2 0.00160 -0.00089 0.00032
Ag3 -0.00159 0.00163 -0.00037
Ag4 -0.00614 -0.00007 -0.01245
Ag5 -0.00430 0.00650 0.00129
Ag6 -0.00032 0.00160 0.00042
Ag7 0.00054 0.00066 -0.00099
Ag8 -0.00221 0.00128 -0.00062
Ag9 0.03029 -0.01232 0.01947
Ag10 -0.00260 0.00167 -0.00003

Ag9 moved by 0.00343 0.01460 0.00002
B1 -0.00298 -0.00017 0.00242
B2 0.00111 -0.00136 0.00172
B3 -0.00060 0.00322 -0.00120
B4 -0.00389 -0.00147 0.00306
B5 -0.00036 -0.00137 -0.00152
Al1 -0.00037 0.00027 -0.00206
S1 0.00222 0.00009 -0.00179
S2 0.00212 -0.00041 0.00112
S3 -0.00106 -0.00025 -0.00482
S4 -0.00037 -0.00104 0.00278
S5 0.00158 0.00153 0.00129
S6 0.00179 -0.00241 -0.00016
S7 -0.00027 -0.00046 -0.00154
S8 0.00084 -0.00260 0.00157
Se1 0.00009 0.00009 0.00035
Se2 0.00317 0.01543 0.00878
Se3 0.00238 0.00116 -0.00403
Se4 -0.00855 0.01389 -0.00424
Se5 -0.00001 0.00010 -0.01237
Se6 -0.00149 -0.00099 0.00083
Ag1 0.00075 0.00021 0.00024
Ag2 0.00074 0.00375 0.00856
Ag3 0.00103 0.00279 -0.00041
Ag4 0.00195 -0.00453 0.00255
Ag5 -0.00552 0.00513 0.00084
Ag6 -0.00057 0.00121 0.00019
Ag7 -0.00103 0.00004 -0.00156
Ag8 -0.00162 0.00152 -0.00106
Ag9 0.00709 -0.03453 -0.00067
Ag10 0.00186 0.00119 0.00114

Ag9 moved by -0.00343 -0.01460 -0.00002
B1 0.00594 -0.00087 -0.00098
B2 0.00125 0.00067 0.00164
B3 -0.00234 -0.00424 0.00265
B4 0.00143 0.00319 -0.00717
B5 0.00086 0.00204 0.00260
Al1 -0.00035 -0.00103 0.00225
S1 -0.00514 0.00206 0.00031
S2 -0.00307 0.00132 0.00265
S3 -0.00162 -0.00173 -0.00541
S4 0.00202 -0.00283 0.00433
S5 0.00086 0.00071 0.00104
S6 -0.00188 0.00163 -0.00170
S7 -0.00113 -0.00156 -0.00005
S8 0.00039 -0.00196 -0.00078
Se1 0.00037 -0.00037 -0.00093
Se2 -0.00779 -0.01534 -0.00578
Se3 0.00205 0.00075 -0.00401
Se4 0.00882 -0.01735 0.00562
Se5 0.00540 -0.00206 0.01257
Se6 -0.00126 -0.00177 -0.00117
Ag1 -0.00009 0.00056 -0.00107
Ag2 -0.00021 -0.00463 -0.00891
Ag3 -0.00365 -0.00175 0.00157
Ag4 -0.00141 0.00512 -0.00213
Ag5 0.00610 -0.00501 0.00105
Ag6 0.00065 0.00213 0.00032
Ag7 0.00147 0.00078 0.00172
Ag8 -0.00181 0.00074 -0.00045
Ag9 -0.00653 0.03781 0.00091
Ag10 0.00067 0.00300 -0.00069

Ag9 moved by 0.00218 0.00527 0.01387
B1 -0.00225 -0.00066 0.00320
B2 0.00162 -0.00021 0.00306
B3 -0.00153 -0.00167 -0.00040
B4 -0.00162 0.00107 -0.00187
B5 -0.00108 0.00038 0.00162
Al1 -0.00471 -0.00242 0.00161
S1 -0.00171 0.00259 -0.00071
S2 0.00034 0.00030 0.00237
S3 -0.00101 0.00023 -0.00553
S4 -0.00149 -0.00082 0.00475
S5 -0.00001 0.00036 0.00225
S6 0.00193 -0.00121 -0.00084
S7 -0.00039 -0.00092 -0.00200
S8 0.00082 -0.00236 0.00126
Se1 0.00096 -0.00042 -0.00151
Se2 -0.00066 0.01528 0.00489
Se3 0.00175 0.00124 -0.00363
Se4 0.00022 -0.00670 -0.00055
Se5 0.01082 -0.01120 0.01689
Se6 -0.00179 -0.00109 -0.00078
Ag1 0.00046 0.00054 0.00033
Ag2 -0.00146 0.01261 0.01485
Ag3 0.00073 0.00167 0.00039
Ag4 0.01396 -0.00175 0.01976
Ag5 0.00020 -0.00112 -0.00189
Ag6 0.00130 0.00256 0.00066
Ag7 -0.00012 -0.00060 -0.00022
Ag8 0.00009 -0.00040 -0.00043
Ag9 -0.01707 -0.00743 -0.05684
Ag10 0.00171 0.00218 -0.00067

Ag9 moved by -0.00218 -0.00527 -0.01387
B1 0.00524 -0.00035 -0.00175
B2 0.00075 -0.00047 0.00032
B3 -0.00139 0.00067 0.00184
B4 -0.00082 0.00068 -0.00225
B5 0.00153 0.00028 -0.00053
Al1 0.00398 0.00167 -0.00141
S1 -0.00105 -0.00047 -0.00082
S2 -0.00132 0.00062 0.00139
S3 -0.00168 -0.00222 -0.00472
S4 0.00319 -0.00309 0.00235
S5 0.00240 0.00186 0.00015
S6 -0.00204 0.00043 -0.00102
S7 -0.00100 -0.00111 0.00043
S8 0.00041 -0.00218 -0.00047
Se1 -0.00051 0.00014 0.00092
Se2 -0.00414 -0.01518 -0.00225
Se3 0.00266 0.00066 -0.00440
Se4 -0.00078 0.00423 0.00158
Se5 -0.00588 0.01016 -0.01754
Se6 -0.00099 -0.00167 0.00045
Ag1 0.00019 0.00023 -0.00116
Ag2 0.00207 -0.01433 -0.01617
Ag3 -0.00334 -0.00064 0.00079
Ag4 -0.01244 0.00228 -0.01805
Ag5 0.00065 0.00102 0.00379
Ag6 -0.00122 0.00079 -0.00015
Ag7 0.00057 0.00141 0.00038
Ag8 -0.00353 0.00265 -0.00108
Ag9 0.01764 0.00991 0.05827
Ag10 0.00083 0.00202 0.00111

Ag10 moved by 0.01500 0.00001 0.00001
B1 0.00242 -0.00187 -0.00033
B2 0.00075 0.00013 0.00150
B3 -0.00379 -0.00622 0.00071
B4 -0.00213 0.00611 -0.00156
B5 -0.00091 0.00523 0.00385
Al1 0.00126 -0.00211 0.00034
S1 0.00996 -0.00505 0.00710
S2 0.00051 -0.00229 0.00275
S3 -0.00136 -0.00109 -0.00506
S4 0.00223 0.00213 0.00692
S5 0.00028 -0.00014 -0.00004
S6 0.00018 0.00126 -0.00128
S7 -0.00072 -0.00081 -0.00061
S8 0.00031 -0.00229 0.00137
Se1 -0.00008 -0.00002 -0.00056
Se2 -0.00215 -0.00195 0.00026
Se3 0.00383 -0.00809 -0.00371
Se4 0.00208 0.00196 -0.00078
Se5 0.00413 -0.00106 -0.00043
Se6 -0.00097 -0.00154 -0.00106
Ag1 0.00034 0.00049 -0.00067
Ag2 0.00132 -0.00034 0.00063
Ag3 -0.00134 0.00147 -0.00033
Ag4 0.00021 -0.00002 0.00020
Ag5 0.00110 0.00081 0.00122
Ag6 0.00019 0.00094 -0.00204
Ag7 0.00020 0.00045 -0.00059
Ag8 -0.00248 0.00207 -0.00014
Ag9 0.00442 0.00122 0.00036
Ag10 -0.01979 0.01062 -0.00800

Ag10 moved by -0.01500 -0.00001 -0.00001
B1 0.00054 0.00083 0.00178
B2 0.00161 -0.00082 0.00186
B3 0.00092 0.00526 0.00076
B4 -0.00040 -0.00446 -0.00267
B5 0.00142 -0.00455 -0.00277
Al1 -0.00194 0.00138 -0.00013
S1 -0.01212 0.00680 -0.00794
S2 -0.00149 0.00325 0.00100
S3 -0.00132 -0.00087 -0.00517
S4 -0.00050 -0.00608 0.00020
S5 0.00215 0.00239 0.00240
S6 -0.00028 -0.00207 -0.00058
S7 -0.00067 -0.00122 -0.00097
S8 0.00094 -0.00227 -0.00057
Se1 0.00054 -0.00026 -0.00003
Se2 -0.00286 0.00125 0.00208
Se3 0.00070 0.00970 -0.00427
Se4 -0.00243 -0.00471 0.00193
Se5 0.00132 -0.00066 0.00059
Se6 -0.00178 -0.00123 0.00071
Ag1 0.00032 0.00027 -0.00016
Ag2 -0.00082 -0.00045 -0.00063
Ag3 -0.00128 -0.00047 0.00152
Ag4 0.00037 0.00071 0.00033
Ag5 -0.00025 -0.00078 0.00072
Ag6 -0.00014 0.00241 0.00250
Ag7 0.00025 0.00037 0.00073
Ag8 -0.00097 0.00020 -0.00137
Ag9 -0.00358 0.00186 0.00042
Ag10 0.02177 -0.00578 0.00773

Ag10 moved by 0.00343 0.01460 0.00002
B1 0.00116 -0.00031 0.00094
B2 0.00122 -0.00074 0.00103
B3 -0.00291 0.00118 0.00145
B4 -0.00611 0.01261 -0.00975
B5 0.00058 -0.00012 0.00000
Al1 -0.00373 -0.00132 -0.00357
S1 -0.00439 0.00033 -0.00316
S2 -0.00226 0.00640 0.00044
S3 -0.00043 -0.00153 -0.00398
S4 0.00525 0.00479 0.01890
S5 0.00122 0.00156 0.00141
S6 -0.00011 -0.00031 -0.00084
S7 -0.00045 -0.00106 -0.00068
S8 0.00113 -0.00181 0.00148
Se1 0.00028 0.00070 0.00046
Se2 -0.00316 -0.00053 0.00160
Se3 -0.00993 0.06046 -0.02188
Se4 0.00899 0.00610 -0.00389
Se5 0.00381 0.00014 -0.00060
Se6 -0.00166 -0.00119 -0.00052
Ag1 0.00041 0.00015 -0.00020
Ag2 0.00225 -0.00040 0.00057
Ag3 -0.00099 0.00142 0.00060
Ag4 0.00054 -0.00008 -0.00023
Ag5 0.00294 0.00069 0.00201
Ag6 -0.00090 -0.00074 0.00036
Ag7 0.00024 0.00081 -0.00071
Ag8 -0.00004 0.00225 -0.00187
Ag9 0.00189 0.00047 0.00074
Ag10 0.00521 -0.08992 0.01986

Ag10 moved by -0.00343 -0.01460 -0.00002
B1 0.00181 -0.00076 0.00050
B2 0.00114 0.00008 0.00234
B3 0.00001 -0.00222 0.00000
B4 0.00350 -0.01276 0.00557
B5 -0.00012 0.00082 0.00110
Al1 0.00299 0.00056 0.00379
S1 0.00155 0.00185 0.00155
S2 0.00134 -0.00568 0.00333
S3 -0.00225 -0.00044 -0.00626
S4 -0.00379 -0.00923 -0.01248
S5 0.00120 0.00066 0.00093
S6 0.00002 -0.00046 -0.00104
S7 -0.00094 -0.00096 -0.00089
S8 0.00014 -0.00274 -0.00067
Se1 0.00019 -0.00099 -0.00105
Se2 -0.00184 -0.00022 0.00073
Se3 0.01353 -0.05537 0.01254
Se4 -0.00969 -0.00907 0.00523
Se5 0.00170 -0.00188 0.00080
Se6 -0.00109 -0.00159 0.00017
Ag1 0.00024 0.00062 -0.00063
Ag2 -0.00178 -0.00039 -0.00057
Ag3 -0.00162 -0.00040 0.00059
Ag4 0.00004 0.00077 0.00076
Ag5 -0.00199 -0.00063 -0.00006
Ag6 0.00097 0.00411 0.00014
Ag7 0.00022 -0.00001 0.00087
Ag8 -0.00340 0.00001 0.00035
Ag9 -0.00077 0.00263 -0.00004
Ag10 -0.00130 0.09367 -0.01759

Ag10 moved by 0.00218 0.00527 0.01387
B1 0.00162 -0.00122 0.00169
B2 0.00147 0.00079 0.00239
B3 -0.00303 -0.00610 0.00159
B4 -0.00287 0.00912 -0.01361
B5 -0.00047 0.00256 0.00332
Al1 -0.00061 -0.00217 0.00131
S1 0.00905 -0.00256 0.00823
S2 -0.00069 0.00269 0.00304
S3 -0.00115 -0.00152 -0.00541
S4 0.00370 0.00432 0.01675
S5 0.00071 0.00014 -0.00068
S6 0.00021 0.00080 -0.00172
S7 -0.00045 -0.00125 -0.00100
S8 0.00115 -0.00212 0.00113
Se1 0.00071 -0.00011 -0.00009
Se2 -0.00293 0.00045 0.00123
Se3 -0.00102 0.00348 -0.00698
Se4 0.00060 -0.00032 0.00006
Se5 0.00237 -0.00104 0.00019
Se6 -0.00120 -0.00147 -0.00122
Ag1 0.00042 0.00038 0.00004
Ag2 0.00288 -0.00026 0.00020
Ag3 -0.00123 0.00071 0.00085
Ag4 0.00057 0.00050 0.00003
Ag5 0.00065 0.00032 0.00044
Ag6 -0.00480 0.00045 0.00981
Ag7 0.00020 -0.00002 0.00070
Ag8 -0.00090 0.00163 0.00021
Ag9 0.00152 0.00194 -0.00075
Ag10 -0.00645 -0.01012 -0.02176

Ag10 moved by -0.00218 -0.00527 -0.01387
B1 0.00134 0.00015 -0.00024
B2 0.00090 -0.00147 0.00098
B3 0.00012 0.00512 -0.00014
B4 0.00034 -0.00777 0.00954
B5 0.00101 -0.00196 -0.00225
Al1 -0.00014 0.00143 -0.00108
S1 -0.01129 0.00448 -0.00924
S2 -0.00030 -0.00172 0.00070
S3 -0.00152 -0.00044 -0.00482
S4 -0.00229 -0.00905 -0.01024
S5 0.00173 0.00212 0.00304
S6 -0.00030 -0.00160 -0.00015
S7 -0.00095 -0.00077 -0.00057
S8 0.00012 -0.00243 -0.00033
Se1 -0.00026 -0.00015 -0.00050
Se2 -0.00206 -0.00118 0.00108
Se3 0.00548 -0.00209 -0.00097
Se4 -0.00096 -0.00236 0.00107
Se5 0.00310 -0.00069 0.00004
Se6 -0.00154 -0.00131 0.00092
Ag1 0.00024 0.00039 -0.00086
Ag2 -0.00242 -0.00053 -0.00018
Ag3 -0.00138 0.00034 0.00032
Ag4 -0.00002 0.00018 0.00049
Ag5 0.00019 -0.00035 0.00147
Ag6 0.00519 0.00298 -0.00999
Ag7 0.00025 0.00084 -0.00055
Ag8 -0.00254 0.00063 -0.00173
Ag9 -0.00036 0.00112 0.00144
Ag10 0.00832 0.01610 0.02276
```

### The stretched cell

Its vectors, as rows in Å, are:

```
 7.4711  -0.0045  -0.0102
 1.8931   8.0640   0.0107
 1.5391   3.7680   9.9263
```

It returned this stress in GPa, positive in tension:

```
 0.5194  -0.0004   0.0030
-0.0004   0.5224  -0.0019
 0.0030  -0.0019   0.5247
```

So its pressure is -0.5229 GPa from the relaxed cell's 0.0007, at a volume +1.20% from it. The largest force left on an atom is 5.1 meV/Å. Its displaced cells returned these forces in eV/Å, with the shifts in Å:

```
at rest
B1 0.00148 -0.00056 0.00063
B2 0.00109 -0.00049 0.00153
B3 -0.00148 -0.00042 0.00060
B4 -0.00113 0.00078 -0.00198
B5 0.00029 0.00034 0.00047
Al1 -0.00026 -0.00054 0.00014
S1 -0.00119 0.00111 -0.00080
S2 -0.00037 0.00048 0.00173
S3 -0.00149 -0.00093 -0.00480
S4 0.00088 -0.00200 0.00317
S5 0.00126 0.00116 0.00122
S6 0.00010 -0.00036 -0.00079
S7 -0.00077 -0.00097 -0.00065
S8 0.00057 -0.00225 0.00056
Se1 0.00010 -0.00013 -0.00030
Se2 -0.00262 -0.00042 0.00089
Se3 0.00201 0.00102 -0.00400
Se4 -0.00027 -0.00125 0.00051
Se5 0.00221 -0.00026 -0.00019
Se6 -0.00141 -0.00133 -0.00006
Ag1 0.00045 0.00036 -0.00044
Ag2 0.00016 -0.00042 0.00001
Ag3 -0.00117 0.00062 0.00062
Ag4 0.00047 0.00038 0.00005
Ag5 0.00022 -0.00010 0.00067
Ag6 -0.00004 0.00139 0.00027
Ag7 0.00026 0.00045 0.00008
Ag8 -0.00092 0.00063 -0.00016
Ag9 0.00053 0.00149 0.00043
Ag10 0.00104 0.00221 0.00061

B1 moved by 0.01500 -0.00001 -0.00002
B1 -0.21904 -0.01361 -0.00540
B2 0.00476 -0.00799 -0.00252
B3 0.00353 -0.00297 -0.00167
B4 0.00140 0.00061 -0.00163
B5 -0.00380 0.01720 -0.00955
Al1 -0.00040 -0.00083 -0.00063
S1 -0.00581 -0.00371 0.00141
S2 0.00007 0.00007 -0.00064
S3 -0.00305 0.00020 -0.00466
S4 0.00092 -0.00180 0.00247
S5 0.00513 0.00124 0.00464
S6 0.02195 0.01028 0.00497
S7 0.02423 0.00010 0.01777
S8 0.10419 0.02357 0.02852
Se1 -0.00035 0.00031 0.00034
Se2 0.05928 -0.01126 -0.04205
Se3 0.00024 0.00061 -0.00439
Se4 -0.00183 0.00044 0.00075
Se5 0.00208 0.00028 0.00197
Se6 -0.00294 -0.00433 0.00065
Ag1 0.00451 -0.00054 0.00328
Ag2 0.00038 -0.00046 -0.00019
Ag3 0.00584 -0.00124 0.00070
Ag4 0.00163 -0.00455 0.00131
Ag5 -0.00183 -0.00169 0.00569
Ag6 -0.00114 0.00256 0.00033
Ag7 0.00109 -0.00233 0.00006
Ag8 -0.00131 0.00091 -0.00066
Ag9 -0.00169 -0.00275 -0.00183
Ag10 0.00197 0.00166 0.00095

B1 moved by -0.01500 0.00001 0.00002
B1 0.22861 0.01925 0.01380
B2 -0.00248 0.00704 0.00569
B3 -0.00643 0.00220 0.00297
B4 -0.00364 0.00094 -0.00235
B5 0.00422 -0.01667 0.01048
Al1 -0.00010 -0.00022 0.00093
S1 0.00344 0.00605 -0.00306
S2 -0.00081 0.00088 0.00409
S3 0.00007 -0.00214 -0.00494
S4 0.00083 -0.00219 0.00386
S5 -0.00262 0.00107 -0.00222
S6 -0.02196 -0.01213 -0.00683
S7 -0.02628 -0.00211 -0.01951
S8 -0.11179 -0.03229 -0.03045
Se1 0.00054 -0.00060 -0.00097
Se2 -0.06179 0.00911 0.04053
Se3 0.00383 0.00144 -0.00367
Se4 0.00128 -0.00294 0.00029
Se5 0.00235 -0.00080 -0.00233
Se6 0.00015 0.00168 -0.00076
Ag1 -0.00356 0.00126 -0.00415
Ag2 -0.00008 -0.00038 0.00018
Ag3 -0.00810 0.00239 0.00043
Ag4 -0.00067 0.00530 -0.00123
Ag5 0.00223 0.00151 -0.00443
Ag6 0.00106 0.00023 0.00024
Ag7 -0.00063 0.00328 0.00009
Ag8 -0.00055 0.00036 0.00035
Ag9 0.00275 0.00571 0.00268
Ag10 0.00012 0.00275 0.00029

B1 moved by 0.00343 0.01460 0.00002
B1 -0.06345 -0.23544 -0.01865
B2 -0.00243 0.00080 -0.01377
B3 -0.00433 0.01103 -0.02195
B4 -0.00212 0.00319 -0.00306
B5 0.00933 0.01250 0.00336
Al1 -0.00006 -0.00134 0.00061
S1 -0.00234 -0.00588 0.00300
S2 0.00174 0.00072 0.00585
S3 -0.00226 0.00273 -0.00559
S4 0.00120 -0.00313 0.00419
S5 0.00214 -0.00030 0.00117
S6 0.01374 0.11154 0.02442
S7 0.00652 0.03067 0.00580
S8 0.04476 0.04622 0.00699
Se1 0.00014 -0.00010 -0.00054
Se2 -0.00186 0.02516 0.00869
Se3 0.00163 0.00092 -0.00514
Se4 -0.00011 0.00031 0.00095
Se5 0.00300 0.00134 0.00157
Se6 -0.00080 -0.00339 -0.00060
Ag1 -0.00051 0.00027 -0.00055
Ag2 -0.00007 -0.00017 -0.00093
Ag3 0.00313 -0.00476 -0.00088
Ag4 -0.00225 0.00296 0.00127
Ag5 0.00024 -0.00194 0.00409
Ag6 0.00087 0.00050 -0.00017
Ag7 -0.00488 0.00183 0.00042
Ag8 -0.00101 0.00032 -0.00001
Ag9 0.00006 0.00083 -0.00048
Ag10 -0.00003 0.00261 -0.00007

B1 moved by -0.00343 -0.01460 -0.00002
B1 0.07110 0.22312 0.02016
B2 0.00465 -0.00180 0.01697
B3 0.00143 -0.01142 0.02313
B4 -0.00012 -0.00162 -0.00093
B5 -0.00910 -0.01200 -0.00248
Al1 -0.00047 0.00028 -0.00032
S1 -0.00003 0.00813 -0.00470
S2 -0.00251 0.00019 -0.00238
S3 -0.00070 -0.00464 -0.00398
S4 0.00055 -0.00086 0.00216
S5 0.00038 0.00246 0.00131
S6 -0.01360 -0.10097 -0.02514
S7 -0.00825 -0.03220 -0.00764
S8 -0.04716 -0.05171 -0.00696
Se1 0.00006 -0.00018 -0.00009
Se2 -0.00403 -0.02552 -0.00645
Se3 0.00240 0.00113 -0.00286
Se4 -0.00044 -0.00282 0.00010
Se5 0.00143 -0.00185 -0.00196
Se6 -0.00201 0.00068 0.00050
Ag1 0.00137 0.00044 -0.00034
Ag2 0.00037 -0.00066 0.00093
Ag3 -0.00546 0.00600 0.00210
Ag4 0.00322 -0.00221 -0.00114
Ag5 0.00021 0.00175 -0.00274
Ag6 -0.00093 0.00227 0.00071
Ag7 0.00536 -0.00090 -0.00026
Ag8 -0.00083 0.00094 -0.00032
Ag9 0.00100 0.00215 0.00131
Ag10 0.00212 0.00180 0.00131

B1 moved by 0.00215 0.00527 0.01388
B1 -0.04642 -0.09892 -0.21838
B2 -0.00203 -0.02217 -0.00792
B3 -0.00536 -0.01106 -0.01304
B4 -0.00127 0.00119 -0.00017
B5 -0.00358 0.01414 -0.00159
Al1 0.00142 -0.00389 0.00073
S1 0.00010 -0.00442 0.00465
S2 -0.00063 0.00077 0.00273
S3 -0.00311 0.00923 -0.00855
S4 0.00115 -0.00216 0.00145
S5 0.00474 0.00496 0.00726
S6 0.01142 0.06012 0.04120
S7 0.01773 0.00764 0.09909
S8 0.05268 0.01929 0.02672
Se1 -0.00085 -0.00057 -0.00008
Se2 -0.03532 0.02204 0.05912
Se3 0.00083 0.00176 -0.00518
Se4 0.00048 -0.00171 -0.00024
Se5 0.00199 -0.00005 -0.00095
Se6 -0.00260 -0.00631 0.00487
Ag1 0.00634 -0.00013 -0.00253
Ag2 0.00155 -0.00012 0.00161
Ag3 -0.00057 -0.00519 -0.00038
Ag4 0.00082 0.00468 -0.00243
Ag5 0.00380 -0.00003 0.00744
Ag6 -0.00199 0.00347 0.00299
Ag7 -0.00108 0.00143 -0.00041
Ag8 -0.00145 0.00095 -0.00104
Ag9 0.00137 0.00232 0.00179
Ag10 -0.00019 0.00273 0.00123

B1 moved by -0.00215 -0.00527 -0.01388
B1 0.04775 0.10035 0.21385
B2 0.00422 0.02115 0.01097
B3 0.00240 0.01007 0.01426
B4 -0.00097 0.00035 -0.00382
B5 0.00405 -0.01350 0.00236
Al1 -0.00196 0.00285 -0.00044
S1 -0.00245 0.00664 -0.00625
S2 -0.00016 0.00023 0.00066
S3 0.00016 -0.01116 -0.00106
S4 0.00058 -0.00183 0.00490
S5 -0.00220 -0.00262 -0.00480
S6 -0.01119 -0.05954 -0.04289
S7 -0.01778 -0.01129 -0.09241
S8 -0.05404 -0.02485 -0.02540
Se1 0.00105 0.00029 -0.00056
Se2 0.03263 -0.02381 -0.05930
Se3 0.00321 0.00030 -0.00284
Se4 -0.00104 -0.00079 0.00128
Se5 0.00243 -0.00043 0.00059
Se6 -0.00022 0.00374 -0.00505
Ag1 -0.00541 0.00082 0.00169
Ag2 -0.00124 -0.00072 -0.00162
Ag3 -0.00172 0.00645 0.00157
Ag4 0.00009 -0.00395 0.00257
Ag5 -0.00341 -0.00016 -0.00621
Ag6 0.00196 -0.00071 -0.00242
Ag7 0.00164 -0.00055 0.00057
Ag8 -0.00039 0.00031 0.00073
Ag9 -0.00027 0.00066 -0.00095
Ag10 0.00228 0.00167 0.00000

B2 moved by 0.01500 -0.00001 -0.00002
B1 0.00515 -0.00498 -0.00152
B2 -0.13365 -0.01890 -0.12002
B3 -0.00165 -0.00041 0.00162
B4 -0.00267 0.00089 -0.00147
B5 0.00871 0.00899 0.01055
Al1 0.00389 -0.00953 -0.00005
S1 -0.00012 -0.00001 0.00123
S2 -0.00023 -0.00004 0.00030
S3 0.04525 -0.01596 0.06678
S4 0.00215 -0.00200 0.00243
S5 0.04855 0.02709 0.03658
S6 0.00018 -0.00040 0.00073
S7 0.02310 0.00860 0.00169
S8 -0.00108 -0.00150 0.00021
Se1 0.00189 0.00070 0.00052
Se2 -0.00244 0.00142 -0.00058
Se3 0.00124 0.00045 -0.00406
Se4 0.00067 -0.00112 -0.00031
Se5 0.00233 0.00144 -0.00060
Se6 0.00073 -0.00160 -0.00087
Ag1 -0.00082 0.00058 -0.00102
Ag2 0.00225 0.00171 0.00243
Ag3 -0.00117 0.00041 0.00053
Ag4 -0.00282 -0.00152 0.00187
Ag5 0.00024 -0.00030 0.00131
Ag6 -0.00071 0.00090 0.00067
Ag7 0.00038 0.00059 -0.00030
Ag8 -0.00059 0.00080 -0.00065
Ag9 0.00062 0.00141 0.00098
Ag10 0.00063 0.00230 0.00100

B2 moved by -0.01500 0.00001 0.00002
B1 -0.00210 0.00394 0.00291
B2 0.13630 0.02043 0.12196
B3 -0.00131 -0.00040 -0.00042
B4 0.00044 0.00065 -0.00247
B5 -0.00805 -0.00836 -0.00983
Al1 -0.00444 0.00857 0.00039
S1 -0.00234 0.00225 -0.00293
S2 -0.00052 0.00100 0.00314
S3 -0.04893 0.01353 -0.07487
S4 -0.00040 -0.00200 0.00388
S5 -0.04541 -0.02529 -0.03465
S6 0.00002 -0.00031 -0.00238
S7 -0.02502 -0.01196 -0.00283
S8 0.00220 -0.00299 0.00089
Se1 -0.00168 -0.00100 -0.00116
Se2 -0.00280 -0.00228 0.00235
Se3 0.00283 0.00156 -0.00393
Se4 -0.00120 -0.00136 0.00134
Se5 0.00211 -0.00194 0.00022
Se6 -0.00353 -0.00108 0.00078
Ag1 0.00157 0.00005 0.00017
Ag2 -0.00196 -0.00256 -0.00238
Ag3 -0.00116 0.00081 0.00069
Ag4 0.00370 0.00230 -0.00168
Ag5 0.00020 0.00010 0.00002
Ag6 0.00067 0.00189 -0.00015
Ag7 0.00013 0.00030 0.00045
Ag8 -0.00124 0.00046 0.00035
Ag9 0.00043 0.00157 -0.00011
Ag10 0.00148 0.00211 0.00024

B2 moved by 0.00343 0.01460 0.00002
B1 -0.00507 0.00163 -0.02283
B2 -0.04778 -0.38600 -0.04096
B3 -0.00247 0.00113 -0.00318
B4 -0.00113 0.00053 -0.00064
B5 0.01506 -0.01411 0.00752
Al1 -0.00269 0.00368 -0.00674
S1 -0.00586 -0.00064 -0.00502
S2 -0.00023 -0.00016 0.00254
S3 -0.00685 0.04813 -0.02846
S4 0.00268 -0.00051 0.00202
S5 0.04483 0.13838 0.10013
S6 0.00230 -0.00011 0.00381
S7 0.00786 0.20502 -0.02160
S8 0.00279 0.00107 0.00250
Se1 0.00054 -0.00491 -0.00119
Se2 -0.00269 0.00281 0.00525
Se3 -0.00005 0.00116 -0.00532
Se4 0.00052 -0.00122 -0.00081
Se5 0.00195 -0.00107 -0.00083
Se6 -0.00537 -0.00025 -0.00106
Ag1 0.00904 -0.00061 -0.00089
Ag2 -0.00037 -0.00435 0.00457
Ag3 -0.00099 0.00115 0.00029
Ag4 -0.00457 -0.00210 0.00313
Ag5 0.00042 0.00024 0.00054
Ag6 -0.00326 0.00523 0.00539
Ag7 -0.00033 0.00164 -0.00050
Ag8 0.00003 0.00206 -0.00071
Ag9 0.00027 0.00049 0.00105
Ag10 0.00141 0.00167 0.00198

B2 moved by -0.00343 -0.01460 -0.00002
B1 0.00799 -0.00241 0.02383
B2 0.05315 0.37153 0.05596
B3 -0.00051 -0.00194 0.00435
B4 -0.00111 0.00101 -0.00332
B5 -0.01470 0.01471 -0.00662
Al1 0.00222 -0.00460 0.00706
S1 0.00348 0.00291 0.00339
S2 -0.00051 0.00113 0.00093
S3 0.00350 -0.04928 0.01792
S4 -0.00092 -0.00347 0.00429
S5 -0.04487 -0.14101 -0.10543
S6 -0.00210 -0.00054 -0.00547
S7 -0.00972 -0.18966 0.01711
S8 -0.00152 -0.00562 -0.00123
Se1 -0.00035 0.00459 0.00055
Se2 -0.00259 -0.00368 -0.00334
Se3 0.00412 0.00084 -0.00264
Se4 -0.00105 -0.00128 0.00184
Se5 0.00246 0.00052 0.00044
Se6 0.00258 -0.00242 0.00094
Ag1 -0.00809 0.00131 0.00003
Ag2 0.00072 0.00351 -0.00452
Ag3 -0.00135 0.00010 0.00094
Ag4 0.00552 0.00288 -0.00304
Ag5 0.00001 -0.00044 0.00077
Ag6 0.00319 -0.00240 -0.00484
Ag7 0.00085 -0.00073 0.00066
Ag8 -0.00186 -0.00079 0.00040
Ag9 0.00079 0.00247 -0.00018
Ag10 0.00069 0.00274 -0.00076

B2 moved by 0.00215 0.00527 0.01388
B1 -0.00448 -0.01379 -0.01162
B2 -0.13722 -0.14878 -0.36341
B3 -0.00097 -0.00105 0.00093
B4 -0.00343 -0.00004 0.00166
B5 0.01917 -0.00816 0.02112
Al1 0.00072 -0.02302 -0.00171
S1 -0.00134 -0.00026 -0.00054
S2 -0.00117 0.00016 -0.00002
S3 0.06311 -0.02250 0.17817
S4 0.00091 -0.00236 0.00016
S5 0.06079 0.13503 0.13431
S6 0.00215 -0.00274 0.00503
S7 0.00924 0.06263 0.03259
S8 -0.00079 0.00204 -0.00118
Se1 -0.00050 0.00217 0.00208
Se2 -0.00193 0.00186 0.00138
Se3 -0.00203 0.00495 -0.00796
Se4 0.00142 -0.00118 -0.00200
Se5 0.00323 0.00310 0.00010
Se6 -0.00839 0.00122 -0.00027
Ag1 0.00322 -0.00008 -0.00261
Ag2 0.00404 0.00420 0.00403
Ag3 -0.00084 0.00036 0.00079
Ag4 -0.00741 -0.00024 0.00568
Ag5 0.00108 -0.00024 0.00221
Ag6 -0.00019 0.00213 -0.00097
Ag7 0.00077 0.00134 0.00001
Ag8 -0.00098 0.00069 -0.00200
Ag9 0.00077 0.00111 0.00203
Ag10 0.00105 0.00143 0.00202

B2 moved by -0.00215 -0.00527 -0.01388
B1 0.00741 0.01271 0.01278
B2 0.14063 0.16526 0.36766
B3 -0.00199 0.00022 0.00026
B4 0.00119 0.00161 -0.00564
B5 -0.01894 0.00871 -0.02059
Al1 -0.00116 0.02181 0.00209
S1 -0.00109 0.00252 -0.00116
S2 0.00043 0.00079 0.00346
S3 -0.06151 0.01587 -0.17770
S4 0.00085 -0.00164 0.00619
S5 -0.06400 -0.14439 -0.14235
S6 -0.00194 0.00202 -0.00660
S7 -0.01080 -0.06548 -0.03421
S8 0.00196 -0.00658 0.00230
Se1 0.00068 -0.00235 -0.00268
Se2 -0.00334 -0.00270 0.00039
Se3 0.00609 -0.00293 -0.00002
Se4 -0.00197 -0.00131 0.00305
Se5 0.00119 -0.00359 -0.00051
Se6 0.00570 -0.00392 0.00018
Ag1 -0.00237 0.00082 0.00173
Ag2 -0.00364 -0.00499 -0.00396
Ag3 -0.00151 0.00088 0.00045
Ag4 0.00843 0.00103 -0.00562
Ag5 -0.00065 0.00004 -0.00087
Ag6 0.00013 0.00064 0.00147
Ag7 -0.00026 -0.00045 0.00016
Ag8 -0.00087 0.00056 0.00169
Ag9 0.00029 0.00187 -0.00115
Ag10 0.00105 0.00298 -0.00080

B3 moved by 0.01500 -0.00001 -0.00002
B1 0.00646 -0.00454 -0.00268
B2 0.00094 -0.00144 0.00250
B3 -0.09097 -0.01329 -0.07260
B4 0.00041 0.00635 0.01242
B5 0.00576 0.00156 0.00487
Al1 -0.00061 -0.00080 -0.00036
S1 0.02342 0.01359 0.00051
S2 0.03375 0.00648 0.02177
S3 -0.00126 -0.00031 -0.00662
S4 0.00366 -0.00479 0.00430
S5 0.00109 0.00165 0.00101
S6 0.02292 -0.01028 0.03407
S7 -0.00078 0.00053 -0.00128
S8 -0.00215 -0.00126 0.00050
Se1 0.00157 -0.00134 0.00058
Se2 -0.00224 -0.00173 0.00105
Se3 0.00266 0.00060 -0.00270
Se4 0.00255 -0.00019 -0.00050
Se5 0.00219 -0.00057 -0.00052
Se6 -0.00080 -0.00250 -0.00186
Ag1 0.00055 0.00072 -0.00047
Ag2 -0.00020 -0.00050 0.00017
Ag3 -0.00066 0.00177 0.00089
Ag4 0.00072 -0.00034 -0.00048
Ag5 0.00080 0.00140 0.00071
Ag6 -0.00043 0.00146 0.00021
Ag7 -0.00835 0.00355 0.00532
Ag8 -0.00063 0.00049 -0.00021
Ag9 0.00081 0.00220 0.00007
Ag10 -0.00118 0.00151 -0.00063

B3 moved by -0.01500 0.00001 0.00002
B1 -0.00350 0.00366 0.00408
B2 0.00127 0.00049 0.00061
B3 0.08770 0.01288 0.07423
B4 -0.00240 -0.00492 -0.01653
B5 -0.00519 -0.00086 -0.00417
Al1 0.00006 -0.00024 0.00068
S1 -0.02592 -0.01224 -0.00188
S2 -0.03388 -0.00541 -0.01798
S3 -0.00172 -0.00158 -0.00298
S4 -0.00201 0.00086 0.00202
S5 0.00144 0.00066 0.00143
S6 -0.02336 0.00969 -0.03635
S7 -0.00077 -0.00258 -0.00002
S8 0.00332 -0.00315 0.00067
Se1 -0.00137 0.00111 -0.00124
Se2 -0.00299 0.00089 0.00069
Se3 0.00135 0.00146 -0.00532
Se4 -0.00306 -0.00236 0.00166
Se5 0.00225 0.00003 0.00013
Se6 -0.00204 -0.00019 0.00173
Ag1 0.00032 0.00000 -0.00041
Ag2 0.00052 -0.00033 -0.00017
Ag3 -0.00166 -0.00060 0.00036
Ag4 0.00020 0.00115 0.00061
Ag5 -0.00034 -0.00155 0.00063
Ag6 0.00037 0.00133 0.00032
Ag7 0.00908 -0.00275 -0.00538
Ag8 -0.00120 0.00077 -0.00010
Ag9 0.00019 0.00084 0.00081
Ag10 0.00330 0.00294 0.00184

B3 moved by 0.00343 0.01460 0.00002
B1 0.00010 0.01020 -0.01530
B2 0.00105 0.00084 0.00051
B3 -0.03610 -0.32971 0.01681
B4 0.00723 -0.01189 -0.00488
B5 0.00430 0.01130 0.01668
Al1 0.00009 -0.00092 -0.00127
S1 0.02408 0.17544 -0.02108
S2 0.01265 0.07016 0.07470
S3 -0.00186 -0.00091 -0.00691
S4 -0.00400 0.00051 0.00032
S5 0.00032 -0.00153 -0.00037
S6 -0.01022 0.06485 -0.04784
S7 -0.00040 0.00430 -0.00143
S8 -0.00096 -0.00666 0.00032
Se1 -0.00032 0.00034 0.00077
Se2 -0.00225 -0.00300 -0.00013
Se3 0.00283 0.00165 -0.00281
Se4 -0.00203 0.00244 0.00105
Se5 0.00054 -0.00037 0.00220
Se6 -0.00011 -0.00143 -0.00397
Ag1 0.00031 0.00104 -0.00044
Ag2 0.00107 -0.00077 -0.00034
Ag3 -0.00143 0.00098 0.00092
Ag4 0.00004 0.00056 -0.00048
Ag5 0.00138 0.00293 0.00111
Ag6 -0.00024 0.00131 -0.00050
Ag7 0.00268 -0.00086 0.00143
Ag8 -0.00046 0.00001 -0.00013
Ag9 0.00660 0.00392 -0.00265
Ag10 -0.00489 0.00528 -0.00628

B3 moved by -0.00343 -0.01460 -0.00002
B1 0.00289 -0.01153 0.01671
B2 0.00114 -0.00179 0.00258
B3 0.03078 0.31204 -0.01293
B4 -0.00960 0.01330 0.00102
B5 -0.00363 -0.01013 -0.01563
Al1 -0.00060 -0.00019 0.00153
S1 -0.02456 -0.15707 0.01765
S2 -0.01354 -0.06929 -0.07398
S3 -0.00112 -0.00095 -0.00270
S4 0.00580 -0.00449 0.00601
S5 0.00217 0.00377 0.00274
S6 0.01094 -0.06507 0.04792
S7 -0.00114 -0.00627 0.00012
S8 0.00215 0.00233 0.00091
Se1 0.00050 -0.00060 -0.00131
Se2 -0.00298 0.00210 0.00191
Se3 0.00120 0.00042 -0.00518
Se4 0.00151 -0.00489 -0.00003
Se5 0.00386 -0.00014 -0.00256
Se6 -0.00267 -0.00125 0.00375
Ag1 0.00059 -0.00030 -0.00043
Ag2 -0.00076 -0.00007 0.00035
Ag3 -0.00090 0.00025 0.00033
Ag4 0.00091 0.00021 0.00057
Ag5 -0.00096 -0.00319 0.00019
Ag6 0.00016 0.00149 0.00102
Ag7 -0.00219 0.00177 -0.00129
Ag8 -0.00137 0.00124 -0.00019
Ag9 -0.00549 -0.00089 0.00349
Ag10 0.00690 -0.00081 0.00744

B3 moved by 0.00215 0.00527 0.01388
B1 -0.00087 -0.01788 -0.01068
B2 0.00199 -0.00387 0.00283
B3 -0.08637 -0.07952 -0.38186
B4 0.02305 -0.02232 0.01292
B5 0.00333 0.01006 -0.00336
Al1 -0.00067 0.00090 0.00226
S1 0.01021 0.03720 0.03643
S2 0.02181 0.09296 0.16670
S3 -0.00233 0.00077 -0.00803
S4 -0.00298 0.00063 -0.00078
S5 0.00097 0.00175 0.00028
S6 0.03832 -0.04958 0.18537
S7 -0.00076 0.00466 -0.00112
S8 0.00222 0.00348 0.00067
Se1 0.00078 -0.00037 -0.00322
Se2 -0.00315 0.00325 0.00246
Se3 0.00107 0.00062 -0.00450
Se4 -0.00559 0.00373 0.00261
Se5 0.00199 -0.00178 0.00000
Se6 -0.00059 -0.00145 -0.00033
Ag1 0.00075 0.00032 -0.00022
Ag2 0.00082 -0.00069 0.00044
Ag3 -0.00092 0.00066 -0.00006
Ag4 0.00023 0.00003 -0.00051
Ag5 0.00178 0.00722 -0.00015
Ag6 -0.00017 0.00099 0.00168
Ag7 -0.00502 0.00242 0.00185
Ag8 -0.00054 0.00099 0.00084
Ag9 0.00196 0.00075 -0.00109
Ag10 -0.00136 0.00405 -0.00143

B3 moved by -0.00215 -0.00527 -0.01388
B1 0.00386 0.01657 0.01203
B2 0.00016 0.00290 0.00020
B3 0.08558 0.09218 0.39172
B4 -0.02583 0.02415 -0.01712
B5 -0.00277 -0.00922 0.00425
Al1 0.00015 -0.00201 -0.00200
S1 -0.01259 -0.03509 -0.03857
S2 -0.02576 -0.10026 -0.17864
S3 -0.00063 -0.00262 -0.00150
S4 0.00485 -0.00459 0.00711
S5 0.00158 0.00060 0.00221
S6 -0.03654 0.04328 -0.17978
S7 -0.00078 -0.00664 -0.00019
S8 -0.00104 -0.00780 0.00044
Se1 -0.00060 0.00009 0.00265
Se2 -0.00214 -0.00402 -0.00066
Se3 0.00296 0.00143 -0.00350
Se4 0.00517 -0.00632 -0.00163
Se5 0.00244 0.00129 -0.00039
Se6 -0.00225 -0.00119 0.00025
Ag1 0.00015 0.00039 -0.00065
Ag2 -0.00051 -0.00013 -0.00042
Ag3 -0.00142 0.00058 0.00130
Ag4 0.00072 0.00073 0.00063
Ag5 -0.00137 -0.00752 0.00147
Ag6 0.00008 0.00181 -0.00116
Ag7 0.00538 -0.00144 -0.00159
Ag8 -0.00130 0.00027 -0.00118
Ag9 -0.00097 0.00221 0.00198
Ag10 0.00343 0.00036 0.00271

B4 moved by 0.01500 -0.00001 -0.00002
B1 0.00401 -0.00218 0.00069
B2 -0.00048 -0.00013 -0.00087
B3 0.00007 0.00785 0.02362
B4 -0.25630 0.08463 -0.02245
B5 0.00032 -0.00046 0.00413
Al1 0.00119 -0.00163 -0.00114
S1 0.00077 0.00029 -0.00445
S2 0.13429 -0.06829 0.02750
S3 -0.00087 -0.00050 -0.00341
S4 0.03393 -0.00915 0.03079
S5 0.00071 0.00190 0.00246
S6 -0.00099 0.00041 -0.00543
S7 -0.00040 -0.00054 -0.00096
S8 -0.00111 -0.00089 -0.00128
Se1 -0.00119 0.00012 0.00163
Se2 -0.00447 0.00115 0.00181
Se3 0.00297 0.00215 -0.00258
Se4 0.08680 -0.00333 -0.04751
Se5 0.00188 0.00150 0.00007
Se6 -0.00023 0.00050 0.00062
Ag1 0.00080 0.00054 -0.00081
Ag2 0.00306 -0.00262 0.00535
Ag3 -0.00160 0.00513 -0.00109
Ag4 -0.00021 -0.00557 -0.00403
Ag5 -0.00217 -0.00608 0.00092
Ag6 -0.00189 -0.00136 0.00095
Ag7 -0.00166 -0.00010 -0.00586
Ag8 -0.00122 0.00112 -0.00026
Ag9 0.00408 -0.00201 0.00081
Ag10 -0.00010 -0.00247 0.00079

B4 moved by -0.01500 0.00001 0.00002
B1 -0.00103 0.00106 0.00057
B2 0.00264 -0.00085 0.00391
B3 -0.00277 -0.00873 -0.02246
B4 0.24880 -0.07669 0.00832
B5 0.00026 0.00110 -0.00320
Al1 -0.00170 0.00054 0.00142
S1 -0.00317 0.00189 0.00285
S2 -0.12614 0.06300 -0.02065
S3 -0.00211 -0.00135 -0.00617
S4 -0.03125 0.00462 -0.02273
S5 0.00181 0.00042 0.00002
S6 0.00106 -0.00115 0.00385
S7 -0.00115 -0.00138 -0.00035
S8 0.00224 -0.00357 0.00237
Se1 0.00137 -0.00036 -0.00225
Se2 -0.00076 -0.00203 -0.00003
Se3 0.00104 -0.00011 -0.00540
Se4 -0.09192 0.00144 0.05343
Se5 0.00255 -0.00200 -0.00045
Se6 -0.00262 -0.00320 -0.00080
Ag1 0.00012 0.00018 -0.00003
Ag2 -0.00282 0.00180 -0.00536
Ag3 -0.00076 -0.00389 0.00233
Ag4 0.00115 0.00635 0.00415
Ag5 0.00261 0.00585 0.00043
Ag6 0.00178 0.00415 -0.00039
Ag7 0.00218 0.00103 0.00614
Ag8 -0.00061 0.00016 -0.00004
Ag9 -0.00306 0.00501 0.00010
Ag10 0.00225 0.00671 0.00040

B4 moved by 0.00343 0.01460 0.00002
B1 0.00190 0.00152 0.00018
B2 0.00084 -0.00067 0.00021
B3 0.00425 -0.01253 -0.01422
B4 0.01913 -0.11379 0.06076
B5 0.00014 0.00159 -0.00035
Al1 -0.00080 -0.00045 -0.00104
S1 -0.00046 0.00749 0.00298
S2 -0.03446 0.04929 0.00695
S3 -0.00094 -0.00054 -0.00428
S4 -0.00042 0.02869 -0.05104
S5 0.00089 0.00139 0.00187
S6 0.00026 0.00021 0.00269
S7 -0.00089 -0.00083 -0.00076
S8 0.00124 -0.00268 0.00070
Se1 -0.00023 0.00104 -0.00133
Se2 -0.00244 0.00231 0.00093
Se3 0.00377 0.00461 -0.00360
Se4 0.00897 0.02056 -0.00727
Se5 0.00236 -0.00025 0.00022
Se6 -0.00143 -0.00013 0.00265
Ag1 0.00030 0.00029 -0.00092
Ag2 -0.00211 -0.00066 0.00003
Ag3 -0.00078 0.00022 -0.00018
Ag4 -0.00095 -0.00289 -0.00227
Ag5 0.00007 0.00361 0.00085
Ag6 -0.00045 0.00064 -0.00034
Ag7 -0.00205 0.00059 0.00018
Ag8 -0.00137 0.00074 0.00000
Ag9 -0.00003 -0.00123 0.00177
Ag10 0.00569 0.01185 0.00466

B4 moved by -0.00343 -0.01460 -0.00002
B1 0.00107 -0.00262 0.00107
B2 0.00133 -0.00031 0.00286
B3 -0.00734 0.01140 0.01527
B4 -0.02237 0.11460 -0.06473
B5 0.00040 -0.00086 0.00138
Al1 0.00023 -0.00061 0.00125
S1 -0.00190 -0.00526 -0.00470
S2 0.03445 -0.04776 -0.00332
S3 -0.00205 -0.00133 -0.00532
S4 0.00190 -0.03368 0.05745
S5 0.00162 0.00090 0.00056
S6 -0.00006 -0.00092 -0.00420
S7 -0.00066 -0.00109 -0.00056
S8 -0.00011 -0.00184 0.00041
Se1 0.00044 -0.00128 0.00076
Se2 -0.00279 -0.00319 0.00084
Se3 0.00024 -0.00242 -0.00437
Se4 -0.00908 -0.02306 0.00804
Se5 0.00206 -0.00025 -0.00060
Se6 -0.00139 -0.00256 -0.00281
Ag1 0.00061 0.00042 0.00008
Ag2 0.00251 -0.00021 0.00000
Ag3 -0.00158 0.00106 0.00144
Ag4 0.00188 0.00364 0.00237
Ag5 0.00041 -0.00376 0.00049
Ag6 0.00033 0.00207 0.00090
Ag7 0.00252 0.00034 -0.00006
Ag8 -0.00044 0.00057 -0.00033
Ag9 0.00108 0.00419 -0.00089
Ag10 -0.00331 -0.00618 -0.00329

B4 moved by 0.00215 0.00527 0.01388
B1 0.00212 -0.00100 0.00264
B2 0.00137 0.00063 0.00402
B3 0.01414 -0.01026 0.01174
B4 -0.02143 0.02557 -0.29405
B5 0.00005 0.00041 0.00235
Al1 -0.00001 -0.00090 -0.00093
S1 0.00073 0.00365 -0.00044
S2 0.01535 0.00759 0.02876
S3 -0.00240 -0.00169 -0.00600
S4 0.02592 -0.03131 0.19801
S5 0.00047 0.00029 -0.00077
S6 -0.00120 0.00165 0.00100
S7 -0.00052 -0.00079 -0.00188
S8 0.00102 -0.00173 -0.00041
Se1 -0.00092 0.00199 -0.00247
Se2 -0.00263 0.00042 -0.00125
Se3 0.00243 0.00437 -0.00204
Se4 -0.03961 0.00164 0.05397
Se5 0.00129 0.00088 0.00046
Se6 -0.00182 -0.00182 -0.00311
Ag1 0.00119 0.00045 0.00198
Ag2 0.00847 -0.00100 -0.00054
Ag3 -0.00123 -0.00057 0.00277
Ag4 0.00026 0.00116 0.00204
Ag5 -0.00106 -0.00164 -0.00043
Ag6 -0.00342 -0.00432 0.00407
Ag7 -0.00055 0.00087 0.00553
Ag8 -0.00012 0.00322 0.00236
Ag9 -0.00020 0.00540 -0.00080
Ag10 0.00231 -0.00315 -0.00659

B4 moved by -0.00215 -0.00527 -0.01388
B1 0.00084 -0.00011 -0.00142
B2 0.00080 -0.00160 -0.00101
B3 -0.01703 0.00930 -0.01083
B4 0.02367 -0.02899 0.30227
B5 0.00052 0.00033 -0.00142
Al1 -0.00052 -0.00020 0.00116
S1 -0.00298 -0.00131 -0.00111
S2 -0.01647 -0.00671 -0.02569
S3 -0.00056 -0.00017 -0.00357
S4 -0.02577 0.03253 -0.20489
S5 0.00204 0.00202 0.00324
S6 0.00135 -0.00240 -0.00250
S7 -0.00102 -0.00115 0.00058
S8 0.00010 -0.00280 0.00155
Se1 0.00109 -0.00222 0.00189
Se2 -0.00261 -0.00130 0.00305
Se3 0.00161 -0.00237 -0.00595
Se4 0.03658 -0.00431 -0.05157
Se5 0.00313 -0.00140 -0.00083
Se6 -0.00102 -0.00086 0.00301
Ag1 -0.00029 0.00027 -0.00285
Ag2 -0.00827 0.00019 0.00052
Ag3 -0.00113 0.00185 -0.00155
Ag4 0.00065 -0.00041 -0.00195
Ag5 0.00154 0.00151 0.00178
Ag6 0.00335 0.00713 -0.00359
Ag7 0.00106 0.00001 -0.00527
Ag8 -0.00171 -0.00200 -0.00271
Ag9 0.00129 -0.00245 0.00168
Ag10 -0.00025 0.00759 0.00795

B5 moved by 0.01500 -0.00001 -0.00002
B1 -0.00255 0.00992 -0.00679
B2 0.00961 0.01276 0.01579
B3 0.00399 0.00234 0.00195
B4 -0.00108 0.00064 -0.00219
B5 -0.20709 0.01847 -0.02375
Al1 0.00189 -0.00213 0.00159
S1 0.02126 0.00125 0.00939
S2 -0.00265 0.00072 0.00151
S3 -0.00607 -0.00273 -0.01027
S4 0.00099 -0.00114 0.00408
S5 0.07988 -0.03533 0.03119
S6 0.00165 0.00079 -0.00023
S7 -0.00199 -0.00618 -0.00080
S8 0.03792 -0.01103 0.01225
Se1 -0.00167 -0.00070 -0.00127
Se2 -0.00325 -0.00223 0.00114
Se3 0.00185 0.00051 -0.00284
Se4 -0.00009 -0.00299 0.00013
Se5 0.00226 0.00016 -0.00096
Se6 0.05691 0.00365 -0.02677
Ag1 0.00385 -0.00383 -0.00015
Ag2 0.00095 0.00024 -0.00017
Ag3 -0.00341 0.00235 0.00067
Ag4 0.00915 0.00066 -0.00005
Ag5 0.00017 0.00029 -0.00009
Ag6 -0.00035 0.00157 0.00092
Ag7 0.00219 0.00414 0.00134
Ag8 -0.00456 0.00407 -0.00481
Ag9 0.00029 0.00091 -0.00049
Ag10 -0.00007 0.00285 -0.00031

B5 moved by -0.01500 0.00001 0.00002
B1 0.00548 -0.01089 0.00812
B2 -0.00717 -0.01384 -0.01265
B3 -0.00695 -0.00318 -0.00086
B4 -0.00112 0.00091 -0.00177
B5 0.20578 -0.01336 0.01598
Al1 -0.00242 0.00108 -0.00132
S1 -0.02351 0.00131 -0.01003
S2 0.00187 0.00017 0.00192
S3 0.00299 0.00088 0.00075
S4 0.00075 -0.00287 0.00222
S5 -0.07181 0.03450 -0.02495
S6 -0.00139 -0.00144 -0.00136
S7 0.00046 0.00424 -0.00053
S8 -0.03670 0.00556 -0.01087
Se1 0.00188 0.00040 0.00067
Se2 -0.00199 0.00139 0.00064
Se3 0.00216 0.00153 -0.00514
Se4 -0.00044 0.00052 0.00093
Se5 0.00216 -0.00067 0.00058
Se6 -0.06376 -0.00703 0.03014
Ag1 -0.00300 0.00456 -0.00068
Ag2 -0.00064 -0.00109 0.00018
Ag3 0.00106 -0.00106 0.00056
Ag4 -0.00819 0.00010 0.00019
Ag5 0.00027 -0.00048 0.00146
Ag6 0.00027 0.00123 -0.00038
Ag7 -0.00172 -0.00329 -0.00118
Ag8 0.00271 -0.00284 0.00453
Ag9 0.00080 0.00207 0.00133
Ag10 0.00216 0.00155 0.00151

B5 moved by 0.00343 0.01460 0.00002
B1 0.01710 0.01041 0.00767
B2 0.01140 -0.01389 0.00089
B3 0.00097 0.01062 0.00670
B4 -0.00187 0.00214 -0.00239
B5 -0.03146 -0.21839 0.01159
Al1 -0.00097 0.00148 0.00062
S1 0.00271 0.03879 0.01525
S2 -0.00030 -0.00222 0.00297
S3 -0.00211 -0.00018 -0.00028
S4 0.00070 -0.00163 0.00432
S5 -0.02128 0.05294 -0.00872
S6 -0.00105 -0.00440 0.00111
S7 -0.00377 0.00152 -0.00383
S8 0.01035 0.09489 -0.01687
Se1 -0.00026 0.00032 -0.00206
Se2 -0.00588 -0.00134 -0.00084
Se3 0.00224 0.00066 -0.00371
Se4 -0.00047 -0.00321 0.00074
Se5 0.00349 -0.00038 -0.00137
Se6 0.01796 0.02280 -0.01391
Ag1 0.00086 -0.00332 0.00239
Ag2 -0.00001 -0.00091 0.00036
Ag3 -0.00567 0.00463 -0.00001
Ag4 0.00161 0.00039 0.00114
Ag5 0.00037 0.00086 -0.00589
Ag6 0.00024 0.00109 0.00073
Ag7 0.00142 0.00322 0.00030
Ag8 -0.00044 0.00231 -0.00083
Ag9 -0.00148 0.00015 0.00102
Ag10 0.00561 0.00066 0.00291

B5 moved by -0.00343 -0.01460 -0.00002
B1 -0.01404 -0.01111 -0.00653
B2 -0.00932 0.01278 0.00227
B3 -0.00393 -0.01154 -0.00591
B4 -0.00036 -0.00060 -0.00156
B5 0.03221 0.20945 -0.00487
Al1 0.00045 -0.00253 -0.00033
S1 -0.00524 -0.03750 -0.01881
S2 -0.00051 0.00297 0.00042
S3 -0.00088 -0.00165 -0.00928
S4 0.00106 -0.00236 0.00199
S5 0.02371 -0.04994 0.01075
S6 0.00136 0.00369 -0.00267
S7 0.00224 -0.00343 0.00250
S8 -0.00899 -0.08984 0.01492
Se1 0.00047 -0.00062 0.00144
Se2 0.00056 0.00048 0.00261
Se3 0.00178 0.00137 -0.00428
Se4 -0.00006 0.00073 0.00028
Se5 0.00094 -0.00015 0.00098
Se6 -0.02085 -0.02529 0.01391
Ag1 0.00000 0.00409 -0.00326
Ag2 0.00032 0.00007 -0.00034
Ag3 0.00336 -0.00336 0.00123
Ag4 -0.00067 0.00037 -0.00100
Ag5 0.00008 -0.00097 0.00716
Ag6 -0.00033 0.00170 -0.00018
Ag7 -0.00097 -0.00236 -0.00014
Ag8 -0.00143 -0.00102 0.00050
Ag9 0.00253 0.00283 -0.00015
Ag10 -0.00350 0.00375 -0.00167

B5 moved by 0.00215 0.00527 0.01388
B1 -0.00239 0.00890 0.00026
B2 0.01491 -0.00006 0.01984
B3 0.00389 0.01804 -0.00709
B4 0.00203 -0.00037 -0.00018
B5 -0.04221 -0.05959 -0.19150
Al1 -0.00077 -0.00202 0.00273
S1 0.00616 0.03208 0.08969
S2 -0.00437 -0.00783 -0.00216
S3 -0.00155 0.00113 -0.00590
S4 -0.00007 -0.00159 0.00263
S5 0.02661 0.00008 0.02979
S6 0.00299 -0.00048 0.00136
S7 -0.00152 -0.00415 -0.00120
S8 0.01449 0.00928 0.02316
Se1 0.00030 0.00209 -0.00116
Se2 -0.00301 -0.00116 0.00161
Se3 0.00134 0.00110 -0.00484
Se4 -0.00177 -0.00144 0.00164
Se5 0.00322 0.00005 -0.00226
Se6 -0.01926 0.00136 0.03948
Ag1 -0.00096 0.00165 0.00035
Ag2 0.00020 -0.00022 0.00085
Ag3 -0.00151 0.00072 0.00098
Ag4 0.00223 0.00184 -0.00554
Ag5 0.00025 -0.00072 -0.00015
Ag6 0.00019 0.00174 0.00120
Ag7 -0.00006 -0.00150 -0.00218
Ag8 -0.00143 0.00090 0.00185
Ag9 -0.00351 -0.00016 0.00243
Ag10 0.00559 0.00034 0.00430

B5 moved by -0.00215 -0.00527 -0.01388
B1 0.00539 -0.01003 0.00088
B2 -0.01249 -0.00101 -0.01676
B3 -0.00690 -0.01905 0.00801
B4 -0.00421 0.00190 -0.00380
B5 0.04322 0.06805 0.20169
Al1 0.00023 0.00098 -0.00245
S1 -0.00948 -0.03520 -0.10095
S2 0.00353 0.00858 0.00559
S3 -0.00146 -0.00296 -0.00362
S4 0.00182 -0.00242 0.00370
S5 -0.02307 0.00145 -0.02711
S6 -0.00275 -0.00016 -0.00295
S7 0.00003 0.00232 -0.00008
S8 -0.01352 -0.01491 -0.02185
Se1 -0.00008 -0.00235 0.00053
Se2 -0.00224 0.00032 0.00018
Se3 0.00267 0.00094 -0.00314
Se4 0.00122 -0.00101 -0.00056
Se5 0.00121 -0.00057 0.00187
Se6 0.01583 -0.00430 -0.03921
Ag1 0.00183 -0.00094 -0.00123
Ag2 0.00011 -0.00063 -0.00084
Ag3 -0.00079 0.00049 0.00025
Ag4 -0.00132 -0.00105 0.00561
Ag5 0.00021 0.00061 0.00143
Ag6 -0.00027 0.00105 -0.00065
Ag7 0.00059 0.00235 0.00233
Ag8 -0.00045 0.00036 -0.00219
Ag9 0.00459 0.00314 -0.00160
Ag10 -0.00345 0.00406 -0.00310

Al1 moved by 0.01500 -0.00001 -0.00002
B1 0.00132 -0.00031 0.00240
B2 0.00529 -0.00397 0.00329
B3 -0.00181 0.00002 0.00004
B4 0.00032 -0.00010 -0.00160
B5 0.00245 -0.00090 0.00005
Al1 -0.13806 -0.00406 -0.00258
S1 -0.00255 0.00096 0.00037
S2 -0.00064 0.00060 0.00172
S3 0.00589 -0.00882 -0.00247
S4 0.00074 -0.00191 0.00323
S5 0.00011 0.00128 -0.00001
S6 0.00077 -0.00046 -0.00088
S7 -0.00057 0.00063 -0.00354
S8 -0.00083 -0.00136 -0.00022
Se1 0.01683 -0.01728 -0.02437
Se2 -0.00091 0.00021 0.00150
Se3 0.04335 0.01266 0.04082
Se4 -0.00020 -0.00219 0.00241
Se5 0.05615 0.02544 -0.01415
Se6 -0.00218 -0.00029 0.00032
Ag1 -0.00190 -0.00247 0.00027
Ag2 -0.00445 0.00129 0.00038
Ag3 -0.00106 0.00051 0.00050
Ag4 -0.00039 0.00031 -0.00013
Ag5 0.00566 -0.00291 -0.00165
Ag6 0.00720 -0.00027 0.00100
Ag7 0.00107 0.00111 -0.00132
Ag8 0.00780 0.00188 -0.00277
Ag9 -0.00222 0.00207 -0.00420
Ag10 0.00285 -0.00168 0.00158

Al1 moved by -0.01500 0.00001 0.00002
B1 0.00161 -0.00080 -0.00112
B2 -0.00305 0.00302 -0.00014
B3 -0.00115 -0.00085 0.00115
B4 -0.00258 0.00164 -0.00237
B5 -0.00186 0.00157 0.00088
Al1 0.13903 0.00546 -0.00086
S1 0.00018 0.00126 -0.00196
S2 -0.00009 0.00037 0.00173
S3 -0.00873 0.00655 -0.00711
S4 0.00099 -0.00209 0.00310
S5 0.00242 0.00102 0.00246
S6 -0.00056 -0.00027 -0.00072
S7 -0.00096 -0.00255 0.00219
S8 0.00199 -0.00317 0.00135
Se1 -0.01694 0.01678 0.02345
Se2 -0.00432 -0.00107 0.00025
Se3 -0.03733 -0.01015 -0.04617
Se4 -0.00034 -0.00028 -0.00140
Se5 -0.05517 -0.02815 0.01504
Se6 -0.00065 -0.00239 -0.00044
Ag1 0.00281 0.00319 -0.00114
Ag2 0.00477 -0.00219 -0.00038
Ag3 -0.00128 0.00073 0.00075
Ag4 0.00133 0.00046 0.00025
Ag5 -0.00533 0.00272 0.00298
Ag6 -0.00723 0.00305 -0.00042
Ag7 -0.00056 -0.00024 0.00149
Ag8 -0.00957 -0.00059 0.00240
Ag9 0.00329 0.00090 0.00512
Ag10 -0.00074 0.00605 -0.00034

Al1 moved by 0.00343 0.01460 0.00002
B1 0.00113 -0.00124 -0.00218
B2 -0.00682 0.00506 -0.02275
B3 -0.00182 -0.00063 0.00217
B4 -0.00186 0.00090 -0.00222
B5 -0.00078 0.00244 -0.00187
Al1 -0.03522 -0.14689 -0.02334
S1 -0.00099 0.00146 0.00060
S2 -0.00094 0.00098 0.00182
S3 -0.00683 0.07278 0.00153
S4 0.00101 -0.00332 0.00225
S5 0.00296 0.00158 0.00579
S6 0.00080 0.00014 -0.00108
S7 0.00028 -0.00803 0.00560
S8 0.00075 -0.00288 0.00100
Se1 -0.01097 0.02893 0.02889
Se2 -0.00183 -0.00055 0.00219
Se3 0.01591 0.01217 0.01294
Se4 0.00055 -0.00021 0.00048
Se5 0.03844 0.02501 -0.01198
Se6 -0.00140 -0.00082 0.00083
Ag1 0.00108 0.00237 -0.00021
Ag2 0.00293 0.00850 0.00140
Ag3 -0.00144 0.00160 0.00246
Ag4 0.00095 0.00019 -0.00100
Ag5 0.00327 -0.00268 -0.00138
Ag6 -0.00003 0.00506 0.00061
Ag7 -0.00118 -0.00333 0.00218
Ag8 0.00237 -0.00152 -0.00114
Ag9 -0.00012 0.00226 -0.00304
Ag10 -0.00022 0.00067 -0.00053

Al1 moved by -0.00343 -0.01460 -0.00002
B1 0.00181 0.00012 0.00345
B2 0.00896 -0.00582 0.02565
B3 -0.00113 -0.00021 -0.00097
B4 -0.00041 0.00065 -0.00174
B5 0.00136 -0.00174 0.00278
Al1 0.03754 0.14140 0.02458
S1 -0.00139 0.00076 -0.00218
S2 0.00020 -0.00002 0.00162
S3 0.00278 -0.06924 -0.01168
S4 0.00074 -0.00070 0.00407
S5 -0.00043 0.00074 -0.00328
S6 -0.00059 -0.00087 -0.00052
S7 -0.00184 0.00606 -0.00696
S8 0.00040 -0.00165 0.00012
Se1 0.01167 -0.02940 -0.03039
Se2 -0.00341 -0.00030 -0.00041
Se3 -0.01191 -0.01030 -0.02096
Se4 -0.00108 -0.00228 0.00054
Se5 -0.03615 -0.02622 0.01226
Se6 -0.00143 -0.00187 -0.00094
Ag1 -0.00018 -0.00165 -0.00068
Ag2 -0.00263 -0.00935 -0.00140
Ag3 -0.00090 -0.00036 -0.00121
Ag4 -0.00001 0.00058 0.00111
Ag5 -0.00289 0.00249 0.00272
Ag6 -0.00002 -0.00225 -0.00003
Ag7 0.00170 0.00423 -0.00204
Ag8 -0.00425 0.00275 0.00084
Ag9 0.00118 0.00073 0.00392
Ag10 0.00231 0.00374 0.00176

Al1 moved by 0.00215 0.00527 0.01388
B1 0.00061 -0.00018 0.00018
B2 -0.00169 -0.00525 -0.00643
B3 -0.00210 -0.00169 0.00379
B4 -0.00249 -0.00005 -0.00260
B5 0.00137 0.00115 0.00192
Al1 -0.02572 -0.07394 -0.13127
S1 -0.00103 0.00169 -0.00134
S2 -0.00101 0.00040 0.00116
S3 0.00067 0.02718 0.00752
S4 0.00153 -0.00179 0.00398
S5 0.00061 0.00090 0.00195
S6 0.00083 0.00036 -0.00212
S7 0.00049 -0.00436 0.00281
S8 0.00012 -0.00229 -0.00076
Se1 -0.02221 0.04055 0.06110
Se2 -0.00192 -0.00094 0.00077
Se3 0.04575 0.01423 0.04865
Se4 0.00081 -0.00066 -0.00014
Se5 0.00423 0.00544 0.00801
Se6 -0.00169 -0.00161 -0.00088
Ag1 0.00320 0.00432 0.00133
Ag2 0.00034 -0.00057 -0.00099
Ag3 -0.00103 0.00195 0.00445
Ag4 0.00029 0.00030 0.00083
Ag5 0.00514 -0.00216 0.00288
Ag6 -0.00524 0.00150 -0.00674
Ag7 -0.00109 -0.00209 0.00374
Ag8 0.00095 -0.00023 -0.00574
Ag9 -0.00066 0.00000 0.00119
Ag10 0.00093 -0.00218 0.00273

Al1 moved by -0.00215 -0.00527 -0.01388
B1 0.00232 -0.00094 0.00107
B2 0.00391 0.00427 0.00962
B3 -0.00085 0.00086 -0.00261
B4 0.00023 0.00160 -0.00136
B5 -0.00082 -0.00047 -0.00101
Al1 0.01938 0.07541 0.13281
S1 -0.00134 0.00053 -0.00025
S2 0.00027 0.00057 0.00230
S3 -0.00360 -0.02923 -0.01732
S4 0.00022 -0.00219 0.00232
S5 0.00195 0.00141 0.00050
S6 -0.00062 -0.00109 0.00052
S7 -0.00202 0.00246 -0.00416
S8 0.00106 -0.00226 0.00188
Se1 0.02443 -0.04354 -0.06500
Se2 -0.00331 0.00010 0.00103
Se3 -0.03852 -0.01192 -0.05422
Se4 -0.00133 -0.00183 0.00117
Se5 0.00067 -0.00570 -0.00862
Se6 -0.00114 -0.00108 0.00076
Ag1 -0.00229 -0.00362 -0.00224
Ag2 -0.00006 -0.00028 0.00101
Ag3 -0.00131 -0.00071 -0.00320
Ag4 0.00065 0.00047 -0.00072
Ag5 -0.00480 0.00198 -0.00157
Ag6 0.00523 0.00127 0.00733
Ag7 0.00161 0.00296 -0.00361
Ag8 -0.00279 0.00148 0.00539
Ag9 0.00172 0.00297 -0.00034
Ag10 0.00115 0.00655 -0.00148

S1 moved by 0.01500 -0.00001 -0.00002
B1 -0.00317 -0.00068 0.00275
B2 0.00220 -0.00555 0.00317
B3 0.02345 0.01920 0.00143
B4 0.00084 0.00099 -0.00039
B5 0.02267 -0.00086 0.00542
Al1 -0.00164 -0.00002 0.00031
S1 -0.08796 -0.02811 -0.02427
S2 -0.00115 0.00548 0.00388
S3 0.00026 0.00011 -0.00246
S4 0.00073 -0.00301 0.00358
S5 0.00872 0.01169 0.02038
S6 -0.00421 -0.00278 -0.00141
S7 -0.00060 -0.00122 -0.00067
S8 -0.00006 0.00051 0.00208
Se1 0.00075 -0.00030 -0.00134
Se2 -0.00162 0.00096 0.00112
Se3 0.00315 0.00184 -0.00333
Se4 0.00889 0.00073 0.00007
Se5 0.00357 0.00082 -0.00214
Se6 0.00241 -0.00473 -0.01504
Ag1 -0.00008 0.00103 -0.00085
Ag2 0.00009 -0.00057 -0.00026
Ag3 -0.00112 -0.00005 0.00076
Ag4 0.00217 0.00000 0.00016
Ag5 -0.00088 0.00120 0.00017
Ag6 0.00021 0.00134 0.00051
Ag7 0.00678 0.00217 -0.00402
Ag8 -0.00030 -0.00019 0.00061
Ag9 0.00474 0.00282 -0.00077
Ag10 0.01114 -0.00285 0.01055

S1 moved by -0.01500 0.00001 0.00002
B1 0.00607 -0.00047 -0.00152
B2 -0.00002 0.00455 -0.00006
B3 -0.02591 -0.01897 -0.00092
B4 -0.00312 0.00047 -0.00358
B5 -0.02209 0.00159 -0.00514
Al1 0.00110 -0.00107 -0.00004
S1 0.08493 0.02889 0.02454
S2 0.00041 -0.00463 -0.00040
S3 -0.00321 -0.00196 -0.00713
S4 0.00105 -0.00098 0.00274
S5 -0.00618 -0.00932 -0.01769
S6 0.00449 0.00218 -0.00014
S7 -0.00094 -0.00070 -0.00064
S8 0.00121 -0.00502 -0.00091
Se1 -0.00055 0.00003 0.00074
Se2 -0.00361 -0.00178 0.00066
Se3 0.00087 0.00020 -0.00468
Se4 -0.00951 -0.00336 0.00087
Se5 0.00087 -0.00133 0.00173
Se6 -0.00519 0.00206 0.01503
Ag1 0.00098 -0.00031 -0.00002
Ag2 0.00022 -0.00028 0.00027
Ag3 -0.00121 0.00129 0.00048
Ag4 -0.00124 0.00078 -0.00002
Ag5 0.00131 -0.00141 0.00118
Ag6 -0.00029 0.00144 0.00004
Ag7 -0.00631 -0.00129 0.00422
Ag8 -0.00153 0.00146 -0.00094
Ag9 -0.00316 0.00037 0.00135
Ag10 -0.00943 0.00754 -0.01003

S1 moved by 0.00343 0.01460 0.00002
B1 -0.00430 -0.00641 -0.00170
B2 0.00025 -0.00314 0.00117
B3 0.01600 0.15942 -0.02399
B4 -0.00147 0.00729 -0.00140
B5 0.00551 0.03865 0.02382
Al1 -0.00071 -0.00004 0.00066
S1 -0.04809 -0.29339 -0.01974
S2 0.00920 0.02516 0.01965
S3 -0.00131 0.00013 -0.00429
S4 0.00143 -0.00055 0.00462
S5 0.00417 0.00131 0.00717
S6 0.00246 0.02721 -0.01456
S7 -0.00054 0.00107 -0.00044
S8 0.00835 0.03295 0.01710
Se1 0.00066 -0.00035 -0.00195
Se2 -0.00171 0.00140 0.00141
Se3 0.00096 0.00296 -0.00615
Se4 0.00200 -0.00160 0.00079
Se5 0.00406 0.00129 -0.00348
Se6 -0.00287 -0.00363 0.00258
Ag1 0.00059 0.00021 -0.00055
Ag2 -0.00009 -0.00028 0.00001
Ag3 -0.00057 -0.00010 0.00099
Ag4 0.00106 0.00000 0.00114
Ag5 -0.00004 0.00260 -0.00117
Ag6 0.00013 0.00160 0.00059
Ag7 0.00793 0.00290 -0.00450
Ag8 -0.00124 0.00091 -0.00034
Ag9 0.00043 0.00090 0.00239
Ag10 -0.00227 0.00156 0.00017

S1 moved by -0.00343 -0.01460 -0.00002
B1 0.00732 0.00540 0.00300
B2 0.00194 0.00221 0.00187
B3 -0.02061 -0.17594 0.02706
B4 -0.00082 -0.00596 -0.00260
B5 -0.00480 -0.03708 -0.02062
Al1 0.00020 -0.00105 -0.00040
S1 0.04744 0.31086 0.01406
S2 -0.01025 -0.02492 -0.01672
S3 -0.00167 -0.00200 -0.00531
S4 0.00037 -0.00344 0.00174
S5 -0.00172 0.00089 -0.00484
S6 -0.00222 -0.02845 0.01339
S7 -0.00103 -0.00302 -0.00088
S8 -0.00717 -0.03672 -0.01547
Se1 -0.00047 0.00008 0.00139
Se2 -0.00352 -0.00223 0.00038
Se3 0.00306 -0.00088 -0.00185
Se4 -0.00257 -0.00080 0.00021
Se5 0.00036 -0.00184 0.00307
Se6 0.00011 0.00093 -0.00290
Ag1 0.00030 0.00053 -0.00032
Ag2 0.00040 -0.00055 0.00000
Ag3 -0.00178 0.00135 0.00026
Ag4 -0.00011 0.00077 -0.00103
Ag5 0.00049 -0.00265 0.00244
Ag6 -0.00022 0.00118 -0.00005
Ag7 -0.00756 -0.00200 0.00476
Ag8 -0.00059 0.00034 0.00002
Ag9 0.00088 0.00213 -0.00160
Ag10 0.00422 0.00285 0.00097

S1 moved by 0.00215 0.00527 0.01388
B1 0.00116 0.00045 0.00385
B2 0.00282 -0.00624 0.00324
B3 0.00771 0.04245 0.03623
B4 -0.00454 0.00758 -0.00252
B5 0.01307 0.03049 0.10204
Al1 0.00056 0.00075 -0.00078
S1 -0.04671 -0.12254 -0.22171
S2 0.01293 0.03729 0.01832
S3 -0.00062 -0.00012 -0.00166
S4 0.00285 -0.00170 0.00577
S5 0.01465 0.01262 0.02521
S6 -0.00152 -0.01286 -0.00400
S7 -0.00112 -0.00205 -0.00066
S8 0.00241 0.01254 0.00460
Se1 -0.00009 -0.00026 -0.00012
Se2 -0.00255 0.00034 0.00078
Se3 0.00431 0.00184 -0.00279
Se4 0.00191 -0.00028 -0.00044
Se5 0.00157 -0.00067 0.00169
Se6 -0.01143 0.00229 0.01852
Ag1 0.00075 -0.00082 0.00008
Ag2 -0.00008 -0.00096 -0.00002
Ag3 -0.00121 0.00043 0.00103
Ag4 0.00049 0.00027 0.00139
Ag5 -0.00098 -0.00424 0.00073
Ag6 -0.00029 0.00136 0.00036
Ag7 0.00100 0.00045 0.00049
Ag8 -0.00194 0.00187 -0.00095
Ag9 -0.00177 0.00171 0.00144
Ag10 0.00665 -0.00201 0.00986

S1 moved by -0.00215 -0.00527 -0.01388
B1 0.00177 -0.00161 -0.00256
B2 -0.00055 0.00521 -0.00011
B3 -0.01080 -0.04332 -0.03433
B4 0.00222 -0.00611 -0.00149
B5 -0.01162 -0.02466 -0.09180
Al1 -0.00110 -0.00182 0.00105
S1 0.04404 0.11980 0.20973
S2 -0.01386 -0.03706 -0.01507
S3 -0.00235 -0.00173 -0.00789
S4 -0.00111 -0.00237 0.00048
S5 -0.01171 -0.01018 -0.02214
S6 0.00173 0.01218 0.00228
S7 -0.00042 0.00011 -0.00064
S8 -0.00123 -0.01676 -0.00337
Se1 0.00030 0.00000 -0.00050
Se2 -0.00271 -0.00118 0.00100
Se3 -0.00028 0.00017 -0.00516
Se4 -0.00249 -0.00222 0.00152
Se5 0.00284 0.00016 -0.00205
Se6 0.00846 -0.00492 -0.01832
Ag1 0.00014 0.00153 -0.00095
Ag2 0.00039 0.00011 0.00005
Ag3 -0.00111 0.00080 0.00020
Ag4 0.00045 0.00049 -0.00128
Ag5 0.00143 0.00405 0.00059
Ag6 0.00021 0.00143 0.00016
Ag7 -0.00045 0.00046 -0.00036
Ag8 0.00010 -0.00059 0.00063
Ag9 0.00280 0.00128 -0.00055
Ag10 -0.00510 0.00672 -0.00911

S2 moved by 0.01500 -0.00001 -0.00002
B1 0.00194 0.00152 -0.00048
B2 0.00124 -0.00039 0.00060
B3 0.03211 0.00471 0.01820
B4 0.12479 -0.06218 0.01847
B5 -0.00199 0.00096 -0.00367
Al1 -0.00054 -0.00106 -0.00031
S1 -0.00200 0.01121 0.00984
S2 -0.19284 0.05918 -0.06378
S3 -0.00067 -0.00113 -0.00618
S4 0.00976 -0.00869 0.01609
S5 0.00109 0.00098 0.00106
S6 -0.00615 0.00128 0.01056
S7 -0.00079 -0.00153 -0.00059
S8 0.00223 0.00002 -0.00022
Se1 -0.00008 -0.00032 0.00008
Se2 0.00084 -0.00417 0.00308
Se3 0.00277 0.00098 -0.00329
Se4 0.02408 -0.01725 -0.00380
Se5 0.00245 -0.00104 -0.00067
Se6 -0.00201 -0.00159 0.00138
Ag1 0.00029 0.00038 -0.00087
Ag2 -0.00112 -0.00014 0.00005
Ag3 -0.00064 -0.00044 0.00038
Ag4 0.00071 0.00188 0.00098
Ag5 0.00262 0.00979 0.00220
Ag6 0.00053 0.00193 -0.00022
Ag7 0.00129 -0.00010 -0.00016
Ag8 -0.00070 0.00045 -0.00032
Ag9 -0.00126 0.00458 0.00042
Ag10 0.00203 0.00018 0.00117

S2 moved by -0.01500 0.00001 0.00002
B1 0.00106 -0.00263 0.00174
B2 0.00094 -0.00061 0.00246
B3 -0.03552 -0.00598 -0.01794
B4 -0.13565 0.07000 -0.02568
B5 0.00254 -0.00033 0.00463
Al1 0.00001 -0.00001 0.00059
S1 -0.00047 -0.00902 -0.01157
S2 0.20183 -0.06427 0.07135
S3 -0.00230 -0.00074 -0.00345
S4 -0.00798 0.00471 -0.00986
S5 0.00143 0.00135 0.00140
S6 0.00619 -0.00205 -0.01214
S7 -0.00076 -0.00040 -0.00072
S8 -0.00108 -0.00446 0.00127
Se1 0.00028 0.00005 -0.00069
Se2 -0.00605 0.00327 -0.00125
Se3 0.00123 0.00105 -0.00472
Se4 -0.02517 0.01516 0.00505
Se5 0.00199 0.00054 0.00029
Se6 -0.00079 -0.00107 -0.00151
Ag1 0.00060 0.00034 0.00000
Ag2 0.00142 -0.00070 -0.00003
Ag3 -0.00173 0.00168 0.00087
Ag4 0.00022 -0.00113 -0.00089
Ag5 -0.00208 -0.01006 -0.00087
Ag6 -0.00062 0.00085 0.00077
Ag7 -0.00079 0.00102 0.00035
Ag8 -0.00113 0.00082 0.00000
Ag9 0.00231 -0.00162 0.00048
Ag10 0.00006 0.00424 0.00007

S2 moved by 0.00343 0.01460 0.00002
B1 0.00119 0.00026 0.00059
B2 0.00062 -0.00101 0.00128
B3 0.01232 0.06927 0.08132
B4 -0.03543 0.04865 -0.00358
B5 0.00005 -0.00210 -0.00810
Al1 -0.00020 -0.00017 -0.00024
S1 0.00371 0.02758 0.03133
S2 0.01465 -0.17439 -0.08856
S3 -0.00171 -0.00165 -0.00402
S4 -0.00404 -0.00590 -0.00261
S5 0.00165 0.00244 0.00155
S6 -0.00091 -0.00392 -0.00649
S7 -0.00062 -0.00137 -0.00009
S8 0.00307 0.00721 -0.00470
Se1 -0.00001 -0.00026 -0.00010
Se2 -0.00560 0.00132 -0.00140
Se3 0.00371 0.00140 -0.00333
Se4 -0.00101 -0.00535 0.00057
Se5 0.00206 0.00336 0.00082
Se6 -0.00100 -0.00071 0.00021
Ag1 0.00055 0.00027 -0.00037
Ag2 0.00059 -0.00092 0.00040
Ag3 -0.00062 0.00060 0.00019
Ag4 0.00063 0.00039 0.00020
Ag5 0.00944 0.02197 0.00306
Ag6 -0.00026 0.00117 0.00043
Ag7 -0.00039 0.00089 0.00012
Ag8 -0.00089 0.00086 0.00006
Ag9 -0.00038 0.00143 0.00062
Ag10 -0.00115 0.00865 0.00084

S2 moved by -0.00343 -0.01460 -0.00002
B1 0.00178 -0.00142 0.00068
B2 0.00158 -0.00001 0.00181
B3 -0.01507 -0.06989 -0.07693
B4 0.03261 -0.04821 -0.00034
B5 0.00057 0.00288 0.00915
Al1 -0.00030 -0.00088 0.00054
S1 -0.00590 -0.02477 -0.03220
S2 -0.01457 0.17781 0.08814
S3 -0.00127 -0.00018 -0.00558
S4 0.00593 0.00188 0.00891
S5 0.00089 -0.00011 0.00089
S6 0.00104 0.00319 0.00471
S7 -0.00094 -0.00053 -0.00124
S8 -0.00197 -0.01187 0.00601
Se1 0.00019 -0.00001 -0.00052
Se2 0.00039 -0.00218 0.00321
Se3 0.00028 0.00064 -0.00468
Se4 0.00060 0.00277 0.00046
Se5 0.00236 -0.00396 -0.00123
Se6 -0.00183 -0.00196 -0.00035
Ag1 0.00036 0.00045 -0.00050
Ag2 -0.00030 0.00008 -0.00039
Ag3 -0.00173 0.00063 0.00105
Ag4 0.00031 0.00038 -0.00009
Ag5 -0.00979 -0.02432 -0.00184
Ag6 0.00018 0.00162 0.00011
Ag7 0.00091 0.00001 0.00003
Ag8 -0.00095 0.00041 -0.00038
Ag9 0.00146 0.00155 0.00024
Ag10 0.00315 -0.00401 0.00035

S2 moved by 0.00215 0.00527 0.01388
B1 -0.00078 0.00431 0.00024
B2 -0.00039 0.00041 -0.00057
B3 0.02590 0.09513 0.18231
B4 0.01696 0.01382 0.02269
B5 -0.00015 0.00077 -0.00724
Al1 -0.00025 -0.00036 -0.00064
S1 0.00255 0.02831 0.02145
S2 -0.07203 -0.13245 -0.27186
S3 -0.00233 -0.00099 0.00108
S4 0.02161 -0.01831 0.01912
S5 0.00187 0.00140 0.00232
S6 0.00942 -0.00049 0.02063
S7 -0.00068 -0.00179 -0.00018
S8 0.00119 -0.00012 0.00163
Se1 -0.00031 -0.00105 0.00144
Se2 -0.00135 -0.00248 0.00158
Se3 0.00378 0.00077 -0.00294
Se4 -0.00439 -0.00209 -0.00217
Se5 0.00181 0.00315 0.00137
Se6 -0.00199 -0.00143 0.00131
Ag1 0.00029 0.00034 -0.00100
Ag2 -0.00188 -0.00099 0.00099
Ag3 -0.00127 0.00036 0.00097
Ag4 0.00063 0.00066 0.00052
Ag5 0.00367 0.00468 0.00042
Ag6 0.00027 0.00199 -0.00065
Ag7 -0.00206 0.00208 0.00383
Ag8 -0.00072 0.00059 -0.00053
Ag9 -0.00056 0.00106 0.00136
Ag10 0.00119 0.00271 0.00253

S2 moved by -0.00215 -0.00527 -0.01388
B1 0.00375 -0.00539 0.00102
B2 0.00257 -0.00139 0.00362
B3 -0.02544 -0.08806 -0.16626
B4 -0.01888 -0.01232 -0.02663
B5 0.00070 -0.00003 0.00813
Al1 -0.00024 -0.00075 0.00091
S1 -0.00483 -0.02540 -0.02278
S2 0.06720 0.12505 0.25974
S3 -0.00056 -0.00087 -0.01077
S4 -0.01995 0.01458 -0.01291
S5 0.00065 0.00091 0.00013
S6 -0.00900 -0.00035 -0.02171
S7 -0.00087 -0.00013 -0.00113
S8 -0.00005 -0.00436 -0.00056
Se1 0.00050 0.00078 -0.00203
Se2 -0.00386 0.00154 0.00021
Se3 0.00021 0.00127 -0.00508
Se4 0.00410 -0.00059 0.00314
Se5 0.00263 -0.00372 -0.00178
Se6 -0.00084 -0.00125 -0.00140
Ag1 0.00061 0.00038 0.00013
Ag2 0.00218 0.00018 -0.00100
Ag3 -0.00107 0.00086 0.00027
Ag4 0.00031 0.00014 -0.00041
Ag5 -0.00331 -0.00506 0.00107
Ag6 -0.00035 0.00081 0.00118
Ag7 0.00246 -0.00113 -0.00353
Ag8 -0.00113 0.00066 0.00018
Ag9 0.00159 0.00195 -0.00048
Ag10 0.00092 0.00168 -0.00126

S3 moved by 0.01500 -0.00001 -0.00002
B1 -0.00009 -0.00098 -0.00075
B2 0.04856 -0.01664 0.06690
B3 -0.00125 -0.00085 -0.00019
B4 -0.00051 0.00120 -0.00323
B5 -0.00425 0.00077 0.00095
Al1 0.00696 -0.00703 0.00386
S1 0.00055 0.00088 -0.00006
S2 0.00044 0.00006 0.00081
S3 -0.07214 0.01841 -0.10584
S4 0.00697 -0.00132 0.00499
S5 0.00271 0.00425 0.01987
S6 0.00001 -0.00055 -0.00013
S7 -0.00478 -0.00672 0.00586
S8 0.00108 -0.00250 0.00084
Se1 -0.00034 -0.00250 -0.00104
Se2 -0.00310 -0.00088 0.00187
Se3 0.00797 -0.00657 0.00292
Se4 -0.00074 -0.00090 0.00072
Se5 0.00348 0.00250 -0.00211
Se6 0.00089 -0.00103 -0.00190
Ag1 0.00225 0.00160 -0.00107
Ag2 0.00477 0.01020 0.00404
Ag3 -0.00112 0.00061 0.00056
Ag4 0.00187 0.00070 -0.00025
Ag5 -0.00084 0.00006 0.00052
Ag6 -0.00046 0.00170 0.00063
Ag7 0.00015 0.00064 0.00046
Ag8 -0.00093 0.00003 -0.00029
Ag9 0.00088 0.00167 0.00065
Ag10 0.00098 0.00315 0.00040

S3 moved by -0.01500 0.00001 0.00002
B1 0.00304 -0.00011 0.00197
B2 -0.04561 0.01628 -0.06507
B3 -0.00172 0.00002 0.00138
B4 -0.00175 0.00035 -0.00074
B5 0.00479 -0.00008 -0.00003
Al1 -0.00767 0.00635 -0.00350
S1 -0.00291 0.00133 -0.00154
S2 -0.00119 0.00089 0.00268
S3 0.06808 -0.02154 0.09715
S4 -0.00517 -0.00264 0.00137
S5 0.00002 -0.00198 -0.01757
S6 0.00019 -0.00018 -0.00146
S7 0.00330 0.00466 -0.00713
S8 0.00006 -0.00200 0.00028
Se1 0.00052 0.00225 0.00042
Se2 -0.00215 0.00004 -0.00007
Se3 -0.00384 0.00850 -0.01078
Se4 0.00021 -0.00159 0.00031
Se5 0.00096 -0.00304 0.00174
Se6 -0.00364 -0.00163 0.00171
Ag1 -0.00138 -0.00089 0.00021
Ag2 -0.00443 -0.01058 -0.00381
Ag3 -0.00122 0.00062 0.00067
Ag4 -0.00093 0.00006 0.00036
Ag5 0.00127 -0.00026 0.00082
Ag6 0.00038 0.00109 -0.00008
Ag7 0.00036 0.00027 -0.00031
Ag8 -0.00086 0.00124 -0.00004
Ag9 0.00017 0.00131 0.00022
Ag10 0.00110 0.00126 0.00083

S3 moved by 0.00343 0.01460 0.00002
B1 0.00226 0.00276 0.00955
B2 -0.00229 0.04763 -0.02051
B3 -0.00081 -0.00065 0.00215
B4 -0.00057 0.00117 -0.00322
B5 -0.00253 0.00163 0.00253
Al1 -0.00545 0.06817 0.00453
S1 0.00023 0.00188 -0.00023
S2 -0.00037 -0.00030 0.00174
S3 0.00068 -0.17425 0.03036
S4 0.00426 0.00130 0.00531
S5 0.00819 -0.00553 0.01414
S6 -0.00099 0.00047 -0.00429
S7 -0.01167 0.01961 -0.03568
S8 -0.00027 -0.00277 -0.00077
Se1 -0.00235 0.00617 0.00154
Se2 -0.00265 -0.00097 -0.00053
Se3 -0.00009 0.00370 -0.00692
Se4 -0.00045 -0.00096 0.00025
Se5 0.00559 0.01148 -0.00277
Se6 -0.00116 -0.00092 -0.00054
Ag1 0.00079 0.00126 -0.00232
Ag2 0.00740 0.01237 0.00336
Ag3 -0.00114 0.00024 0.00062
Ag4 0.00090 0.00089 -0.00015
Ag5 0.00036 0.00022 0.00148
Ag6 0.00063 -0.00008 -0.00060
Ag7 0.00092 0.00060 -0.00023
Ag8 -0.00165 0.00086 -0.00051
Ag9 0.00123 0.00210 0.00147
Ag10 0.00103 0.00188 0.00024

S3 moved by -0.00343 -0.01460 -0.00002
B1 0.00066 -0.00384 -0.00833
B2 0.00471 -0.04899 0.02405
B3 -0.00216 -0.00019 -0.00096
B4 -0.00167 0.00037 -0.00070
B5 0.00306 -0.00088 -0.00167
Al1 0.00610 -0.07430 -0.00364
S1 -0.00259 0.00033 -0.00134
S2 -0.00037 0.00127 0.00169
S3 -0.00581 0.17638 -0.04121
S4 -0.00248 -0.00530 0.00104
S5 -0.00561 0.00791 -0.01154
S6 0.00120 -0.00121 0.00269
S7 0.00986 -0.02131 0.03387
S8 0.00140 -0.00175 0.00188
Se1 0.00259 -0.00658 -0.00221
Se2 -0.00260 0.00012 0.00232
Se3 0.00420 -0.00175 -0.00101
Se4 -0.00010 -0.00152 0.00077
Se5 -0.00125 -0.01213 0.00249
Se6 -0.00165 -0.00178 0.00041
Ag1 0.00015 -0.00053 0.00142
Ag2 -0.00619 -0.01183 -0.00287
Ag3 -0.00119 0.00098 0.00062
Ag4 0.00006 -0.00012 0.00026
Ag5 0.00008 -0.00043 -0.00015
Ag6 -0.00072 0.00290 0.00115
Ag7 -0.00041 0.00030 0.00040
Ag8 -0.00019 0.00039 0.00020
Ag9 -0.00017 0.00089 -0.00061
Ag10 0.00107 0.00256 0.00099

S3 moved by 0.00215 0.00527 0.01388
B1 0.00180 -0.00018 0.00030
B2 0.06614 -0.01945 0.17456
B3 -0.00293 -0.00214 -0.00130
B4 0.00039 0.00114 -0.00400
B5 -0.00609 0.00625 -0.00119
Al1 0.00030 0.03047 0.01190
S1 0.00158 0.00135 0.00222
S2 -0.00161 0.00120 0.00747
S3 -0.09656 -0.00910 -0.23765
S4 0.00416 0.00059 0.00506
S5 0.01909 -0.00223 0.03229
S6 0.00049 -0.00063 -0.00007
S7 -0.00097 -0.01228 -0.00066
S8 0.00087 -0.00300 0.00144
Se1 -0.00137 0.00266 -0.00096
Se2 -0.00285 -0.00076 0.00180
Se3 0.01031 -0.00760 0.00175
Se4 -0.00085 -0.00086 0.00160
Se5 0.00366 0.00042 -0.00204
Se6 -0.00022 -0.00206 0.00024
Ag1 -0.00131 -0.00120 0.00036
Ag2 0.00496 0.00776 0.00523
Ag3 -0.00124 0.00064 0.00010
Ag4 0.00169 0.00062 -0.00045
Ag5 -0.00099 0.00032 -0.00047
Ag6 0.00041 0.00161 0.00199
Ag7 0.00020 0.00035 -0.00053
Ag8 -0.00086 0.00086 0.00103
Ag9 0.00078 0.00197 0.00026
Ag10 0.00103 0.00327 -0.00028

S3 moved by -0.00215 -0.00527 -0.01388
B1 0.00116 -0.00093 0.00093
B2 -0.06863 0.02324 -0.18138
B3 -0.00007 0.00129 0.00246
B4 -0.00264 0.00041 0.00003
B5 0.00667 -0.00565 0.00208
Al1 -0.00076 -0.03161 -0.01129
S1 -0.00397 0.00087 -0.00384
S2 0.00080 -0.00024 -0.00389
S3 0.09810 0.00194 0.23819
S4 -0.00232 -0.00455 0.00127
S5 -0.01698 0.00459 -0.03065
S6 -0.00026 -0.00011 -0.00150
S7 -0.00052 0.01029 -0.00053
S8 0.00027 -0.00151 -0.00031
Se1 0.00159 -0.00293 0.00036
Se2 -0.00239 -0.00007 -0.00002
Se3 -0.00624 0.00959 -0.00979
Se4 0.00033 -0.00162 -0.00057
Se5 0.00080 -0.00079 0.00161
Se6 -0.00263 -0.00061 -0.00035
Ag1 0.00220 0.00191 -0.00121
Ag2 -0.00423 -0.00803 -0.00512
Ag3 -0.00110 0.00059 0.00113
Ag4 -0.00076 0.00014 0.00053
Ag5 0.00143 -0.00051 0.00181
Ag6 -0.00050 0.00116 -0.00145
Ag7 0.00031 0.00055 0.00069
Ag8 -0.00100 0.00040 -0.00136
Ag9 0.00029 0.00102 0.00063
Ag10 0.00107 0.00114 0.00150

S4 moved by 0.01500 -0.00001 -0.00002
B1 0.00152 -0.00023 0.00080
B2 0.00237 0.00105 0.00077
B3 0.00133 -0.00611 -0.00189
B4 0.03108 -0.00775 0.02321
B5 0.00039 0.00012 -0.00049
Al1 -0.00037 -0.00038 0.00080
S1 -0.00133 0.00168 0.00115
S2 0.00853 -0.00687 0.02565
S3 0.00454 0.00106 -0.00305
S4 -0.10312 0.01318 -0.03192
S5 0.00134 0.00126 0.00210
S6 -0.00045 -0.00007 0.00183
S7 0.00021 -0.00130 -0.00251
S8 0.00083 -0.00249 0.00088
Se1 0.00010 -0.00133 -0.00047
Se2 -0.00237 -0.00066 0.00087
Se3 0.00236 0.00274 -0.00419
Se4 -0.00198 0.00086 -0.01854
Se5 0.00754 -0.00120 0.00033
Se6 -0.00144 -0.00146 0.00071
Ag1 0.00081 0.00023 0.00204
Ag2 0.03805 -0.00963 -0.00128
Ag3 -0.00117 -0.00083 0.00061
Ag4 0.00062 0.00145 0.00048
Ag5 0.00064 0.00113 0.00077
Ag6 0.00598 0.00721 -0.00107
Ag7 0.00129 0.00052 0.00190
Ag8 -0.00124 0.00032 -0.00019
Ag9 0.00105 0.00018 -0.00166
Ag10 0.00289 0.00733 0.00236

S4 moved by -0.01500 0.00001 0.00002
B1 0.00143 -0.00087 0.00043
B2 -0.00018 -0.00206 0.00227
B3 -0.00432 0.00527 0.00312
B4 -0.03409 0.00988 -0.02864
B5 0.00016 0.00054 0.00142
Al1 -0.00011 -0.00071 -0.00053
S1 -0.00102 0.00053 -0.00273
S2 -0.00923 0.00758 -0.02197
S3 -0.00761 -0.00300 -0.00662
S4 0.10875 -0.01852 0.03961
S5 0.00120 0.00107 0.00035
S6 0.00067 -0.00066 -0.00339
S7 -0.00177 -0.00065 0.00121
S8 0.00031 -0.00202 0.00024
Se1 0.00009 0.00111 -0.00015
Se2 -0.00287 -0.00018 0.00092
Se3 0.00165 -0.00070 -0.00380
Se4 0.00151 -0.00336 0.01968
Se5 -0.00317 0.00076 -0.00073
Se6 -0.00137 -0.00124 -0.00087
Ag1 0.00012 0.00049 -0.00292
Ag2 -0.04087 0.00953 0.00125
Ag3 -0.00117 0.00206 0.00064
Ag4 0.00033 -0.00068 -0.00036
Ag5 -0.00020 -0.00132 0.00058
Ag6 -0.00598 -0.00408 0.00148
Ag7 -0.00079 0.00040 -0.00174
Ag8 -0.00061 0.00097 -0.00013
Ag9 0.00001 0.00284 0.00257
Ag10 -0.00088 -0.00300 -0.00118

S4 moved by 0.00343 0.01460 0.00002
B1 0.00168 -0.00167 0.00091
B2 0.00139 0.00133 0.00042
B3 -0.00357 0.00143 0.00198
B4 -0.00028 0.03198 -0.04099
B5 0.00116 0.00044 0.00049
Al1 -0.00021 -0.00182 0.00101
S1 -0.00221 0.00293 -0.00047
S2 -0.00486 -0.00350 -0.00822
S3 0.00055 0.00268 -0.00299
S4 -0.00852 -0.05581 0.06176
S5 0.00148 0.00097 0.00164
S6 0.00006 -0.00044 -0.00196
S7 0.00030 -0.00124 -0.00206
S8 0.00024 -0.00239 0.00065
Se1 -0.00169 0.00436 -0.00500
Se2 -0.00274 -0.00069 0.00098
Se3 0.00267 0.01009 -0.00425
Se4 -0.00081 -0.00899 -0.00800
Se5 0.00248 0.00336 -0.00055
Se6 -0.00053 -0.00138 0.00254
Ag1 0.00035 0.00022 -0.00040
Ag2 -0.00068 -0.00359 -0.00207
Ag3 -0.00086 0.00090 0.00000
Ag4 0.00035 0.00132 0.00017
Ag5 -0.00009 -0.00049 0.00009
Ag6 0.01007 0.00971 -0.00305
Ag7 0.00092 -0.00023 0.00111
Ag8 -0.00261 -0.00276 -0.00166
Ag9 0.00011 0.00215 0.00076
Ag10 0.00585 0.01111 0.00716

S4 moved by -0.00343 -0.01460 -0.00002
B1 0.00128 0.00055 0.00035
B2 0.00080 -0.00233 0.00266
B3 0.00062 -0.00224 -0.00082
B4 -0.00177 -0.02946 0.03625
B5 -0.00059 0.00021 0.00044
Al1 -0.00033 0.00077 -0.00071
S1 -0.00017 -0.00069 -0.00110
S2 0.00413 0.00450 0.01164
S3 -0.00353 -0.00455 -0.00663
S4 0.00905 0.04943 -0.05473
S5 0.00104 0.00136 0.00080
S6 0.00014 -0.00029 0.00037
S7 -0.00183 -0.00068 0.00071
S8 0.00090 -0.00212 0.00046
Se1 0.00187 -0.00454 0.00431
Se2 -0.00251 -0.00015 0.00079
Se3 0.00130 -0.00798 -0.00371
Se4 0.00025 0.00659 0.00893
Se5 0.00198 -0.00386 0.00017
Se6 -0.00231 -0.00129 -0.00275
Ag1 0.00056 0.00048 -0.00044
Ag2 0.00123 0.00271 0.00210
Ag3 -0.00148 0.00032 0.00123
Ag4 0.00060 -0.00057 -0.00006
Ag5 0.00054 0.00030 0.00126
Ag6 -0.00954 -0.00631 0.00314
Ag7 -0.00041 0.00115 -0.00093
Ag8 0.00080 0.00406 0.00140
Ag9 0.00095 0.00083 0.00010
Ag10 -0.00359 -0.00620 -0.00522

S4 moved by 0.00215 0.00527 0.01388
B1 0.00091 0.00018 -0.00131
B2 0.00060 -0.00065 -0.00149
B3 -0.00103 -0.00303 -0.00205
B4 0.02705 -0.04907 0.21164
B5 0.00146 0.00127 -0.00060
Al1 -0.00019 -0.00187 0.00162
S1 -0.00113 0.00307 0.00157
S2 0.01064 -0.00988 0.01694
S3 0.00130 0.00212 -0.00301
S4 -0.04319 0.04605 -0.27011
S5 0.00186 0.00187 0.00341
S6 0.00004 -0.00063 0.00139
S7 -0.00173 -0.00125 0.00141
S8 0.00002 -0.00315 0.00173
Se1 0.00083 -0.00582 0.00583
Se2 -0.00251 -0.00157 0.00268
Se3 0.00347 0.00464 -0.00446
Se4 -0.01132 -0.00944 0.02638
Se5 0.00315 0.00094 -0.00100
Se6 0.00007 0.00038 0.00765
Ag1 0.00155 0.00057 -0.00059
Ag2 0.00044 -0.00389 0.00091
Ag3 -0.00075 0.00272 -0.00123
Ag4 -0.00015 -0.00099 -0.00230
Ag5 0.00055 0.00097 0.00104
Ag6 0.00380 0.00617 -0.00486
Ag7 0.00017 -0.00018 -0.00244
Ag8 -0.00273 -0.00268 -0.00258
Ag9 -0.00003 0.00092 0.00194
Ag10 0.00685 0.02223 0.01187

S4 moved by -0.00215 -0.00527 -0.01388
B1 0.00204 -0.00130 0.00257
B2 0.00158 -0.00033 0.00454
B3 -0.00195 0.00223 0.00322
B4 -0.02753 0.04540 -0.20244
B5 -0.00089 -0.00061 0.00153
Al1 -0.00034 0.00080 -0.00140
S1 -0.00116 -0.00085 -0.00309
S2 -0.01124 0.01052 -0.01340
S3 -0.00426 -0.00400 -0.00656
S4 0.04296 -0.04519 0.26207
S5 0.00067 0.00046 -0.00095
S6 0.00016 -0.00010 -0.00298
S7 0.00021 -0.00067 -0.00274
S8 0.00110 -0.00136 -0.00062
Se1 -0.00064 0.00566 -0.00645
Se2 -0.00274 0.00071 -0.00091
Se3 0.00056 -0.00267 -0.00350
Se4 0.01048 0.00663 -0.02489
Se5 0.00128 -0.00148 0.00064
Se6 -0.00293 -0.00312 -0.00796
Ag1 -0.00066 0.00014 -0.00024
Ag2 -0.00001 0.00305 -0.00088
Ag3 -0.00160 -0.00143 0.00247
Ag4 0.00110 0.00175 0.00241
Ag5 -0.00009 -0.00115 0.00031
Ag6 -0.00393 -0.00346 0.00535
Ag7 0.00033 0.00109 0.00260
Ag8 0.00092 0.00399 0.00228
Ag9 0.00108 0.00205 -0.00108
Ag10 -0.00449 -0.01674 -0.00990

S5 moved by 0.01500 -0.00001 -0.00002
B1 0.00535 -0.00056 0.00377
B2 0.04781 0.03429 0.04819
B3 -0.00166 -0.00133 0.00064
B4 -0.00168 0.00054 -0.00265
B5 0.07343 -0.03897 0.02916
Al1 -0.00141 0.00148 -0.00118
S1 0.00622 0.00238 0.01170
S2 -0.00054 0.00091 0.00226
S3 -0.00025 0.00579 0.01199
S4 0.00094 -0.00179 0.00371
S5 -0.18209 -0.00865 -0.09791
S6 0.00170 0.00534 0.00033
S7 -0.00785 0.00633 0.00168
S8 0.00342 -0.00941 0.00392
Se1 0.00157 -0.00124 0.00032
Se2 -0.00017 0.00315 -0.00189
Se3 0.00268 0.00104 -0.00353
Se4 0.00070 -0.00136 -0.00017
Se5 0.00257 -0.00006 0.00014
Se6 0.03676 -0.00728 0.00068
Ag1 0.00106 0.00232 0.00037
Ag2 -0.00075 -0.00161 0.00038
Ag3 -0.00188 0.00111 0.00063
Ag4 0.01281 0.00384 -0.01174
Ag5 0.00036 0.00009 0.00001
Ag6 0.00009 0.00098 -0.00025
Ag7 0.00093 -0.00189 -0.00018
Ag8 -0.00089 0.00029 0.00053
Ag9 0.00061 0.00184 -0.00095
Ag10 0.00015 0.00242 0.00003

S5 moved by -0.01500 0.00001 0.00002
B1 -0.00240 -0.00055 -0.00251
B2 -0.04620 -0.03515 -0.04500
B3 -0.00131 0.00048 0.00055
B4 -0.00058 0.00103 -0.00131
B5 -0.07826 0.04304 -0.03215
Al1 0.00090 -0.00254 0.00143
S1 -0.00866 -0.00013 -0.01344
S2 -0.00020 0.00006 0.00120
S3 -0.00293 -0.00768 -0.02137
S4 0.00080 -0.00221 0.00261
S5 0.19067 0.00701 0.10482
S6 -0.00146 -0.00615 -0.00193
S7 0.00619 -0.00831 -0.00307
S8 -0.00222 0.00487 -0.00280
Se1 -0.00133 0.00093 -0.00090
Se2 -0.00505 -0.00394 0.00360
Se3 0.00135 0.00102 -0.00446
Se4 -0.00122 -0.00113 0.00119
Se5 0.00184 -0.00045 -0.00052
Se6 -0.04039 0.00485 -0.00080
Ag1 -0.00015 -0.00159 -0.00122
Ag2 0.00107 0.00078 -0.00036
Ag3 -0.00047 0.00015 0.00060
Ag4 -0.01095 -0.00275 0.01121
Ag5 0.00008 -0.00028 0.00133
Ag6 -0.00017 0.00180 0.00077
Ag7 -0.00041 0.00277 0.00035
Ag8 -0.00095 0.00096 -0.00083
Ag9 0.00045 0.00114 0.00181
Ag10 0.00193 0.00198 0.00119

S5 moved by 0.00343 0.01460 0.00002
B1 0.00246 -0.00193 0.00586
B2 0.03895 0.14365 0.10847
B3 -0.00105 -0.00341 0.00217
B4 -0.00053 0.00080 -0.00320
B5 -0.01651 0.05012 -0.01047
Al1 -0.00041 0.00034 -0.00061
S1 0.01083 -0.00074 0.01338
S2 -0.00059 0.00191 0.00164
S3 0.00187 -0.00682 -0.00220
S4 0.00099 -0.00217 0.00410
S5 -0.05063 -0.23620 -0.11386
S6 0.00459 0.00766 0.00121
S7 0.00447 0.03070 0.01332
S8 -0.01286 0.00973 -0.00847
Se1 0.00002 0.00075 -0.00020
Se2 -0.00130 0.00257 -0.00183
Se3 0.00245 0.00096 -0.00342
Se4 -0.00129 -0.00014 0.00148
Se5 0.00233 0.00014 0.00072
Se6 0.00535 -0.00640 0.00041
Ag1 -0.00061 0.00208 0.00015
Ag2 -0.00015 -0.00027 -0.00083
Ag3 -0.00016 -0.00050 0.00071
Ag4 0.01105 0.00194 -0.00723
Ag5 0.00017 -0.00033 0.00088
Ag6 0.00106 0.00062 -0.00127
Ag7 0.00010 -0.00019 0.00024
Ag8 -0.00110 0.00017 0.00029
Ag9 0.00084 0.00190 -0.00074
Ag10 -0.00035 0.00303 -0.00071

S5 moved by -0.00343 -0.01460 -0.00002
B1 0.00050 0.00089 -0.00460
B2 -0.03412 -0.13964 -0.09771
B3 -0.00193 0.00254 -0.00101
B4 -0.00172 0.00076 -0.00078
B5 0.01665 -0.04998 0.01147
Al1 -0.00013 -0.00138 0.00086
S1 -0.01311 0.00310 -0.01493
S2 -0.00015 -0.00093 0.00183
S3 -0.00486 0.00493 -0.00743
S4 0.00077 -0.00182 0.00222
S5 0.05076 0.23308 0.10849
S6 -0.00453 -0.00866 -0.00290
S7 -0.00599 -0.03173 -0.01424
S8 0.01381 -0.01403 0.00944
Se1 0.00018 -0.00101 -0.00040
Se2 -0.00395 -0.00343 0.00362
Se3 0.00158 0.00108 -0.00458
Se4 0.00076 -0.00235 -0.00043
Se5 0.00211 -0.00066 -0.00108
Se6 -0.00799 0.00377 -0.00052
Ag1 0.00151 -0.00133 -0.00101
Ag2 0.00046 -0.00057 0.00085
Ag3 -0.00216 0.00174 0.00052
Ag4 -0.00994 -0.00129 0.00721
Ag5 0.00027 0.00013 0.00045
Ag6 -0.00112 0.00216 0.00179
Ag7 0.00041 0.00110 -0.00008
Ag8 -0.00072 0.00108 -0.00060
Ag9 0.00021 0.00107 0.00161
Ag10 0.00245 0.00137 0.00193

S5 moved by 0.00215 0.00527 0.01388
B1 0.00523 -0.00188 0.00857
B2 0.05307 0.14826 0.14573
B3 -0.00157 -0.00300 0.00076
B4 0.00019 0.00114 -0.00478
B5 0.02432 0.00081 0.02835
Al1 -0.00152 0.00451 -0.00105
S1 0.02096 0.00203 0.02513
S2 -0.00061 0.00137 0.00272
S3 0.01739 0.00553 0.02327
S4 0.00174 -0.00185 0.00551
S5 -0.12493 -0.17347 -0.23810
S6 0.00249 0.00703 -0.00095
S7 0.00503 0.02296 0.00310
S8 0.00088 -0.00771 0.00156
Se1 0.00156 -0.00049 -0.00021
Se2 -0.00416 -0.00592 0.00237
Se3 0.00324 0.00036 -0.00235
Se4 -0.00238 -0.00076 0.00334
Se5 0.00263 -0.00094 0.00107
Se6 0.00047 -0.00371 -0.00251
Ag1 -0.00037 0.00146 0.00086
Ag2 -0.00146 -0.00267 -0.00114
Ag3 -0.00125 0.00097 0.00089
Ag4 -0.00067 -0.00012 -0.00077
Ag5 0.00013 -0.00020 -0.00024
Ag6 0.00073 0.00063 -0.00099
Ag7 -0.00058 0.00061 0.00053
Ag8 -0.00055 0.00021 0.00038
Ag9 0.00057 0.00181 0.00072
Ag10 -0.00059 0.00303 -0.00176

S5 moved by -0.00215 -0.00527 -0.01388
B1 -0.00230 0.00077 -0.00728
B2 -0.04541 -0.13780 -0.13251
B3 -0.00147 0.00211 0.00039
B4 -0.00242 0.00042 0.00080
B5 -0.02487 0.00046 -0.02798
Al1 0.00100 -0.00551 0.00131
S1 -0.02384 0.00018 -0.02731
S2 -0.00012 -0.00041 0.00076
S3 -0.01992 -0.00724 -0.03203
S4 0.00002 -0.00215 0.00081
S5 0.12257 0.16351 0.23078
S6 -0.00231 -0.00789 -0.00061
S7 -0.00648 -0.02462 -0.00450
S8 0.00027 0.00313 -0.00041
Se1 -0.00135 0.00026 -0.00041
Se2 -0.00109 0.00504 -0.00054
Se3 0.00079 0.00167 -0.00563
Se4 0.00186 -0.00175 -0.00232
Se5 0.00179 0.00041 -0.00147
Se6 -0.00304 0.00097 0.00244
Ag1 0.00127 -0.00072 -0.00171
Ag2 0.00177 0.00180 0.00116
Ag3 -0.00109 0.00027 0.00034
Ag4 0.00187 0.00101 0.00076
Ag5 0.00031 0.00000 0.00158
Ag6 -0.00080 0.00215 0.00152
Ag7 0.00108 0.00030 -0.00037
Ag8 -0.00129 0.00105 -0.00068
Ag9 0.00050 0.00117 0.00011
Ag10 0.00269 0.00136 0.00297

S6 moved by 0.01500 -0.00001 -0.00002
B1 0.02355 0.00859 0.00616
B2 0.00118 0.00175 0.00289
B3 0.02222 -0.01681 0.04411
B4 -0.00217 0.00117 -0.00333
B5 0.00181 -0.00129 0.00391
Al1 0.00039 0.00002 0.00062
S1 -0.00554 0.00452 -0.00319
S2 -0.00649 0.00088 0.01245
S3 -0.00158 -0.00204 -0.00396
S4 0.00032 -0.00190 0.00315
S5 0.00282 0.00548 0.00193
S6 -0.08233 0.01579 -0.05205
S7 -0.00359 -0.00821 0.00089
S8 0.00276 0.01582 -0.00096
Se1 0.00303 -0.00074 -0.00331
Se2 0.00055 -0.01790 -0.00641
Se3 0.00238 0.00129 -0.00448
Se4 0.00516 -0.00525 0.00203
Se5 0.00251 -0.00066 -0.00060
Se6 -0.00040 -0.00326 -0.00123
Ag1 0.00002 0.00026 -0.00055
Ag2 0.00015 -0.00024 -0.00031
Ag3 0.00004 0.00191 0.00129
Ag4 0.00070 0.00158 -0.00106
Ag5 0.00017 -0.00049 0.00033
Ag6 0.00027 0.00155 -0.00042
Ag7 0.03043 -0.00763 -0.00039
Ag8 -0.00102 0.00051 -0.00026
Ag9 0.00139 0.00319 0.00181
Ag10 0.00125 0.00208 0.00093

S6 moved by -0.01500 0.00001 0.00002
B1 -0.02036 -0.00898 -0.00459
B2 0.00103 -0.00271 0.00020
B3 -0.02408 0.01584 -0.04150
B4 -0.00013 0.00037 -0.00058
B5 -0.00123 0.00191 -0.00303
Al1 -0.00093 -0.00109 -0.00031
S1 0.00316 -0.00233 0.00156
S2 0.00585 0.00000 -0.00897
S3 -0.00139 0.00016 -0.00563
S4 0.00146 -0.00209 0.00318
S5 -0.00033 -0.00313 0.00050
S6 0.08370 -0.01766 0.04891
S7 0.00197 0.00631 -0.00229
S8 -0.00162 -0.02047 0.00209
Se1 -0.00291 0.00046 0.00279
Se2 -0.00590 0.01697 0.00812
Se3 0.00165 0.00076 -0.00353
Se4 -0.00579 0.00279 -0.00111
Se5 0.00191 0.00014 0.00021
Se6 -0.00243 0.00058 0.00109
Ag1 0.00087 0.00045 -0.00032
Ag2 0.00016 -0.00059 0.00033
Ag3 -0.00241 -0.00071 -0.00008
Ag4 0.00021 -0.00080 0.00116
Ag5 0.00027 0.00030 0.00101
Ag6 -0.00033 0.00123 0.00096
Ag7 -0.03211 0.00941 0.00052
Ag8 -0.00081 0.00074 -0.00006
Ag9 -0.00032 -0.00019 -0.00093
Ag10 0.00084 0.00234 0.00030

S6 moved by 0.00343 0.01460 0.00002
B1 0.01754 0.09961 0.02339
B2 0.00107 0.00024 -0.00073
B3 -0.00623 0.06295 -0.06300
B4 -0.00060 0.00126 -0.00043
B5 0.00168 -0.00432 0.00252
Al1 -0.00020 0.00010 0.00083
S1 -0.00465 0.03057 -0.02517
S2 -0.00013 -0.00337 0.00539
S3 -0.00169 -0.00030 -0.00518
S4 0.00104 -0.00212 0.00290
S5 0.00734 0.00912 0.00584
S6 -0.00249 -0.26137 0.05706
S7 -0.00314 0.01927 -0.01294
S8 0.00792 0.02118 -0.00032
Se1 0.00167 -0.00040 -0.00261
Se2 -0.01231 0.01655 0.00979
Se3 0.00151 0.00094 -0.00469
Se4 -0.00084 -0.00114 0.00136
Se5 0.00290 -0.00001 -0.00141
Se6 -0.00284 0.00447 0.00217
Ag1 0.00067 -0.00015 -0.00053
Ag2 0.00019 -0.00038 0.00002
Ag3 -0.00172 0.00106 0.00046
Ag4 0.00026 -0.00010 0.00103
Ag5 -0.00003 0.00014 -0.00008
Ag6 -0.00003 0.00116 0.00046
Ag7 -0.00722 0.00188 0.00095
Ag8 -0.00109 0.00105 0.00018
Ag9 -0.00130 0.00029 0.00076
Ag10 0.00274 0.00181 0.00200

S6 moved by -0.00343 -0.01460 -0.00002
B1 -0.01450 -0.11181 -0.02312
B2 0.00113 -0.00127 0.00381
B3 0.00265 -0.06413 0.06245
B4 -0.00164 0.00030 -0.00354
B5 -0.00119 0.00500 -0.00166
Al1 -0.00032 -0.00120 -0.00055
S1 0.00220 -0.02782 0.02310
S2 -0.00059 0.00433 -0.00192
S3 -0.00129 -0.00155 -0.00441
S4 0.00071 -0.00187 0.00343
S5 -0.00459 -0.00653 -0.00327
S6 0.00317 0.27237 -0.05569
S7 0.00166 -0.02151 0.01191
S8 -0.00700 -0.02631 0.00138
Se1 -0.00147 0.00015 0.00200
Se2 0.00710 -0.01745 -0.00811
Se3 0.00251 0.00111 -0.00331
Se4 0.00032 -0.00136 -0.00034
Se5 0.00151 -0.00050 0.00101
Se6 -0.00001 -0.00709 -0.00228
Ag1 0.00022 0.00087 -0.00033
Ag2 0.00012 -0.00046 0.00000
Ag3 -0.00061 0.00018 0.00078
Ag4 0.00068 0.00085 -0.00091
Ag5 0.00047 -0.00034 0.00143
Ag6 -0.00005 0.00164 0.00007
Ag7 0.00784 -0.00111 -0.00081
Ag8 -0.00075 0.00021 -0.00050
Ag9 0.00235 0.00268 0.00011
Ag10 -0.00064 0.00260 -0.00076

S6 moved by 0.00215 0.00527 0.01388
B1 0.01407 0.05934 0.04230
B2 0.00254 0.00398 0.00484
B3 0.03031 -0.02933 0.17470
B4 -0.00528 0.00522 -0.00072
B5 0.00141 0.00020 0.00288
Al1 -0.00028 -0.00052 -0.00080
S1 -0.00323 -0.00129 -0.00770
S2 0.00975 -0.00863 0.02580
S3 -0.00095 -0.00423 -0.00295
S4 0.00331 -0.00370 0.00551
S5 0.00458 0.00599 0.00191
S6 -0.05230 -0.03230 -0.25349
S7 -0.00096 -0.02494 0.00277
S8 0.00325 0.00984 -0.00060
Se1 -0.00233 0.00013 0.00262
Se2 -0.01185 0.01600 0.00636
Se3 0.00249 0.00082 -0.00355
Se4 0.00167 -0.00170 0.00223
Se5 0.00191 -0.00030 0.00021
Se6 -0.00229 0.00274 0.00059
Ag1 -0.00013 0.00041 -0.00052
Ag2 -0.00056 -0.00038 -0.00048
Ag3 -0.00125 0.00063 0.00111
Ag4 0.00021 0.00012 0.00124
Ag5 -0.00012 -0.00146 0.00059
Ag6 0.00011 0.00121 0.00012
Ag7 0.00540 -0.00249 -0.00568
Ag8 -0.00118 0.00061 0.00002
Ag9 0.00037 0.00178 0.00037
Ag10 0.00131 0.00225 0.00031

S6 moved by -0.00215 -0.00527 -0.01388
B1 -0.01119 -0.06229 -0.04061
B2 -0.00034 -0.00496 -0.00177
B3 -0.03495 0.03382 -0.18066
B4 0.00304 -0.00374 -0.00326
B5 -0.00086 0.00042 -0.00193
Al1 -0.00025 -0.00056 0.00107
S1 0.00096 0.00350 0.00612
S2 -0.01071 0.00974 -0.02314
S3 -0.00202 0.00237 -0.00664
S4 -0.00157 -0.00027 0.00081
S5 -0.00199 -0.00360 0.00049
S6 0.05394 0.02808 0.25953
S7 -0.00061 0.02301 -0.00422
S8 -0.00214 -0.01441 0.00173
Se1 0.00252 -0.00039 -0.00323
Se2 0.00675 -0.01688 -0.00458
Se3 0.00153 0.00122 -0.00444
Se4 -0.00220 -0.00077 -0.00119
Se5 0.00252 -0.00021 -0.00057
Se6 -0.00055 -0.00535 -0.00072
Ag1 0.00103 0.00030 -0.00034
Ag2 0.00087 -0.00046 0.00048
Ag3 -0.00108 0.00064 0.00014
Ag4 0.00074 0.00062 -0.00111
Ag5 0.00056 0.00127 0.00073
Ag6 -0.00019 0.00158 0.00041
Ag7 -0.00461 0.00335 0.00583
Ag8 -0.00065 0.00065 -0.00033
Ag9 0.00066 0.00117 0.00047
Ag10 0.00078 0.00216 0.00092

S7 moved by 0.01500 -0.00001 -0.00002
B1 0.02702 0.00119 0.01522
B2 0.02533 0.00372 0.00735
B3 -0.00150 -0.00003 0.00047
B4 -0.00075 0.00056 -0.00168
B5 -0.00095 -0.00251 0.00087
Al1 -0.00008 0.00050 0.00108
S1 -0.00102 0.00133 -0.00129
S2 -0.00039 0.00065 0.00176
S3 -0.00559 -0.01102 -0.00060
S4 0.00186 -0.00113 0.00163
S5 -0.00570 0.00819 0.00581
S6 -0.00267 -0.00222 0.00017
S7 -0.09301 0.00161 -0.03295
S8 0.01412 -0.00093 0.02456
Se1 0.00902 0.00094 -0.00009
Se2 -0.00379 -0.00072 -0.01078
Se3 0.00274 0.00128 -0.00317
Se4 -0.00029 -0.00136 0.00013
Se5 0.00135 -0.00063 -0.00041
Se6 0.00167 -0.00112 -0.00137
Ag1 0.02318 -0.00178 -0.00290
Ag2 0.00092 -0.00071 0.00263
Ag3 -0.00180 0.00127 0.00004
Ag4 0.00149 -0.00065 -0.00180
Ag5 0.00108 0.00047 -0.00073
Ag6 0.00653 -0.00204 -0.00524
Ag7 0.00033 0.00051 0.00030
Ag8 -0.00087 0.00022 -0.00037
Ag9 0.00073 0.00192 0.00059
Ag10 0.00102 0.00247 0.00075

S7 moved by -0.01500 0.00001 0.00002
B1 -0.02347 -0.00204 -0.01377
B2 -0.02279 -0.00287 -0.00417
B3 -0.00149 -0.00079 0.00073
B4 -0.00150 0.00098 -0.00227
B5 0.00150 0.00309 0.00005
Al1 -0.00047 -0.00158 -0.00078
S1 -0.00136 0.00091 -0.00032
S2 -0.00036 0.00032 0.00168
S3 0.00250 0.00913 -0.00903
S4 -0.00011 -0.00287 0.00470
S5 0.00834 -0.00576 -0.00346
S6 0.00289 0.00140 -0.00172
S7 0.08867 -0.00574 0.03162
S8 -0.01309 -0.00361 -0.02381
Se1 -0.00876 -0.00106 -0.00051
Se2 -0.00151 -0.00013 0.01253
Se3 0.00129 0.00076 -0.00484
Se4 -0.00025 -0.00113 0.00089
Se5 0.00306 0.00013 0.00004
Se6 -0.00440 -0.00159 0.00121
Ag1 -0.02022 0.00230 0.00181
Ag2 -0.00061 -0.00013 -0.00257
Ag3 -0.00053 -0.00003 0.00116
Ag4 -0.00055 0.00139 0.00189
Ag5 -0.00063 -0.00068 0.00208
Ag6 -0.00674 0.00516 0.00618
Ag7 0.00018 0.00039 -0.00014
Ag8 -0.00096 0.00103 0.00005
Ag9 0.00032 0.00107 0.00027
Ag10 0.00106 0.00194 0.00048

S7 moved by 0.00343 0.01460 0.00002
B1 0.00836 0.03091 0.00206
B2 0.01682 0.18697 -0.00372
B3 0.00002 0.00465 0.00435
B4 -0.00063 0.00076 -0.00180
B5 -0.00508 0.00331 -0.00344
Al1 0.00132 -0.00766 -0.00066
S1 -0.00140 0.00328 -0.00281
S2 -0.00092 0.00023 0.00106
S3 -0.00788 0.01833 -0.02289
S4 0.00080 -0.00199 0.00263
S5 0.00679 0.03197 0.01478
S6 -0.00771 0.02145 -0.03329
S7 -0.01818 -0.30129 0.03005
S8 0.00559 -0.00540 0.00930
Se1 0.00121 0.00643 0.00145
Se2 -0.00292 -0.00276 -0.00138
Se3 0.00200 0.00232 -0.00409
Se4 -0.00053 -0.00110 0.00083
Se5 0.00500 0.00259 0.00375
Se6 -0.00037 -0.00031 0.00015
Ag1 0.00024 -0.00293 -0.00151
Ag2 0.00119 0.00060 0.00058
Ag3 -0.00163 0.00069 0.00075
Ag4 0.00094 0.00193 0.00111
Ag5 0.00108 0.00001 0.00076
Ag6 -0.00496 0.00264 0.00062
Ag7 0.00053 -0.00014 0.00064
Ag8 -0.00146 0.00015 -0.00008
Ag9 0.00052 0.00216 0.00040
Ag10 0.00124 0.00217 0.00040

S7 moved by -0.00343 -0.01460 -0.00002
B1 -0.00543 -0.03220 -0.00087
B2 -0.01439 -0.20448 0.00979
B3 -0.00302 -0.00537 -0.00327
B4 -0.00162 0.00078 -0.00215
B5 0.00563 -0.00274 0.00439
Al1 -0.00185 0.00666 0.00093
S1 -0.00096 -0.00103 0.00121
S2 0.00019 0.00073 0.00240
S3 0.00507 -0.02054 0.01372
S4 0.00099 -0.00198 0.00368
S5 -0.00434 -0.03031 -0.01278
S6 0.00776 -0.02188 0.03130
S7 0.01652 0.31660 -0.03428
S8 -0.00438 0.00097 -0.00808
Se1 -0.00100 -0.00668 -0.00206
Se2 -0.00237 0.00192 0.00340
Se3 0.00203 -0.00028 -0.00388
Se4 0.00000 -0.00139 0.00019
Se5 -0.00057 -0.00314 -0.00407
Se6 -0.00252 -0.00235 -0.00026
Ag1 0.00078 0.00357 0.00063
Ag2 -0.00090 -0.00146 -0.00058
Ag3 -0.00070 0.00056 0.00048
Ag4 0.00001 -0.00119 -0.00102
Ag5 -0.00065 -0.00021 0.00057
Ag6 0.00476 0.00019 0.00005
Ag7 -0.00002 0.00105 -0.00048
Ag8 -0.00038 0.00112 -0.00024
Ag9 0.00054 0.00081 0.00046
Ag10 0.00084 0.00224 0.00083

S7 moved by 0.00215 0.00527 0.01388
B1 0.02207 0.01394 0.09028
B2 0.01029 0.05169 0.03977
B3 -0.00154 0.00079 0.00179
B4 -0.00122 0.00073 -0.00309
B5 -0.00187 -0.00176 -0.00035
Al1 -0.00233 0.00351 0.00129
S1 -0.00126 0.00212 -0.00164
S2 -0.00051 0.00093 0.00175
S3 0.00194 -0.02904 0.00087
S4 -0.00084 -0.00287 0.00560
S5 0.00498 0.02520 0.00514
S6 -0.00134 -0.00488 -0.00440
S7 -0.04143 -0.07532 -0.19474
S8 0.01819 -0.00071 0.02207
Se1 0.00102 0.00255 -0.00018
Se2 -0.00734 -0.00020 0.02122
Se3 0.00386 -0.00034 -0.00183
Se4 -0.00044 -0.00117 0.00142
Se5 0.00614 0.00545 0.00688
Se6 -0.00091 0.00026 -0.00082
Ag1 0.00061 -0.00178 -0.00004
Ag2 0.00188 -0.00116 0.00122
Ag3 -0.00137 0.00159 0.00115
Ag4 0.00022 0.00095 0.00164
Ag5 0.00097 -0.00004 -0.00089
Ag6 -0.01041 0.00522 0.00564
Ag7 0.00021 0.00018 0.00030
Ag8 -0.00078 0.00072 0.00018
Ag9 -0.00006 0.00113 -0.00052
Ag10 0.00125 0.00230 0.00028

S7 moved by -0.00215 -0.00527 -0.01388
B1 -0.02076 -0.01332 -0.09692
B2 -0.00819 -0.05198 -0.03655
B3 -0.00145 -0.00167 -0.00065
B4 -0.00105 0.00082 -0.00090
B5 0.00240 0.00236 0.00124
Al1 0.00179 -0.00462 -0.00104
S1 -0.00110 0.00012 0.00004
S2 -0.00023 0.00003 0.00170
S3 -0.00490 0.02708 -0.01060
S4 0.00255 -0.00114 0.00079
S5 -0.00258 -0.02327 -0.00274
S6 0.00162 0.00403 0.00303
S7 0.04246 0.07121 0.20148
S8 -0.01739 -0.00379 -0.02121
Se1 -0.00083 -0.00277 -0.00041
Se2 0.00225 -0.00063 -0.01980
Se3 0.00017 0.00239 -0.00615
Se4 -0.00010 -0.00132 -0.00037
Se5 -0.00165 -0.00577 -0.00707
Se6 -0.00193 -0.00290 0.00068
Ag1 0.00013 0.00250 -0.00082
Ag2 -0.00153 0.00032 -0.00125
Ag3 -0.00097 -0.00035 0.00008
Ag4 0.00074 -0.00023 -0.00156
Ag5 -0.00053 -0.00015 0.00218
Ag6 0.00986 -0.00216 -0.00485
Ag7 0.00031 0.00071 -0.00013
Ag8 -0.00105 0.00054 -0.00050
Ag9 0.00112 0.00185 0.00136
Ag10 0.00082 0.00211 0.00095

S8 moved by 0.01500 -0.00001 -0.00002
B1 0.11371 0.02335 0.03491
B2 -0.00054 0.00209 -0.00067
B3 -0.00420 -0.00140 0.00318
B4 -0.00278 0.00186 -0.00165
B5 0.03754 0.00169 0.00939
Al1 -0.00166 -0.00003 -0.00034
S1 -0.00179 0.00935 -0.00182
S2 0.00128 0.00270 0.00131
S3 -0.00098 -0.00189 -0.00419
S4 0.00113 -0.00240 0.00270
S5 0.00409 -0.01326 0.00661
S6 0.00230 0.00682 -0.00094
S7 0.01284 0.00094 0.01581
S8 -0.24036 -0.03939 -0.04529
Se1 0.00182 -0.00124 -0.00201
Se2 0.03950 0.00622 -0.00258
Se3 0.00399 0.00167 -0.00373
Se4 0.00239 -0.00078 0.00019
Se5 0.00230 -0.00028 -0.00089
Se6 0.00413 0.01434 -0.01098
Ag1 0.00149 0.00116 -0.00296
Ag2 0.00009 -0.00045 -0.00023
Ag3 0.02251 -0.01721 0.00597
Ag4 -0.00065 0.00125 -0.00045
Ag5 -0.00019 0.00003 -0.00338
Ag6 0.00027 0.00118 0.00002
Ag7 -0.00035 -0.00120 -0.00054
Ag8 -0.00007 0.00049 0.00108
Ag9 0.00141 0.00155 0.00053
Ag10 0.00078 0.00282 0.00097

S8 moved by -0.01500 0.00001 0.00002
B1 -0.10227 -0.02032 -0.03040
B2 0.00275 -0.00310 0.00377
B3 0.00127 0.00052 -0.00192
B4 0.00056 -0.00031 -0.00233
B5 -0.03707 -0.00058 -0.00837
Al1 0.00116 -0.00106 0.00062
S1 -0.00052 -0.00681 0.00022
S2 -0.00203 -0.00169 0.00216
S3 -0.00200 0.00006 -0.00543
S4 0.00061 -0.00160 0.00364
S5 -0.00155 0.01547 -0.00409
S6 -0.00207 -0.00746 -0.00066
S7 -0.01435 -0.00285 -0.01691
S8 0.23390 0.02877 0.04302
Se1 -0.00163 0.00100 0.00143
Se2 -0.04401 -0.00696 0.00414
Se3 0.00003 0.00037 -0.00429
Se4 -0.00293 -0.00173 0.00088
Se5 0.00212 -0.00026 0.00051
Se6 -0.00692 -0.01719 0.01103
Ag1 -0.00059 -0.00043 0.00211
Ag2 0.00022 -0.00038 0.00023
Ag3 -0.02648 0.01971 -0.00524
Ag4 0.00158 -0.00050 0.00057
Ag5 0.00055 -0.00016 0.00493
Ag6 -0.00036 0.00161 0.00053
Ag7 0.00087 0.00208 0.00070
Ag8 -0.00178 0.00077 -0.00141
Ag9 -0.00036 0.00143 0.00032
Ag10 0.00130 0.00159 0.00024

S8 moved by 0.00343 0.01460 0.00002
B1 0.05517 0.04754 0.01157
B2 0.00144 0.00326 0.00423
B3 -0.00116 -0.00540 0.00871
B4 -0.00020 0.00029 -0.00127
B5 0.00074 0.09019 -0.01779
Al1 0.00029 -0.00125 0.00018
S1 0.00135 0.03672 0.00087
S2 0.00219 0.01002 0.00006
S3 -0.00162 -0.00160 -0.00523
S4 0.00071 -0.00217 0.00218
S5 -0.00499 0.01135 -0.00728
S6 0.01852 0.02117 0.00182
S7 0.00364 -0.00404 0.00583
S8 -0.08861 -0.23775 0.01471
Se1 -0.00065 0.00280 0.00167
Se2 0.00968 -0.00092 0.00021
Se3 0.00221 0.00132 -0.00446
Se4 -0.00159 0.00271 -0.00132
Se5 0.00066 0.00047 0.00102
Se6 0.01045 0.01422 -0.01360
Ag1 -0.00055 0.00060 -0.00098
Ag2 0.00035 -0.00049 0.00012
Ag3 -0.01227 0.00381 -0.00081
Ag4 0.00087 0.00056 -0.00064
Ag5 0.00068 -0.00148 -0.00220
Ag6 -0.00010 0.00130 0.00002
Ag7 0.00130 0.00218 -0.00002
Ag8 -0.00005 0.00052 0.00122
Ag9 0.00054 0.00121 0.00046
Ag10 0.00097 0.00283 0.00069

S8 moved by -0.00343 -0.01460 -0.00002
B1 -0.04863 -0.04759 -0.00912
B2 0.00074 -0.00427 -0.00118
B3 -0.00175 0.00448 -0.00763
B4 -0.00203 0.00125 -0.00269
B5 -0.00024 -0.09887 0.02170
Al1 -0.00083 0.00016 0.00009
S1 -0.00379 -0.03544 -0.00267
S2 -0.00294 -0.00903 0.00332
S3 -0.00136 -0.00025 -0.00437
S4 0.00105 -0.00183 0.00414
S5 0.00762 -0.00912 0.00979
S6 -0.01784 -0.02127 -0.00328
S7 -0.00526 0.00207 -0.00720
S8 0.08640 0.24226 -0.01796
Se1 0.00082 -0.00308 -0.00226
Se2 -0.01508 -0.00002 0.00158
Se3 0.00185 0.00072 -0.00348
Se4 0.00107 -0.00515 0.00232
Se5 0.00377 -0.00101 -0.00141
Se6 -0.01346 -0.01716 0.01384
Ag1 0.00147 0.00012 0.00010
Ag2 -0.00004 -0.00035 -0.00010
Ag3 0.00964 -0.00249 0.00202
Ag4 0.00006 0.00019 0.00076
Ag5 -0.00023 0.00129 0.00360
Ag6 0.00002 0.00148 0.00053
Ag7 -0.00081 -0.00123 0.00019
Ag8 -0.00182 0.00075 -0.00156
Ag9 0.00051 0.00176 0.00040
Ag10 0.00112 0.00158 0.00054

S8 moved by 0.00215 0.00527 0.01388
B1 0.05538 0.01865 0.02788
B2 0.00082 0.00287 -0.00003
B3 -0.00162 -0.00255 0.00395
B4 -0.00262 0.00122 -0.00263
B5 0.01341 0.01716 0.02128
Al1 -0.00088 -0.00017 -0.00131
S1 0.00109 0.02951 -0.00222
S2 -0.00003 -0.00091 0.00417
S3 -0.00125 -0.00256 -0.00357
S4 0.00113 -0.00207 0.00390
S5 0.00228 -0.00526 0.00246
S6 0.00543 0.00730 -0.00063
S7 0.02432 0.00101 0.01992
S8 -0.08823 -0.06632 -0.09424
Se1 -0.00045 0.00142 0.00149
Se2 -0.00554 -0.00272 -0.00338
Se3 0.00425 0.00134 -0.00209
Se4 0.00010 -0.00096 -0.00022
Se5 0.00179 -0.00150 0.00160
Se6 -0.00601 -0.00719 -0.00248
Ag1 -0.00216 0.00010 0.00114
Ag2 -0.00014 -0.00026 -0.00087
Ag3 0.00194 -0.00059 -0.00231
Ag4 0.00035 0.00036 0.00056
Ag5 -0.00512 0.00292 0.02598
Ag6 0.00024 0.00085 -0.00087
Ag7 0.00077 0.00202 0.00091
Ag8 -0.00072 0.00036 -0.00020
Ag9 -0.00042 0.00267 0.00084
Ag10 0.00188 0.00328 0.00096

S8 moved by -0.00215 -0.00527 -0.01388
B1 -0.04978 -0.01873 -0.02706
B2 0.00140 -0.00386 0.00308
B3 -0.00135 0.00165 -0.00270
B4 0.00030 0.00036 -0.00134
B5 -0.01293 -0.01589 -0.02063
Al1 0.00034 -0.00090 0.00157
S1 -0.00347 -0.02780 0.00058
S2 -0.00070 0.00180 -0.00074
S3 -0.00173 0.00069 -0.00601
S4 0.00063 -0.00193 0.00242
S5 0.00027 0.00760 -0.00006
S6 -0.00513 -0.00794 -0.00093
S7 -0.02533 -0.00297 -0.02083
S8 0.08567 0.06050 0.09805
Se1 0.00065 -0.00165 -0.00208
Se2 0.00009 0.00184 0.00522
Se3 -0.00025 0.00072 -0.00594
Se4 -0.00060 -0.00152 0.00125
Se5 0.00266 0.00099 -0.00206
Se6 0.00328 0.00471 0.00214
Ag1 0.00303 0.00062 -0.00201
Ag2 0.00045 -0.00058 0.00087
Ag3 -0.00397 0.00166 0.00349
Ag4 0.00057 0.00040 -0.00045
Ag5 0.00592 -0.00286 -0.02664
Ag6 -0.00032 0.00193 0.00141
Ag7 -0.00026 -0.00112 -0.00077
Ag8 -0.00110 0.00091 -0.00010
Ag9 0.00153 0.00027 0.00001
Ag10 0.00016 0.00110 0.00026

Se1 moved by 0.01500 -0.00001 -0.00002
B1 0.00102 -0.00041 -0.00039
B2 0.00286 -0.00044 0.00058
B3 0.00001 -0.00119 0.00141
B4 -0.00241 0.00073 -0.00283
B5 -0.00148 0.00039 0.00093
Al1 0.01680 -0.01608 -0.02168
S1 -0.00054 0.00154 -0.00127
S2 -0.00056 0.00042 0.00133
S3 -0.00191 -0.00337 -0.00541
S4 0.00088 -0.00382 0.00464
S5 0.00271 0.00074 0.00272
S6 0.00311 0.00057 -0.00426
S7 0.00811 -0.00197 -0.00068
S8 0.00230 -0.00343 0.00011
Se1 -0.08421 -0.00637 0.02871
Se2 -0.00252 0.00000 0.00129
Se3 0.00061 0.00256 0.00163
Se4 0.00055 -0.00046 0.00111
Se5 0.00950 -0.00244 -0.00886
Se6 0.00097 0.00063 -0.00168
Ag1 0.00829 0.02351 0.00416
Ag2 0.00131 -0.00046 -0.00010
Ag3 -0.00180 0.00076 0.00162
Ag4 0.00092 0.00053 0.00003
Ag5 -0.00059 0.00108 0.00153
Ag6 0.02971 -0.00679 0.01494
Ag7 0.00407 0.00843 -0.02171
Ag8 0.00051 0.00178 -0.00036
Ag9 0.00109 0.00124 0.00129
Ag10 0.00069 0.00232 0.00119

Se1 moved by -0.01500 0.00001 0.00002
B1 0.00192 -0.00071 0.00164
B2 -0.00070 -0.00053 0.00245
B3 -0.00293 0.00034 -0.00022
B4 0.00017 0.00082 -0.00110
B5 0.00206 0.00031 0.00000
Al1 -0.01698 0.01516 0.02230
S1 -0.00184 0.00067 -0.00032
S2 -0.00019 0.00055 0.00211
S3 -0.00105 0.00150 -0.00419
S4 0.00087 -0.00017 0.00166
S5 -0.00020 0.00159 -0.00029
S6 -0.00282 -0.00127 0.00260
S7 -0.00966 -0.00006 -0.00064
S8 -0.00115 -0.00110 0.00096
Se1 0.08238 0.00713 -0.03048
Se2 -0.00271 -0.00083 0.00051
Se3 0.00339 -0.00053 -0.00960
Se4 -0.00108 -0.00202 -0.00006
Se5 -0.00515 0.00194 0.00868
Se6 -0.00377 -0.00325 0.00153
Ag1 -0.00725 -0.02340 -0.00514
Ag2 -0.00099 -0.00037 0.00011
Ag3 -0.00052 0.00048 -0.00036
Ag4 0.00001 0.00022 0.00008
Ag5 0.00103 -0.00130 -0.00020
Ag6 -0.02814 0.00893 -0.01324
Ag7 -0.00372 -0.00745 0.02154
Ag8 -0.00232 -0.00050 0.00004
Ag9 -0.00004 0.00175 -0.00044
Ag10 0.00139 0.00209 0.00004

Se1 moved by 0.00343 0.01460 0.00002
B1 0.00181 -0.00060 -0.00011
B2 0.00232 -0.00543 0.00547
B3 -0.00233 0.00016 0.00041
B4 -0.00118 0.00186 -0.00044
B5 -0.00065 0.00096 0.00277
Al1 -0.01324 0.02904 0.02990
S1 -0.00121 0.00102 -0.00095
S2 -0.00059 0.00039 0.00074
S3 -0.00392 0.00551 -0.00426
S4 -0.00030 0.00229 -0.00407
S5 0.00053 0.00219 0.00090
S6 0.00019 -0.00030 -0.00113
S7 0.00219 0.00513 -0.00042
S8 -0.00010 0.00067 0.00101
Se1 -0.02448 -0.11455 -0.01894
Se2 -0.00243 0.00108 0.00230
Se3 0.00311 0.00214 0.00535
Se4 0.00040 -0.00115 0.00070
Se5 0.00614 -0.00171 -0.00148
Se6 0.00340 0.00869 -0.00177
Ag1 0.02214 0.04484 0.01041
Ag2 0.00012 -0.00076 -0.00018
Ag3 -0.00086 -0.00070 -0.00019
Ag4 0.00039 0.00065 -0.00023
Ag5 -0.00052 0.00012 0.00048
Ag6 -0.00340 0.00117 -0.00030
Ag7 0.00987 0.01134 -0.02689
Ag8 0.00090 0.00116 0.00026
Ag9 0.00063 0.00170 0.00025
Ag10 0.00106 0.00310 0.00042

Se1 moved by -0.00343 -0.01460 -0.00002
B1 0.00112 -0.00054 0.00135
B2 -0.00015 0.00444 -0.00236
B3 -0.00062 -0.00100 0.00073
B4 -0.00106 -0.00033 -0.00355
B5 0.00122 -0.00024 -0.00183
Al1 0.01214 -0.02994 -0.02875
S1 -0.00118 0.00118 -0.00064
S2 -0.00014 0.00058 0.00273
S3 0.00089 -0.00722 -0.00532
S4 0.00209 -0.00635 0.01054
S5 0.00198 0.00013 0.00153
S6 0.00000 -0.00044 -0.00042
S7 -0.00382 -0.00709 -0.00091
S8 0.00129 -0.00520 0.00005
Se1 0.02690 0.11729 0.01922
Se2 -0.00281 -0.00193 -0.00053
Se3 0.00090 -0.00015 -0.01327
Se4 -0.00094 -0.00136 0.00033
Se5 -0.00172 0.00122 0.00108
Se6 -0.00612 -0.01133 0.00155
Ag1 -0.02292 -0.04736 -0.01228
Ag2 0.00018 -0.00009 0.00020
Ag3 -0.00148 0.00197 0.00148
Ag4 0.00054 0.00011 0.00033
Ag5 0.00097 -0.00031 0.00087
Ag6 0.00315 0.00166 0.00077
Ag7 -0.00913 -0.01041 0.02626
Ag8 -0.00271 0.00008 -0.00057
Ag9 0.00043 0.00128 0.00061
Ag10 0.00103 0.00132 0.00079

Se1 moved by 0.00215 0.00527 0.01388
B1 0.00218 -0.00092 0.00057
B2 0.00242 -0.00330 0.00555
B3 -0.00085 0.00055 -0.00278
B4 0.00056 -0.00024 -0.00339
B5 -0.00105 -0.00088 0.00116
Al1 -0.02690 0.04378 0.06480
S1 -0.00212 -0.00026 -0.00002
S2 -0.00010 0.00055 0.00298
S3 -0.00307 0.00320 -0.00594
S4 0.00031 -0.00496 0.00842
S5 0.00165 0.00147 0.00123
S6 -0.00249 -0.00181 0.00281
S7 0.00103 0.00283 -0.00108
S8 -0.00113 0.00093 0.00187
Se1 0.01369 -0.06774 -0.13869
Se2 -0.00261 0.00153 0.00321
Se3 0.00404 0.00735 0.01133
Se4 -0.00222 -0.00307 0.00533
Se5 -0.00291 0.00012 0.00508
Se6 0.00006 0.00203 -0.00096
Ag1 0.01229 0.02728 0.00582
Ag2 -0.00038 -0.00067 0.00014
Ag3 0.00044 0.00032 -0.00042
Ag4 0.00061 -0.00048 0.00003
Ag5 -0.00095 -0.00056 -0.00117
Ag6 0.01897 -0.00306 0.00985
Ag7 -0.01336 -0.01066 0.02390
Ag8 0.00075 0.00126 0.00094
Ag9 0.00040 0.00218 -0.00100
Ag10 0.00072 0.00322 0.00044

Se1 moved by -0.00215 -0.00527 -0.01388
B1 0.00076 -0.00020 0.00065
B2 -0.00024 0.00228 -0.00245
B3 -0.00208 -0.00137 0.00396
B4 -0.00283 0.00180 -0.00055
B5 0.00164 0.00158 -0.00026
Al1 0.02429 -0.04215 -0.06131
S1 -0.00027 0.00247 -0.00157
S2 -0.00064 0.00041 0.00047
S3 0.00007 -0.00499 -0.00366
S4 0.00145 0.00095 -0.00215
S5 0.00087 0.00085 0.00123
S6 0.00272 0.00109 -0.00440
S7 -0.00261 -0.00471 -0.00019
S8 0.00234 -0.00552 -0.00078
Se1 -0.01204 0.06541 0.13550
Se2 -0.00267 -0.00239 -0.00147
Se3 0.00010 -0.00516 -0.01896
Se4 0.00165 0.00064 -0.00442
Se5 0.00728 -0.00062 -0.00548
Se6 -0.00290 -0.00480 0.00083
Ag1 -0.01195 -0.02771 -0.00677
Ag2 0.00069 -0.00017 -0.00012
Ag3 -0.00282 0.00088 0.00158
Ag4 0.00032 0.00124 0.00007
Ag5 0.00138 0.00037 0.00250
Ag6 -0.01851 0.00556 -0.00917
Ag7 0.01453 0.01225 -0.02452
Ag8 -0.00257 0.00002 -0.00125
Ag9 0.00067 0.00081 0.00186
Ag10 0.00136 0.00120 0.00082

Se2 moved by 0.01500 -0.00001 -0.00002
B1 0.06068 -0.01300 -0.03891
B2 0.00128 -0.00058 0.00232
B3 -0.00111 -0.00011 -0.00011
B4 -0.00296 0.00141 -0.00195
B5 -0.00037 -0.00281 0.00135
Al1 0.00146 -0.00013 0.00047
S1 -0.00020 0.00180 -0.00113
S2 0.00305 -0.00336 0.00400
S3 -0.00197 -0.00083 -0.00501
S4 0.00113 -0.00218 0.00331
S5 0.00372 0.00196 -0.00114
S6 0.00336 -0.01108 -0.00727
S7 -0.00188 -0.00099 -0.00572
S8 0.04193 0.00065 -0.00984
Se1 0.00019 0.00004 -0.00035
Se2 -0.17692 0.00356 0.04382
Se3 0.00614 0.00190 -0.01183
Se4 0.00225 -0.00105 0.00039
Se5 0.00321 -0.00002 0.00377
Se6 0.00168 -0.00293 0.00229
Ag1 0.00029 0.00104 0.00020
Ag2 0.00045 -0.00067 -0.00040
Ag3 0.04992 0.02989 0.01443
Ag4 -0.00005 -0.01252 0.00331
Ag5 0.00374 -0.00069 0.00303
Ag6 -0.00056 0.00145 0.00061
Ag7 -0.00033 0.00057 0.00021
Ag8 -0.00120 0.00090 -0.00011
Ag9 0.00185 0.00613 -0.00015
Ag10 0.00121 0.00166 0.00043

Se2 moved by -0.01500 0.00001 0.00002
B1 -0.06040 0.01316 0.04360
B2 0.00091 -0.00038 0.00078
B3 -0.00186 -0.00070 0.00133
B4 0.00074 0.00018 -0.00204
B5 0.00089 0.00350 -0.00041
Al1 -0.00195 -0.00095 -0.00020
S1 -0.00219 0.00041 -0.00046
S2 -0.00384 0.00442 -0.00060
S3 -0.00101 -0.00102 -0.00460
S4 0.00063 -0.00182 0.00301
S5 -0.00116 0.00037 0.00354
S6 -0.00309 0.01041 0.00572
S7 0.00038 -0.00098 0.00434
S8 -0.04155 -0.00522 0.01139
Se1 0.00001 -0.00030 -0.00025
Se2 0.17226 -0.00755 -0.04630
Se3 -0.00203 0.00017 0.00369
Se4 -0.00279 -0.00137 0.00065
Se5 0.00125 -0.00051 -0.00414
Se6 -0.00447 0.00022 -0.00236
Ag1 0.00060 -0.00031 -0.00112
Ag2 -0.00013 -0.00017 0.00041
Ag3 -0.04934 -0.02688 -0.01240
Ag4 0.00082 0.01332 -0.00323
Ag5 -0.00346 0.00049 -0.00186
Ag6 0.00047 0.00134 -0.00006
Ag7 0.00086 0.00035 -0.00002
Ag8 -0.00065 0.00035 -0.00021
Ag9 -0.00078 -0.00330 0.00098
Ag10 0.00086 0.00275 0.00080

Se2 moved by 0.00343 0.01460 0.00002
B1 0.00549 0.02401 0.00638
B2 0.00293 0.00229 0.00277
B3 -0.00269 -0.00257 0.00532
B4 -0.00002 0.00331 -0.00222
B5 -0.00162 -0.00091 0.00034
Al1 0.00076 -0.00072 -0.00032
S1 0.00037 0.00275 -0.00085
S2 -0.00322 0.00219 -0.00029
S3 -0.00205 -0.00134 -0.00498
S4 0.00071 -0.00224 0.00212
S5 0.00521 0.00352 -0.00637
S6 -0.01623 0.01824 0.00977
S7 -0.00132 -0.00324 -0.00072
S8 0.01652 -0.00347 -0.00454
Se1 0.00053 0.00132 0.00116
Se2 -0.03825 -0.12649 -0.00659
Se3 0.00278 0.00058 -0.00457
Se4 -0.00009 0.00794 0.00037
Se5 0.00317 0.00022 0.00366
Se6 -0.00337 0.00178 -0.00260
Ag1 0.00014 -0.00044 -0.00115
Ag2 0.00060 -0.00081 -0.00043
Ag3 0.03366 0.01504 0.01480
Ag4 -0.01462 0.04334 -0.02233
Ag5 0.00186 -0.00154 0.00127
Ag6 -0.00055 0.00114 0.00002
Ag7 0.00263 -0.00008 0.00021
Ag8 -0.00098 0.00076 0.00011
Ag9 0.00775 0.01324 0.00827
Ag10 -0.00011 0.00219 0.00138

Se2 moved by -0.00343 -0.01460 -0.00002
B1 -0.00230 -0.02536 -0.00530
B2 -0.00077 -0.00332 0.00032
B3 -0.00033 0.00182 -0.00412
B4 -0.00227 -0.00175 -0.00175
B5 0.00219 0.00154 0.00057
Al1 -0.00127 -0.00037 0.00062
S1 -0.00277 -0.00058 -0.00074
S2 0.00246 -0.00123 0.00374
S3 -0.00094 -0.00050 -0.00464
S4 0.00106 -0.00174 0.00420
S5 -0.00279 -0.00124 0.00896
S6 0.01621 -0.01881 -0.01121
S7 -0.00018 0.00131 -0.00076
S8 -0.01536 -0.00090 0.00564
Se1 -0.00033 -0.00158 -0.00176
Se2 0.03076 0.12828 0.00736
Se3 0.00127 0.00148 -0.00345
Se4 -0.00038 -0.01043 0.00059
Se5 0.00121 -0.00073 -0.00414
Se6 0.00059 -0.00446 0.00250
Ag1 0.00075 0.00115 0.00025
Ag2 -0.00028 -0.00002 0.00045
Ag3 -0.03441 -0.01356 -0.01313
Ag4 0.01664 -0.04481 0.02378
Ag5 -0.00142 0.00137 0.00006
Ag6 0.00047 0.00166 0.00054
Ag7 -0.00207 0.00099 -0.00003
Ag8 -0.00087 0.00050 -0.00042
Ag9 -0.00705 -0.01092 -0.00800
Ag10 0.00219 0.00222 -0.00015

Se2 moved by 0.00215 0.00527 0.01388
B1 -0.03300 0.02407 0.06026
B2 0.00039 0.00495 0.00107
B3 -0.00174 -0.00220 0.00417
B4 0.00001 0.00156 -0.00430
B5 -0.00021 -0.00200 0.00180
Al1 0.00079 0.00052 -0.00067
S1 -0.00035 0.00219 -0.00115
S2 0.00082 -0.00180 0.00253
S3 -0.00082 -0.00264 -0.00351
S4 0.00081 -0.00200 0.00458
S5 0.00032 0.00007 0.00090
S6 -0.01234 0.01582 0.00529
S7 -0.01196 -0.00158 0.02137
S8 0.00582 -0.00249 -0.00580
Se1 0.00063 0.00166 0.00204
Se2 0.01723 -0.06277 -0.11447
Se3 -0.00153 0.00007 0.00449
Se4 -0.00114 0.00417 0.00232
Se5 0.00447 0.00070 0.00684
Se6 0.00083 -0.00200 0.00159
Ag1 0.00019 0.00107 0.00056
Ag2 0.00030 -0.00111 -0.00096
Ag3 0.02394 0.01604 0.00965
Ag4 -0.00233 -0.00614 -0.00350
Ag5 0.00359 -0.00150 0.00180
Ag6 0.00001 -0.00006 -0.00120
Ag7 0.00198 0.00084 0.00071
Ag8 -0.00063 0.00098 -0.00091
Ag9 0.00384 0.01104 0.00367
Ag10 0.00005 0.00254 0.00081

Se2 moved by -0.00215 -0.00527 -0.01388
B1 0.03299 -0.02425 -0.05692
B2 0.00175 -0.00586 0.00202
B3 -0.00127 0.00137 -0.00298
B4 -0.00227 -0.00003 0.00031
B5 0.00078 0.00266 -0.00086
Al1 -0.00131 -0.00160 0.00091
S1 -0.00202 0.00002 -0.00045
S2 -0.00157 0.00278 0.00093
S3 -0.00215 0.00078 -0.00609
S4 0.00094 -0.00199 0.00178
S5 0.00221 0.00226 0.00150
S6 0.01238 -0.01639 -0.00685
S7 0.01009 -0.00038 -0.02220
S8 -0.00455 -0.00209 0.00686
Se1 -0.00042 -0.00191 -0.00262
Se2 -0.01959 0.06092 0.11454
Se3 0.00569 0.00203 -0.01261
Se4 0.00058 -0.00675 -0.00127
Se5 -0.00010 -0.00123 -0.00737
Se6 -0.00366 -0.00065 -0.00177
Ag1 0.00075 -0.00035 -0.00139
Ag2 0.00000 0.00028 0.00097
Ag3 -0.02551 -0.01442 -0.00855
Ag4 0.00317 0.00718 0.00344
Ag5 -0.00325 0.00133 -0.00050
Ag6 -0.00007 0.00284 0.00174
Ag7 -0.00144 0.00009 -0.00053
Ag8 -0.00121 0.00027 0.00060
Ag9 -0.00300 -0.00877 -0.00307
Ag10 0.00205 0.00186 0.00042

Se3 moved by 0.01500 -0.00001 -0.00002
B1 -0.00032 -0.00052 -0.00036
B2 0.00029 -0.00243 -0.00199
B3 -0.00083 0.00027 -0.00080
B4 -0.00017 0.00236 -0.00229
B5 0.00014 0.00061 -0.00033
Al1 0.03907 0.00399 0.03623
S1 -0.00004 -0.00023 0.00203
S2 0.00044 0.00209 0.00296
S3 0.00440 -0.00448 0.00454
S4 0.00123 -0.00138 0.00445
S5 0.00193 0.00144 0.00233
S6 0.00047 -0.00096 -0.00011
S7 -0.00005 -0.00115 0.00129
S8 0.00257 -0.00254 0.00281
Se1 -0.00128 0.00133 0.00148
Se2 0.00144 -0.00060 -0.00355
Se3 -0.09091 0.00045 -0.03226
Se4 -0.00088 0.00016 0.00120
Se5 0.02267 -0.00076 0.00117
Se6 -0.00021 -0.00183 0.00072
Ag1 0.00041 0.00032 -0.00045
Ag2 0.00055 0.00117 0.00021
Ag3 -0.00129 0.00021 -0.00063
Ag4 0.00059 0.00000 -0.00053
Ag5 0.00556 0.00158 0.00639
Ag6 -0.00133 -0.00052 -0.00011
Ag7 0.00019 0.00076 0.00000
Ag8 0.01170 0.00986 -0.02569
Ag9 0.00039 0.00154 -0.00002
Ag10 0.00326 -0.01072 0.00130

Se3 moved by -0.01500 0.00001 0.00002
B1 0.00328 -0.00059 0.00167
B2 0.00190 0.00146 0.00506
B3 -0.00213 -0.00110 0.00196
B4 -0.00210 -0.00081 -0.00167
B5 0.00046 0.00006 0.00126
Al1 -0.04159 -0.00551 -0.03856
S1 -0.00233 0.00246 -0.00359
S2 -0.00112 -0.00106 0.00053
S3 -0.00743 0.00272 -0.01425
S4 0.00052 -0.00261 0.00187
S5 0.00060 0.00087 0.00011
S6 -0.00026 0.00023 -0.00148
S7 -0.00150 -0.00077 -0.00260
S8 -0.00139 -0.00197 -0.00165
Se1 0.00151 -0.00156 -0.00206
Se2 -0.00674 -0.00025 0.00541
Se3 0.09626 0.00157 0.02746
Se4 0.00033 -0.00267 -0.00016
Se5 -0.01829 0.00010 -0.00162
Se6 -0.00264 -0.00083 -0.00085
Ag1 0.00048 0.00040 -0.00041
Ag2 -0.00025 -0.00199 -0.00020
Ag3 -0.00105 0.00103 0.00187
Ag4 0.00035 0.00076 0.00064
Ag5 -0.00459 -0.00180 -0.00473
Ag6 0.00129 0.00335 0.00068
Ag7 0.00032 0.00014 0.00017
Ag8 -0.01325 -0.00837 0.02443
Ag9 0.00068 0.00144 0.00087
Ag10 -0.00133 0.01528 -0.00016

Se3 moved by 0.00343 0.01460 0.00002
B1 0.00066 -0.00056 0.00122
B2 0.00036 -0.00066 0.00482
B3 -0.00175 0.00045 -0.00036
B4 0.00018 0.00432 0.00006
B5 -0.00025 0.00018 0.00054
Al1 0.02014 0.00928 0.01750
S1 -0.00011 0.00252 -0.00005
S2 -0.00022 0.00125 0.00160
S3 -0.00747 0.00270 -0.01223
S4 0.00264 0.00675 0.00376
S5 0.00143 0.00116 0.00080
S6 0.00045 -0.00064 -0.00083
S7 -0.00035 0.00023 -0.00214
S8 0.00166 -0.00217 0.00125
Se1 0.00131 0.00101 0.00615
Se2 -0.00086 -0.00109 -0.00104
Se3 -0.02038 -0.08694 0.00450
Se4 -0.00038 0.00173 0.00229
Se5 0.00753 -0.00167 0.00122
Se6 0.00030 -0.00176 -0.00141
Ag1 0.00022 -0.00034 -0.00010
Ag2 -0.00020 -0.00108 0.00014
Ag3 -0.00095 0.00022 0.00037
Ag4 0.00057 0.00024 -0.00050
Ag5 -0.00321 -0.00131 0.00050
Ag6 -0.00082 0.00137 0.00111
Ag7 0.00066 0.00123 -0.00030
Ag8 0.00522 0.00644 -0.01327
Ag9 0.00090 0.00153 0.00055
Ag10 -0.00730 0.05563 -0.01614

Se3 moved by -0.00343 -0.01460 -0.00002
B1 0.00229 -0.00056 0.00002
B2 0.00180 -0.00033 -0.00180
B3 -0.00122 -0.00130 0.00155
B4 -0.00247 -0.00292 -0.00407
B5 0.00081 0.00053 0.00040
Al1 -0.02066 -0.01015 -0.01725
S1 -0.00224 -0.00032 -0.00154
S2 -0.00051 -0.00025 0.00186
S3 0.00450 -0.00456 0.00266
S4 -0.00087 -0.01081 0.00256
S5 0.00110 0.00115 0.00164
S6 -0.00024 -0.00008 -0.00076
S7 -0.00119 -0.00217 0.00086
S8 -0.00051 -0.00234 -0.00012
Se1 -0.00109 -0.00124 -0.00680
Se2 -0.00437 0.00028 0.00281
Se3 0.02360 0.09217 -0.01336
Se4 -0.00013 -0.00414 -0.00120
Se5 -0.00316 0.00117 -0.00163
Se6 -0.00314 -0.00091 0.00124
Ag1 0.00067 0.00105 -0.00078
Ag2 0.00052 0.00025 -0.00012
Ag3 -0.00139 0.00099 0.00086
Ag4 0.00038 0.00052 0.00061
Ag5 0.00343 0.00110 0.00075
Ag6 0.00076 0.00143 -0.00058
Ag7 -0.00016 -0.00033 0.00046
Ag8 -0.00689 -0.00529 0.01274
Ag9 0.00015 0.00146 0.00032
Ag10 0.01022 -0.05442 0.01867

Se3 moved by 0.00215 0.00527 0.01388
B1 0.00071 -0.00157 0.00005
B2 0.00071 -0.00192 -0.00099
B3 -0.00033 0.00078 -0.00084
B4 0.00072 0.00223 0.00049
B5 0.00115 0.00033 -0.00058
Al1 0.04824 0.00976 0.05013
S1 -0.00010 -0.00064 0.00157
S2 0.00040 0.00135 0.00255
S3 0.00305 -0.00413 -0.00048
S4 0.00135 0.00100 0.00307
S5 0.00180 0.00163 0.00254
S6 -0.00019 -0.00106 -0.00004
S7 0.00020 -0.00083 0.00109
S8 0.00137 -0.00278 0.00305
Se1 0.00561 0.00789 0.01342
Se2 -0.00898 0.00045 0.00922
Se3 -0.03808 -0.01650 -0.11090
Se4 -0.00046 0.00195 0.00174
Se5 0.00629 -0.00091 -0.00241
Se6 -0.00330 -0.00187 0.00177
Ag1 -0.00059 -0.00162 -0.00065
Ag2 0.00012 -0.00004 0.00038
Ag3 -0.00064 0.00006 -0.00030
Ag4 0.00052 0.00014 -0.00030
Ag5 -0.00113 0.00105 -0.00054
Ag6 -0.00074 0.00369 0.00189
Ag7 0.00080 0.00135 -0.00133
Ag8 -0.01710 -0.00796 0.02806
Ag9 0.00053 0.00166 0.00087
Ag10 -0.00193 0.00652 -0.00253

Se3 moved by -0.00215 -0.00527 -0.01388
B1 0.00219 0.00043 0.00122
B2 0.00146 0.00094 0.00402
B3 -0.00264 -0.00161 0.00202
B4 -0.00297 -0.00069 -0.00443
B5 -0.00056 0.00037 0.00151
Al1 -0.05200 -0.01102 -0.05230
S1 -0.00226 0.00288 -0.00315
S2 -0.00112 -0.00035 0.00092
S3 -0.00604 0.00229 -0.00908
S4 0.00040 -0.00498 0.00322
S5 0.00074 0.00069 -0.00009
S6 0.00040 0.00033 -0.00155
S7 -0.00174 -0.00110 -0.00236
S8 -0.00018 -0.00175 -0.00188
Se1 -0.00551 -0.00831 -0.01435
Se2 0.00357 -0.00131 -0.00729
Se3 0.04473 0.01792 0.10615
Se4 -0.00007 -0.00432 -0.00071
Se5 -0.00184 0.00044 0.00205
Se6 0.00047 -0.00077 -0.00194
Ag1 0.00149 0.00237 -0.00025
Ag2 0.00020 -0.00081 -0.00037
Ag3 -0.00168 0.00118 0.00164
Ag4 0.00042 0.00063 0.00041
Ag5 0.00160 -0.00126 0.00183
Ag6 0.00069 -0.00097 -0.00139
Ag7 -0.00030 -0.00046 0.00150
Ag8 0.01607 0.00968 -0.02915
Ag9 0.00054 0.00133 0.00001
Ag10 0.00394 -0.00175 0.00379

Se4 moved by 0.01500 -0.00001 -0.00002
B1 -0.00007 -0.00002 0.00149
B2 0.00202 0.00008 0.00300
B3 0.00138 -0.00288 -0.00472
B4 0.09046 -0.01117 -0.05507
B5 0.00047 0.00008 -0.00111
Al1 -0.00021 0.00029 0.00099
S1 0.00803 0.00131 0.00012
S2 0.02455 -0.00627 -0.00430
S3 -0.00196 -0.00099 -0.00535
S4 -0.00090 -0.00212 -0.00835
S5 0.00221 -0.00010 -0.00072
S6 0.00562 -0.00227 0.00116
S7 -0.00079 -0.00123 -0.00074
S8 0.00323 -0.00423 0.00127
Se1 0.00092 0.00037 -0.00276
Se2 -0.00011 -0.00086 -0.00027
Se3 0.00141 0.00103 -0.00412
Se4 -0.15068 0.02307 0.05882
Se5 0.00270 -0.00223 0.00015
Se6 -0.00079 -0.00172 0.00035
Ag1 0.00028 0.00032 -0.00054
Ag2 0.00154 0.00037 -0.00009
Ag3 -0.00288 -0.00123 -0.00033
Ag4 -0.00029 0.00688 0.00302
Ag5 0.00048 0.00080 0.00064
Ag6 -0.00021 0.00075 0.00134
Ag7 0.00617 -0.00178 0.01330
Ag8 -0.00081 0.00124 0.00065
Ag9 0.00482 -0.00787 0.00428
Ag10 0.00340 0.01036 -0.00214

Se4 moved by -0.01500 0.00001 0.00002
B1 0.00304 -0.00109 -0.00023
B2 0.00014 -0.00109 0.00006
B3 -0.00421 0.00206 0.00590
B4 -0.08826 0.01211 0.04637
B5 0.00012 0.00057 0.00199
Al1 -0.00034 -0.00134 -0.00068
S1 -0.01037 0.00094 -0.00165
S2 -0.02472 0.00694 0.00750
S3 -0.00101 -0.00086 -0.00426
S4 0.00258 -0.00191 0.01466
S5 0.00030 0.00245 0.00320
S6 -0.00533 0.00150 -0.00276
S7 -0.00075 -0.00070 -0.00057
S8 -0.00209 -0.00025 -0.00017
Se1 -0.00070 -0.00063 0.00207
Se2 -0.00514 0.00003 0.00204
Se3 0.00262 0.00102 -0.00387
Se4 0.14504 -0.02515 -0.05320
Se5 0.00173 0.00175 -0.00057
Se6 -0.00210 -0.00098 -0.00055
Ag1 0.00060 0.00039 -0.00032
Ag2 -0.00123 -0.00122 0.00013
Ag3 0.00052 0.00252 0.00156
Ag4 0.00116 -0.00613 -0.00291
Ag5 -0.00002 -0.00100 0.00069
Ag6 0.00013 0.00203 -0.00078
Ag7 -0.00558 0.00263 -0.01257
Ag8 -0.00102 0.00002 -0.00096
Ag9 -0.00380 0.01121 -0.00346
Ag10 -0.00132 -0.00583 0.00333

Se4 moved by 0.00343 0.01460 0.00002
B1 0.00276 0.00075 -0.00036
B2 0.00142 -0.00036 0.00192
B3 0.00023 0.00244 0.00321
B4 0.01661 0.02038 -0.01828
B5 -0.00137 -0.00130 0.00074
Al1 -0.00117 0.00090 0.00062
S1 0.00296 0.00028 0.00047
S2 -0.01056 -0.00135 0.00220
S3 -0.00126 -0.00074 -0.00465
S4 0.00245 -0.01037 -0.00505
S5 0.00137 0.00200 0.00090
S6 -0.00256 0.00023 -0.00062
S7 -0.00089 -0.00085 -0.00064
S8 0.00165 0.00107 -0.00050
Se1 0.00104 -0.00010 -0.00289
Se2 -0.00192 0.00863 0.00290
Se3 0.00325 0.00360 -0.00198
Se4 -0.00985 -0.07617 0.02745
Se5 0.00207 0.00157 -0.00079
Se6 0.00041 0.00042 0.00170
Ag1 0.00027 -0.00033 -0.00007
Ag2 -0.00004 -0.00091 -0.00146
Ag3 -0.00324 0.01563 -0.00737
Ag4 0.00255 0.00732 0.00863
Ag5 0.00006 -0.00080 0.00076
Ag6 -0.00011 0.00105 0.00072
Ag7 0.00122 -0.00182 0.00377
Ag8 -0.00034 0.00144 -0.00004
Ag9 -0.01118 0.01761 -0.00981
Ag10 0.00417 0.00977 -0.00151

Se4 moved by -0.00343 -0.01460 -0.00002
B1 0.00018 -0.00185 0.00162
B2 0.00075 -0.00064 0.00115
B3 -0.00318 -0.00325 -0.00202
B4 -0.01943 -0.01904 0.01467
B5 0.00196 0.00196 0.00017
Al1 0.00066 -0.00198 -0.00033
S1 -0.00522 0.00194 -0.00201
S2 0.00975 0.00238 0.00131
S3 -0.00172 -0.00111 -0.00495
S4 -0.00077 0.00622 0.01138
S5 0.00116 0.00032 0.00157
S6 0.00276 -0.00096 -0.00097
S7 -0.00066 -0.00107 -0.00067
S8 -0.00048 -0.00566 0.00163
Se1 -0.00085 -0.00018 0.00227
Se2 -0.00341 -0.00945 -0.00107
Se3 0.00076 -0.00162 -0.00612
Se4 0.01065 0.07413 -0.02768
Se5 0.00233 -0.00207 0.00039
Se6 -0.00322 -0.00309 -0.00181
Ag1 0.00064 0.00105 -0.00078
Ag2 0.00036 0.00006 0.00149
Ag3 0.00094 -0.01568 0.00946
Ag4 -0.00156 -0.00626 -0.00808
Ag5 0.00038 0.00059 0.00057
Ag6 0.00003 0.00175 -0.00017
Ag7 -0.00081 0.00275 -0.00372
Ag8 -0.00149 -0.00017 -0.00027
Ag9 0.01153 -0.01385 0.01030
Ag10 -0.00204 -0.00525 0.00269

Se4 moved by 0.00215 0.00527 0.01388
B1 0.00205 0.00030 -0.00061
B2 0.00049 -0.00149 -0.00025
B3 -0.00171 0.00120 0.00321
B4 -0.03458 0.01083 0.04700
B5 -0.00068 0.00005 0.00153
Al1 0.00117 -0.00042 -0.00040
S1 0.00050 0.00119 -0.00138
S2 -0.00669 0.00044 -0.00084
S3 -0.00124 -0.00116 -0.00361
S4 -0.01610 -0.00885 0.02914
S5 0.00072 0.00244 0.00354
S6 0.00096 0.00019 0.00072
S7 -0.00117 -0.00056 0.00015
S8 0.00078 -0.00281 0.00016
Se1 0.00103 -0.00005 0.00342
Se2 -0.00232 0.00275 0.00339
Se3 0.00306 0.00345 -0.00271
Se4 0.03681 -0.01299 -0.11565
Se5 0.00320 -0.00238 0.00229
Se6 0.00326 0.00247 0.00627
Ag1 0.00067 -0.00020 -0.00095
Ag2 0.00026 0.00034 -0.00022
Ag3 -0.00383 -0.00615 0.00188
Ag4 -0.00050 0.00758 0.00250
Ag5 0.00012 -0.00004 0.00136
Ag6 0.00056 0.00336 -0.00131
Ag7 0.01569 -0.00399 0.02329
Ag8 -0.00135 0.00093 -0.00124
Ag9 -0.00227 0.00181 -0.00182
Ag10 0.00110 0.00172 0.00114

Se4 moved by -0.00215 -0.00527 -0.01388
B1 0.00089 -0.00142 0.00186
B2 0.00167 0.00049 0.00329
B3 -0.00129 -0.00203 -0.00200
B4 0.03465 -0.00912 -0.05215
B5 0.00125 0.00065 -0.00058
Al1 -0.00170 -0.00067 0.00067
S1 -0.00284 0.00104 -0.00027
S2 0.00581 0.00057 0.00437
S3 -0.00174 -0.00070 -0.00599
S4 0.01823 0.00504 -0.02323
S5 0.00177 -0.00011 -0.00104
S6 -0.00070 -0.00094 -0.00226
S7 -0.00037 -0.00137 -0.00146
S8 0.00033 -0.00170 0.00096
Se1 -0.00084 -0.00023 -0.00396
Se2 -0.00292 -0.00356 -0.00159
Se3 0.00097 -0.00145 -0.00530
Se4 -0.04094 0.00979 0.11602
Se5 0.00122 0.00185 -0.00268
Se6 -0.00598 -0.00505 -0.00629
Ag1 0.00022 0.00091 0.00008
Ag2 0.00001 -0.00117 0.00023
Ag3 0.00148 0.00755 -0.00076
Ag4 0.00139 -0.00628 -0.00214
Ag5 0.00033 -0.00015 -0.00002
Ag6 -0.00066 -0.00060 0.00186
Ag7 -0.01412 0.00454 -0.02146
Ag8 -0.00049 0.00034 0.00092
Ag9 0.00339 0.00115 0.00278
Ag10 0.00095 0.00263 0.00013

Se5 moved by 0.01500 -0.00001 -0.00002
B1 0.00133 0.00028 0.00009
B2 0.00120 -0.00077 0.00272
B3 -0.00151 -0.00213 0.00101
B4 -0.00148 0.00102 -0.00304
B5 0.00034 0.00163 0.00105
Al1 0.05709 0.02583 -0.01683
S1 0.00018 0.00271 -0.00230
S2 -0.00013 0.00027 0.00132
S3 -0.00024 0.00229 -0.00466
S4 0.00623 -0.00303 0.00374
S5 0.00163 0.00119 0.00161
S6 0.00041 0.00028 -0.00142
S7 -0.00161 0.00208 0.00253
S8 0.00067 -0.00387 0.00069
Se1 0.00746 0.00219 -0.00795
Se2 -0.00166 0.00034 0.00289
Se3 0.02250 0.00178 -0.00299
Se4 0.00022 -0.00150 0.00160
Se5 -0.10976 -0.01783 0.01839
Se6 -0.00061 -0.00171 -0.00051
Ag1 0.00098 0.00075 -0.00085
Ag2 0.00353 -0.01274 -0.00299
Ag3 -0.00134 0.00087 0.00117
Ag4 0.00027 0.00040 -0.00026
Ag5 0.00124 -0.00492 -0.01266
Ag6 0.00887 0.00404 0.00427
Ag7 -0.00022 -0.00089 0.00093
Ag8 -0.00244 0.00032 0.00265
Ag9 0.00457 -0.00192 0.01016
Ag10 0.00227 0.00303 -0.00036

Se5 moved by -0.01500 0.00001 0.00002
B1 0.00161 -0.00139 0.00115
B2 0.00097 -0.00021 0.00034
B3 -0.00145 0.00128 0.00019
B4 -0.00080 0.00055 -0.00097
B5 0.00024 -0.00096 -0.00012
Al1 -0.05423 -0.02474 0.01582
S1 -0.00252 -0.00047 0.00070
S2 -0.00060 0.00069 0.00213
S3 -0.00276 -0.00413 -0.00493
S4 -0.00448 -0.00103 0.00262
S5 0.00090 0.00114 0.00084
S6 -0.00020 -0.00101 -0.00017
S7 0.00009 -0.00402 -0.00381
S8 0.00049 -0.00063 0.00044
Se1 -0.00720 -0.00247 0.00713
Se2 -0.00362 -0.00120 -0.00113
Se3 -0.01846 0.00041 -0.00492
Se4 -0.00076 -0.00100 -0.00057
Se5 0.11164 0.01568 -0.01728
Se6 -0.00223 -0.00096 0.00037
Ag1 -0.00007 -0.00003 -0.00003
Ag2 -0.00323 0.01156 0.00293
Ag3 -0.00099 0.00037 0.00006
Ag4 0.00069 0.00036 0.00039
Ag5 -0.00082 0.00485 0.01421
Ag6 -0.00982 -0.00166 -0.00416
Ag7 0.00073 0.00178 -0.00076
Ag8 0.00060 0.00098 -0.00299
Ag9 -0.00354 0.00486 -0.00906
Ag10 -0.00018 0.00137 0.00159

Se5 moved by 0.00343 0.01460 0.00002
B1 0.00197 0.00110 0.00007
B2 0.00278 -0.00175 0.00554
B3 -0.00179 -0.00084 -0.00087
B4 0.00050 0.00042 -0.00112
B5 0.00070 0.00041 0.00094
Al1 0.03954 0.02506 -0.00952
S1 0.00015 0.00279 -0.00222
S2 -0.00108 0.00431 0.00391
S3 0.00153 0.01103 -0.00884
S4 0.00113 0.00158 0.00326
S5 0.00153 0.00153 0.00043
S6 -0.00022 0.00012 -0.00105
S7 -0.00134 0.00268 0.00486
S8 0.00057 -0.00188 -0.00100
Se1 -0.00038 -0.00057 -0.00091
Se2 -0.00216 0.00016 0.00216
Se3 0.00633 -0.00014 -0.00390
Se4 -0.00209 0.00097 -0.00201
Se5 -0.04065 -0.07849 0.00191
Se6 -0.00182 -0.00152 -0.00049
Ag1 0.00068 0.00074 -0.00018
Ag2 -0.00948 0.01597 -0.00059
Ag3 -0.00154 0.00024 0.00087
Ag4 0.00082 0.00049 0.00088
Ag5 -0.00489 0.00691 0.01429
Ag6 0.00680 0.00164 0.00203
Ag7 0.00055 0.00058 0.00069
Ag8 0.00220 -0.00001 -0.00027
Ag9 -0.00149 0.00302 -0.00881
Ag10 0.00113 0.00343 -0.00008

Se5 moved by -0.00343 -0.01460 -0.00002
B1 0.00097 -0.00223 0.00120
B2 -0.00057 0.00077 -0.00244
B3 -0.00118 0.00002 0.00205
B4 -0.00275 0.00112 -0.00283
B5 -0.00012 0.00024 0.00000
Al1 -0.03801 -0.02547 0.00907
S1 -0.00255 -0.00057 0.00066
S2 0.00034 -0.00328 -0.00045
S3 -0.00444 -0.01279 -0.00085
S4 0.00058 -0.00563 0.00307
S5 0.00099 0.00080 0.00200
S6 0.00043 -0.00085 -0.00054
S7 -0.00023 -0.00461 -0.00630
S8 0.00056 -0.00264 0.00212
Se1 0.00056 0.00029 0.00034
Se2 -0.00310 -0.00103 -0.00041
Se3 -0.00219 0.00219 -0.00405
Se4 0.00157 -0.00348 0.00306
Se5 0.04257 0.07838 -0.00175
Se6 -0.00102 -0.00115 0.00035
Ag1 0.00022 -0.00003 -0.00069
Ag2 0.01056 -0.01804 0.00051
Ag3 -0.00079 0.00099 0.00036
Ag4 0.00013 0.00027 -0.00076
Ag5 0.00515 -0.00713 -0.01264
Ag6 -0.00717 0.00113 -0.00158
Ag7 -0.00003 0.00033 -0.00054
Ag8 -0.00400 0.00126 -0.00005
Ag9 0.00255 0.00012 0.00977
Ag10 0.00097 0.00098 0.00131

Se5 moved by 0.00215 0.00527 0.01388
B1 0.00364 0.00130 -0.00115
B2 0.00133 -0.00148 0.00359
B3 -0.00190 0.00166 -0.00055
B4 -0.00032 0.00101 -0.00126
B5 -0.00028 -0.00051 -0.00092
Al1 0.00343 0.00168 0.00947
S1 -0.00242 -0.00089 0.00177
S2 -0.00106 0.00296 0.00374
S3 -0.00213 0.00146 -0.00700
S4 0.00178 -0.00122 0.00252
S5 0.00169 0.00208 0.00188
S6 -0.00037 -0.00121 -0.00008
S7 -0.00124 0.00422 0.00704
S8 -0.00009 -0.00091 0.00146
Se1 -0.00771 0.00053 0.00529
Se2 0.00130 0.00270 0.00698
Se3 0.00610 0.00171 -0.00675
Se4 -0.00057 -0.00110 0.00235
Se5 -0.00246 -0.03159 -0.08682
Se6 -0.00098 -0.00196 0.00049
Ag1 0.00035 0.00024 -0.00047
Ag2 -0.00343 0.00308 0.00091
Ag3 -0.00198 0.00038 0.00058
Ag4 0.00019 0.00071 -0.00083
Ag5 -0.01428 0.02076 0.03308
Ag6 0.01075 0.00276 0.00623
Ag7 0.00009 0.00112 -0.00126
Ag8 -0.00237 0.00157 0.00104
Ag9 0.01233 -0.01320 0.01806
Ag10 0.00061 0.00213 0.00061

Se5 moved by -0.00215 -0.00527 -0.01388
B1 -0.00067 -0.00243 0.00240
B2 0.00086 0.00050 -0.00054
B3 -0.00107 -0.00249 0.00175
B4 -0.00193 0.00056 -0.00271
B5 0.00085 0.00117 0.00185
Al1 -0.00439 -0.00290 -0.00899
S1 0.00002 0.00309 -0.00334
S2 0.00031 -0.00191 -0.00026
S3 -0.00087 -0.00337 -0.00261
S4 -0.00005 -0.00278 0.00383
S5 0.00083 0.00024 0.00055
S6 0.00058 0.00049 -0.00152
S7 -0.00035 -0.00629 -0.00852
S8 0.00118 -0.00358 -0.00030
Se1 0.00794 -0.00080 -0.00589
Se2 -0.00648 -0.00350 -0.00511
Se3 -0.00205 0.00036 -0.00127
Se4 0.00002 -0.00139 -0.00129
Se5 0.00832 0.03104 0.08380
Se6 -0.00184 -0.00070 -0.00062
Ag1 0.00056 0.00047 -0.00041
Ag2 0.00380 -0.00397 -0.00081
Ag3 -0.00036 0.00086 0.00067
Ag4 0.00076 0.00006 0.00096
Ag5 0.01365 -0.01982 -0.03012
Ag6 -0.01132 -0.00008 -0.00577
Ag7 0.00043 -0.00021 0.00142
Ag8 0.00053 -0.00032 -0.00135
Ag9 -0.01075 0.01544 -0.01638
Ag10 0.00149 0.00228 0.00060

Se6 moved by 0.01500 -0.00001 -0.00002
B1 -0.00008 0.00042 -0.00078
B2 0.00322 -0.00506 -0.00468
B3 -0.00085 0.00077 0.00095
B4 0.00007 0.00046 -0.00248
B5 0.06254 0.00652 -0.03189
Al1 -0.00104 -0.00034 -0.00010
S1 0.00261 -0.00132 -0.01131
S2 -0.00099 0.00105 0.00098
S3 0.00073 -0.00122 -0.00374
S4 0.00084 -0.00109 0.00441
S5 0.04018 -0.00109 -0.00213
S6 0.00111 -0.00206 -0.00124
S7 0.00221 -0.00057 -0.00072
S8 0.00609 0.00877 -0.00956
Se1 0.00248 0.00418 -0.00072
Se2 0.00042 -0.00316 0.00385
Se3 0.00321 0.00253 -0.00680
Se4 0.00039 0.00045 0.00474
Se5 0.00303 -0.00086 0.00038
Se6 -0.15616 0.00161 0.03732
Ag1 0.00498 -0.01936 -0.00746
Ag2 0.00010 -0.00029 -0.00020
Ag3 -0.00125 -0.00074 0.00110
Ag4 0.01884 0.00151 0.01837
Ag5 0.00019 -0.00028 0.00149
Ag6 0.00017 0.00113 0.00012
Ag7 0.00233 0.00761 0.00378
Ag8 0.00349 -0.00296 0.00524
Ag9 -0.00036 0.00158 0.00018
Ag10 0.00148 0.00180 0.00089

Se6 moved by -0.01500 0.00001 0.00002
B1 0.00302 -0.00155 0.00207
B2 -0.00102 0.00409 0.00773
B3 -0.00211 -0.00158 0.00024
B4 -0.00232 0.00107 -0.00149
B5 -0.05814 -0.00514 0.02935
Al1 0.00050 -0.00073 0.00040
S1 -0.00501 0.00350 0.00959
S2 0.00023 -0.00008 0.00247
S3 -0.00380 -0.00065 -0.00585
S4 0.00091 -0.00292 0.00188
S5 -0.03696 0.00330 0.00437
S6 -0.00092 0.00134 -0.00034
S7 -0.00386 -0.00135 -0.00058
S8 -0.00497 -0.01324 0.01054
Se1 -0.00226 -0.00449 0.00010
Se2 -0.00572 0.00236 -0.00214
Se3 0.00079 -0.00046 -0.00121
Se4 -0.00093 -0.00294 -0.00372
Se5 0.00141 0.00034 -0.00076
Se6 0.15006 -0.00517 -0.03234
Ag1 -0.00405 0.02055 0.00668
Ag2 0.00021 -0.00054 0.00021
Ag3 -0.00108 0.00195 0.00013
Ag4 -0.01892 -0.00074 -0.01932
Ag5 0.00025 0.00008 -0.00014
Ag6 -0.00024 0.00166 0.00042
Ag7 -0.00178 -0.00688 -0.00367
Ag8 -0.00533 0.00421 -0.00563
Ag9 0.00143 0.00140 0.00067
Ag10 0.00061 0.00261 0.00034

Se6 moved by 0.00343 0.01460 0.00002
B1 -0.00179 -0.00166 -0.00405
B2 0.00133 -0.00042 0.00245
B3 -0.00245 0.00000 0.00065
B4 0.00094 0.00150 -0.00318
B5 0.01936 0.02444 -0.01310
Al1 0.00059 -0.00020 -0.00046
S1 -0.00369 -0.00093 0.00178
S2 -0.00076 0.00130 0.00124
S3 -0.00071 -0.00062 -0.00551
S4 0.00077 -0.00181 0.00532
S5 0.00407 -0.00303 0.00035
S6 -0.00147 0.00537 0.00126
S7 0.00016 0.00010 0.00060
S8 0.01732 0.01246 -0.01515
Se1 0.00250 0.01042 -0.00069
Se2 -0.00346 0.00241 -0.00022
Se3 0.00179 0.00104 -0.00499
Se4 -0.00046 0.00097 0.00480
Se5 0.00203 -0.00050 -0.00062
Se6 -0.03250 -0.10707 0.02963
Ag1 -0.01402 0.03323 0.00386
Ag2 -0.00007 -0.00028 0.00061
Ag3 -0.00111 0.00048 -0.00097
Ag4 0.00712 -0.00436 0.00363
Ag5 0.00049 -0.00026 0.00215
Ag6 -0.00002 0.00203 0.00020
Ag7 0.00626 0.01157 0.00858
Ag8 -0.00379 0.00953 -0.01916
Ag9 0.00057 0.00191 0.00046
Ag10 0.00097 0.00236 0.00051

Se6 moved by -0.00343 -0.01460 -0.00002
B1 0.00478 0.00058 0.00523
B2 0.00086 -0.00061 0.00066
B3 -0.00049 -0.00087 0.00053
B4 -0.00321 0.00005 -0.00077
B5 -0.01850 -0.02388 0.01371
Al1 -0.00110 -0.00086 0.00075
S1 0.00121 0.00318 -0.00326
S2 0.00002 -0.00033 0.00222
S3 -0.00232 -0.00121 -0.00410
S4 0.00099 -0.00219 0.00099
S5 -0.00174 0.00536 0.00213
S6 0.00179 -0.00628 -0.00290
S7 -0.00168 -0.00202 -0.00189
S8 -0.01586 -0.01675 0.01590
Se1 -0.00236 -0.01070 0.00016
Se2 -0.00180 -0.00328 0.00199
Se3 0.00222 0.00099 -0.00296
Se4 -0.00006 -0.00348 -0.00379
Se5 0.00240 -0.00002 0.00025
Se6 0.03079 0.10342 -0.02935
Ag1 0.01374 -0.03079 -0.00451
Ag2 0.00038 -0.00056 -0.00059
Ag3 -0.00123 0.00079 0.00216
Ag4 -0.00609 0.00530 -0.00343
Ag5 -0.00004 0.00007 -0.00081
Ag6 -0.00006 0.00076 0.00036
Ag7 -0.00622 -0.01162 -0.00902
Ag8 0.00199 -0.00820 0.01921
Ag9 0.00050 0.00108 0.00040
Ag10 0.00110 0.00206 0.00072

Se6 moved by 0.00215 0.00527 0.01388
B1 0.00087 -0.00157 0.00398
B2 0.00055 -0.00149 0.00171
B3 -0.00343 -0.00347 0.00182
B4 0.00033 0.00348 -0.00653
B5 -0.01499 0.00241 0.03960
Al1 0.00034 0.00037 -0.00126
S1 -0.01555 0.00601 0.01762
S2 0.00079 0.00076 0.00267
S3 -0.00276 -0.00090 -0.00442
S4 0.00160 0.00051 0.01088
S5 0.00527 -0.00021 -0.00200
S6 -0.00146 0.00395 -0.00015
S7 -0.00145 -0.00009 -0.00096
S8 -0.00334 -0.00702 -0.00227
Se1 -0.00034 0.00274 -0.00070
Se2 -0.00062 -0.00248 0.00312
Se3 0.00272 -0.00033 -0.00223
Se4 0.00012 0.00119 0.00790
Se5 0.00178 -0.00068 0.00041
Se6 0.01006 -0.01787 -0.11833
Ag1 -0.00629 0.01372 0.00230
Ag2 0.00001 -0.00049 0.00004
Ag3 -0.00161 -0.00030 0.00052
Ag4 0.01811 -0.00217 0.01465
Ag5 0.00000 -0.00028 0.00047
Ag6 -0.00033 0.00077 0.00007
Ag7 0.00487 0.01308 0.00600
Ag8 0.00322 -0.01410 0.02598
Ag9 0.00134 0.00236 -0.00060
Ag10 0.00016 0.00210 -0.00032

Se6 moved by -0.00215 -0.00527 -0.01388
B1 0.00211 0.00048 -0.00273
B2 0.00165 0.00054 0.00144
B3 0.00052 0.00263 -0.00069
B4 -0.00261 -0.00191 0.00258
B5 0.01645 -0.00149 -0.03920
Al1 -0.00087 -0.00141 0.00153
S1 0.01350 -0.00389 -0.01963
S2 -0.00153 0.00019 0.00078
S3 -0.00027 -0.00095 -0.00519
S4 0.00020 -0.00440 -0.00444
S5 -0.00290 0.00252 0.00441
S6 0.00173 -0.00478 -0.00144
S7 -0.00010 -0.00186 -0.00036
S8 0.00438 0.00239 0.00354
Se1 0.00058 -0.00295 0.00005
Se2 -0.00470 0.00167 -0.00136
Se3 0.00127 0.00233 -0.00572
Se4 -0.00067 -0.00374 -0.00696
Se5 0.00263 0.00017 -0.00081
Se6 -0.01245 0.01628 0.11876
Ag1 0.00691 -0.01278 -0.00325
Ag2 0.00030 -0.00035 -0.00002
Ag3 -0.00073 0.00153 0.00071
Ag4 -0.01820 0.00319 -0.01514
Ag5 0.00045 0.00009 0.00085
Ag6 0.00024 0.00201 0.00047
Ag7 -0.00461 -0.01296 -0.00600
Ag8 -0.00492 0.01451 -0.02520
Ag9 -0.00030 0.00061 0.00145
Ag10 0.00192 0.00231 0.00153

Ag1 moved by 0.01500 -0.00001 -0.00002
B1 0.00548 -0.00247 0.00708
B2 -0.00011 0.00860 0.00128
B3 -0.00137 -0.00059 0.00097
B4 -0.00078 0.00053 -0.00114
B5 0.00373 -0.00008 -0.00144
Al1 -0.00263 0.00066 0.00303
S1 -0.00172 0.00138 -0.00049
S2 -0.00052 0.00061 0.00153
S3 0.00032 -0.00106 -0.00691
S4 0.00123 -0.00219 0.00440
S5 0.00187 -0.00008 0.00068
S6 -0.00033 -0.00003 -0.00147
S7 0.01983 -0.00626 -0.00164
S8 0.00161 -0.00353 -0.00197
Se1 0.00783 0.02134 0.00352
Se2 -0.00279 -0.00070 0.00068
Se3 0.00198 0.00080 -0.00503
Se4 -0.00043 -0.00139 0.00085
Se5 0.00273 -0.00014 -0.00043
Se6 0.00310 -0.01682 -0.00214
Ag1 -0.04038 -0.00535 0.00476
Ag2 -0.00035 -0.00058 -0.00364
Ag3 -0.00172 0.00209 -0.00357
Ag4 -0.00039 0.00105 -0.00013
Ag5 0.00053 -0.00015 0.00082
Ag6 0.00191 0.00027 -0.00035
Ag7 0.00017 -0.00053 -0.00127
Ag8 -0.00047 0.00039 0.00092
Ag9 0.00058 0.00194 0.00043
Ag10 0.00107 0.00228 0.00067

Ag1 moved by -0.01500 0.00001 0.00002
B1 -0.00261 0.00138 -0.00583
B2 0.00227 -0.00955 0.00176
B3 -0.00160 -0.00024 0.00022
B4 -0.00147 0.00102 -0.00281
B5 -0.00313 0.00065 0.00236
Al1 0.00207 -0.00173 -0.00272
S1 -0.00066 0.00084 -0.00111
S2 -0.00022 0.00035 0.00193
S3 -0.00331 -0.00088 -0.00262
S4 0.00054 -0.00181 0.00197
S5 0.00066 0.00238 0.00171
S6 0.00053 -0.00070 -0.00011
S7 -0.02357 0.00447 0.00049
S8 -0.00047 -0.00098 0.00301
Se1 -0.00771 -0.02116 -0.00408
Se2 -0.00247 -0.00015 0.00103
Se3 0.00205 0.00124 -0.00297
Se4 -0.00011 -0.00109 0.00020
Se5 0.00169 -0.00037 0.00005
Se6 -0.00594 0.01384 0.00191
Ag1 0.04365 0.00598 -0.00566
Ag2 0.00068 -0.00025 0.00368
Ag3 -0.00065 -0.00084 0.00478
Ag4 0.00134 -0.00032 0.00022
Ag5 -0.00008 -0.00005 0.00051
Ag6 -0.00197 0.00252 0.00090
Ag7 0.00033 0.00142 0.00142
Ag8 -0.00137 0.00086 -0.00124
Ag9 0.00048 0.00104 0.00043
Ag10 0.00101 0.00213 0.00055

Ag1 moved by 0.00343 0.01460 0.00002
B1 0.00154 -0.00088 0.00166
B2 0.00110 0.00054 0.00133
B3 -0.00110 0.00013 0.00037
B4 -0.00088 0.00062 -0.00168
B5 -0.00301 -0.00249 0.00307
Al1 -0.00353 0.00239 0.00439
S1 -0.00066 0.00086 -0.00194
S2 -0.00039 0.00041 0.00170
S3 0.00011 -0.00034 -0.00731
S4 0.00083 -0.00214 0.00373
S5 0.00328 0.00212 0.00147
S6 -0.00009 -0.00078 -0.00069
S7 0.00226 -0.00493 -0.00178
S8 0.00158 -0.00249 -0.00042
Se1 0.02562 0.04709 0.01102
Se2 -0.00201 -0.00143 0.00186
Se3 0.00196 0.00029 -0.00606
Se4 -0.00034 -0.00195 0.00027
Se5 0.00271 0.00007 -0.00053
Se6 -0.01923 0.03090 0.00240
Ag1 -0.01622 -0.07957 -0.01007
Ag2 -0.00003 -0.00127 -0.00087
Ag3 -0.00042 0.00265 -0.00631
Ag4 0.00220 0.00179 0.00293
Ag5 0.00036 -0.00004 0.00093
Ag6 0.00188 0.00028 0.00117
Ag7 0.00175 0.00264 -0.00086
Ag8 -0.00085 0.00214 -0.00122
Ag9 0.00041 0.00142 0.00068
Ag10 0.00116 0.00197 0.00074

Ag1 moved by -0.00343 -0.01460 -0.00002
B1 0.00143 -0.00024 -0.00047
B2 0.00113 -0.00157 0.00170
B3 -0.00186 -0.00097 0.00082
B4 -0.00138 0.00094 -0.00229
B5 0.00359 0.00317 -0.00214
Al1 0.00304 -0.00346 -0.00413
S1 -0.00172 0.00136 0.00035
S2 -0.00035 0.00055 0.00176
S3 -0.00314 -0.00151 -0.00221
S4 0.00093 -0.00186 0.00261
S5 -0.00081 0.00017 0.00096
S6 0.00029 0.00005 -0.00090
S7 -0.00366 0.00309 0.00048
S8 -0.00043 -0.00203 0.00154
Se1 -0.02373 -0.04411 -0.01061
Se2 -0.00324 0.00060 -0.00008
Se3 0.00206 0.00176 -0.00193
Se4 -0.00019 -0.00052 0.00076
Se5 0.00171 -0.00058 0.00016
Se6 0.01755 -0.03524 -0.00283
Ag1 0.01414 0.07869 0.00879
Ag2 0.00036 0.00044 0.00086
Ag3 -0.00188 -0.00137 0.00736
Ag4 -0.00132 -0.00113 -0.00296
Ag5 0.00008 -0.00015 0.00041
Ag6 -0.00195 0.00252 -0.00061
Ag7 -0.00122 -0.00173 0.00103
Ag8 -0.00098 -0.00090 0.00089
Ag9 0.00065 0.00157 0.00018
Ag10 0.00092 0.00244 0.00049

Ag1 moved by 0.00215 0.00527 0.01388
B1 0.00515 -0.00168 -0.00088
B2 0.00046 0.00016 -0.00052
B3 -0.00137 -0.00023 0.00076
B4 -0.00138 0.00030 0.00081
B5 -0.00046 0.00188 0.00107
Al1 -0.00090 0.00066 0.00348
S1 -0.00141 0.00101 -0.00063
S2 -0.00079 0.00063 0.00113
S3 -0.00138 -0.00235 -0.00436
S4 0.00322 -0.00259 0.00312
S5 0.00277 0.00180 0.00230
S6 -0.00009 -0.00057 -0.00085
S7 -0.00052 -0.00326 -0.00020
S8 -0.00134 -0.00237 0.00197
Se1 0.01404 0.02796 0.00580
Se2 -0.00182 -0.00159 0.00238
Se3 0.00198 0.00107 -0.00510
Se4 -0.00041 -0.00114 -0.00019
Se5 0.00204 0.00021 -0.00041
Se6 -0.01414 0.01498 0.00252
Ag1 -0.00323 -0.03905 -0.03665
Ag2 -0.00300 -0.00064 0.01094
Ag3 -0.00342 -0.00511 0.01008
Ag4 0.00203 0.00222 0.00147
Ag5 0.00050 0.00005 0.00109
Ag6 0.00153 0.00127 0.00074
Ag7 0.00094 0.00103 -0.00112
Ag8 -0.00073 0.00088 -0.00085
Ag9 0.00084 0.00209 0.00106
Ag10 0.00087 0.00238 0.00101

Ag1 moved by -0.00215 -0.00527 -0.01388
B1 -0.00224 0.00059 0.00217
B2 0.00172 -0.00110 0.00358
B3 -0.00160 -0.00060 0.00044
B4 -0.00089 0.00124 -0.00475
B5 0.00101 -0.00128 -0.00009
Al1 0.00045 -0.00173 -0.00325
S1 -0.00096 0.00120 -0.00099
S2 0.00004 0.00034 0.00231
S3 -0.00159 0.00051 -0.00526
S4 -0.00138 -0.00143 0.00323
S5 -0.00026 0.00050 0.00013
S6 0.00031 -0.00017 -0.00075
S7 -0.00095 0.00129 -0.00108
S8 0.00249 -0.00212 -0.00087
Se1 -0.01331 -0.02703 -0.00631
Se2 -0.00347 0.00079 -0.00066
Se3 0.00205 0.00098 -0.00285
Se4 -0.00013 -0.00133 0.00122
Se5 0.00237 -0.00070 0.00007
Se6 0.01163 -0.01801 -0.00251
Ag1 0.00330 0.03875 0.03532
Ag2 0.00305 -0.00023 -0.01012
Ag3 0.00127 0.00667 -0.00934
Ag4 -0.00115 -0.00159 -0.00147
Ag5 -0.00007 -0.00025 0.00025
Ag6 -0.00160 0.00154 -0.00021
Ag7 -0.00042 -0.00012 0.00130
Ag8 -0.00111 0.00038 0.00051
Ag9 0.00022 0.00089 -0.00020
Ag10 0.00121 0.00204 0.00020

Ag2 moved by 0.01500 -0.00001 -0.00002
B1 0.00171 -0.00084 0.00219
B2 0.00319 -0.00157 0.00572
B3 -0.00185 0.00060 0.00097
B4 0.00187 -0.00230 0.00775
B5 0.00108 -0.00002 0.00052
Al1 -0.00484 0.00338 -0.00042
S1 -0.00125 0.00087 -0.00095
S2 -0.00163 0.00122 -0.00054
S3 0.00305 0.00479 -0.00285
S4 0.04196 -0.01260 0.00129
S5 0.00036 0.00106 -0.00034
S6 0.00010 -0.00033 -0.00157
S7 -0.00002 -0.00007 0.00070
S8 0.00050 -0.00204 0.00017
Se1 0.00125 -0.00040 -0.00096
Se2 -0.00233 -0.00004 0.00086
Se3 0.00241 0.00056 -0.00394
Se4 0.00112 -0.00178 0.00068
Se5 0.00562 -0.01125 -0.00039
Se6 -0.00146 -0.00155 -0.00013
Ag1 -0.00008 0.00028 -0.00363
Ag2 -0.05430 0.01202 -0.00641
Ag3 -0.00122 0.00032 0.00078
Ag4 0.00021 0.00067 0.00035
Ag5 0.00075 -0.00070 -0.00005
Ag6 0.00211 0.00337 -0.00079
Ag7 0.00047 0.00039 0.00028
Ag8 -0.00041 -0.00041 -0.00037
Ag9 -0.00061 0.00230 -0.00159
Ag10 0.00220 0.00404 0.00265

Ag2 moved by -0.01500 0.00001 0.00002
B1 0.00124 -0.00028 -0.00097
B2 -0.00103 0.00055 -0.00271
B3 -0.00112 -0.00145 0.00021
B4 -0.00402 0.00386 -0.01176
B5 -0.00051 0.00069 0.00041
Al1 0.00438 -0.00449 0.00070
S1 -0.00112 0.00135 -0.00064
S2 0.00091 -0.00029 0.00403
S3 -0.00614 -0.00696 -0.00687
S4 -0.03696 0.00788 0.00525
S5 0.00218 0.00126 0.00278
S6 0.00011 -0.00040 0.00000
S7 -0.00155 -0.00186 -0.00208
S8 0.00063 -0.00247 0.00095
Se1 -0.00104 0.00019 0.00033
Se2 -0.00291 -0.00081 0.00092
Se3 0.00162 0.00149 -0.00407
Se4 -0.00166 -0.00073 0.00044
Se5 -0.00115 0.01093 0.00006
Se6 -0.00135 -0.00112 0.00000
Ag1 0.00096 0.00042 0.00272
Ag2 0.05122 -0.01189 0.00642
Ag3 -0.00112 0.00092 0.00045
Ag4 0.00073 0.00009 -0.00024
Ag5 -0.00031 0.00051 0.00140
Ag6 -0.00218 -0.00061 0.00136
Ag7 0.00004 0.00051 -0.00013
Ag8 -0.00144 0.00168 0.00005
Ag9 0.00168 0.00065 0.00242
Ag10 -0.00011 0.00038 -0.00142

Ag2 moved by 0.00343 0.01460 0.00002
B1 0.00149 -0.00038 0.00122
B2 0.00365 -0.00516 0.00869
B3 -0.00165 -0.00051 0.00053
B4 -0.00262 0.00036 -0.00013
B5 0.00112 -0.00039 0.00084
Al1 0.00036 0.00893 -0.00365
S1 -0.00134 0.00122 -0.00144
S2 -0.00040 0.00008 0.00075
S3 0.00926 0.00951 -0.00155
S4 0.00036 -0.00525 0.00085
S5 -0.00011 0.00156 -0.00147
S6 0.00027 -0.00036 -0.00097
S7 -0.00088 0.00035 -0.00151
S8 0.00051 -0.00227 0.00066
Se1 0.00033 -0.00052 -0.00060
Se2 -0.00280 -0.00067 0.00031
Se3 0.00365 -0.00011 -0.00343
Se4 0.00084 -0.00204 0.00147
Se5 -0.00921 0.01762 -0.00218
Se6 -0.00130 -0.00127 -0.00021
Ag1 0.00015 -0.00048 -0.00100
Ag2 0.00075 -0.03281 -0.01151
Ag3 -0.00106 0.00083 0.00047
Ag4 0.00024 0.00018 0.00025
Ag5 -0.00083 0.00068 0.00238
Ag6 -0.00075 0.00101 -0.00019
Ag7 0.00019 0.00069 -0.00062
Ag8 -0.00241 0.00157 -0.00052
Ag9 0.00077 0.00497 0.01134
Ag10 0.00140 0.00264 0.00122

Ag2 moved by -0.00343 -0.01460 -0.00002
B1 0.00146 -0.00076 0.00005
B2 -0.00149 0.00416 -0.00564
B3 -0.00132 -0.00032 0.00067
B4 0.00033 0.00120 -0.00379
B5 -0.00054 0.00106 0.00009
Al1 -0.00092 -0.00993 0.00392
S1 -0.00103 0.00100 -0.00016
S2 -0.00035 0.00087 0.00268
S3 -0.01312 -0.01262 -0.00859
S4 0.00099 0.00136 0.00543
S5 0.00264 0.00075 0.00391
S6 -0.00006 -0.00037 -0.00063
S7 -0.00067 -0.00225 0.00016
S8 0.00061 -0.00224 0.00045
Se1 -0.00012 0.00026 -0.00004
Se2 -0.00245 -0.00018 0.00147
Se3 0.00039 0.00216 -0.00457
Se4 -0.00135 -0.00046 -0.00045
Se5 0.01290 -0.01688 0.00184
Se6 -0.00152 -0.00140 0.00009
Ag1 0.00073 0.00119 0.00017
Ag2 0.00168 0.03174 0.01176
Ag3 -0.00128 0.00040 0.00076
Ag4 0.00069 0.00059 -0.00014
Ag5 0.00127 -0.00087 -0.00103
Ag6 0.00068 0.00179 0.00073
Ag7 0.00033 0.00021 0.00078
Ag8 0.00057 -0.00031 0.00020
Ag9 0.00027 -0.00190 -0.01014
Ag10 0.00068 0.00177 0.00002

Ag2 moved by 0.00215 0.00527 0.01388
B1 0.00133 -0.00135 0.00288
B2 0.00434 0.00147 0.00657
B3 -0.00141 -0.00076 0.00113
B4 0.00350 -0.00072 -0.00161
B5 0.00048 0.00041 0.00133
Al1 0.00002 0.00436 -0.00279
S1 -0.00150 0.00120 -0.00106
S2 -0.00042 0.00075 0.00211
S3 0.00625 0.00520 0.00030
S4 0.00193 -0.00549 0.00392
S5 0.00104 0.00043 -0.00073
S6 -0.00014 -0.00028 -0.00136
S7 0.00159 -0.00043 -0.00003
S8 0.00033 -0.00209 -0.00032
Se1 0.00015 -0.00046 -0.00024
Se2 -0.00305 -0.00082 -0.00010
Se3 0.00281 0.00067 -0.00348
Se4 0.00012 -0.00297 0.00120
Se5 -0.00435 0.00547 0.00028
Se6 -0.00156 -0.00072 -0.00030
Ag1 -0.00292 0.00003 0.00983
Ag2 -0.00889 -0.02100 -0.03718
Ag3 -0.00100 0.00021 0.00095
Ag4 0.00048 0.00074 0.00080
Ag5 -0.00008 0.00021 0.00099
Ag6 0.00011 0.00148 -0.00070
Ag7 0.00075 0.00046 0.00142
Ag8 -0.00196 0.00103 -0.00055
Ag9 0.00027 0.01008 0.01573
Ag10 0.00177 0.00288 0.00101

Ag2 moved by -0.00215 -0.00527 -0.01388
B1 0.00163 0.00024 -0.00166
B2 -0.00223 -0.00262 -0.00353
B3 -0.00156 -0.00008 0.00004
B4 -0.00570 0.00225 -0.00240
B5 0.00011 0.00024 -0.00040
Al1 -0.00059 -0.00542 0.00307
S1 -0.00089 0.00102 -0.00054
S2 -0.00032 0.00021 0.00138
S3 -0.00965 -0.00770 -0.01010
S4 -0.00032 0.00155 0.00237
S5 0.00146 0.00190 0.00315
S6 0.00034 -0.00045 -0.00022
S7 -0.00323 -0.00146 -0.00133
S8 0.00081 -0.00242 0.00144
Se1 0.00005 0.00017 -0.00037
Se2 -0.00220 -0.00003 0.00188
Se3 0.00121 0.00138 -0.00453
Se4 -0.00064 0.00043 -0.00014
Se5 0.00869 -0.00586 -0.00071
Se6 -0.00125 -0.00197 0.00016
Ag1 0.00409 0.00073 -0.01150
Ag2 0.00983 0.02004 0.03720
Ag3 -0.00134 0.00102 0.00028
Ag4 0.00046 0.00003 -0.00068
Ag5 0.00052 -0.00040 0.00032
Ag6 -0.00019 0.00131 0.00126
Ag7 -0.00023 0.00045 -0.00123
Ag8 0.00013 0.00023 0.00024
Ag9 0.00070 -0.00633 -0.01367
Ag10 0.00031 0.00152 0.00021

Ag3 moved by 0.01500 -0.00001 -0.00002
B1 0.00840 0.00213 -0.00092
B2 0.00109 -0.00030 0.00182
B3 -0.00098 -0.00081 0.00094
B4 -0.00154 0.00128 -0.00219
B5 -0.00194 -0.00377 0.00198
Al1 -0.00014 -0.00084 0.00039
S1 -0.00114 0.00172 -0.00110
S2 0.00019 0.00093 0.00135
S3 -0.00144 -0.00091 -0.00489
S4 0.00087 -0.00167 0.00352
S5 0.00056 0.00235 0.00079
S6 0.00134 -0.00121 -0.00076
S7 -0.00142 -0.00129 -0.00065
S8 0.02590 -0.01989 0.00667
Se1 -0.00055 0.00033 0.00138
Se2 0.04551 0.02198 0.01075
Se3 0.00189 0.00128 -0.00352
Se4 -0.00197 -0.00310 -0.00136
Se5 0.00204 -0.00060 -0.00091
Se6 -0.00149 -0.00126 -0.00055
Ag1 -0.00008 0.00124 -0.00324
Ag2 0.00011 -0.00029 0.00015
Ag3 -0.08457 -0.02075 -0.01597
Ag4 0.00060 0.00244 -0.00064
Ag5 0.00127 0.00034 -0.00127
Ag6 -0.00008 0.00149 0.00026
Ag7 0.00673 0.01234 0.00566
Ag8 -0.00096 0.00053 0.00000
Ag9 0.00080 0.00382 0.00174
Ag10 0.00101 0.00250 0.00053

Ag3 moved by -0.01500 0.00001 0.00002
B1 -0.00553 -0.00343 0.00210
B2 0.00109 -0.00067 0.00123
B3 -0.00198 -0.00002 0.00025
B4 -0.00070 0.00026 -0.00181
B5 0.00254 0.00446 -0.00106
Al1 -0.00036 -0.00023 -0.00010
S1 -0.00124 0.00050 -0.00050
S2 -0.00091 0.00005 0.00208
S3 -0.00154 -0.00094 -0.00471
S4 0.00088 -0.00231 0.00284
S5 0.00198 -0.00004 0.00166
S6 -0.00111 0.00051 -0.00084
S7 -0.00015 -0.00064 -0.00065
S8 -0.02309 0.01415 -0.00506
Se1 0.00073 -0.00060 -0.00199
Se2 -0.05374 -0.02459 -0.00962
Se3 0.00213 0.00077 -0.00450
Se4 0.00143 0.00038 0.00253
Se5 0.00238 0.00008 0.00053
Se6 -0.00133 -0.00142 0.00044
Ag1 0.00099 -0.00054 0.00237
Ag2 0.00020 -0.00054 -0.00014
Ag3 0.08344 0.02487 0.01713
Ag4 0.00034 -0.00166 0.00076
Ag5 -0.00080 -0.00055 0.00257
Ag6 0.00000 0.00130 0.00028
Ag7 -0.00610 -0.01097 -0.00529
Ag8 -0.00088 0.00073 -0.00033
Ag9 0.00025 -0.00081 -0.00086
Ag10 0.00108 0.00192 0.00069

Ag3 moved by 0.00343 0.01460 0.00002
B1 0.00129 -0.00487 -0.00366
B2 0.00090 0.00012 0.00114
B3 -0.00021 -0.00041 0.00050
B4 0.00314 -0.00053 -0.00342
B5 0.00144 0.00299 -0.00069
Al1 -0.00034 0.00039 0.00124
S1 -0.00182 0.00067 -0.00073
S2 -0.00127 0.00080 0.00146
S3 -0.00148 -0.00129 -0.00466
S4 -0.00052 -0.00131 0.00539
S5 0.00157 0.00020 0.00188
S6 0.00168 -0.00042 -0.00103
S7 -0.00029 -0.00112 0.00029
S8 -0.01177 0.00125 0.00069
Se1 0.00008 -0.00141 0.00031
Se2 0.03562 0.01259 0.01181
Se3 0.00158 0.00080 -0.00432
Se4 -0.00247 0.01511 -0.01345
Se5 0.00241 -0.00077 -0.00049
Se6 -0.00273 -0.00119 -0.00098
Ag1 0.00172 0.00223 -0.00800
Ag2 -0.00014 -0.00011 -0.00045
Ag3 -0.04235 -0.05470 0.00081
Ag4 0.00045 0.00396 0.00020
Ag5 0.00040 -0.00021 0.00209
Ag6 0.00047 0.00139 0.00020
Ag7 0.01253 0.01788 0.01229
Ag8 -0.00120 0.00048 0.00010
Ag9 -0.00059 0.00465 0.00116
Ag10 0.00190 0.00282 0.00031

Ag3 moved by -0.00343 -0.01460 -0.00002
B1 0.00166 0.00379 0.00496
B2 0.00129 -0.00111 0.00193
B3 -0.00275 -0.00042 0.00069
B4 -0.00544 0.00213 -0.00054
B5 -0.00085 -0.00235 0.00163
Al1 -0.00018 -0.00149 -0.00096
S1 -0.00055 0.00154 -0.00085
S2 0.00054 0.00015 0.00200
S3 -0.00150 -0.00056 -0.00496
S4 0.00229 -0.00270 0.00091
S5 0.00096 0.00212 0.00055
S6 -0.00143 -0.00031 -0.00054
S7 -0.00128 -0.00081 -0.00161
S8 0.01293 -0.00571 0.00042
Se1 0.00010 0.00113 -0.00087
Se2 -0.04238 -0.01369 -0.01042
Se3 0.00244 0.00126 -0.00370
Se4 0.00198 -0.01627 0.01351
Se5 0.00201 0.00026 0.00010
Se6 -0.00007 -0.00154 0.00088
Ag1 -0.00087 -0.00153 0.00736
Ag2 0.00046 -0.00073 0.00047
Ag3 0.04057 0.05372 0.00073
Ag4 0.00048 -0.00321 -0.00008
Ag5 0.00005 0.00002 -0.00077
Ag6 -0.00055 0.00140 0.00036
Ag7 -0.01112 -0.01579 -0.01139
Ag8 -0.00063 0.00078 -0.00042
Ag9 0.00166 -0.00167 -0.00029
Ag10 0.00017 0.00158 0.00092

Ag3 moved by 0.00215 0.00527 0.01388
B1 0.00195 -0.00343 -0.00151
B2 0.00094 -0.00056 0.00169
B3 -0.00075 -0.00022 -0.00022
B4 -0.00121 -0.00006 0.00006
B5 0.00064 0.00047 0.00071
Al1 -0.00045 0.00157 0.00373
S1 -0.00129 0.00129 -0.00051
S2 -0.00088 0.00027 0.00212
S3 -0.00153 -0.00105 -0.00526
S4 0.00036 -0.00231 0.00234
S5 0.00135 0.00096 0.00169
S6 0.00138 -0.00073 -0.00038
S7 -0.00116 -0.00080 0.00021
S8 0.00271 -0.00459 -0.00177
Se1 0.00099 -0.00156 -0.00070
Se2 0.02655 0.01592 0.00886
Se3 0.00071 0.00098 -0.00493
Se4 -0.00201 -0.00350 -0.00002
Se5 0.00279 -0.00033 -0.00053
Se6 -0.00145 -0.00286 0.00001
Ag1 -0.00307 -0.00469 0.00931
Ag2 0.00020 -0.00047 0.00024
Ag3 -0.03640 -0.01671 -0.02433
Ag4 0.00013 0.00139 -0.00084
Ag5 -0.00012 -0.00002 0.00096
Ag6 0.00074 0.00104 0.00109
Ag7 0.00858 0.01508 0.00586
Ag8 -0.00133 0.00060 0.00058
Ag9 0.00103 0.00158 0.00080
Ag10 0.00058 0.00273 0.00073

Ag3 moved by -0.00215 -0.00527 -0.01388
B1 0.00099 0.00224 0.00268
B2 0.00123 -0.00044 0.00135
B3 -0.00221 -0.00062 0.00141
B4 -0.00110 0.00165 -0.00400
B5 -0.00002 0.00025 0.00019
Al1 -0.00018 -0.00261 -0.00344
S1 -0.00109 0.00091 -0.00108
S2 0.00015 0.00069 0.00133
S3 -0.00143 -0.00081 -0.00434
S4 0.00141 -0.00169 0.00394
S5 0.00119 0.00134 0.00078
S6 -0.00116 0.00002 -0.00121
S7 -0.00040 -0.00114 -0.00151
S8 -0.00170 0.00008 0.00289
Se1 -0.00076 0.00131 0.00019
Se2 -0.03247 -0.01709 -0.00689
Se3 0.00335 0.00103 -0.00316
Se4 0.00155 0.00096 0.00112
Se5 0.00163 -0.00017 0.00012
Se6 -0.00138 0.00019 -0.00013
Ag1 0.00377 0.00506 -0.00967
Ag2 0.00011 -0.00036 -0.00021
Ag3 0.03440 0.01785 0.02468
Ag4 0.00082 -0.00060 0.00095
Ag5 0.00061 -0.00018 0.00041
Ag6 -0.00080 0.00173 -0.00054
Ag7 -0.00755 -0.01335 -0.00553
Ag8 -0.00049 0.00067 -0.00092
Ag9 0.00005 0.00141 0.00010
Ag10 0.00149 0.00166 0.00051

Ag4 moved by 0.01500 -0.00001 -0.00002
B1 0.00263 -0.00363 0.00202
B2 -0.00218 -0.00490 -0.00486
B3 -0.00123 -0.00094 0.00049
B4 -0.00181 -0.00052 -0.00162
B5 0.00896 -0.00054 0.00146
Al1 -0.00112 0.00015 -0.00019
S1 0.00052 0.00130 -0.00114
S2 -0.00013 0.00059 0.00181
S3 -0.00009 -0.00083 -0.00373
S4 0.00103 -0.00215 0.00253
S5 0.01269 0.00903 -0.00471
S6 0.00036 -0.00064 -0.00101
S7 0.00024 -0.00072 -0.00118
S8 -0.00054 -0.00157 0.00035
Se1 0.00055 -0.00032 -0.00014
Se2 -0.00296 -0.01640 0.00401
Se3 0.00213 0.00109 -0.00398
Se4 -0.00099 0.00106 -0.00124
Se5 0.00200 0.00015 -0.00062
Se6 0.01800 0.00100 0.01624
Ag1 -0.00041 0.00237 0.00067
Ag2 -0.00010 -0.00059 0.00012
Ag3 -0.00104 0.00057 0.00024
Ag4 -0.04775 0.02760 -0.02243
Ag5 0.00053 -0.00018 0.00082
Ag6 0.00017 0.00139 0.00015
Ag7 0.00448 -0.01550 0.00151
Ag8 -0.00086 -0.00093 0.00116
Ag9 0.00604 0.00158 0.01217
Ag10 0.00089 0.00246 0.00110

Ag4 moved by -0.01500 0.00001 0.00002
B1 0.00033 0.00254 -0.00076
B2 0.00437 0.00391 0.00793
B3 -0.00175 0.00008 0.00072
B4 -0.00047 0.00206 -0.00237
B5 -0.00839 0.00121 -0.00037
Al1 0.00059 -0.00124 0.00046
S1 -0.00289 0.00090 -0.00049
S2 -0.00062 0.00037 0.00163
S3 -0.00289 -0.00103 -0.00587
S4 0.00074 -0.00183 0.00379
S5 -0.01110 -0.00699 0.00781
S6 -0.00013 -0.00009 -0.00056
S7 -0.00180 -0.00119 -0.00011
S8 0.00169 -0.00293 0.00076
Se1 -0.00036 0.00004 -0.00046
Se2 -0.00208 0.01548 -0.00230
Se3 0.00189 0.00095 -0.00401
Se4 0.00047 -0.00348 0.00231
Se5 0.00242 -0.00066 0.00023
Se6 -0.01976 -0.00367 -0.01534
Ag1 0.00131 -0.00163 -0.00152
Ag2 0.00042 -0.00025 -0.00011
Ag3 -0.00130 0.00067 0.00099
Ag4 0.04844 -0.02619 0.02117
Ag5 -0.00009 -0.00002 0.00052
Ag6 -0.00025 0.00140 0.00039
Ag7 -0.00397 0.01604 -0.00130
Ag8 -0.00097 0.00219 -0.00149
Ag9 -0.00508 0.00142 -0.01175
Ag10 0.00120 0.00194 0.00009

Ag4 moved by 0.00343 0.01460 0.00002
B1 -0.00306 0.00246 0.00479
B2 -0.00154 -0.00356 0.00047
B3 -0.00216 -0.00019 0.00019
B4 -0.00707 -0.00143 0.00056
B5 0.00255 0.00008 0.00215
Al1 -0.00053 -0.00057 0.00006
S1 -0.00118 0.00087 -0.00082
S2 0.00115 0.00017 0.00193
S3 -0.00085 -0.00047 -0.00452
S4 0.00194 -0.00133 0.00115
S5 0.00707 0.00388 -0.00153
S6 0.00132 -0.00117 -0.00099
S7 -0.00155 0.00088 -0.00065
S8 0.00118 -0.00210 0.00037
Se1 0.00035 0.00005 -0.00126
Se2 -0.01584 0.04405 -0.02197
Se3 0.00167 0.00099 -0.00418
Se4 0.00588 0.00444 0.00422
Se5 0.00218 -0.00006 0.00000
Se6 0.00393 -0.00598 0.00246
Ag1 0.00094 0.00217 0.00124
Ag2 0.00038 -0.00073 0.00047
Ag3 0.00086 0.00372 0.00008
Ag4 0.01588 -0.07160 0.01919
Ag5 -0.00035 -0.00010 0.00019
Ag6 -0.00023 0.00120 0.00050
Ag7 -0.01502 0.02531 -0.00851
Ag8 -0.00080 0.00024 0.00050
Ag9 0.00223 -0.00323 0.00284
Ag10 0.00067 0.00202 0.00105

Ag4 moved by -0.00343 -0.01460 -0.00002
B1 0.00598 -0.00355 -0.00358
B2 0.00367 0.00256 0.00258
B3 -0.00082 -0.00065 0.00101
B4 0.00485 0.00298 -0.00452
B5 -0.00196 0.00059 -0.00124
Al1 0.00001 -0.00052 0.00023
S1 -0.00120 0.00137 -0.00079
S2 -0.00190 0.00080 0.00153
S3 -0.00212 -0.00138 -0.00509
S4 -0.00019 -0.00267 0.00519
S5 -0.00474 -0.00150 0.00417
S6 -0.00111 0.00044 -0.00058
S7 -0.00003 -0.00282 -0.00061
S8 -0.00002 -0.00238 0.00075
Se1 -0.00017 -0.00034 0.00070
Se2 0.00954 -0.04271 0.02243
Se3 0.00236 0.00106 -0.00383
Se4 -0.00648 -0.00721 -0.00356
Se5 0.00224 -0.00045 -0.00040
Se6 -0.00694 0.00312 -0.00268
Ag1 -0.00001 -0.00135 -0.00208
Ag2 -0.00007 -0.00011 -0.00045
Ag3 -0.00319 -0.00250 0.00115
Ag4 -0.01447 0.07178 -0.01809
Ag5 0.00080 -0.00009 0.00114
Ag6 0.00015 0.00159 0.00004
Ag7 0.01654 -0.02579 0.00912
Ag8 -0.00103 0.00102 -0.00082
Ag9 -0.00112 0.00630 -0.00189
Ag10 0.00144 0.00239 0.00016

Ag4 moved by 0.00215 0.00527 0.01388
B1 0.00108 0.00121 -0.00081
B2 0.00162 0.00066 0.00517
B3 -0.00222 -0.00074 0.00010
B4 -0.00708 -0.00140 0.00202
B5 0.00152 0.00125 -0.00481
Al1 -0.00058 -0.00147 0.00126
S1 -0.00100 0.00204 0.00012
S2 0.00105 0.00031 0.00215
S3 -0.00146 -0.00089 -0.00499
S4 0.00166 -0.00174 -0.00002
S5 -0.00652 -0.00175 0.00230
S6 -0.00046 0.00049 0.00001
S7 -0.00273 0.00116 0.00067
S8 0.00025 -0.00272 0.00126
Se1 0.00019 -0.00034 -0.00056
Se2 -0.00417 -0.00853 -0.00217
Se3 0.00136 0.00062 -0.00418
Se4 0.00466 0.00805 0.00085
Se5 0.00188 0.00069 -0.00131
Se6 0.01961 -0.00371 0.01458
Ag1 0.00043 0.00404 0.00069
Ag2 0.00049 -0.00042 0.00082
Ag3 -0.00108 0.00202 -0.00050
Ag4 -0.01727 -0.00111 -0.02756
Ag5 0.00030 -0.00011 0.00047
Ag6 0.00002 0.00120 0.00063
Ag7 -0.00352 0.00075 -0.00614
Ag8 -0.00117 -0.00041 0.00150
Ag9 0.01203 -0.00097 0.01815
Ag10 0.00111 0.00184 0.00028

Ag4 moved by -0.00215 -0.00527 -0.01388
B1 0.00187 -0.00233 0.00203
B2 0.00060 -0.00167 -0.00214
B3 -0.00076 -0.00009 0.00111
B4 0.00486 0.00299 -0.00603
B5 -0.00093 -0.00056 0.00575
Al1 0.00007 0.00039 -0.00098
S1 -0.00139 0.00018 -0.00171
S2 -0.00180 0.00065 0.00129
S3 -0.00152 -0.00097 -0.00455
S4 0.00010 -0.00225 0.00636
S5 0.00898 0.00407 0.00004
S6 0.00069 -0.00122 -0.00159
S7 0.00110 -0.00302 -0.00192
S8 0.00089 -0.00179 -0.00015
Se1 0.00000 0.00006 -0.00003
Se2 -0.00100 0.00733 0.00417
Se3 0.00267 0.00144 -0.00382
Se4 -0.00520 -0.01101 0.00001
Se5 0.00253 -0.00121 0.00094
Se6 -0.02150 0.00080 -0.01415
Ag1 0.00051 -0.00315 -0.00148
Ag2 -0.00018 -0.00042 -0.00082
Ag3 -0.00126 -0.00079 0.00174
Ag4 0.01807 0.00237 0.02821
Ag5 0.00014 -0.00008 0.00086
Ag6 -0.00010 0.00159 -0.00009
Ag7 0.00403 0.00030 0.00636
Ag8 -0.00067 0.00169 -0.00183
Ag9 -0.01177 0.00415 -0.01851
Ag10 0.00096 0.00257 0.00092

Ag5 moved by 0.01500 -0.00001 -0.00002
B1 -0.00059 -0.00007 0.00466
B2 0.00112 -0.00029 0.00238
B3 -0.00091 0.00066 0.00178
B4 -0.00351 0.00114 -0.00316
B5 0.00024 0.00053 0.00042
Al1 0.00521 0.00130 0.00391
S1 -0.00228 0.00111 -0.00192
S2 0.00194 0.00983 0.00163
S3 -0.00253 -0.00054 -0.00608
S4 0.00129 -0.00241 0.00361
S5 0.00141 0.00107 0.00114
S6 0.00006 -0.00061 -0.00106
S7 0.00010 -0.00028 -0.00023
S8 0.00027 -0.00169 -0.00561
Se1 -0.00070 -0.00070 -0.00122
Se2 0.00101 0.00041 0.00377
Se3 0.00680 -0.00351 -0.00464
Se4 -0.00003 -0.00145 0.00045
Se5 0.00327 -0.00574 -0.01358
Se6 -0.00145 -0.00105 -0.00041
Ag1 0.00076 0.00043 -0.00020
Ag2 0.00068 -0.00161 0.00005
Ag3 -0.00012 0.00056 0.00009
Ag4 0.00078 -0.00029 0.00035
Ag5 -0.01683 0.00232 0.00924
Ag6 -0.00093 0.00192 0.00116
Ag7 0.00012 0.00035 0.00009
Ag8 -0.00188 0.00025 0.00136
Ag9 0.00523 -0.00592 0.00213
Ag10 0.00146 0.00425 -0.00009

Ag5 moved by -0.01500 0.00001 0.00002
B1 0.00347 -0.00104 -0.00337
B2 0.00107 -0.00070 0.00068
B3 -0.00205 -0.00147 -0.00063
B4 0.00127 0.00037 -0.00080
B5 0.00034 0.00019 0.00049
Al1 -0.00580 -0.00245 -0.00370
S1 -0.00008 0.00113 0.00033
S2 -0.00276 -0.00877 0.00188
S3 -0.00043 -0.00132 -0.00350
S4 0.00046 -0.00158 0.00272
S5 0.00113 0.00124 0.00130
S6 0.00016 -0.00012 -0.00053
S7 -0.00162 -0.00165 -0.00107
S8 0.00101 -0.00283 0.00670
Se1 0.00093 0.00044 0.00060
Se2 -0.00618 -0.00126 -0.00188
Se3 -0.00333 0.00568 -0.00362
Se4 -0.00052 -0.00101 0.00059
Se5 0.00121 0.00507 0.01292
Se6 -0.00139 -0.00162 0.00028
Ag1 0.00015 0.00029 -0.00066
Ag2 -0.00038 0.00080 -0.00005
Ag3 -0.00219 0.00069 0.00114
Ag4 0.00016 0.00103 -0.00023
Ag5 0.01748 -0.00209 -0.00742
Ag6 0.00086 0.00087 -0.00061
Ag7 0.00039 0.00055 0.00008
Ag8 0.00005 0.00100 -0.00172
Ag9 -0.00397 0.00853 -0.00124
Ag10 0.00055 0.00002 0.00132

Ag5 moved by 0.00343 0.01460 0.00002
B1 -0.00053 -0.00194 0.00241
B2 0.00090 -0.00006 0.00146
B3 0.00009 0.00254 0.00736
B4 -0.00746 0.00591 -0.00493
B5 0.00065 0.00121 -0.00057
Al1 -0.00175 -0.00206 0.00002
S1 -0.00019 0.00340 -0.00644
S2 0.01015 0.02453 -0.00258
S3 -0.00157 -0.00055 -0.00479
S4 0.00216 -0.00276 0.00444
S5 0.00147 0.00086 0.00117
S6 -0.00029 -0.00008 -0.00236
S7 -0.00002 -0.00083 -0.00058
S8 0.00056 -0.00358 0.00268
Se1 0.00107 -0.00032 -0.00116
Se2 -0.00238 -0.00156 0.00065
Se3 0.00484 -0.00160 -0.00255
Se4 0.00066 -0.00219 0.00077
Se5 -0.00223 0.00663 0.01570
Se6 -0.00159 -0.00140 -0.00026
Ag1 0.00047 0.00044 -0.00025
Ag2 -0.00032 0.00023 0.00008
Ag3 -0.00050 0.00038 0.00060
Ag4 0.00046 0.00024 0.00011
Ag5 -0.00204 -0.03914 -0.01148
Ag6 0.00047 0.00204 0.00084
Ag7 0.00028 0.00012 0.00031
Ag8 -0.00065 0.00006 0.00064
Ag9 -0.00448 0.00647 -0.00183
Ag10 0.00176 0.00295 0.00053

Ag5 moved by -0.00343 -0.01460 -0.00002
B1 0.00349 0.00079 -0.00119
B2 0.00128 -0.00092 0.00160
B3 -0.00306 -0.00338 -0.00620
B4 0.00524 -0.00437 0.00096
B5 -0.00007 -0.00049 0.00159
Al1 0.00123 0.00097 0.00030
S1 -0.00221 -0.00126 0.00497
S2 -0.01028 -0.02150 0.00606
S3 -0.00140 -0.00131 -0.00481
S4 -0.00041 -0.00121 0.00186
S5 0.00105 0.00145 0.00127
S6 0.00051 -0.00063 0.00077
S7 -0.00153 -0.00110 -0.00073
S8 0.00055 -0.00102 -0.00173
Se1 -0.00087 0.00006 0.00056
Se2 -0.00287 0.00069 0.00115
Se3 -0.00078 0.00369 -0.00544
Se4 -0.00121 -0.00028 0.00027
Se5 0.00678 -0.00716 -0.01634
Se6 -0.00123 -0.00128 0.00014
Ag1 0.00043 0.00027 -0.00063
Ag2 0.00063 -0.00106 -0.00007
Ag3 -0.00184 0.00084 0.00065
Ag4 0.00048 0.00052 0.00000
Ag5 0.00158 0.03729 0.01303
Ag6 -0.00054 0.00074 -0.00030
Ag7 0.00023 0.00078 -0.00014
Ag8 -0.00118 0.00120 -0.00096
Ag9 0.00582 -0.00369 0.00273
Ag10 0.00017 0.00136 0.00066

Ag5 moved by 0.00215 0.00527 0.01388
B1 0.00531 0.00111 0.00688
B2 0.00162 -0.00057 0.00310
B3 -0.00084 0.00117 0.00215
B4 -0.00335 0.00277 -0.00431
B5 -0.00030 -0.00537 0.00170
Al1 -0.00260 -0.00243 0.00343
S1 -0.00136 0.00035 -0.00218
S2 0.00491 0.01142 -0.00124
S3 -0.00172 0.00005 -0.00630
S4 0.00146 -0.00288 0.00423
S5 0.00074 0.00139 0.00025
S6 -0.00036 -0.00093 -0.00116
S7 -0.00173 -0.00047 -0.00207
S8 -0.00341 -0.00475 0.02956
Se1 0.00121 -0.00060 -0.00249
Se2 0.00002 -0.00074 0.00177
Se3 0.00833 -0.00149 -0.00497
Se4 0.00006 -0.00150 0.00126
Se5 -0.01116 0.01703 0.03149
Se6 -0.00073 -0.00011 -0.00093
Ag1 0.00062 0.00061 -0.00004
Ag2 -0.00065 0.00152 -0.00020
Ag3 -0.00265 0.00231 0.00046
Ag4 0.00063 -0.00019 0.00006
Ag5 0.00580 -0.02649 -0.06049
Ag6 0.00105 0.00294 0.00195
Ag7 -0.00010 0.00010 0.00033
Ag8 -0.00080 -0.00065 0.00119
Ag9 -0.00147 0.00292 -0.00314
Ag10 0.00149 0.00351 -0.00032

Ag5 moved by -0.00215 -0.00527 -0.01388
B1 -0.00236 -0.00224 -0.00549
B2 0.00056 -0.00041 -0.00004
B3 -0.00211 -0.00196 -0.00094
B4 0.00107 -0.00122 0.00033
B5 0.00088 0.00605 -0.00074
Al1 0.00208 0.00134 -0.00315
S1 -0.00102 0.00188 0.00057
S2 -0.00559 -0.01030 0.00450
S3 -0.00125 -0.00190 -0.00330
S4 0.00031 -0.00112 0.00210
S5 0.00179 0.00091 0.00219
S6 0.00056 0.00019 -0.00045
S7 0.00021 -0.00145 0.00079
S8 0.00425 -0.00009 -0.02651
Se1 -0.00099 0.00034 0.00188
Se2 -0.00512 -0.00012 0.00004
Se3 -0.00459 0.00362 -0.00299
Se4 -0.00059 -0.00098 -0.00023
Se5 0.01675 -0.01864 -0.03358
Se6 -0.00210 -0.00257 0.00081
Ag1 0.00028 0.00011 -0.00083
Ag2 0.00096 -0.00236 0.00021
Ag3 0.00028 -0.00106 0.00079
Ag4 0.00031 0.00096 0.00005
Ag5 -0.00609 0.02752 0.06153
Ag6 -0.00114 -0.00019 -0.00143
Ag7 0.00061 0.00081 -0.00017
Ag8 -0.00103 0.00193 -0.00154
Ag9 0.00252 0.00008 0.00402
Ag10 0.00054 0.00084 0.00156

Ag6 moved by 0.01500 -0.00001 -0.00002
B1 0.00037 0.00062 -0.00180
B2 0.00040 -0.00364 0.00266
B3 -0.00188 -0.00053 0.00056
B4 -0.00297 0.00082 -0.00536
B5 -0.00002 0.00070 0.00063
Al1 0.00693 -0.00222 -0.00600
S1 -0.00094 0.00123 -0.00115
S2 0.00020 0.00012 0.00211
S3 -0.00191 -0.00014 -0.00454
S4 0.00680 0.00650 0.00320
S5 0.00140 0.00225 0.00162
S6 0.00041 -0.00042 -0.00065
S7 0.00595 -0.00769 -0.01039
S8 0.00088 -0.00239 0.00086
Se1 0.02820 -0.00994 0.01870
Se2 -0.00314 -0.00082 0.00117
Se3 0.00071 0.00053 -0.00436
Se4 -0.00043 -0.00128 0.00121
Se5 0.01202 0.00496 0.00867
Se6 -0.00121 -0.00137 -0.00039
Ag1 0.00238 0.00187 0.00037
Ag2 0.00230 -0.00168 0.00032
Ag3 -0.00121 0.00115 0.00125
Ag4 0.00068 0.00014 0.00018
Ag5 -0.00067 0.00063 0.00172
Ag6 -0.05414 0.00756 -0.00946
Ag7 -0.00051 -0.00014 0.00129
Ag8 -0.00259 0.00130 -0.00044
Ag9 0.00087 0.00071 0.00211
Ag10 0.00112 0.00117 -0.00409

Ag6 moved by -0.01500 0.00001 0.00002
B1 0.00258 -0.00175 0.00304
B2 0.00178 0.00268 0.00039
B3 -0.00108 -0.00031 0.00063
B4 0.00071 0.00074 0.00141
B5 0.00060 -0.00003 0.00031
Al1 -0.00748 0.00116 0.00625
S1 -0.00144 0.00099 -0.00044
S2 -0.00095 0.00085 0.00134
S3 -0.00107 -0.00172 -0.00505
S4 -0.00517 -0.01083 0.00328
S5 0.00113 0.00007 0.00082
S6 -0.00020 -0.00030 -0.00094
S7 -0.00731 0.00539 0.00863
S8 0.00025 -0.00212 0.00025
Se1 -0.02967 0.01043 -0.02056
Se2 -0.00211 -0.00002 0.00061
Se3 0.00332 0.00154 -0.00361
Se4 -0.00010 -0.00121 -0.00018
Se5 -0.00669 -0.00498 -0.00850
Se6 -0.00162 -0.00131 0.00027
Ag1 -0.00150 -0.00115 -0.00127
Ag2 -0.00200 0.00080 -0.00028
Ag3 -0.00113 0.00008 -0.00001
Ag4 0.00025 0.00063 -0.00007
Ag5 0.00111 -0.00082 -0.00037
Ag6 0.05480 -0.00529 0.01092
Ag7 0.00102 0.00105 -0.00113
Ag8 0.00074 -0.00007 0.00011
Ag9 0.00020 0.00226 -0.00123
Ag10 0.00098 0.00325 0.00539

Ag6 moved by 0.00343 0.01460 0.00002
B1 0.00236 -0.00145 0.00254
B2 0.00047 0.00272 0.00113
B3 -0.00151 -0.00055 0.00019
B4 -0.00423 0.00071 -0.00831
B5 0.00039 0.00008 0.00097
Al1 -0.00024 0.00311 -0.00243
S1 -0.00118 0.00136 -0.00100
S2 0.00029 0.00005 0.00248
S3 -0.00128 -0.00232 -0.00396
S4 0.00749 0.00640 0.00499
S5 0.00089 0.00073 0.00083
S6 0.00033 -0.00066 -0.00087
S7 -0.00273 -0.00042 0.00080
S8 0.00043 -0.00232 0.00010
Se1 -0.00083 -0.00093 0.00031
Se2 -0.00269 -0.00078 -0.00048
Se3 -0.00020 0.00132 -0.00146
Se4 -0.00092 -0.00146 0.00292
Se5 0.00729 0.00051 0.00304
Se6 -0.00163 -0.00064 -0.00102
Ag1 -0.00020 -0.00016 0.00010
Ag2 0.00257 -0.00154 0.00019
Ag3 -0.00109 0.00071 0.00040
Ag4 0.00051 0.00013 -0.00005
Ag5 0.00054 0.00059 0.00229
Ag6 -0.00628 -0.01902 -0.00239
Ag7 -0.00002 0.00096 -0.00086
Ag8 0.00039 0.01239 -0.00147
Ag9 0.00067 0.00081 0.00204
Ag10 0.00042 -0.00033 -0.00103

Ag6 moved by -0.00343 -0.01460 -0.00002
B1 0.00059 0.00032 -0.00128
B2 0.00174 -0.00371 0.00189
B3 -0.00145 -0.00029 0.00100
B4 0.00199 0.00084 0.00438
B5 0.00019 0.00060 -0.00004
Al1 -0.00031 -0.00420 0.00271
S1 -0.00120 0.00086 -0.00061
S2 -0.00103 0.00091 0.00097
S3 -0.00169 0.00045 -0.00564
S4 -0.00625 -0.01098 0.00169
S5 0.00163 0.00158 0.00162
S6 -0.00012 -0.00008 -0.00072
S7 0.00126 -0.00152 -0.00217
S8 0.00070 -0.00218 0.00100
Se1 0.00121 0.00062 -0.00082
Se2 -0.00256 -0.00006 0.00226
Se3 0.00416 0.00075 -0.00647
Se4 0.00039 -0.00103 -0.00191
Se5 -0.00255 -0.00097 -0.00333
Se6 -0.00120 -0.00201 0.00087
Ag1 0.00110 0.00088 -0.00098
Ag2 -0.00228 0.00071 -0.00017
Ag3 -0.00125 0.00052 0.00084
Ag4 0.00043 0.00063 0.00016
Ag5 -0.00009 -0.00079 -0.00093
Ag6 0.00617 0.02141 0.00243
Ag7 0.00053 -0.00006 0.00103
Ag8 -0.00219 -0.01012 0.00113
Ag9 0.00039 0.00216 -0.00116
Ag10 0.00166 0.00474 0.00225

Ag6 moved by 0.00215 0.00527 0.01388
B1 0.00179 -0.00125 0.00401
B2 0.00120 0.00524 -0.00162
B3 -0.00157 -0.00119 0.00215
B4 -0.00175 0.00000 -0.00047
B5 0.00091 0.00055 0.00138
Al1 0.00083 0.00083 -0.00836
S1 -0.00095 0.00146 -0.00091
S2 -0.00056 0.00057 0.00108
S3 -0.00111 -0.00229 -0.00247
S4 0.00256 -0.00094 -0.00015
S5 0.00067 -0.00026 0.00043
S6 -0.00043 -0.00013 -0.00100
S7 -0.00619 0.00023 0.00465
S8 0.00029 -0.00247 -0.00062
Se1 0.01430 -0.00448 0.00991
Se2 -0.00237 -0.00089 -0.00098
Se3 0.00076 0.00201 -0.00175
Se4 0.00047 -0.00113 -0.00038
Se5 0.00874 0.00119 0.00665
Se6 -0.00162 -0.00114 -0.00059
Ag1 -0.00024 0.00125 0.00001
Ag2 0.00017 -0.00110 -0.00065
Ag3 -0.00115 0.00061 0.00143
Ag4 0.00038 0.00053 0.00031
Ag5 0.00112 0.00055 0.00275
Ag6 -0.01521 -0.00573 -0.02468
Ag7 0.00036 -0.00015 0.00144
Ag8 -0.00084 0.00507 -0.00231
Ag9 0.00046 0.00119 0.00155
Ag10 -0.00103 0.00187 0.00919

Ag6 moved by -0.00215 -0.00527 -0.01388
B1 0.00120 0.00010 -0.00280
B2 0.00099 -0.00625 0.00469
B3 -0.00140 0.00035 -0.00096
B4 -0.00053 0.00153 -0.00351
B5 -0.00033 0.00012 -0.00045
Al1 -0.00137 -0.00193 0.00863
S1 -0.00142 0.00076 -0.00067
S2 -0.00018 0.00040 0.00237
S3 -0.00187 0.00044 -0.00713
S4 -0.00076 -0.00296 0.00649
S5 0.00186 0.00259 0.00201
S6 0.00065 -0.00058 -0.00062
S7 0.00498 -0.00238 -0.00624
S8 0.00084 -0.00204 0.00173
Se1 -0.01456 0.00448 -0.01058
Se2 -0.00287 0.00005 0.00277
Se3 0.00322 0.00009 -0.00623
Se4 -0.00099 -0.00136 0.00141
Se5 -0.00375 -0.00153 -0.00687
Se6 -0.00121 -0.00154 0.00046
Ag1 0.00115 -0.00053 -0.00088
Ag2 0.00015 0.00027 0.00067
Ag3 -0.00119 0.00062 -0.00018
Ag4 0.00055 0.00024 -0.00020
Ag5 -0.00064 -0.00074 -0.00139
Ag6 0.01481 0.00815 0.02488
Ag7 0.00015 0.00106 -0.00128
Ag8 -0.00099 -0.00367 0.00193
Ag9 0.00060 0.00179 -0.00070
Ag10 0.00288 0.00247 -0.00739

Ag7 moved by 0.01500 -0.00001 -0.00002
B1 0.00236 -0.00602 0.00109
B2 0.00122 -0.00112 0.00232
B3 -0.01009 0.00412 -0.00544
B4 -0.00301 -0.00114 -0.00180
B5 0.00224 0.00113 -0.00049
Al1 0.00055 -0.00220 -0.00079
S1 0.00542 0.00759 -0.00352
S2 0.00066 -0.00043 -0.00058
S3 -0.00159 -0.00023 -0.00512
S4 0.00190 -0.00156 0.00276
S5 0.00192 0.00084 0.00034
S6 0.03254 -0.01595 0.00548
S7 -0.00070 -0.00071 -0.00082
S8 -0.00005 -0.00103 0.00074
Se1 0.00411 0.00874 -0.01929
Se2 -0.00322 0.00212 0.00186
Se3 0.00195 0.00145 -0.00357
Se4 0.00556 -0.00157 0.01563
Se5 0.00174 0.00015 -0.00047
Se6 0.00060 0.00465 0.00252
Ag1 0.00037 0.00190 -0.00028
Ag2 0.00037 -0.00054 0.00055
Ag3 0.00517 0.01102 0.00421
Ag4 0.00471 -0.01661 0.00183
Ag5 0.00009 -0.00004 0.00029
Ag6 -0.00080 0.00129 0.00054
Ag7 -0.05440 0.00121 0.00045
Ag8 -0.00087 0.00046 0.00053
Ag9 0.00028 0.00023 0.00049
Ag10 0.00097 0.00221 0.00054

Ag7 moved by -0.01500 0.00001 0.00002
B1 0.00064 0.00490 0.00016
B2 0.00096 0.00016 0.00077
B3 0.00737 -0.00500 0.00657
B4 0.00081 0.00267 -0.00208
B5 -0.00166 -0.00041 0.00140
Al1 -0.00109 0.00114 0.00111
S1 -0.00768 -0.00526 0.00182
S2 -0.00141 0.00139 0.00395
S3 -0.00138 -0.00164 -0.00450
S4 -0.00016 -0.00243 0.00357
S5 0.00058 0.00147 0.00211
S6 -0.03001 0.01424 -0.00711
S7 -0.00085 -0.00125 -0.00049
S8 0.00118 -0.00348 0.00037
Se1 -0.00369 -0.00905 0.01887
Se2 -0.00204 -0.00299 -0.00008
Se3 0.00207 0.00058 -0.00444
Se4 -0.00619 -0.00084 -0.01496
Se5 0.00269 -0.00066 0.00007
Se6 -0.00351 -0.00715 -0.00257
Ag1 0.00053 -0.00119 -0.00060
Ag2 -0.00006 -0.00029 -0.00053
Ag3 -0.00765 -0.01018 -0.00314
Ag4 -0.00374 0.01778 -0.00178
Ag5 0.00036 -0.00015 0.00106
Ag6 0.00073 0.00150 0.00000
Ag7 0.05228 0.00039 0.00022
Ag8 -0.00097 0.00080 -0.00084
Ag9 0.00078 0.00275 0.00038
Ag10 0.00112 0.00221 0.00069

Ag7 moved by 0.00343 0.01460 0.00002
B1 -0.00102 0.00020 0.00143
B2 0.00126 0.00051 0.00219
B3 -0.00026 -0.00147 0.00153
B4 -0.00216 0.00059 -0.00150
B5 0.00438 0.00248 -0.00303
Al1 0.00057 -0.00487 -0.00135
S1 0.00197 0.00460 -0.00247
S2 -0.00066 0.00084 0.00280
S3 -0.00133 -0.00066 -0.00504
S4 0.00118 -0.00259 0.00267
S5 -0.00086 0.00098 0.00157
S6 -0.00110 -0.00030 -0.00251
S7 -0.00070 -0.00151 -0.00075
S8 -0.00114 0.00008 0.00169
Se1 0.00855 0.01086 -0.02093
Se2 -0.00267 -0.00043 0.00170
Se3 0.00230 0.00183 -0.00326
Se4 -0.00099 -0.00316 0.00065
Se5 0.00080 0.00027 0.00049
Se6 0.00637 0.01041 0.00966
Ag1 -0.00052 0.00313 -0.00055
Ag2 0.00015 -0.00019 0.00005
Ag3 0.01122 0.01665 0.00896
Ag4 -0.01435 0.02628 -0.00823
Ag5 0.00010 -0.00039 0.00033
Ag6 -0.00080 0.00202 -0.00046
Ag7 -0.01096 -0.06919 0.01329
Ag8 -0.00068 -0.00035 0.00148
Ag9 0.00029 0.00085 -0.00046
Ag10 0.00105 0.00253 0.00007

Ag7 moved by -0.00343 -0.01460 -0.00002
B1 0.00405 -0.00132 -0.00019
B2 0.00092 -0.00149 0.00087
B3 -0.00243 0.00052 -0.00040
B4 -0.00018 0.00095 -0.00246
B5 -0.00375 -0.00176 0.00406
Al1 -0.00110 0.00375 0.00160
S1 -0.00438 -0.00245 0.00083
S2 -0.00005 0.00013 0.00070
S3 -0.00164 -0.00119 -0.00455
S4 0.00059 -0.00140 0.00369
S5 0.00336 0.00135 0.00087
S6 0.00120 -0.00031 0.00083
S7 -0.00086 -0.00042 -0.00056
S8 0.00233 -0.00464 -0.00062
Se1 -0.00859 -0.01131 0.02107
Se2 -0.00261 -0.00048 0.00008
Se3 0.00172 0.00022 -0.00473
Se4 0.00059 0.00056 0.00053
Se5 0.00361 -0.00077 -0.00086
Se6 -0.00873 -0.01217 -0.00919
Ag1 0.00141 -0.00239 -0.00029
Ag2 0.00016 -0.00064 -0.00003
Ag3 -0.01447 -0.01655 -0.00838
Ag4 0.01442 -0.02417 0.00787
Ag5 0.00035 0.00019 0.00099
Ag6 0.00071 0.00078 0.00099
Ag7 0.01270 0.06937 -0.01337
Ag8 -0.00116 0.00160 -0.00181
Ag9 0.00077 0.00215 0.00131
Ag10 0.00103 0.00188 0.00115

Ag7 moved by 0.00215 0.00527 0.01388
B1 0.00061 -0.00029 0.00034
B2 0.00082 -0.00063 0.00198
B3 0.00338 -0.00038 0.00142
B4 -0.00717 0.00199 0.00387
B5 0.00303 0.00109 -0.00327
Al1 -0.00120 0.00008 0.00254
S1 -0.00347 -0.00076 0.00081
S2 -0.00061 0.00064 0.00558
S3 -0.00108 -0.00117 -0.00543
S4 0.00275 -0.00160 -0.00005
S5 0.00030 0.00128 0.00169
S6 0.00105 -0.00029 -0.00708
S7 -0.00054 -0.00067 -0.00070
S8 -0.00066 -0.00129 0.00190
Se1 -0.01686 -0.01656 0.02642
Se2 -0.00257 -0.00017 0.00181
Se3 0.00204 0.00100 -0.00498
Se4 0.01135 -0.00112 0.02084
Se5 0.00245 0.00036 -0.00157
Se6 0.00503 0.01099 0.00615
Ag1 -0.00115 0.00086 -0.00125
Ag2 0.00036 -0.00106 0.00162
Ag3 0.00867 0.01691 0.00497
Ag4 -0.00314 -0.00032 -0.00590
Ag5 0.00017 0.00001 0.00069
Ag6 0.00076 0.00044 0.00166
Ag7 -0.00633 -0.01137 -0.05779
Ag8 0.00011 0.00087 0.00214
Ag9 0.00141 -0.00069 0.00035
Ag10 0.00050 0.00184 0.00124

Ag7 moved by -0.00215 -0.00527 -0.01388
B1 0.00236 -0.00082 0.00092
B2 0.00137 -0.00034 0.00109
B3 -0.00623 -0.00048 -0.00034
B4 0.00484 -0.00045 -0.00795
B5 -0.00246 -0.00041 0.00423
Al1 0.00067 -0.00122 -0.00227
S1 0.00106 0.00293 -0.00237
S2 -0.00005 0.00030 -0.00226
S3 -0.00189 -0.00068 -0.00418
S4 -0.00095 -0.00237 0.00636
S5 0.00223 0.00103 0.00073
S6 -0.00108 -0.00034 0.00544
S7 -0.00101 -0.00127 -0.00061
S8 0.00181 -0.00321 -0.00079
Se1 0.01641 0.01557 -0.02634
Se2 -0.00269 -0.00068 -0.00003
Se3 0.00200 0.00106 -0.00302
Se4 -0.01280 -0.00115 -0.02153
Se5 0.00196 -0.00087 0.00120
Se6 -0.00758 -0.01296 -0.00616
Ag1 0.00205 -0.00012 0.00040
Ag2 -0.00005 0.00022 -0.00161
Ag3 -0.01152 -0.01646 -0.00392
Ag4 0.00413 0.00092 0.00600
Ag5 0.00027 -0.00021 0.00064
Ag6 -0.00085 0.00233 -0.00111
Ag7 0.00868 0.01306 0.05945
Ag8 -0.00193 0.00038 -0.00245
Ag9 -0.00034 0.00367 0.00051
Ag10 0.00158 0.00257 -0.00004

Ag8 moved by 0.01500 -0.00001 -0.00002
B1 0.00110 -0.00056 0.00011
B2 0.00141 0.00042 0.00107
B3 -0.00120 -0.00002 0.00081
B4 -0.00145 0.00036 -0.00093
B5 -0.00334 0.00169 -0.00002
Al1 0.00840 0.00079 0.00034
S1 -0.00057 0.00063 -0.00182
S2 -0.00015 0.00046 0.00192
S3 -0.00156 -0.00166 -0.00444
S4 0.00057 -0.00366 0.00189
S5 0.00130 0.00095 0.00170
S6 0.00000 -0.00052 -0.00101
S7 -0.00073 -0.00154 -0.00030
S8 0.00142 -0.00155 0.00036
Se1 0.00148 0.00135 0.00067
Se2 -0.00291 -0.00041 0.00125
Se3 0.01429 0.00422 -0.02469
Se4 -0.00017 -0.00068 -0.00019
Se5 0.00068 0.00331 -0.00289
Se6 0.00298 -0.00535 0.00520
Ag1 0.00090 0.00032 -0.00029
Ag2 0.00068 -0.00207 -0.00058
Ag3 -0.00121 0.00033 0.00028
Ag4 0.00053 0.00049 -0.00026
Ag5 -0.00076 0.00040 0.00075
Ag6 -0.00170 0.00312 -0.00003
Ag7 0.00031 0.00068 0.00108
Ag8 -0.02151 -0.00704 0.01690
Ag9 0.00095 0.00147 0.00208
Ag10 0.00028 0.00404 0.00102

Ag8 moved by -0.01500 0.00001 0.00002
B1 0.00187 -0.00056 0.00113
B2 0.00076 -0.00137 0.00197
B3 -0.00176 -0.00082 0.00038
B4 -0.00083 0.00118 -0.00304
B5 0.00391 -0.00103 0.00095
Al1 -0.00897 -0.00194 0.00001
S1 -0.00180 0.00159 0.00022
S2 -0.00059 0.00050 0.00153
S3 -0.00149 -0.00017 -0.00516
S4 0.00120 -0.00032 0.00445
S5 0.00124 0.00136 0.00076
S6 0.00021 -0.00021 -0.00058
S7 -0.00082 -0.00041 -0.00099
S8 -0.00029 -0.00296 0.00075
Se1 -0.00135 -0.00169 -0.00132
Se2 -0.00236 -0.00042 0.00054
Se3 -0.01066 -0.00245 0.01764
Se4 -0.00037 -0.00181 0.00121
Se5 0.00373 -0.00378 0.00247
Se6 -0.00585 0.00263 -0.00520
Ag1 0.00001 0.00040 -0.00060
Ag2 -0.00035 0.00122 0.00059
Ag3 -0.00113 0.00090 0.00095
Ag4 0.00043 0.00028 0.00038
Ag5 0.00118 -0.00059 0.00058
Ag6 0.00162 -0.00030 0.00059
Ag7 0.00021 0.00022 -0.00093
Ag8 0.02033 0.00865 -0.01828
Ag9 0.00013 0.00152 -0.00119
Ag10 0.00179 0.00038 0.00019

Ag8 moved by 0.00343 0.01460 0.00002
B1 0.00166 -0.00094 0.00093
B2 0.00133 0.00109 0.00093
B3 -0.00155 -0.00090 0.00127
B4 -0.00073 0.00064 0.00099
B5 0.00277 0.00154 -0.00021
Al1 0.00292 -0.00264 0.00004
S1 -0.00184 0.00146 0.00020
S2 -0.00050 0.00074 0.00166
S3 -0.00209 -0.00073 -0.00452
S4 0.00048 -0.00573 0.00063
S5 0.00095 0.00074 0.00108
S6 -0.00003 0.00005 -0.00102
S7 -0.00115 -0.00148 -0.00026
S8 0.00064 -0.00216 0.00028
Se1 0.00151 0.00049 0.00028
Se2 -0.00243 -0.00034 0.00128
Se3 0.01356 0.00563 -0.02069
Se4 0.00036 -0.00045 0.00030
Se5 0.00157 -0.00002 0.00046
Se6 -0.00398 0.00746 -0.01731
Ag1 0.00033 0.00191 -0.00072
Ag2 -0.00075 0.00039 0.00001
Ag3 -0.00128 0.00042 0.00056
Ag4 -0.00103 0.00038 -0.00087
Ag5 -0.00037 -0.00046 -0.00042
Ag6 0.00026 0.01239 0.00049
Ag7 0.00011 -0.00043 0.00095
Ag8 -0.01307 -0.02444 0.03370
Ag9 0.00052 0.00189 -0.00067
Ag10 0.00183 0.00351 0.00065

Ag8 moved by -0.00343 -0.01460 -0.00002
B1 0.00130 -0.00019 0.00029
B2 0.00085 -0.00209 0.00211
B3 -0.00141 0.00009 -0.00008
B4 -0.00153 0.00089 -0.00486
B5 -0.00227 -0.00084 0.00115
Al1 -0.00345 0.00158 0.00031
S1 -0.00053 0.00074 -0.00181
S2 -0.00024 0.00022 0.00179
S3 -0.00089 -0.00113 -0.00508
S4 0.00128 0.00171 0.00562
S5 0.00159 0.00159 0.00136
S6 0.00025 -0.00078 -0.00057
S7 -0.00039 -0.00045 -0.00103
S8 0.00052 -0.00232 0.00084
Se1 -0.00136 -0.00076 -0.00093
Se2 -0.00284 -0.00048 0.00051
Se3 -0.00978 -0.00347 0.01305
Se4 -0.00088 -0.00204 0.00069
Se5 0.00290 -0.00052 -0.00084
Se6 0.00101 -0.01008 0.01659
Ag1 0.00057 -0.00122 -0.00019
Ag2 0.00104 -0.00121 0.00001
Ag3 -0.00106 0.00080 0.00066
Ag4 0.00199 0.00039 0.00099
Ag5 0.00080 0.00027 0.00177
Ag6 -0.00033 -0.01057 0.00006
Ag7 0.00041 0.00134 -0.00079
Ag8 0.01166 0.02648 -0.03379
Ag9 0.00054 0.00110 0.00154
Ag10 0.00025 0.00094 0.00062

Ag8 moved by 0.00215 0.00527 0.01388
B1 0.00105 -0.00044 -0.00021
B2 0.00073 -0.00028 -0.00033
B3 -0.00154 -0.00052 0.00185
B4 -0.00111 0.00088 0.00166
B5 -0.00338 0.00123 0.00273
Al1 -0.00097 -0.00159 -0.00493
S1 -0.00067 0.00086 -0.00128
S2 -0.00055 0.00082 0.00130
S3 -0.00182 -0.00121 -0.00335
S4 0.00069 -0.00489 0.00028
S5 0.00179 0.00127 0.00153
S6 -0.00004 0.00011 -0.00083
S7 -0.00110 -0.00106 -0.00017
S8 0.00180 -0.00113 -0.00018
Se1 0.00051 0.00062 0.00094
Se2 -0.00253 -0.00014 0.00020
Se3 -0.01659 -0.00436 0.02384
Se4 0.00072 -0.00099 -0.00079
Se5 0.00449 -0.00068 0.00093
Se6 0.00292 -0.01737 0.02568
Ag1 0.00143 -0.00033 -0.00089
Ag2 -0.00034 -0.00052 -0.00028
Ag3 -0.00105 0.00073 0.00122
Ag4 0.00117 0.00073 0.00105
Ag5 0.00138 0.00023 0.00126
Ag6 -0.00029 0.00443 -0.00127
Ag7 0.00084 0.00155 0.00211
Ag8 0.01006 0.01912 -0.05462
Ag9 0.00040 0.00138 0.00061
Ag10 0.00200 0.00156 0.00195

Ag8 moved by -0.00215 -0.00527 -0.01388
B1 0.00191 -0.00068 0.00144
B2 0.00145 -0.00071 0.00338
B3 -0.00142 -0.00029 -0.00067
B4 -0.00116 0.00067 -0.00555
B5 0.00388 -0.00054 -0.00182
Al1 0.00047 0.00052 0.00526
S1 -0.00169 0.00134 -0.00034
S2 -0.00018 0.00015 0.00217
S3 -0.00116 -0.00065 -0.00626
S4 0.00107 0.00088 0.00600
S5 0.00076 0.00105 0.00091
S6 0.00026 -0.00086 -0.00077
S7 -0.00045 -0.00087 -0.00114
S8 -0.00066 -0.00337 0.00129
Se1 -0.00033 -0.00090 -0.00153
Se2 -0.00274 -0.00068 0.00159
Se3 0.01972 0.00590 -0.03105
Se4 -0.00124 -0.00151 0.00178
Se5 -0.00006 0.00014 -0.00134
Se6 -0.00593 0.01571 -0.02708
Ag1 -0.00053 0.00102 0.00002
Ag2 0.00064 -0.00031 0.00030
Ag3 -0.00128 0.00049 0.00000
Ag4 -0.00020 0.00005 -0.00093
Ag5 -0.00093 -0.00042 0.00008
Ag6 0.00022 -0.00171 0.00188
Ag7 -0.00033 -0.00066 -0.00196
Ag8 -0.01085 -0.01827 0.05477
Ag9 0.00067 0.00161 0.00026
Ag10 0.00007 0.00288 -0.00070

Ag9 moved by 0.01500 -0.00001 -0.00002
B1 -0.00073 -0.00053 0.00184
B2 0.00118 -0.00078 0.00188
B3 -0.00118 0.00569 -0.00020
B4 0.00244 -0.00067 -0.00277
B5 0.00002 -0.00165 -0.00309
Al1 -0.00303 -0.00057 -0.00072
S1 0.00255 -0.00011 -0.00330
S2 -0.00214 -0.00004 0.00103
S3 -0.00113 -0.00029 -0.00483
S4 0.00141 -0.00256 0.00267
S5 0.00135 0.00147 0.00112
S6 0.00096 -0.00243 -0.00030
S7 -0.00057 -0.00103 -0.00130
S8 0.00144 -0.00244 -0.00055
Se1 0.00067 -0.00016 -0.00052
Se2 -0.00132 0.00688 0.00160
Se3 0.00186 0.00144 -0.00413
Se4 0.00410 -0.01412 0.00162
Se5 0.00633 -0.00325 0.01266
Se6 -0.00231 -0.00109 0.00086
Ag1 0.00050 0.00022 -0.00006
Ag2 -0.00099 0.00012 -0.00024
Ag3 -0.00090 -0.00061 0.00157
Ag4 0.00609 0.00079 0.01208
Ag5 0.00472 -0.00629 0.00021
Ag6 0.00029 0.00146 0.00012
Ag7 0.00001 0.00026 0.00114
Ag8 -0.00050 0.00052 -0.00034
Ag9 -0.02461 0.01721 -0.01929
Ag10 0.00347 0.00255 0.00126

Ag9 moved by -0.01500 0.00001 0.00002
B1 0.00369 -0.00061 -0.00059
B2 0.00100 -0.00020 0.00118
B3 -0.00180 -0.00659 0.00139
B4 -0.00470 0.00215 -0.00113
B5 0.00054 0.00234 0.00407
Al1 0.00247 -0.00053 0.00098
S1 -0.00534 0.00220 0.00199
S2 0.00144 0.00101 0.00241
S3 -0.00184 -0.00156 -0.00477
S4 0.00036 -0.00145 0.00361
S5 0.00119 0.00085 0.00131
S6 -0.00075 0.00172 -0.00129
S7 -0.00098 -0.00091 0.00000
S8 -0.00033 -0.00206 0.00169
Se1 -0.00046 -0.00010 -0.00008
Se2 -0.00396 -0.00766 0.00016
Se3 0.00216 0.00060 -0.00384
Se4 -0.00451 0.01121 -0.00056
Se5 -0.00179 0.00282 -0.01328
Se6 -0.00052 -0.00158 -0.00100
Ag1 0.00040 0.00050 -0.00082
Ag2 0.00129 -0.00089 0.00032
Ag3 -0.00145 0.00184 -0.00033
Ag4 -0.00503 -0.00002 -0.01155
Ag5 -0.00448 0.00644 0.00111
Ag6 -0.00036 0.00133 0.00042
Ag7 0.00051 0.00064 -0.00099
Ag8 -0.00132 0.00073 0.00001
Ag9 0.02579 -0.01409 0.01967
Ag10 -0.00122 0.00186 -0.00008

Ag9 moved by 0.00343 0.01460 0.00002
B1 -0.00316 -0.00024 0.00231
B2 0.00104 -0.00153 0.00160
B3 -0.00076 0.00323 -0.00131
B4 -0.00373 -0.00147 0.00321
B5 -0.00033 -0.00132 -0.00154
Al1 -0.00033 0.00008 -0.00196
S1 0.00085 -0.00005 -0.00101
S2 0.00224 -0.00040 0.00093
S3 -0.00123 -0.00023 -0.00455
S4 -0.00029 -0.00116 0.00230
S5 0.00163 0.00156 0.00135
S6 0.00195 -0.00242 -0.00002
S7 -0.00031 -0.00040 -0.00147
S8 0.00083 -0.00259 0.00167
Se1 -0.00002 0.00013 0.00031
Se2 0.00244 0.01259 0.00688
Se3 0.00203 0.00114 -0.00388
Se4 -0.00824 0.01336 -0.00412
Se5 -0.00020 0.00117 -0.01262
Se6 -0.00153 -0.00089 0.00090
Ag1 0.00090 0.00015 0.00028
Ag2 0.00073 0.00291 0.00708
Ag3 0.00115 0.00298 -0.00043
Ag4 0.00182 -0.00435 0.00187
Ag5 -0.00588 0.00527 0.00057
Ag6 -0.00072 0.00091 0.00023
Ag7 -0.00103 0.00005 -0.00164
Ag8 -0.00084 0.00100 -0.00047
Ag9 0.00969 -0.03100 0.00192
Ag10 0.00130 0.00149 0.00159

Ag9 moved by -0.00343 -0.01460 -0.00002
B1 0.00608 -0.00087 -0.00104
B2 0.00115 0.00054 0.00146
B3 -0.00222 -0.00407 0.00251
B4 0.00145 0.00300 -0.00718
B5 0.00093 0.00200 0.00247
Al1 -0.00019 -0.00117 0.00221
S1 -0.00333 0.00226 -0.00057
S2 -0.00297 0.00137 0.00253
S3 -0.00175 -0.00164 -0.00506
S4 0.00207 -0.00283 0.00403
S5 0.00091 0.00076 0.00108
S6 -0.00174 0.00170 -0.00157
S7 -0.00123 -0.00153 0.00015
S8 0.00030 -0.00192 -0.00054
Se1 0.00022 -0.00039 -0.00091
Se2 -0.00738 -0.01274 -0.00452
Se3 0.00200 0.00091 -0.00413
Se4 0.00835 -0.01665 0.00540
Se5 0.00455 -0.00190 0.01219
Se6 -0.00130 -0.00178 -0.00104
Ag1 0.00000 0.00057 -0.00115
Ag2 -0.00038 -0.00382 -0.00737
Ag3 -0.00348 -0.00173 0.00165
Ag4 -0.00091 0.00503 -0.00182
Ag5 0.00608 -0.00527 0.00073
Ag6 0.00064 0.00188 0.00032
Ag7 0.00154 0.00086 0.00181
Ag8 -0.00099 0.00025 0.00015
Ag9 -0.00918 0.03426 -0.00143
Ag10 0.00081 0.00291 -0.00036

Ag9 moved by 0.00215 0.00527 0.01388
B1 -0.00241 -0.00079 0.00314
B2 0.00159 -0.00042 0.00292
B3 -0.00155 -0.00156 -0.00054
B4 -0.00152 0.00108 -0.00190
B5 -0.00081 0.00036 0.00138
Al1 -0.00476 -0.00261 0.00164
S1 -0.00117 0.00273 -0.00070
S2 0.00043 0.00032 0.00225
S3 -0.00118 0.00030 -0.00530
S4 -0.00143 -0.00097 0.00434
S5 0.00010 0.00050 0.00210
S6 0.00208 -0.00122 -0.00073
S7 -0.00044 -0.00084 -0.00192
S8 0.00081 -0.00237 0.00130
Se1 0.00089 -0.00041 -0.00152
Se2 -0.00121 0.01281 0.00361
Se3 0.00160 0.00130 -0.00355
Se4 0.00050 -0.00691 -0.00010
Se5 0.01026 -0.01050 0.01568
Se6 -0.00175 -0.00107 -0.00068
Ag1 0.00062 0.00051 0.00039
Ag2 -0.00149 0.01104 0.01295
Ag3 0.00089 0.00180 0.00031
Ag4 0.01283 -0.00174 0.01880
Ag5 -0.00008 -0.00113 -0.00226
Ag6 0.00129 0.00238 0.00069
Ag7 -0.00017 -0.00056 -0.00023
Ag8 0.00064 -0.00065 0.00019
Ag9 -0.01596 -0.00371 -0.05211
Ag10 0.00140 0.00231 -0.00014

Ag9 moved by -0.00215 -0.00527 -0.01388
B1 0.00537 -0.00029 -0.00188
B2 0.00060 -0.00057 0.00015
B3 -0.00142 0.00073 0.00174
B4 -0.00074 0.00048 -0.00207
B5 0.00135 0.00030 -0.00045
Al1 0.00424 0.00153 -0.00136
S1 -0.00121 -0.00054 -0.00090
S2 -0.00118 0.00065 0.00120
S3 -0.00181 -0.00217 -0.00433
S4 0.00326 -0.00304 0.00198
S5 0.00238 0.00181 0.00039
S6 -0.00188 0.00050 -0.00085
S7 -0.00110 -0.00111 0.00062
S8 0.00031 -0.00212 -0.00017
Se1 -0.00070 0.00013 0.00091
Se2 -0.00388 -0.01291 -0.00154
Se3 0.00242 0.00075 -0.00445
Se4 -0.00119 0.00459 0.00102
Se5 -0.00635 0.01066 -0.01692
Se6 -0.00110 -0.00160 0.00055
Ag1 0.00028 0.00021 -0.00126
Ag2 0.00192 -0.01270 -0.01413
Ag3 -0.00322 -0.00057 0.00092
Ag4 -0.01102 0.00235 -0.01747
Ag5 0.00056 0.00090 0.00357
Ag6 -0.00136 0.00042 -0.00015
Ag7 0.00069 0.00146 0.00041
Ag8 -0.00248 0.00190 -0.00051
Ag9 0.01651 0.00611 0.05361
Ag10 0.00072 0.00210 0.00136

Ag10 moved by 0.01500 -0.00001 -0.00002
B1 0.00239 -0.00187 -0.00035
B2 0.00066 -0.00003 0.00142
B3 -0.00370 -0.00591 0.00047
B4 -0.00235 0.00561 -0.00232
B5 -0.00081 0.00527 0.00364
Al1 0.00156 -0.00225 0.00039
S1 0.00937 -0.00484 0.00645
S2 0.00061 -0.00193 0.00264
S3 -0.00155 -0.00092 -0.00482
S4 0.00282 0.00234 0.00731
S5 0.00037 -0.00006 0.00006
S6 0.00031 0.00132 -0.00118
S7 -0.00079 -0.00076 -0.00049
S8 0.00031 -0.00227 0.00155
Se1 -0.00025 -0.00004 -0.00063
Se2 -0.00246 -0.00163 0.00025
Se3 0.00436 -0.00863 -0.00389
Se4 0.00211 0.00135 -0.00077
Se5 0.00343 -0.00046 -0.00081
Se6 -0.00098 -0.00150 -0.00102
Ag1 0.00048 0.00048 -0.00067
Ag2 0.00131 -0.00032 0.00058
Ag3 -0.00120 0.00151 -0.00021
Ag4 0.00031 0.00003 0.00031
Ag5 0.00070 0.00066 0.00085
Ag6 0.00002 0.00075 -0.00164
Ag7 0.00018 0.00048 -0.00050
Ag8 -0.00167 0.00162 0.00062
Ag9 0.00278 0.00120 0.00058
Ag10 -0.01831 0.01080 -0.00782

Ag10 moved by -0.01500 0.00001 0.00002
B1 0.00054 0.00076 0.00161
B2 0.00152 -0.00096 0.00165
B3 0.00079 0.00513 0.00075
B4 -0.00001 -0.00416 -0.00177
B5 0.00141 -0.00459 -0.00272
Al1 -0.00203 0.00120 -0.00011
S1 -0.01120 0.00667 -0.00741
S2 -0.00136 0.00295 0.00081
S3 -0.00143 -0.00091 -0.00480
S4 -0.00096 -0.00642 -0.00097
S5 0.00216 0.00239 0.00239
S6 -0.00011 -0.00206 -0.00041
S7 -0.00075 -0.00117 -0.00082
S8 0.00083 -0.00224 -0.00041
Se1 0.00045 -0.00023 0.00002
Se2 -0.00280 0.00082 0.00154
Se3 -0.00023 0.01044 -0.00408
Se4 -0.00261 -0.00391 0.00181
Se5 0.00098 -0.00005 0.00036
Se6 -0.00185 -0.00117 0.00088
Ag1 0.00042 0.00024 -0.00020
Ag2 -0.00099 -0.00052 -0.00056
Ag3 -0.00113 -0.00029 0.00145
Ag4 0.00063 0.00074 -0.00017
Ag5 -0.00021 -0.00076 0.00050
Ag6 -0.00013 0.00204 0.00214
Ag7 0.00033 0.00042 0.00067
Ag8 -0.00017 -0.00036 -0.00094
Ag9 -0.00191 0.00179 0.00034
Ag10 0.01981 -0.00581 0.00843

Ag10 moved by 0.00343 0.01460 0.00002
B1 0.00116 -0.00034 0.00084
B2 0.00108 -0.00093 0.00089
B3 -0.00268 0.00150 0.00139
B4 -0.00597 0.01110 -0.01083
B5 0.00065 -0.00020 -0.00020
Al1 -0.00362 -0.00159 -0.00356
S1 -0.00392 0.00035 -0.00325
S2 -0.00210 0.00661 0.00022
S3 -0.00058 -0.00148 -0.00362
S4 0.00625 0.00612 0.02061
S5 0.00127 0.00164 0.00150
S6 0.00003 -0.00033 -0.00068
S7 -0.00052 -0.00102 -0.00052
S8 0.00112 -0.00177 0.00167
Se1 0.00014 0.00075 0.00034
Se2 -0.00312 -0.00060 0.00114
Se3 -0.01054 0.05837 -0.02030
Se4 0.00802 0.00489 -0.00354
Se5 0.00332 0.00073 -0.00093
Se6 -0.00171 -0.00114 -0.00043
Ag1 0.00053 0.00013 -0.00022
Ag2 0.00220 -0.00037 0.00057
Ag3 -0.00089 0.00138 0.00075
Ag4 0.00068 0.00007 -0.00020
Ag5 0.00246 0.00044 0.00169
Ag6 -0.00105 -0.00104 0.00057
Ag7 0.00024 0.00078 -0.00055
Ag8 0.00069 0.00173 -0.00129
Ag9 0.00138 0.00064 0.00082
Ag10 0.00546 -0.08643 0.01715

Ag10 moved by -0.00343 -0.01460 -0.00002
B1 0.00179 -0.00079 0.00041
B2 0.00110 -0.00004 0.00218
B3 -0.00027 -0.00237 -0.00020
B4 0.00350 -0.01131 0.00686
B5 -0.00010 0.00092 0.00116
Al1 0.00309 0.00050 0.00384
S1 0.00147 0.00190 0.00157
S2 0.00140 -0.00586 0.00326
S3 -0.00240 -0.00037 -0.00599
S4 -0.00474 -0.01079 -0.01510
S5 0.00124 0.00066 0.00093
S6 0.00019 -0.00038 -0.00092
S7 -0.00102 -0.00091 -0.00079
S8 0.00003 -0.00273 -0.00052
Se1 0.00007 -0.00102 -0.00095
Se2 -0.00214 -0.00026 0.00064
Se3 0.01373 -0.05326 0.01107
Se4 -0.00881 -0.00764 0.00475
Se5 0.00115 -0.00125 0.00052
Se6 -0.00112 -0.00154 0.00029
Ag1 0.00037 0.00059 -0.00065
Ag2 -0.00190 -0.00046 -0.00056
Ag3 -0.00144 -0.00014 0.00050
Ag4 0.00025 0.00072 0.00035
Ag5 -0.00188 -0.00050 -0.00032
Ag6 0.00096 0.00385 -0.00003
Ag7 0.00028 0.00011 0.00073
Ag8 -0.00253 -0.00046 0.00096
Ag9 -0.00036 0.00236 0.00005
Ag10 -0.00191 0.09047 -0.01405

Ag10 moved by 0.00215 0.00527 0.01388
B1 0.00172 -0.00129 0.00150
B2 0.00142 0.00059 0.00219
B3 -0.00320 -0.00629 0.00137
B4 -0.00279 0.00868 -0.01390
B5 -0.00045 0.00277 0.00334
Al1 -0.00049 -0.00232 0.00128
S1 0.00826 -0.00227 0.00803
S2 -0.00045 0.00272 0.00300
S3 -0.00136 -0.00144 -0.00512
S4 0.00449 0.00629 0.01805
S5 0.00068 0.00015 -0.00060
S6 0.00038 0.00098 -0.00160
S7 -0.00056 -0.00120 -0.00086
S8 0.00109 -0.00208 0.00132
Se1 0.00062 -0.00010 -0.00025
Se2 -0.00296 0.00021 0.00087
Se3 -0.00152 0.00364 -0.00654
Se4 0.00040 -0.00024 0.00037
Se5 0.00178 -0.00036 -0.00017
Se6 -0.00124 -0.00143 -0.00115
Ag1 0.00054 0.00039 -0.00001
Ag2 0.00284 -0.00027 0.00031
Ag3 -0.00114 0.00068 0.00083
Ag4 0.00100 0.00056 -0.00053
Ag5 0.00039 0.00023 0.00017
Ag6 -0.00463 -0.00003 0.00912
Ag7 0.00018 0.00008 0.00065
Ag8 0.00001 0.00100 0.00077
Ag9 0.00160 0.00194 -0.00056
Ag10 -0.00661 -0.01159 -0.02187

Ag10 moved by -0.00215 -0.00527 -0.01388
B1 0.00122 0.00017 -0.00023
B2 0.00077 -0.00158 0.00088
B3 0.00024 0.00548 -0.00015
B4 0.00043 -0.00748 0.00995
B5 0.00108 -0.00217 -0.00241
Al1 -0.00007 0.00124 -0.00099
S1 -0.01011 0.00425 -0.00908
S2 -0.00032 -0.00170 0.00044
S3 -0.00161 -0.00041 -0.00449
S4 -0.00301 -0.01132 -0.01243
S5 0.00186 0.00219 0.00305
S6 -0.00017 -0.00172 0.00001
S7 -0.00099 -0.00073 -0.00044
S8 0.00006 -0.00241 -0.00018
Se1 -0.00043 -0.00015 -0.00036
Se2 -0.00229 -0.00105 0.00091
Se3 0.00560 -0.00209 -0.00138
Se4 -0.00090 -0.00227 0.00066
Se5 0.00266 -0.00014 -0.00021
Se6 -0.00158 -0.00124 0.00104
Ag1 0.00036 0.00033 -0.00085
Ag2 -0.00254 -0.00056 -0.00029
Ag3 -0.00119 0.00057 0.00040
Ag4 -0.00007 0.00021 0.00066
Ag5 0.00008 -0.00039 0.00116
Ag6 0.00483 0.00290 -0.00921
Ag7 0.00033 0.00083 -0.00049
Ag8 -0.00183 0.00026 -0.00110
Ag9 -0.00055 0.00104 0.00143
Ag10 0.00814 0.01796 0.02373
```

### The modes' shifts

Each relaxed mode's eigenvector was applied to the two cells' dynamical matrices, which gives its frequency in each to first order and keeps the modes paired. The bulk modulus from the two cells is 1.0755/0.02400 = 44.8 GPa. For the highest mode the slope is (946.61 − 941.72)/1.0755 = 4.54 cm⁻¹ per GPa, and its Grüneisen parameter, the modulus times the slope over the frequency, is 44.8 × 4.54/944.2 = 0.22. An error bar is half the difference between the slopes from squeezing and from stretching, so it holds both the noise and the curvature.

| cm⁻¹ | Symmetry | Squeezed | Stretched | Slope (cm⁻¹ per GPa) | Grüneisen parameter | Kinetic energy and motion |
| --- | --- | --- | --- | --- | --- | --- |
| 17.56 | A | 19.08 | 17.08 | 1.85 ± 0.93 | 4.73 | Ag 90% |
| 23.04 | A | 22.80 | 23.70 | -0.84 ± 0.42 | -1.63 | Ag 84% |
| 27.72 | A | 28.70 | 27.25 | 1.34 ± 0.45 | 2.17 | Ag 81% |
| 31.72 | A | 32.96 | 30.96 | 1.87 ± 0.40 | 2.64 | Ag 90% |
| 32.48 | A | 32.64 | 32.78 | -0.13 ± 0.44 | -0.17 | Ag 89% |
| 35.98 | A | 36.63 | 35.72 | 0.85 ± 0.34 | 1.06 | Ag 77%, Se 20% |
| 37.73 | A | 38.36 | 37.57 | 0.73 ± 0.42 | 0.87 | Ag 90% |
| 42.16 | A | 42.32 | 42.13 | 0.18 ± 0.13 | 0.19 | Ag 81% |
| 43.47 | A | 44.82 | 42.37 | 2.28 ± 0.18 | 2.35 | Ag 89% |
| 44.84 | A | 45.49 | 44.32 | 1.09 ± 0.09 | 1.09 | Ag 81% |
| 45.99 | A | 47.51 | 44.74 | 2.57 ± 0.20 | 2.51 | Ag 79%, Se 15% |
| 50.76 | A | 51.56 | 50.04 | 1.42 ± 0.04 | 1.25 | Ag 82% |
| 53.96 | A | 55.19 | 52.92 | 2.11 ± 0.12 | 1.75 | Ag 87% |
| 55.37 | A | 56.04 | 54.80 | 1.16 ± 0.06 | 0.93 | Ag 74%, Se 15% |
| 55.89 | A | 56.76 | 55.11 | 1.53 ± 0.06 | 1.23 | Ag 82% |
| 58.86 | A | 59.78 | 58.05 | 1.61 ± 0.06 | 1.22 | Ag 76% |
| 61.26 | A | 62.19 | 60.42 | 1.65 ± 0.04 | 1.21 | Ag 80% |
| 62.89 | A | 63.98 | 61.93 | 1.91 ± 0.08 | 1.36 | Ag 74%, Se 20% |
| 66.14 | A | 67.28 | 65.08 | 2.04 ± 0.03 | 1.38 | Ag 84% |
| 68.96 | A | 70.20 | 67.78 | 2.25 ± 0.03 | 1.46 | Ag 76%, Se 19% |
| 72.58 | A | 73.90 | 71.32 | 2.39 ± 0.02 | 1.48 | Ag 86% |
| 76.91 | A | 78.32 | 75.59 | 2.54 ± 0.02 | 1.48 | Ag 72%, Se 23% |
| 81.13 | A | 82.99 | 79.40 | 3.33 ± 0.04 | 1.84 | Ag 67%, Se 23% |
| 83.31 | A | 84.49 | 82.21 | 2.12 ± 0.03 | 1.14 | Ag 56%, Se 26% |
| 89.60 | A | 91.69 | 87.71 | 3.70 ± 0.08 | 1.85 | Se 48%, Ag 35% |
| 91.15 | A | 92.81 | 89.56 | 3.03 ± 0.03 | 1.49 | Ag 68%, Se 22% |
| 96.60 | A | 98.22 | 95.01 | 2.98 ± 0.06 | 1.38 | Ag 82% |
| 100.69 | A | 102.13 | 99.42 | 2.52 ± 0.09 | 1.12 | S 40%, Ag 36%, Se 18% |
| 102.20 | A | 103.84 | 100.71 | 2.91 ± 0.08 | 1.28 | Ag 40%, Se 33%, S 24% |
| 109.46 | A | 111.49 | 107.53 | 3.69 ± 0.01 | 1.51 | S 45%, Ag 33% |
| 111.61 | A | 113.02 | 110.24 | 2.59 ± 0.04 | 1.04 | Se 47%, Ag 30%, S 16% |
| 115.27 | A | 117.67 | 112.97 | 4.37 ± 0.03 | 1.70 | Ag 57%, Se 28% |
| 127.04 | A | 128.15 | 125.94 | 2.06 ± 0.06 | 0.72 | Se 62%, Ag 16% |
| 127.29 | A | 128.47 | 126.20 | 2.10 ± 0.02 | 0.74 | Se 53%, Ag 27%, S 17% |
| 129.61 | A | 131.78 | 127.47 | 4.00 ± 0.08 | 1.38 | Se 46%, Ag 28%, S 20% |
| 135.93 | A | 136.64 | 135.51 | 1.05 ± 0.25 | 0.35 | Se 35%, S 34%, Ag 28% |
| 136.37 | A | 137.86 | 134.95 | 2.70 ± 0.02 | 0.89 | Se 51%, Ag 27%, S 15% |
| 142.22 | A | 143.51 | 141.04 | 2.29 ± 0.05 | 0.72 | S 39%, Se 36%, Ag 18% |
| 146.40 | A | 148.08 | 144.80 | 3.04 ± 0.02 | 0.93 | Se 46%, Ag 38% |
| 151.70 | A | 153.73 | 149.73 | 3.72 ± 0.06 | 1.10 | S 34%, Se 30%, Ag 29% |
| 154.75 | A | 156.73 | 152.98 | 3.48 ± 0.11 | 1.01 | Se 39%, S 37%, Ag 21% |
| 160.53 | A | 161.68 | 159.40 | 2.12 ± 0.05 | 0.59 | Se 62%, Ag 22% |
| 163.73 | A | 165.89 | 161.64 | 3.95 ± 0.05 | 1.08 | Se 48%, S 27%, Ag 21% |
| 165.57 | A | 167.27 | 164.00 | 3.04 ± 0.04 | 0.82 | Se 53%, Ag 23%, S 21% |
| 171.27 | A | 173.20 | 169.47 | 3.46 ± 0.03 | 0.91 | Se 38%, S 31%, Ag 24% |
| 177.46 | A | 178.95 | 175.93 | 2.80 ± 0.11 | 0.71 | Se 36%, S 33%, Ag 28% |
| 180.21 | A | 182.66 | 177.77 | 4.54 ± 0.14 | 1.13 | Se 43%, Ag 32%, S 22% |
| 182.09 | A | 183.87 | 180.24 | 3.38 ± 0.17 | 0.83 | Se 53%, Ag 32% |
| 189.73 | A | 191.95 | 187.47 | 4.17 ± 0.17 | 0.98 | Se 65%, Ag 25% |
| 194.91 | A | 198.28 | 191.56 | 6.25 ± 0.17 | 1.44 | Se 47%, Ag 27%, S 23% |
| 199.24 | A | 201.36 | 197.12 | 3.95 ± 0.13 | 0.89 | S 70%, Se 19% |
| 200.05 | A | 201.59 | 198.48 | 2.89 ± 0.10 | 0.65 | S 44%, Se 38% |
| 212.65 | A | 215.44 | 209.89 | 5.17 ± 0.12 | 1.09 | S 54%, Se 30% |
| 216.05 | A | 217.82 | 214.36 | 3.21 ± 0.01 | 0.67 | S 53%, Se 30% |
| 221.65 | A | 223.43 | 219.94 | 3.25 ± 0.03 | 0.66 | S 62%, Se 28% |
| 234.37 | A | 236.53 | 232.35 | 3.88 ± 0.02 | 0.74 | S 71%, Se 20% |
| 236.57 | A | 238.38 | 234.77 | 3.35 ± 0.08 | 0.63 | S 53%, Se 29% |
| 245.60 | A | 248.01 | 243.22 | 4.45 ± 0.10 | 0.81 | S 79% |
| 255.14 | A | 256.46 | 253.82 | 2.46 ± 0.08 | 0.43 | S 75%, Se 15% |
| 265.55 | A | 267.01 | 264.08 | 2.72 ± 0.08 | 0.46 | S 71% |
| 276.40 | A | 278.60 | 274.24 | 4.05 ± 0.08 | 0.66 | S 71% |
| 285.04 | A | 286.44 | 283.63 | 2.61 ± 0.09 | 0.41 | S 74% |
| 316.72 | A | 318.23 | 315.21 | 2.81 ± 0.09 | 0.40 | S 70% |
| 326.76 | A | 328.68 | 324.83 | 3.58 ± 0.12 | 0.49 | S 48%, Al 34% |
| 333.19 | A | 335.18 | 331.21 | 3.69 ± 0.11 | 0.50 | S 42%, Al 40% |
| 338.47 | A | 341.17 | 335.77 | 5.02 ± 0.15 | 0.66 | Al 58%, S 25% |
| 349.80 | A | 349.10 | 350.62 | -1.42 ± 0.16 | -0.18 | B 77%, S 20% |
| 358.06 | A | 358.72 | 357.41 | 1.22 ± 0.03 | 0.15 | S 64%, B 26% |
| 374.23 | A | 375.29 | 373.27 | 1.88 ± 0.03 | 0.22 | S 65%, B 27% |
| 378.38 | A | 381.13 | 375.62 | 5.12 ± 0.14 | 0.61 | S 60%, B 17%, Al 16% |
| 401.78 | A | 402.20 | 401.51 | 0.63 ± 0.12 | 0.07 | S 49%, B 48% |
| 404.81 | A | 408.40 | 401.19 | 6.70 ± 0.21 | 0.74 | S 50%, Al 30%, B 17% |
| 407.43 | A | 407.91 | 406.97 | 0.87 ± 0.01 | 0.10 | B 54%, S 40% |
| 454.60 | A | 456.14 | 453.01 | 2.90 ± 0.14 | 0.29 | S 86% |
| 481.53 | A | 483.45 | 479.49 | 3.68 ± 0.21 | 0.34 | S 95% |
| 590.81 | A | 594.74 | 586.67 | 7.50 ± 0.40 | 0.57 | B 89% |
| 619.61 | A | 624.12 | 614.98 | 8.50 ± 0.35 | 0.62 | B 84%, S 16%; stretches B–S |
| 633.14 | A | 638.22 | 628.00 | 9.51 ± 0.32 | 0.67 | B 85%; stretches B–S |
| 637.13 | A | 642.98 | 631.21 | 10.94 ± 0.37 | 0.77 | B 85%; stretches B–S |
| 686.65 | A | 690.54 | 682.58 | 7.41 ± 0.37 | 0.48 | B 84%, S 16%; stretches B–S |
| 721.54 | A | 725.81 | 717.18 | 8.02 ± 0.31 | 0.50 | B 85%; stretches B–S |
| 724.93 | A | 727.91 | 721.88 | 5.61 ± 0.24 | 0.35 | B 84%; stretches B–S |
| 804.02 | A | 806.81 | 801.17 | 5.24 ± 0.21 | 0.29 | B 84%, S 15%; stretches B–S |
| 860.53 | A | 864.61 | 856.12 | 7.89 ± 0.53 | 0.41 | B 84%, S 16%; stretches B–S |
| 866.81 | A | 869.26 | 864.02 | 4.87 ± 0.46 | 0.25 | B 82%, S 17%; stretches B–S |
| 932.65 | A | 936.86 | 927.87 | 8.36 ± 0.76 | 0.40 | B 85%; stretches B–S |
| 944.24 | A | 946.61 | 941.72 | 4.54 ± 0.26 | 0.22 | B 85%; stretches B–S |

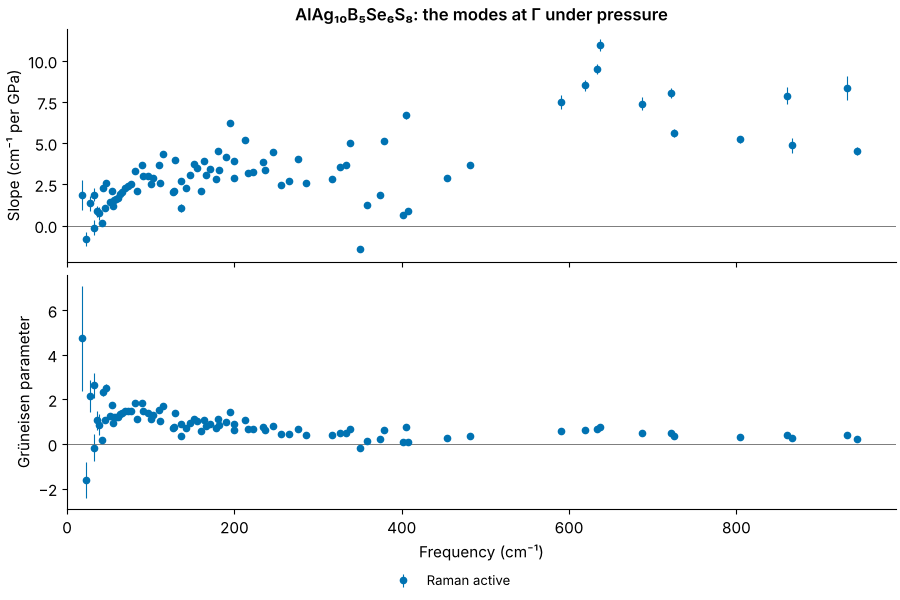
The slope with pressure (top) and the Grüneisen parameter (bottom) of each mode at Γ of ordering F1-1 (P1). An error bar is half the difference between the slopes from squeezing and from stretching.

The error bars are numerical, and rounded up. They leave out the functional's own error, which is usually the larger, and all effects of temperature.


```
Our DFT code, r²SCAN+rVV10, the forces in the squeezed cell: 30 atoms (P1 at rest), 4×4×3 k-points, 500 eV, 4 s (median of 181 runs) on one NVIDIA H100 GPU
Our DFT code, r²SCAN+rVV10, the forces in the stretched cell: 30 atoms (P1 at rest), 4×4×3 k-points, 500 eV, 4 s (median of 181 runs) on one NVIDIA H100 GPU
```

## Powder patterns and thermal motion of polymorph F1

DFT here is VASP in r²SCAN+rVV10.

The phonons here are calculated in the learned interatomic potential that was used for the structure search.

A powder pattern is how a laboratory would recognise the phase. The lines' places follow from the cell by Bragg's law, λ = 2d sin θ, and their strengths from the structure factor F = Σ f·exp(−2π² g·U·g)·exp(2πi g·r), summed over the atoms. Here g is the reciprocal vector of length 1/d, r an atom's place, U its tensor of mean square displacements, and f its scattering strength. For X-rays f starts at the atomic number and falls with sin θ/λ, and for neutrons it's a fixed length, which doesn't grow with the atomic number. Both come from standard tables for neutral, natural atoms. The wavelength is set to λ = 1.5406 Å (copper Kα₁) throughout.

Polymorph F1 is an ensemble of orderings. Patterns were simulated for ordering F1-1 (P1, 30 atoms) and ordering F1-5 (P1, 30 atoms), which stand for 94% and 6% of its weight at 300 K, each for itself and for any uncalculated orderings that are assigned to it. The drawn pattern is their sum with those weights. Each is a periodic ordering, so disorder within a crystal isn't included.

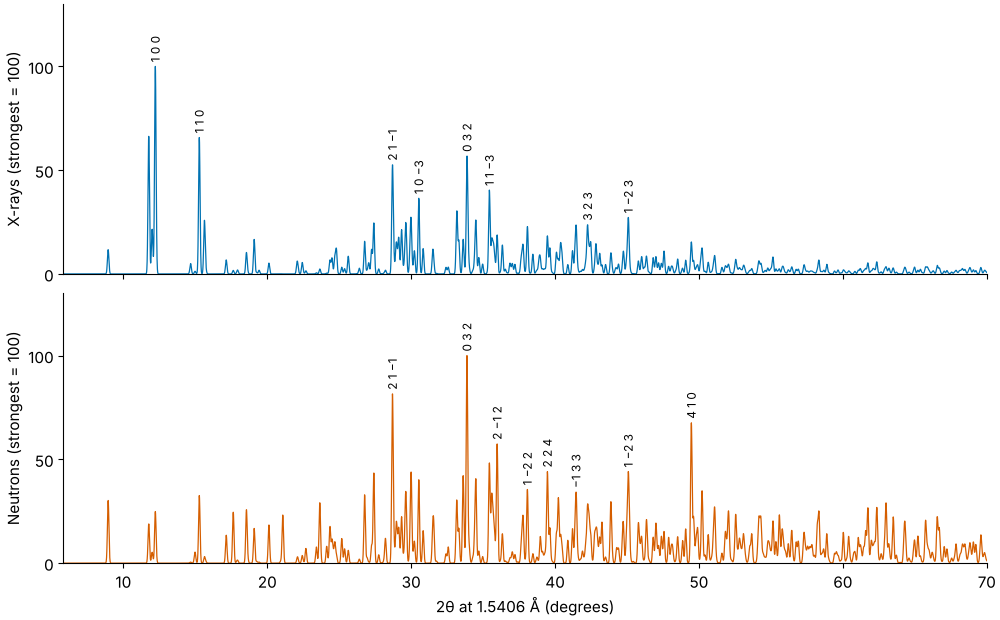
The calculated powder pattern of ordering F1-1 and ordering F1-5, added by their weights as separate crystallites, for X-rays (top) and neutrons (bottom). Lines are given a full width of 0.12°, and some strong peaks are labelled, in the conventional cell of ordering F1-1, by the reflection that adds the most at their top. Every ordering is drawn in its static cell, since not all have an expansion.

### Ordering F1-1

DFT's static cell, in P1, has a = 7.453, b = 8.259 and c = 10.678 Å, with α = 68.0°, β = 81.6° and γ = 76.7°. No thermal expansion could be calculated for it, so that cell is used, and a warm sample's lines would shift.

#### Thermal motion

An atom of mass m has U = Σ E·e·e*/(m·ω²), averaged over the mesh's wave vectors and summed over the branches, where E is a mode's energy with its zero-point part and e the atom's part of its eigenvector. These come from the learned potential's harmonic phonons, on a mesh of 10×8×6. A finite mesh misses a little of the longest waves' motion. At 300 K the distinct sites have the following, in Å², with B = 8π²U for the mean.

| Element and Wyckoff letter | x | y | z | Least U | Middle | Greatest | Mean U | B |
| --- | --- | --- | --- | --- | --- | --- | --- | --- |
| B a | 0.1045 | 0.0883 | 0.1124 | 0.0074 | 0.0106 | 0.0119 | 0.0100 | 0.79 |
| B a | 0.1970 | 0.7159 | 0.3310 | 0.0090 | 0.0117 | 0.0153 | 0.0120 | 0.95 |
| B a | 0.9985 | 0.4927 | 0.9657 | 0.0079 | 0.0111 | 0.0154 | 0.0115 | 0.91 |
| B a | 0.7659 | 0.6062 | 0.7520 | 0.0115 | 0.0153 | 0.0212 | 0.0160 | 1.26 |
| B a | 0.9534 | 0.7647 | 0.1162 | 0.0081 | 0.0117 | 0.0136 | 0.0111 | 0.88 |
| Al a | 0.3992 | 0.2812 | 0.5187 | 0.0114 | 0.0134 | 0.0139 | 0.0129 | 1.02 |
| S a | 0.9772 | 0.7282 | 0.9444 | 0.0070 | 0.0101 | 0.0149 | 0.0107 | 0.84 |
| S a | 0.9968 | 0.4705 | 0.8015 | 0.0091 | 0.0143 | 0.0210 | 0.0148 | 1.17 |
| S a | 0.2833 | 0.5778 | 0.4931 | 0.0086 | 0.0128 | 0.0389 | 0.0201 | 1.59 |
| S a | 0.7387 | 0.7392 | 0.5781 | 0.0104 | 0.0254 | 0.0666 | 0.0341 | 2.70 |
| S a | 0.1735 | 0.6261 | 0.2057 | 0.0087 | 0.0108 | 0.0251 | 0.0149 | 1.18 |
| S a | 0.0505 | 0.3214 | 0.1255 | 0.0064 | 0.0108 | 0.0199 | 0.0123 | 0.97 |
| S a | 0.1493 | 0.9532 | 0.3012 | 0.0087 | 0.0102 | 0.0185 | 0.0125 | 0.98 |
| S a | 0.9057 | 0.0206 | 0.0627 | 0.0073 | 0.0096 | 0.0204 | 0.0124 | 0.98 |
| Se a | 0.5718 | 0.2010 | 0.3372 | 0.0118 | 0.0168 | 0.0243 | 0.0176 | 1.39 |
| Se a | 0.3200 | 0.0894 | 0.9694 | 0.0103 | 0.0140 | 0.0179 | 0.0141 | 1.11 |
| Se a | 0.6084 | 0.2361 | 0.6849 | 0.0109 | 0.0157 | 0.0285 | 0.0184 | 1.45 |
| Se a | 0.5442 | 0.5623 | 0.8818 | 0.0126 | 0.0163 | 0.0207 | 0.0165 | 1.31 |
| Se a | 0.1574 | 0.1066 | 0.5881 | 0.0121 | 0.0160 | 0.0275 | 0.0185 | 1.46 |
| Se a | 0.7323 | 0.6701 | 0.2433 | 0.0109 | 0.0138 | 0.0280 | 0.0176 | 1.39 |
| Ag a | 0.5061 | 0.9447 | 0.2798 | 0.0188 | 0.0275 | 0.0496 | 0.0320 | 2.53 |
| Ag a | 0.3895 | 0.8080 | 0.5710 | 0.0208 | 0.0278 | 0.0524 | 0.0337 | 2.66 |
| Ag a | 0.5839 | 0.2045 | 0.0158 | 0.0136 | 0.0236 | 0.0864 | 0.0412 | 3.26 |
| Ag a | 0.4693 | 0.7584 | 0.0698 | 0.0152 | 0.0433 | 0.0637 | 0.0407 | 3.22 |
| Ag a | 0.9642 | 0.1620 | 0.8021 | 0.0192 | 0.0239 | 0.0452 | 0.0294 | 2.32 |
| Ag a | 0.8772 | 0.0507 | 0.4694 | 0.0247 | 0.0353 | 0.2386 | 0.0995 | 7.86 |
| Ag a | 0.6986 | 0.4302 | 0.1206 | 0.0156 | 0.0219 | 0.0323 | 0.0233 | 1.84 |
| Ag a | 0.7979 | 0.4201 | 0.4781 | 0.0158 | 0.0528 | 0.5230 | 0.1972 | 15.57 |
| Ag a | 0.2972 | 0.8741 | 0.8216 | 0.0227 | 0.0252 | 0.0522 | 0.0334 | 2.64 |
| Ag a | 0.7354 | 0.9003 | 0.7603 | 0.0164 | 0.0268 | 0.0600 | 0.0344 | 2.72 |

| T (K) | Mean U of B | Mean U of Al | Mean U of S | Mean U of Se | Mean U of Ag |
| --- | --- | --- | --- | --- | --- |
| 0 | 0.0036 | 0.0029 | 0.0028 | 0.0021 | 0.0033 |
| 100 | 0.0057 | 0.0053 | 0.0064 | 0.0061 | 0.0191 |
| 200 | 0.0088 | 0.0090 | 0.0113 | 0.0116 | 0.0378 |
| 300 | 0.0121 | 0.0129 | 0.0165 | 0.0171 | 0.0565 |
| 400 | 0.0156 | 0.0170 | 0.0217 | 0.0227 | 0.0752 |
| 600 | 0.0227 | 0.0251 | 0.0324 | 0.0340 | 0.1128 |
| 900 | 0.0335 | 0.0375 | 0.0484 | 0.0509 | 0.1691 |

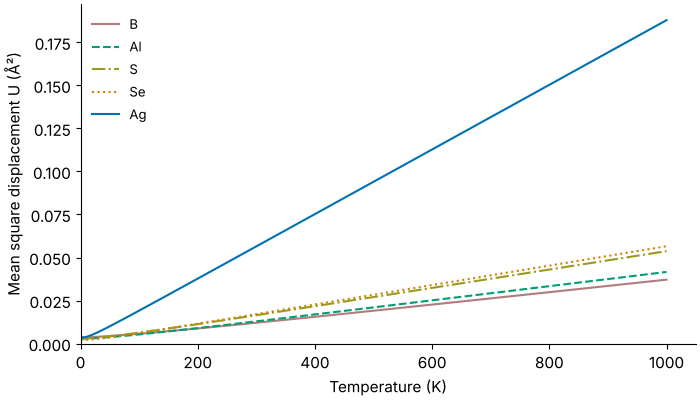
The harmonic mean square displacement along one direction in ordering F1-1, averaged over directions and over each element's atoms. What remains at 0 K is zero-point motion.

#### The strongest X-ray line, worked through

For 1 0 0, d = 7.2386 Å, so 2θ = 12.22° and sin θ/λ = 0.0691 per Å. Each element's sum is over its atoms in the calculated cell of 30, and holds their phases and thermal factors.

| Element | f (electrons) | Sum, real part | Imaginary part |
| --- | --- | --- | --- |
| B | 4.50 | 3.160 | 0.264 |
| Al | 12.02 | −0.802 | 0.589 |
| S | 15.05 | 4.518 | 1.251 |
| Se | 32.69 | −2.607 | −0.586 |
| Ag | 45.43 | −2.318 | −2.508 |

Adding f times each sum gives |F| = 158.6 electrons. The line's strength is |F|² times the number of equivalent reflections, 2, times the Lorentz and polarisation factor (1 + cos²2θ)/(sin²θ·cos θ) = 173.6. Neutrons have the same form without the factor 1 + cos²2θ.

#### Lines

From 2θ = 3.1° to 70°, 428 distinct reflections reach 1% of the strongest for X-rays or for neutrons. These are the 150 strongest. Reflections that overlap are listed apart.

| h k l | d (Å) | 2θ (°) | Equivalents | X-ray F (electrons) | X-ray strength (strongest = 100) | Neutron F (fm) | Neutron strength (strongest = 100) |
| --- | --- | --- | --- | --- | --- | --- | --- |
| 0 0 1 | 9.8809 | 8.94 | 2 | 40.0 | 12.0 | 12.1 | 40.5 |
| 0 1 0 | 7.5184 | 11.76 | 2 | 122.7 | 64.6 | 12.1 | 23.2 |
| 0 1 1 | 7.3717 | 12.00 | 2 | 72.5 | 21.7 | 6.7 | 6.8 |
| 1 0 0 | 7.2386 | 12.22 | 2 | 158.6 | 100.0 | 14.7 | 31.9 |
| 1 1 0 | 5.7956 | 15.28 | 2 | 160.6 | 65.1 | 21.0 | 41.9 |
| 1 0 −1 | 5.6641 | 15.63 | 2 | 104.8 | 26.5 | 6.7 | 4.0 |
| 0 1 −1 | 5.1664 | 17.15 | 2 | 57.1 | 6.5 | 15.3 | 17.7 |
| 0 1 2 | 5.0253 | 17.63 | 2 | 30.5 | 1.7 | 21.2 | 32.1 |
| 1 −1 0 | 4.7792 | 18.55 | 2 | 79.0 | 10.6 | 22.9 | 34.2 |
| −1 1 1 | 4.6457 | 19.09 | 2 | 103.9 | 17.3 | 19.2 | 22.6 |
| 1 1 −1 | 4.4113 | 20.11 | 2 | 60.9 | 5.3 | 20.8 | 24.0 |
| 1 0 2 | 4.2118 | 21.08 | 2 | 1.8 | 0.0 | 24.8 | 31.2 |
| 1 2 1 | 3.9170 | 22.68 | 2 | 36.5 | 1.5 | 14.4 | 9.1 |
| −1 1 2 | 3.7967 | 23.41 | 2 | 23.5 | 0.6 | 15.9 | 10.5 |
| 0 2 0 | 3.7592 | 23.65 | 2 | 47.4 | 2.3 | 30.2 | 36.9 |
| 0 2 2 | 3.6858 | 24.13 | 2 | 20.4 | 0.4 | 16.6 | 10.8 |
| 1 2 2 | 3.6515 | 24.36 | 2 | 82.8 | 6.6 | 24.4 | 22.8 |
| 1 2 0 | 3.6312 | 24.49 | 2 | 86.1 | 7.1 | 17.7 | 11.9 |
| 2 1 1 | 3.6026 | 24.69 | 2 | 85.9 | 6.9 | 18.0 | 12.1 |
| 0 1 −2 | 3.5869 | 24.80 | 2 | 113.0 | 11.8 | 11.5 | 4.9 |
| 2 1 0 | 3.5350 | 25.17 | 2 | 60.2 | 3.3 | 20.5 | 15.1 |
| 0 1 3 | 3.5076 | 25.37 | 2 | 53.9 | 2.6 | 15.9 | 9.0 |
| 2 0 −1 | 3.3284 | 26.76 | 2 | 143.8 | 16.3 | 37.3 | 44.5 |
| 1 1 −2 | 3.2705 | 27.25 | 2 | 114.8 | 10.0 | 15.7 | 7.6 |
| 2 1 2 | 3.2519 | 27.40 | 2 | 184.0 | 25.4 | 43.8 | 58.5 |
| 2 1 −1 | 3.1086 | 28.69 | 2 | 264.7 | 47.7 | 59.8 | 100.0 |
| 1 −2 0 | 3.1030 | 28.75 | 2 | 118.7 | 9.6 | 21.9 | 13.4 |
| 1 2 3 | 3.0816 | 28.95 | 2 | 132.5 | 11.7 | 26.3 | 19.0 |
| 1 0 3 | 3.0752 | 29.01 | 2 | 76.7 | 3.9 | 19.5 | 10.4 |
| 2 2 1 | 3.0631 | 29.13 | 2 | 154.2 | 15.7 | 26.5 | 19.1 |
| 2 −1 0 | 3.0423 | 29.33 | 2 | 184.2 | 22.1 | 33.4 | 30.0 |
| 2 0 2 | 3.0159 | 29.60 | 2 | 160.1 | 16.4 | 33.1 | 29.0 |
| −1 2 2 | 3.0098 | 29.66 | 2 | 150.6 | 14.4 | 31.9 | 26.7 |
| −2 1 1 | 2.9823 | 29.94 | 2 | 140.9 | 12.4 | 22.2 | 12.7 |
| −1 1 3 | 2.9762 | 30.00 | 2 | 184.2 | 21.0 | 45.1 | 52.4 |
| 2 2 2 | 2.9545 | 30.23 | 2 | 133.5 | 10.9 | 22.8 | 13.2 |
| 1 0 −3 | 2.9261 | 30.53 | 2 | 247.3 | 36.5 | 45.8 | 52.3 |
| 2 2 0 | 2.8978 | 30.83 | 2 | 144.5 | 12.2 | 28.6 | 20.0 |
| 2 −1 1 | 2.8383 | 31.49 | 2 | 132.9 | 9.9 | 27.3 | 17.5 |
| 2 0 −2 | 2.8321 | 31.57 | 2 | 91.3 | 4.6 | 29.7 | 20.7 |
| 2 1 3 | 2.7466 | 32.57 | 2 | 81.0 | 3.4 | 21.8 | 10.5 |
| 1 3 1 | 2.7008 | 33.14 | 2 | 113.6 | 6.4 | 28.4 | 17.3 |
| 1 3 2 | 2.6979 | 33.18 | 2 | 190.8 | 18.2 | 26.5 | 15.0 |
| 0 1 −3 | 2.6873 | 33.31 | 2 | 180.5 | 16.1 | 32.1 | 21.9 |
| 0 3 1 | 2.6644 | 33.61 | 2 | 186.3 | 16.8 | 51.6 | 55.5 |
| 0 3 2 | 2.6444 | 33.87 | 2 | 252.4 | 30.4 | 61.4 | 77.3 |
| 2 2 3 | 2.6442 | 33.87 | 2 | 194.9 | 18.1 | 49.0 | 49.3 |
| 0 1 4 | 2.6403 | 33.93 | 2 | 178.6 | 15.2 | 24.7 | 12.5 |
| 2 1 −2 | 2.6044 | 34.41 | 2 | 112.3 | 5.8 | 27.0 | 14.5 |
| 1 1 4 | 2.5980 | 34.49 | 2 | 235.4 | 25.4 | 50.6 | 50.8 |
| 1 1 −3 | 2.5312 | 35.43 | 2 | 257.4 | 28.6 | 50.4 | 47.9 |
| 1 2 4 | 2.5310 | 35.44 | 2 | 158.6 | 10.9 | 25.4 | 12.2 |
| 1 3 0 | 2.5214 | 35.58 | 2 | 95.5 | 3.9 | 32.6 | 20.0 |
| 2 0 3 | 2.5200 | 35.60 | 2 | 159.3 | 10.9 | 31.8 | 18.9 |
| 1 3 3 | 2.5145 | 35.68 | 2 | 116.3 | 5.8 | 29.4 | 16.1 |
| 1 −1 3 | 2.5076 | 35.78 | 2 | 71.5 | 2.2 | 22.5 | 9.4 |
| 2 −1 2 | 2.4945 | 35.97 | 2 | 214.8 | 19.3 | 64.6 | 76.6 |
| 0 0 4 | 2.4702 | 36.34 | 2 | 176.5 | 12.7 | 30.5 | 16.8 |
| 1 0 4 | 2.3864 | 37.66 | 2 | 129.4 | 6.3 | 27.3 | 12.5 |
| 3 0 1 | 2.3804 | 37.76 | 2 | 175.3 | 11.5 | 37.8 | 24.1 |
| 1 −2 2 | 2.3618 | 38.07 | 2 | 204.4 | 15.4 | 44.5 | 32.8 |
| 3 0 −1 | 2.3092 | 38.97 | 2 | 136.6 | 6.5 | 32.3 | 16.6 |
| 2 2 4 | 2.2823 | 39.45 | 2 | 182.7 | 11.4 | 45.4 | 32.0 |
| 3 2 2 | 2.2804 | 39.48 | 2 | 158.5 | 8.6 | 44.2 | 30.3 |
| 3 1 −1 | 2.2719 | 39.64 | 2 | 180.8 | 11.0 | 36.7 | 20.8 |
| 1 3 −1 | 2.2475 | 40.09 | 2 | 118.9 | 4.7 | 26.7 | 10.7 |
| 1 −3 0 | 2.2399 | 40.23 | 2 | 134.8 | 5.9 | 46.3 | 32.1 |
| 2 −2 1 | 2.2319 | 40.38 | 2 | 187.1 | 11.3 | 29.4 | 12.9 |
| 3 0 2 | 2.2267 | 40.48 | 2 | 159.0 | 8.1 | 24.4 | 8.8 |
| 2 2 −2 | 2.2057 | 40.88 | 2 | 120.2 | 4.6 | 31.6 | 14.6 |
| 0 3 4 | 2.1889 | 41.21 | 2 | 193.4 | 11.6 | 39.3 | 22.2 |
| 3 −1 0 | 2.1797 | 41.39 | 2 | 188.0 | 10.8 | 36.6 | 19.1 |
| −1 3 3 | 2.1757 | 41.47 | 2 | 254.5 | 19.8 | 51.7 | 38.0 |
| 2 −1 3 | 2.1429 | 42.13 | 2 | 131.9 | 5.1 | 27.9 | 10.7 |
| 3 2 3 | 2.1373 | 42.25 | 2 | 275.6 | 22.2 | 48.0 | 31.6 |
| 0 1 −4 | 2.1335 | 42.33 | 2 | 107.4 | 3.4 | 28.9 | 11.4 |
| 0 2 −3 | 2.1313 | 42.37 | 2 | 171.7 | 8.6 | 37.0 | 18.7 |
| −2 2 3 | 2.1264 | 42.48 | 2 | 226.4 | 14.8 | 35.3 | 17.0 |
| 3 0 −2 | 2.1139 | 42.74 | 2 | 94.9 | 2.6 | 35.0 | 16.5 |
| 3 −1 1 | 2.1095 | 42.83 | 2 | 215.2 | 13.1 | 32.4 | 14.1 |
| 2 0 4 | 2.1059 | 42.91 | 2 | 38.5 | 0.4 | 31.0 | 12.9 |
| 1 2 5 | 2.0971 | 43.10 | 2 | 189.2 | 10.0 | 34.7 | 16.0 |
| 1 1 5 | 2.0898 | 43.26 | 2 | 124.5 | 4.3 | 44.6 | 26.2 |
| 1 4 2 | 2.0622 | 43.87 | 2 | 166.2 | 7.4 | 50.9 | 33.3 |
| 3 3 2 | 2.0384 | 44.41 | 2 | 136.2 | 4.9 | 27.0 | 9.2 |
| 3 3 1 | 2.0242 | 44.74 | 2 | 154.0 | 6.1 | 37.6 | 17.6 |
| 1 4 3 | 2.0146 | 44.96 | 2 | 104.1 | 2.8 | 27.0 | 9.0 |
| 2 −2 2 | 2.0127 | 45.00 | 2 | 128.3 | 4.2 | 30.6 | 11.5 |
| 1 −2 3 | 2.0092 | 45.09 | 2 | 245.0 | 15.2 | 47.3 | 27.5 |
| 0 4 2 | 2.0090 | 45.09 | 2 | 204.2 | 10.5 | 41.7 | 21.3 |
| −2 1 4 | 2.0059 | 45.17 | 2 | 122.4 | 3.8 | 36.4 | 16.2 |
| 2 0 −4 | 1.9805 | 45.78 | 2 | 142.9 | 5.0 | 35.8 | 15.3 |
| 0 4 1 | 1.9796 | 45.80 | 2 | 76.8 | 1.4 | 28.8 | 9.9 |
| 0 3 −2 | 1.9711 | 46.01 | 2 | 158.7 | 6.1 | 34.4 | 14.0 |
| 0 4 3 | 1.9579 | 46.34 | 2 | 160.3 | 6.1 | 35.6 | 14.8 |
| −1 1 5 | 1.9559 | 46.39 | 2 | 55.6 | 0.7 | 28.2 | 9.3 |
| 3 3 0 | 1.9319 | 47.00 | 2 | 184.3 | 7.8 | 44.1 | 22.2 |
| 1 4 0 | 1.9100 | 47.57 | 2 | 210.0 | 9.9 | 38.1 | 16.2 |
| 2 −3 0 | 1.8980 | 47.89 | 2 | 122.5 | 3.3 | 37.3 | 15.4 |
| 3 −2 0 | 1.8746 | 48.52 | 2 | 155.3 | 5.2 | 30.1 | 9.8 |
| −3 1 3 | 1.8549 | 49.07 | 2 | 169.0 | 6.0 | 45.1 | 21.6 |
| 4 1 0 | 1.8410 | 49.47 | 2 | 165.3 | 5.6 | 68.0 | 48.4 |
| −2 3 3 | 1.8410 | 49.47 | 2 | 196.6 | 7.9 | 58.6 | 36.0 |
| 2 1 −4 | 1.8357 | 49.62 | 2 | 173.5 | 6.1 | 49.7 | 25.7 |
| 2 4 4 | 1.8257 | 49.91 | 2 | 134.7 | 3.6 | 41.7 | 17.9 |
| 2 4 0 | 1.8156 | 50.21 | 2 | 228.1 | 10.3 | 62.2 | 39.5 |
| 4 0 1 | 1.8012 | 50.64 | 2 | 116.1 | 2.6 | 36.7 | 13.6 |
| 2 −2 3 | 1.7862 | 51.10 | 2 | 193.9 | 7.2 | 53.0 | 27.9 |
| −1 3 5 | 1.7633 | 51.81 | 2 | 84.2 | 1.3 | 31.1 | 9.4 |
| 4 1 −1 | 1.7618 | 51.85 | 2 | 114.8 | 2.4 | 34.6 | 11.6 |
| 1 4 −1 | 1.7559 | 52.04 | 2 | 124.0 | 2.8 | 40.8 | 16.0 |
| 3 4 2 | 1.7556 | 52.05 | 2 | 60.8 | 0.7 | 32.0 | 9.9 |
| 1 1 6 | 1.7401 | 52.55 | 2 | 158.0 | 4.5 | 43.5 | 17.9 |
| 3 2 5 | 1.7313 | 52.84 | 2 | 95.8 | 1.6 | 32.1 | 9.7 |
| 1 3 6 | 1.7065 | 53.67 | 2 | 121.7 | 2.5 | 44.0 | 17.7 |
| 4 3 2 | 1.6913 | 54.19 | 2 | 121.2 | 2.4 | 39.6 | 14.1 |
| 2 4 5 | 1.6894 | 54.25 | 2 | 65.9 | 0.7 | 32.8 | 9.7 |
| 4 −1 0 | 1.6877 | 54.31 | 2 | 113.0 | 2.1 | 38.9 | 13.6 |
| 4 0 −2 | 1.6642 | 55.14 | 2 | 224.1 | 8.0 | 54.6 | 26.2 |
| 4 −1 1 | 1.6587 | 55.34 | 2 | 120.1 | 2.3 | 39.3 | 13.5 |
| −1 1 6 | 1.6521 | 55.58 | 2 | 107.7 | 1.8 | 46.2 | 18.4 |
| 3 2 −3 | 1.6519 | 55.59 | 2 | 41.3 | 0.3 | 34.6 | 10.3 |
| 2 2 −4 | 1.6353 | 56.21 | 2 | 108.1 | 1.8 | 36.6 | 11.4 |
| 1 −4 1 | 1.6293 | 56.43 | 2 | 89.0 | 1.2 | 35.7 | 10.8 |
| 4 3 0 | 1.6211 | 56.74 | 2 | 113.8 | 1.9 | 35.6 | 10.6 |
| 2 3 −3 | 1.6168 | 56.91 | 2 | 122.1 | 2.2 | 39.4 | 13.0 |
| −2 4 2 | 1.6064 | 57.31 | 2 | 154.3 | 3.5 | 37.6 | 11.7 |
| 3 −1 4 | 1.6005 | 57.54 | 2 | 90.8 | 1.2 | 33.8 | 9.4 |
| 1 0 −6 | 1.5834 | 58.22 | 2 | 112.9 | 1.8 | 52.5 | 22.2 |
| 3 0 5 | 1.5807 | 58.33 | 2 | 170.4 | 4.1 | 34.2 | 9.4 |
| 0 4 −2 | 1.5806 | 58.33 | 2 | 116.9 | 1.9 | 43.3 | 15.1 |
| 2 5 4 | 1.5673 | 58.88 | 2 | 156.9 | 3.4 | 46.8 | 17.3 |
| 3 2 6 | 1.5399 | 60.03 | 2 | 110.1 | 1.6 | 50.2 | 19.4 |
| 1 5 5 | 1.5164 | 61.06 | 2 | 116.3 | 1.7 | 45.4 | 15.4 |
| 0 1 −6 | 1.5014 | 61.73 | 2 | 172.2 | 3.7 | 45.1 | 15.0 |
| 1 −4 2 | 1.5013 | 61.74 | 2 | 50.3 | 0.3 | 40.6 | 12.1 |
| 3 1 6 | 1.4960 | 61.98 | 2 | 59.8 | 0.4 | 37.6 | 10.4 |
| −2 2 6 | 1.4881 | 62.35 | 2 | 192.4 | 4.5 | 55.0 | 22.0 |
| 1 1 7 | 1.4873 | 62.38 | 2 | 104.9 | 1.3 | 40.2 | 11.7 |
| 1 −1 6 | 1.4766 | 62.89 | 2 | 122.4 | 1.8 | 36.2 | 9.4 |
| 2 −4 1 | 1.4742 | 63.00 | 2 | 108.2 | 1.4 | 50.4 | 18.1 |
| 4 1 5 | 1.4640 | 63.50 | 2 | 108.3 | 1.4 | 42.8 | 12.9 |
| 1 1 −6 | 1.4637 | 63.51 | 2 | 84.0 | 0.8 | 43.5 | 13.4 |
| 5 0 0 | 1.4477 | 64.29 | 2 | 117.8 | 1.6 | 46.0 | 14.7 |
| 1 −5 0 | 1.4194 | 65.74 | 2 | 95.1 | 1.0 | 38.6 | 10.1 |
| 5 3 2 | 1.4190 | 65.76 | 2 | 94.7 | 1.0 | 38.6 | 10.0 |
| 3 0 6 | 1.4039 | 66.55 | 2 | 181.7 | 3.5 | 62.4 | 25.8 |
| 2 5 6 | 1.4013 | 66.69 | 2 | 143.7 | 2.2 | 51.2 | 17.3 |
| −1 3 7 | 1.3949 | 67.04 | 2 | 112.8 | 1.3 | 39.9 | 10.4 |
| 5 3 4 | 1.3559 | 69.24 | 2 | 126.4 | 1.6 | 42.4 | 11.3 |

### Ordering F1-5

DFT's static cell, in P1, has a = 7.445, b = 8.247 and c = 10.717 Å, with α = 68.1°, β = 80.9° and γ = 76.3°. The thermal strain comes from the learned potential's phonons in twelve strained cells. To first order it is the elastic compliance times Σ E·γ/V, where E is a mode's energy with its zero-point part, γ its Grüneisen tensor and V the volume. At 300 K that gives 0.37%, 0.35% and 0.79% along a, b and c. The cell then has a = 7.472, b = 8.275 and c = 10.802 Å, with α = 68.3°, β = 80.8° and γ = 76.0°, which is 1.5% larger in volume. The fractional coordinates are left as DFT's.

#### Thermal motion

An atom of mass m has U = Σ E·e·e*/(m·ω²), averaged over the mesh's wave vectors and summed over the branches, where E is a mode's energy with its zero-point part and e the atom's part of its eigenvector. These come from the learned potential's harmonic phonons, on a mesh of 10×8×6. A finite mesh misses a little of the longest waves' motion. At 300 K the distinct sites have the following, in Å², with B = 8π²U for the mean.

| Element and Wyckoff letter | x | y | z | Least U | Middle | Greatest | Mean U | B |
| --- | --- | --- | --- | --- | --- | --- | --- | --- |
| B a | 0.1014 | 0.0884 | 0.1118 | 0.0073 | 0.0098 | 0.0118 | 0.0096 | 0.76 |
| B a | 0.1952 | 0.7151 | 0.3293 | 0.0082 | 0.0108 | 0.0153 | 0.0114 | 0.90 |
| B a | 0.0026 | 0.4914 | 0.9659 | 0.0076 | 0.0102 | 0.0146 | 0.0108 | 0.85 |
| B a | 0.7609 | 0.5978 | 0.7635 | 0.0107 | 0.0118 | 0.0193 | 0.0139 | 1.10 |
| B a | 0.9536 | 0.7637 | 0.1156 | 0.0080 | 0.0097 | 0.0134 | 0.0104 | 0.82 |
| Al a | 0.3985 | 0.2800 | 0.5187 | 0.0106 | 0.0129 | 0.0132 | 0.0122 | 0.97 |
| S a | 0.9802 | 0.7274 | 0.9438 | 0.0067 | 0.0092 | 0.0142 | 0.0101 | 0.79 |
| S a | 0.5583 | 0.5629 | 0.8850 | 0.0127 | 0.0169 | 0.0186 | 0.0161 | 1.27 |
| S a | 0.9966 | 0.4659 | 0.8042 | 0.0090 | 0.0118 | 0.0202 | 0.0137 | 1.08 |
| S a | 0.2774 | 0.5774 | 0.4913 | 0.0078 | 0.0124 | 0.0355 | 0.0186 | 1.47 |
| S a | 0.1739 | 0.6251 | 0.2040 | 0.0084 | 0.0091 | 0.0268 | 0.0148 | 1.16 |
| S a | 0.0452 | 0.3214 | 0.1261 | 0.0062 | 0.0098 | 0.0208 | 0.0123 | 0.97 |
| S a | 0.1498 | 0.9532 | 0.2989 | 0.0077 | 0.0096 | 0.0166 | 0.0113 | 0.89 |
| S a | 0.9002 | 0.0196 | 0.0667 | 0.0071 | 0.0091 | 0.0200 | 0.0120 | 0.95 |
| Se a | 0.5738 | 0.2005 | 0.3369 | 0.0115 | 0.0141 | 0.0243 | 0.0166 | 1.31 |
| Se a | 0.3163 | 0.0897 | 0.9656 | 0.0102 | 0.0135 | 0.0169 | 0.0136 | 1.07 |
| Se a | 0.6060 | 0.2382 | 0.6833 | 0.0105 | 0.0143 | 0.0193 | 0.0147 | 1.16 |
| Se a | 0.1564 | 0.1054 | 0.5935 | 0.0113 | 0.0153 | 0.0219 | 0.0162 | 1.28 |
| Se a | 0.7372 | 0.7357 | 0.5732 | 0.0099 | 0.0194 | 0.0239 | 0.0177 | 1.40 |
| Se a | 0.7331 | 0.6662 | 0.2427 | 0.0104 | 0.0132 | 0.0172 | 0.0136 | 1.07 |
| Ag a | 0.5065 | 0.9490 | 0.2746 | 0.0165 | 0.0247 | 0.0413 | 0.0275 | 2.17 |
| Ag a | 0.3765 | 0.8093 | 0.5674 | 0.0188 | 0.0253 | 0.0474 | 0.0305 | 2.41 |
| Ag a | 0.5782 | 0.2156 | 0.0036 | 0.0138 | 0.0297 | 0.0952 | 0.0462 | 3.65 |
| Ag a | 0.4691 | 0.7647 | 0.0764 | 0.0130 | 0.0371 | 0.0612 | 0.0371 | 2.93 |
| Ag a | 0.9581 | 0.1558 | 0.8079 | 0.0181 | 0.0217 | 0.0507 | 0.0302 | 2.38 |
| Ag a | 0.8810 | 0.0584 | 0.4681 | 0.0248 | 0.0295 | 0.0560 | 0.0368 | 2.90 |
| Ag a | 0.6868 | 0.4323 | 0.1176 | 0.0153 | 0.0202 | 0.0362 | 0.0239 | 1.89 |
| Ag a | 0.8033 | 0.4219 | 0.4800 | 0.0152 | 0.0505 | 0.0820 | 0.0492 | 3.89 |
| Ag a | 0.3091 | 0.8604 | 0.8243 | 0.0205 | 0.0234 | 0.0495 | 0.0311 | 2.46 |
| Ag a | 0.7405 | 0.9014 | 0.7568 | 0.0133 | 0.0253 | 0.0386 | 0.0257 | 2.03 |

| T (K) | Mean U of B | Mean U of Al | Mean U of S | Mean U of Se | Mean U of Ag |
| --- | --- | --- | --- | --- | --- |
| 0 | 0.0036 | 0.0029 | 0.0028 | 0.0021 | 0.0030 |
| 100 | 0.0054 | 0.0051 | 0.0054 | 0.0056 | 0.0116 |
| 200 | 0.0082 | 0.0085 | 0.0094 | 0.0104 | 0.0227 |
| 300 | 0.0112 | 0.0122 | 0.0136 | 0.0154 | 0.0338 |
| 400 | 0.0144 | 0.0160 | 0.0179 | 0.0204 | 0.0450 |
| 600 | 0.0209 | 0.0238 | 0.0266 | 0.0306 | 0.0675 |
| 900 | 0.0308 | 0.0354 | 0.0397 | 0.0458 | 0.1012 |

#### The strongest X-ray line, worked through

For 1 0 0, d = 7.2296 Å, so 2θ = 12.23° and sin θ/λ = 0.0692 per Å. Each element's sum is over its atoms in the calculated cell of 30, and holds their phases and thermal factors.

| Element | f (electrons) | Sum, real part | Imaginary part |
| --- | --- | --- | --- |
| B | 4.50 | 3.153 | 0.268 |
| Al | 12.01 | −0.800 | 0.592 |
| S | 15.05 | 3.685 | 1.853 |
| Se | 32.68 | −1.705 | −1.297 |
| Ag | 45.42 | −2.345 | −2.452 |

Adding f times each sum gives |F| = 155.8 electrons. The line's strength is |F|² times the number of equivalent reflections, 2, times the Lorentz and polarisation factor (1 + cos²2θ)/(sin²θ·cos θ) = 173.2. Neutrons have the same form without the factor 1 + cos²2θ.

#### Lines

From 2θ = 3.1° to 70°, 439 distinct reflections reach 1% of the strongest for X-rays or for neutrons. These are the 150 strongest. Reflections that overlap are listed apart.

| h k l | d (Å) | 2θ (°) | Equivalents | X-ray F (electrons) | X-ray strength (strongest = 100) | Neutron F (fm) | Neutron strength (strongest = 100) |
| --- | --- | --- | --- | --- | --- | --- | --- |
| 0 1 0 | 7.5329 | 11.74 | 2 | 132.3 | 78.4 | 15.9 | 38.6 |
| 0 1 1 | 7.3686 | 12.00 | 2 | 61.7 | 16.3 | 6.5 | 6.2 |
| 1 0 0 | 7.2296 | 12.23 | 2 | 155.8 | 100.0 | 16.4 | 38.0 |
| 1 1 1 | 5.9650 | 14.84 | 2 | 19.9 | 1.1 | 9.8 | 9.2 |
| 1 1 0 | 5.8263 | 15.19 | 2 | 143.6 | 54.7 | 18.7 | 32.3 |
| 1 0 −1 | 5.6545 | 15.66 | 2 | 114.9 | 32.9 | 13.8 | 16.5 |
| 0 1 −1 | 5.2115 | 17.00 | 2 | 74.7 | 11.8 | 11.1 | 9.0 |
| 0 1 2 | 5.0506 | 17.55 | 2 | 9.8 | 0.2 | 14.9 | 15.5 |
| 0 0 2 | 5.0012 | 17.72 | 2 | 56.0 | 6.1 | 13.2 | 11.9 |
| 1 −1 0 | 4.7645 | 18.61 | 2 | 86.1 | 13.0 | 24.6 | 37.6 |
| −1 1 1 | 4.6129 | 19.23 | 2 | 86.3 | 12.2 | 15.3 | 13.5 |
| 1 1 −1 | 4.4367 | 20.00 | 2 | 34.1 | 1.8 | 15.9 | 13.6 |
| 1 0 2 | 4.2711 | 20.78 | 2 | 28.8 | 1.2 | 19.5 | 19.0 |
| 1 2 1 | 3.9382 | 22.56 | 2 | 37.3 | 1.6 | 14.5 | 9.0 |
| −1 1 2 | 3.7816 | 23.51 | 2 | 9.5 | 0.1 | 23.5 | 21.8 |
| 0 2 0 | 3.7665 | 23.60 | 2 | 60.8 | 3.9 | 30.3 | 35.9 |
| 0 2 2 | 3.6843 | 24.14 | 2 | 28.9 | 0.9 | 15.6 | 9.1 |
| 1 2 2 | 3.6783 | 24.18 | 2 | 83.6 | 7.1 | 23.4 | 20.3 |
| 1 2 0 | 3.6508 | 24.36 | 2 | 120.0 | 14.4 | 26.9 | 26.6 |
| 0 1 −2 | 3.6273 | 24.52 | 2 | 139.5 | 19.2 | 13.8 | 6.9 |
| 2 1 0 | 3.5453 | 25.10 | 2 | 51.7 | 2.5 | 22.5 | 17.6 |
| 2 0 1 | 3.4873 | 25.52 | 2 | 115.6 | 12.1 | 17.8 | 10.6 |
| 2 0 −1 | 3.3182 | 26.85 | 2 | 164.9 | 22.2 | 42.1 | 53.9 |
| 1 1 −2 | 3.2944 | 27.04 | 2 | 127.2 | 13.0 | 16.4 | 8.1 |
| 2 1 2 | 3.2872 | 27.10 | 2 | 173.6 | 24.1 | 41.6 | 51.8 |
| 1 −1 2 | 3.1921 | 27.93 | 2 | 91.9 | 6.3 | 27.3 | 21.0 |
| 2 1 −1 | 3.1151 | 28.63 | 2 | 276.8 | 54.5 | 60.9 | 100.0 |
| 1 2 3 | 3.1108 | 28.67 | 2 | 136.2 | 13.1 | 28.8 | 22.3 |
| 1 −2 0 | 3.0976 | 28.80 | 2 | 153.6 | 16.6 | 28.3 | 21.3 |
| 2 2 1 | 3.0842 | 28.93 | 2 | 122.2 | 10.4 | 16.9 | 7.6 |
| 0 2 3 | 3.0825 | 28.94 | 2 | 109.7 | 8.4 | 20.3 | 10.8 |
| 2 0 2 | 3.0441 | 29.32 | 2 | 166.5 | 18.8 | 31.1 | 25.0 |
| 2 −1 0 | 3.0324 | 29.43 | 2 | 219.3 | 32.2 | 42.3 | 45.8 |
| −1 2 2 | 2.9922 | 29.84 | 2 | 152.1 | 15.1 | 33.7 | 28.2 |
| 2 2 2 | 2.9825 | 29.94 | 2 | 120.2 | 9.3 | 18.6 | 8.5 |
| −1 1 3 | 2.9768 | 29.99 | 2 | 172.5 | 19.2 | 42.7 | 44.9 |
| −2 1 1 | 2.9638 | 30.13 | 2 | 128.8 | 10.6 | 14.5 | 5.1 |
| 1 0 −3 | 2.9420 | 30.36 | 2 | 242.6 | 36.9 | 44.0 | 46.7 |
| 2 2 0 | 2.9132 | 30.67 | 2 | 118.7 | 8.6 | 28.2 | 18.8 |
| 2 −1 1 | 2.8439 | 31.43 | 2 | 120.6 | 8.5 | 25.1 | 14.2 |
| 2 0 −2 | 2.8272 | 31.62 | 2 | 91.2 | 4.8 | 30.5 | 20.7 |
| 0 1 −3 | 2.7198 | 32.90 | 2 | 176.2 | 16.4 | 33.8 | 23.7 |
| 1 3 1 | 2.7107 | 33.02 | 2 | 104.0 | 5.7 | 31.0 | 19.8 |
| 1 3 2 | 2.7084 | 33.05 | 2 | 231.2 | 27.9 | 33.1 | 22.6 |
| 2 2 3 | 2.6755 | 33.47 | 2 | 202.8 | 20.9 | 49.9 | 50.0 |
| 0 1 4 | 2.6655 | 33.59 | 2 | 173.8 | 15.2 | 22.4 | 10.0 |
| 0 3 1 | 2.6631 | 33.63 | 2 | 142.1 | 10.2 | 42.4 | 35.9 |
| 0 3 2 | 2.6409 | 33.92 | 2 | 268.8 | 35.7 | 63.9 | 80.0 |
| 1 1 4 | 2.6354 | 33.99 | 2 | 234.3 | 27.0 | 48.4 | 45.8 |
| 1 2 4 | 2.5586 | 35.04 | 2 | 143.8 | 9.5 | 17.1 | 5.4 |
| 1 1 −3 | 2.5527 | 35.13 | 2 | 277.6 | 35.3 | 56.2 | 58.0 |
| 2 0 3 | 2.5516 | 35.14 | 2 | 202.2 | 18.7 | 46.0 | 38.8 |
| 1 3 0 | 2.5331 | 35.41 | 2 | 103.8 | 4.8 | 28.1 | 14.3 |
| 1 3 3 | 2.5274 | 35.49 | 2 | 164.0 | 12.0 | 40.5 | 29.5 |
| 0 2 4 | 2.5253 | 35.52 | 2 | 130.6 | 7.6 | 28.2 | 14.3 |
| 2 −1 2 | 2.5115 | 35.72 | 2 | 169.9 | 12.7 | 52.8 | 49.7 |
| 0 3 0 | 2.5110 | 35.73 | 2 | 108.0 | 5.1 | 23.4 | 9.8 |
| 0 0 4 | 2.5006 | 35.88 | 2 | 180.4 | 14.2 | 34.7 | 21.3 |
| 2 3 2 | 2.4431 | 36.76 | 2 | 165.4 | 11.3 | 31.3 | 16.5 |
| 1 0 4 | 2.4221 | 37.09 | 2 | 133.3 | 7.2 | 26.7 | 11.9 |
| 3 0 1 | 2.3854 | 37.68 | 2 | 195.0 | 14.9 | 44.9 | 32.6 |
| 1 −2 2 | 2.3789 | 37.79 | 2 | 177.6 | 12.3 | 37.9 | 23.1 |
| −1 3 1 | 2.3302 | 38.61 | 2 | 167.0 | 10.4 | 23.7 | 8.7 |
| 2 3 3 | 2.3211 | 38.76 | 2 | 83.7 | 2.6 | 24.4 | 9.1 |
| 2 2 4 | 2.3127 | 38.91 | 2 | 153.3 | 8.6 | 33.2 | 16.8 |
| 3 0 −1 | 2.3025 | 39.09 | 2 | 126.3 | 5.8 | 30.0 | 13.6 |
| 3 2 2 | 2.2991 | 39.15 | 2 | 183.3 | 12.1 | 54.3 | 44.5 |
| 3 1 −1 | 2.2729 | 39.62 | 2 | 192.1 | 12.9 | 36.6 | 19.8 |
| 1 3 −1 | 2.2611 | 39.84 | 2 | 146.8 | 7.5 | 32.4 | 15.3 |
| 1 −3 0 | 2.2381 | 40.26 | 2 | 142.8 | 6.9 | 44.6 | 28.5 |
| 2 −2 1 | 2.2343 | 40.33 | 2 | 204.0 | 14.0 | 36.7 | 19.2 |
| 0 3 4 | 2.1920 | 41.15 | 2 | 197.5 | 12.6 | 42.3 | 24.7 |
| 2 1 −3 | 2.1821 | 41.34 | 2 | 138.7 | 6.1 | 30.8 | 13.0 |
| 3 −1 0 | 2.1734 | 41.52 | 2 | 207.1 | 13.6 | 45.0 | 27.5 |
| −1 3 3 | 2.1656 | 41.67 | 2 | 265.9 | 22.2 | 53.5 | 38.6 |
| 3 2 3 | 2.1601 | 41.78 | 2 | 293.8 | 26.9 | 50.2 | 33.9 |
| 0 1 −4 | 2.1599 | 41.79 | 2 | 97.2 | 2.9 | 33.1 | 14.7 |
| 0 2 −3 | 2.1534 | 41.92 | 2 | 154.1 | 7.3 | 30.8 | 12.6 |
| 2 0 4 | 2.1356 | 42.29 | 2 | 30.4 | 0.3 | 29.9 | 11.8 |
| 1 2 5 | 2.1216 | 42.58 | 2 | 184.4 | 10.2 | 34.2 | 15.2 |
| 1 1 5 | 2.1195 | 42.62 | 2 | 132.3 | 5.2 | 48.5 | 30.4 |
| −2 2 3 | 2.1136 | 42.75 | 2 | 232.3 | 16.0 | 35.7 | 16.4 |
| 3 −1 1 | 2.1107 | 42.81 | 2 | 190.8 | 10.7 | 28.0 | 10.1 |
| 3 0 −2 | 2.1079 | 42.87 | 2 | 92.9 | 2.5 | 33.9 | 14.8 |
| 0 2 5 | 2.0926 | 43.20 | 2 | 159.2 | 7.3 | 27.5 | 9.6 |
| 2 3 −1 | 2.0706 | 43.68 | 2 | 110.6 | 3.5 | 27.2 | 9.2 |
| 1 4 2 | 2.0673 | 43.75 | 2 | 160.5 | 7.2 | 51.5 | 32.8 |
| 3 3 1 | 2.0367 | 44.45 | 2 | 140.2 | 5.3 | 31.9 | 12.3 |
| 1 −2 3 | 2.0289 | 44.63 | 2 | 269.8 | 19.6 | 52.4 | 32.9 |
| 2 −2 2 | 2.0228 | 44.77 | 2 | 139.3 | 5.2 | 29.0 | 10.0 |
| −3 1 2 | 2.0155 | 44.94 | 2 | 83.7 | 1.9 | 28.9 | 9.9 |
| 0 4 2 | 2.0067 | 45.15 | 2 | 206.3 | 11.1 | 43.0 | 21.6 |
| −2 1 4 | 2.0038 | 45.22 | 2 | 120.1 | 3.8 | 39.2 | 17.9 |
| 2 0 −4 | 1.9856 | 45.65 | 2 | 131.4 | 4.4 | 29.0 | 9.6 |
| 0 3 −2 | 1.9850 | 45.67 | 2 | 168.6 | 7.2 | 38.9 | 17.4 |
| 0 4 3 | 1.9555 | 46.40 | 2 | 142.3 | 5.0 | 31.5 | 11.1 |
| 2 1 5 | 1.9538 | 46.44 | 2 | 187.4 | 8.6 | 32.6 | 11.8 |
| 3 3 0 | 1.9421 | 46.74 | 2 | 171.2 | 7.1 | 41.3 | 18.8 |
| 1 4 0 | 1.9177 | 47.37 | 2 | 248.3 | 14.5 | 45.2 | 22.1 |
| 2 −3 0 | 1.8935 | 48.01 | 2 | 134.3 | 4.1 | 36.5 | 14.1 |
| 3 0 −3 | 1.8848 | 48.24 | 2 | 111.6 | 2.8 | 30.2 | 9.5 |
| −3 1 3 | 1.8462 | 49.32 | 2 | 159.3 | 5.4 | 43.3 | 18.9 |
| 2 1 −4 | 1.8459 | 49.33 | 2 | 171.9 | 6.3 | 51.0 | 26.2 |
| 4 1 0 | 1.8425 | 49.42 | 2 | 155.3 | 5.1 | 66.7 | 44.7 |
| 2 4 4 | 1.8391 | 49.52 | 2 | 133.4 | 3.8 | 38.6 | 14.9 |
| −2 3 3 | 1.8289 | 49.82 | 2 | 188.7 | 7.5 | 59.2 | 34.7 |
| 2 4 0 | 1.8254 | 49.92 | 2 | 239.7 | 12.0 | 62.4 | 38.4 |
| 2 −2 3 | 1.8005 | 50.66 | 2 | 200.6 | 8.1 | 57.7 | 32.1 |
| 0 2 6 | 1.7680 | 51.66 | 2 | 90.0 | 1.6 | 31.3 | 9.1 |
| 3 4 2 | 1.7675 | 51.67 | 2 | 90.6 | 1.6 | 42.4 | 16.8 |
| 1 4 −1 | 1.7654 | 51.74 | 2 | 126.7 | 3.1 | 42.3 | 16.7 |
| 1 1 6 | 1.7645 | 51.77 | 2 | 194.3 | 7.2 | 55.3 | 28.5 |
| 4 1 −1 | 1.7613 | 51.87 | 2 | 140.4 | 3.8 | 41.9 | 16.3 |
| 3 2 5 | 1.7553 | 52.06 | 2 | 110.0 | 2.3 | 35.2 | 11.4 |
| 1 −4 0 | 1.7400 | 52.55 | 2 | 111.3 | 2.3 | 33.4 | 10.1 |
| −2 1 5 | 1.7300 | 52.88 | 2 | 123.0 | 2.8 | 31.9 | 9.1 |
| 1 3 6 | 1.7222 | 53.14 | 2 | 145.4 | 3.8 | 50.9 | 23.1 |
| 3 1 5 | 1.7161 | 53.34 | 2 | 161.5 | 4.7 | 37.3 | 12.3 |
| 4 3 2 | 1.7031 | 53.78 | 2 | 123.6 | 2.7 | 41.9 | 15.3 |
| 4 −1 0 | 1.6833 | 54.47 | 2 | 122.2 | 2.6 | 43.9 | 16.5 |
| 0 0 6 | 1.6671 | 55.04 | 2 | 120.8 | 2.4 | 38.4 | 12.4 |
| −1 1 6 | 1.6630 | 55.19 | 2 | 134.2 | 3.0 | 54.7 | 25.1 |
| 4 0 −2 | 1.6591 | 55.33 | 2 | 201.3 | 6.7 | 47.1 | 18.5 |
| 4 −1 1 | 1.6586 | 55.35 | 2 | 127.1 | 2.7 | 36.1 | 10.9 |
| 2 2 −4 | 1.6472 | 55.76 | 2 | 127.6 | 2.6 | 38.2 | 12.0 |
| 2 3 −3 | 1.6286 | 56.45 | 2 | 131.6 | 2.7 | 44.8 | 16.2 |
| 4 3 0 | 1.6283 | 56.47 | 2 | 121.7 | 2.3 | 34.7 | 9.7 |
| −2 4 2 | 1.5975 | 57.66 | 2 | 176.8 | 4.7 | 46.6 | 17.0 |
| 1 0 −6 | 1.5975 | 57.66 | 2 | 106.9 | 1.7 | 49.8 | 19.4 |
| −3 3 2 | 1.5929 | 57.84 | 2 | 104.1 | 1.6 | 37.2 | 10.8 |
| 0 4 −2 | 1.5900 | 57.95 | 2 | 116.2 | 2.0 | 42.6 | 14.1 |
| 2 5 4 | 1.5755 | 58.54 | 2 | 148.8 | 3.2 | 42.9 | 14.1 |
| 3 2 6 | 1.5624 | 59.08 | 2 | 113.5 | 1.8 | 51.4 | 19.9 |
| 4 0 4 | 1.5220 | 60.81 | 2 | 127.5 | 2.2 | 42.6 | 13.1 |
| 1 5 5 | 1.5209 | 60.86 | 2 | 136.8 | 2.5 | 53.7 | 20.8 |
| 0 1 −6 | 1.5203 | 60.89 | 2 | 195.1 | 5.1 | 48.2 | 16.7 |
| 3 1 6 | 1.5182 | 60.98 | 2 | 40.3 | 0.2 | 35.3 | 8.9 |
| 1 −4 2 | 1.5083 | 61.42 | 2 | 57.0 | 0.4 | 43.3 | 13.3 |
| 1 −1 6 | 1.4971 | 61.93 | 2 | 119.2 | 1.8 | 36.4 | 9.3 |
| −2 2 6 | 1.4884 | 62.34 | 2 | 202.4 | 5.2 | 56.2 | 22.0 |
| 1 1 −6 | 1.4786 | 62.79 | 2 | 58.9 | 0.4 | 36.8 | 9.3 |
| 2 −4 1 | 1.4754 | 62.94 | 2 | 119.0 | 1.8 | 53.8 | 19.9 |
| 5 1 0 | 1.4753 | 62.95 | 2 | 86.1 | 0.9 | 39.9 | 10.9 |
| 2 1 7 | 1.4512 | 64.12 | 2 | 90.7 | 1.0 | 36.6 | 8.9 |
| 5 0 0 | 1.4459 | 64.38 | 2 | 128.2 | 1.9 | 47.4 | 14.9 |
| 3 0 6 | 1.4237 | 65.51 | 2 | 172.3 | 3.4 | 59.5 | 23.0 |
| 2 5 6 | 1.4112 | 66.17 | 2 | 128.8 | 1.8 | 45.4 | 13.2 |
| 0 5 6 | 1.3809 | 67.81 | 2 | 128.2 | 1.7 | 38.4 | 9.1 |
| 5 3 4 | 1.3684 | 68.51 | 2 | 139.5 | 2.0 | 45.4 | 12.6 |
| −2 5 2 | 1.3525 | 69.43 | 2 | 147.5 | 2.2 | 44.1 | 11.7 |

### Limits

As a test, six supercells were drawn from the harmonic phonons' own distribution of displacements, with zero-point motion. This is the rms force that the harmonic constants miss in them, as a share of the whole, at the first of 100, 300 and 600 K where it passes 40%. The test's supercell is smaller than the phonons', and has harmonic constants of its own. A large share need not shift an element's mean frequency much.

| T (K) | All atoms of ordering F1-1 | B | Al | S | Se | Ag |
| --- | --- | --- | --- | --- | --- | --- |
| 300 | 33% | 22% | 23% | 31% | 31% | 56% |
| 600 | 54% | 28% | 32% | 45% | 46% | 80% |

| T (K) | All atoms of ordering F1-5 | B | Al | S | Se | Ag |
| --- | --- | --- | --- | --- | --- | --- |
| 300 | 30% | 22% | 25% | 28% | 31% | 50% |
| 600 | 46% | 27% | 35% | 35% | 54% | 71% |

Texture, absorption, anomalous scattering and diffuse scattering are left out. No thermal expansion could be calculated for ordering F1-1, so its cell is the static one, and a warm sample's lines would shift. Each ordering is periodic, so lines that come only from its order would be weaker, broader or absent in a disordered sample. Neutrons are strongly absorbed by natural B, and that absorption is left out. With the force constants interpolated between the supercell's own wave vectors, ordering F1-1 has imaginary modes down to 0.03i THz, which are left out of any sum that meets them. They may be artefacts of that interpolation. In ordering F1-1 54% of the rms force at 600 K isn't harmonic, so its values at that temperature and above are rough. For Ag in ordering F1-1 56% of the rms force isn't harmonic at 300 K, so that element's motion is rough from there. In ordering F1-5 46% of the rms force at 600 K isn't harmonic, so its values at that temperature and above are rough. For Ag in ordering F1-5 50% of the rms force isn't harmonic at 300 K, so that element's motion is rough from there. No separate long-range electric term is added to the phonons, so the splitting of longitudinal from transverse optical modes is missing at Γ and rough near it.

## Optical properties of AlAg10B5Se6S8 in polymorph F1

Values are for ordering F1-1 (P1) alone. It stands for 94% of this polymorph's weight at 300 K, which includes any orderings that have no DFT of their own.

#### Set-up

The cell has 30 atoms, and these vectors in Å, which fix the axes x, y and z and all fractional coordinates: a₁ = (7.4527, -0.0004, 0.0287); a₂ = (1.8937, 8.0390, -0.0013); a₃ = (1.5132, 3.7510, 9.8828). The ground state is that of r²SCAN+rVV10 in VASP, at 600 eV on a 3×3×2 mesh, with 292 valence electrons.

```
       N       E                     dE             d eps       ncg     rms          rms(c)
DAV:   1    -0.387796894713E+03   -0.38780E+03   -0.83465E+00  5256   0.160E+01    0.389E+00
DAV:   2    -0.387593682660E+03    0.20321E+00   -0.91108E-01  5360   0.947E+00    0.251E+00
DAV:   3    -0.387605733199E+03   -0.12051E-01   -0.26350E-01  5704   0.194E+00    0.135E+00
DAV:   4    -0.387606426721E+03   -0.69352E-03   -0.61916E-02  5240   0.254E+00    0.619E-01
DAV:   5    -0.387604606864E+03    0.18199E-02   -0.16325E-02  5120   0.132E+00    0.966E-02
DAV:   6    -0.387604672512E+03   -0.65648E-04   -0.16207E-03  5816   0.265E-01    0.748E-02
DAV:   7    -0.387604683344E+03   -0.10831E-04   -0.18109E-04  4976   0.665E-02    0.302E-02
DAV:   8    -0.387604685459E+03   -0.21153E-05   -0.18055E-05  2856   0.409E-02
   1 F= -.38760469E+03 E0= -.38760469E+03  d E =-.343137E-53
```

Its density was then held while many empty bands were found on other meshes. ε₂ is the sum of the squared dipoles of all the vertical transitions at each energy, broadened by Gaussians of 0.1 eV, since tetrahedra need too much memory in so large a cell. This treats electrons and holes as independent, so it has no excitons, no local fields and no transitions that need a phonon. These are the optical run's main settings.

```
ENCUT = 600
NBANDS = 320
ISMEAR = 0
SIGMA = 0.1
METAGGA = R2SCAN
LUSE_VDW = True
BPARAM = 11.95
CPARAM = 0.0093
ICHARG = 11
LOPTICS = True
OMEGAMAX = 120
NEDOS = 12001
CSHIFT = 1e-06
```

#### Convergence

Both meshes are moved off Γ by half a step, along each axis that has more than one point. A point that lies right on a light band's edge gives that edge too much weight, and here the edge is at Γ.

On the 3×3×2 mesh VASP's real part begins with the static tensor:

```
  frequency dependent      REAL DIELECTRIC FUNCTION (independent particle, no local field effects) density-density
     E(ev)        X           Y           Z
    0.000000    7.236379    7.595139    7.846390
```

On the 4×4×3 mesh VASP's real part begins with the static tensor:

```
  frequency dependent      REAL DIELECTRIC FUNCTION (independent particle, no local field effects) density-density
     E(ev)        X           Y           Z
    0.000000    7.292187    7.628344    7.929167
```

| Mesh | Distinct points | Bands | Complete to (eV) | Least direct gap (eV) | ε₁(0) along x | Along y | Along z | Mean |
| --- | --- | --- | --- | --- | --- | --- | --- | --- |
| 3×3×2 | 9 | 320 | 22.53 | 1.750 | 7.234 | 7.592 | 7.844 | 7.557 |
| 4×4×3 | 24 | 320 | 22.41 | 1.655 | 7.290 | 7.626 | 7.927 | 7.614 |

A run is complete up to its top band's lowest level, measured from the valence top. VASP rounds the number of bands up to suit its processors, so two meshes can have unlike numbers. The finer mesh is the one used from here on. As a check, the static limit was also summed directly from the dipoles at the mesh's points, as ε = 1 + (8π e²/V) Σ w r²/ΔE, where r² is the squared dipole as a mean over x, y and z, with e² = 14.400 eV Å, V = 592.00 Å³ and w each point's weight with its spins. That gives 7.614, against 7.617 from VASP. Up to 20 eV, where both runs are complete, this sum is 7.482 on the coarser mesh and 7.539 on the finer. The table shows how this sum and the oscillator strengths build up with the transitions' energy.

| Up to (eV) | ε₁(0) so far | Electrons' worth of strength |
| --- | --- | --- |
| 2 | 1.165 | 0.24 |
| 3 | 2.114 | 2.94 |
| 4 | 3.206 | 8.66 |
| 5 | 4.154 | 16.91 |
| 6 | 4.987 | 27.68 |
| 7 | 5.697 | 40.52 |
| 8 | 6.225 | 53.17 |
| 9 | 6.601 | 64.76 |
| 10 | 6.867 | 75.03 |
| 12 | 7.183 | 91.11 |
| 14 | 7.341 | 102.45 |
| 16 | 7.433 | 111.24 |
| 18 | 7.495 | 118.91 |
| 20 | 7.539 | 125.62 |
| 22 | 7.570 | 131.52 |
| 24 | 7.593 | 136.71 |
| 26 | 7.607 | 140.33 |
| 28 | 7.610 | 141.28 |
| 30 | 7.610 | 141.47 |
| all | 7.614 | 148.15 |

A complete set of bands would give about the cell's 292 electrons, so 144 are missing, all in transitions above 22.41 eV. One electron's strength at the energy ΔE adds (4π e² ħ²/mV)/ΔE² = 2.33 eV²/ΔE² to the static permittivity. So the permittivity here is too low, by at most 144 × 2.33/22.41² = 0.67, and by less as far as those transitions lie higher.

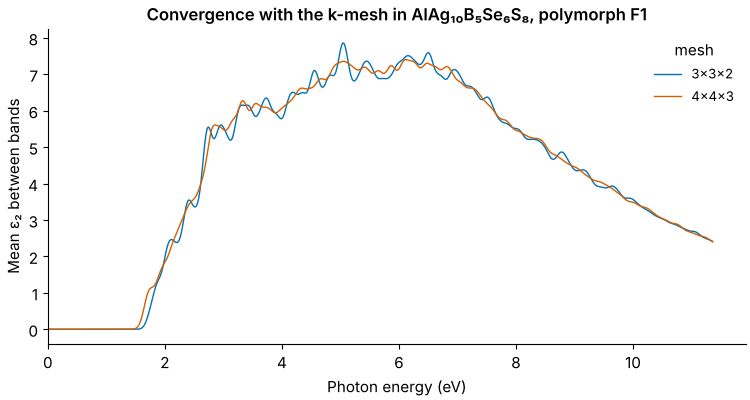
The mean ε₂ of transitions between bands on each k-mesh, as calculated, with no shift and no further smoothing.

#### The gap

The band edges were sought on the finer mesh and in a further run at the held density, at Γ and at the band edges' own points. These are VASP's levels in eV round the gap, where the edges and the least direct gap lie.

```
 k-point     2 :       0.0000    0.0000   -0.5000
  band No.  band energies     occupation
    145       3.7701      2.00000
    146       4.1317      2.00000
    147       5.7418      0.00000
    148       6.0258      0.00000
 k-point     3 :       0.0000    0.0000    0.0000
  band No.  band energies     occupation
    145       3.7666      2.00000
    146       3.9743      2.00000
    147       5.3451      0.00000
    148       6.0454      0.00000
```

So r²SCAN+rVV10 has the valence top at (0, 0, -0.5) and the conduction bottom at Γ, and its gap is 5.3451 − 4.1317 = 1.213 eV. The least direct gap is 1.371 eV, at Γ.

A semilocal functional tends to make gaps too narrow, so the levels were calculated again in the hybrid HSE06. A gap needs fewer k-points than a spectrum does. It was run at 500 eV on a 3×2×2 mesh, with the band edges' own points added at no weight where the mesh lacks them. r²SCAN was run first with the same settings and no rVV10, to give the starting orbitals and a gap to compare with.

```
 k-point     5 :       0.0000    0.0000    0.5000
  band No.  band energies     occupation
    145       3.7876      2.00000
    146       4.1464      2.00000
    147       5.7776      0.00000
    148       6.0551      0.00000
 k-point     1 :       0.0000    0.0000    0.0000
  band No.  band energies     occupation
    145       3.7828      2.00000
    146       3.9902      2.00000
    147       5.3927      0.00000
    148       6.0749      0.00000
```

Its gap is 5.3927 − 4.1464 = 1.246 eV, and its least direct gap among these few points 1.403 eV. The hybrid then took these settings and cycles.

```
ENCUT = 500
NBANDS = 160
GGA = PE
LHFCALC = True
HFSCREEN = 0.20787
PRECFOCK = Fast
```

```
       N       E                     dE             d eps       ncg     rms          rms(c)
DAV:   1    -0.108187566006E+03   -0.10819E+03   -0.30970E+00  3888   0.120E+01    0.521E+00
DAV:   2    -0.108268768203E+03   -0.81202E-01   -0.68030E-01  3940   0.460E+00    0.506E+00
DAV:   3    -0.108259797668E+03    0.89705E-02   -0.32531E-02  4208   0.143E+00    0.443E+00
DAV:   4    -0.108255892471E+03    0.39052E-02   -0.16280E-02  3424   0.847E-01    0.341E+00
DAV:   5    -0.108255218607E+03    0.67386E-03   -0.13314E-03  1652   0.347E-01    0.256E+00
DAV:   6    -0.108255212515E+03    0.60920E-05   -0.48259E-03  2416   0.193E-01    0.189E+00
DAV:   7    -0.108255227889E+03   -0.15374E-04   -0.39833E-04  1472   0.131E-01
   1 F= -.10825523E+03 E0= -.10825523E+03  d E =-.257600E-28
```

These are its levels at every point that was run.

```
 k-point     1 :       0.0000    0.0000    0.0000
  band No.  band energies     occupation
    145       3.3669      2.00000
    146       3.5976      2.00000
    147       5.5361      0.00000
    148       6.2850      0.00000
 k-point     2 :       0.3333    0.0000    0.0000
  band No.  band energies     occupation
    145       3.3717      2.00000
    146       3.3999      2.00000
    147       6.0145      0.00000
    148       6.3595      0.00000
 k-point     3 :       0.0000    0.5000    0.0000
  band No.  band energies     occupation
    145       3.3854      2.00000
    146       3.4540      2.00000
    147       6.2423      0.00000
    148       6.4154      0.00000
 k-point     4 :       0.3333    0.5000    0.0000
  band No.  band energies     occupation
    145       3.2481      2.00000
    146       3.4736      2.00000
    147       6.3467      0.00000
    148       6.4205      0.00000
 k-point     5 :       0.0000    0.0000    0.5000
  band No.  band energies     occupation
    145       3.3815      2.00000
    146       3.7670      2.00000
    147       5.9496      0.00000
    148       6.2533      0.00000
 k-point     6 :       0.3333    0.0000    0.5000
  band No.  band energies     occupation
    145       3.3788      2.00000
    146       3.6170      2.00000
    147       6.0671      0.00000
    148       6.2849      0.00000
 k-point     7 :       0.0000    0.5000    0.5000
  band No.  band energies     occupation
    145       3.2941      2.00000
    146       3.5811      2.00000
    147       6.0775      0.00000
    148       6.3480      0.00000
 k-point     8 :       0.3333    0.5000    0.5000
  band No.  band energies     occupation
    145       3.3346      2.00000
    146       3.5497      2.00000
    147       6.2156      0.00000
    148       6.4542      0.00000
```

The valence top lies at (0, 0, 0.5) and the conduction bottom at Γ, so the gap is 5.5361 − 3.7670 = 1.769 eV. Among these points the least direct gap is 1.938 eV, at Γ. At the same settings the hybrid thus changes the gap by +0.523 eV. Those settings, with no rVV10, a lower cutoff and fewer points, take the gap from r²SCAN+rVV10's 1.213 to 1.246 eV, which no error bar here covers. Against the gap of the spectrum's own bands, HSE06's lies 1.7691 − 1.2134 = 0.5557 eV higher. Moving all their empty levels up by that puts their least direct gap at 1.371 + 0.556 = 1.93 eV.

For an error bar both were run again on a 2×2×1 mesh. First r²SCAN, then HSE06:

```
 k-point     5 :       0.0000    0.0000   -0.5000
  band No.  band energies     occupation
    145       3.7833      2.00000
    146       4.1463      2.00000
    147       5.7775      0.00000
    148       6.0563      0.00000
 k-point     1 :       0.0000    0.0000    0.0000
  band No.  band energies     occupation
    145       3.7821      2.00000
    146       3.9924      2.00000
    147       5.3903      0.00000
    148       6.0773      0.00000
```

```
 k-point     5 :       0.0000    0.0000   -0.5000
  band No.  band energies     occupation
    145       3.3861      2.00000
    146       3.7732      2.00000
    147       5.9469      0.00000
    148       6.2446      0.00000
 k-point     1 :       0.0000    0.0000    0.0000
  band No.  band energies     occupation
    145       3.3591      2.00000
    146       3.5944      2.00000
    147       5.5443      0.00000
    148       6.2899      0.00000
```

Here the gaps are 5.3903 − 4.1463 = 1.244 eV and 5.5443 − 3.7732 = 1.771 eV, so the hybrid's change is +0.527 eV. HSE06's gaps on the two meshes differ by |1.7691 − 1.7711| = 0.0020 eV.

Heavy atoms' orbitals make up part of the band edges, so r²SCAN was also run with spinors and spin–orbit coupling, self-consistently on a 2×2×2 mesh with the band edges' own points added. These are the edges without the coupling, and then with it, where each level holds one electron.

```
 k-point     5 :       0.0000    0.0000    0.5000
  band No.  band energies     occupation
    145       3.7867      2.00000
    146       4.1487      2.00000
    147       5.7781      0.00000
    148       6.0558      0.00000
 k-point     1 :       0.0000    0.0000    0.0000
  band No.  band energies     occupation
    145       3.7841      2.00000
    146       3.9927      2.00000
    147       5.3931      0.00000
    148       6.0753      0.00000
```

```
 k-point     5 :       0.0000    0.0000    0.5000
  band No.  band energies     occupation
    289       3.7972      1.00000
    290       3.7972      1.00000
    291       4.1548      1.00000
    292       4.1548      1.00000
    293       5.7783      0.00000
    294       5.7783      0.00000
    295       6.0559      0.00000
    296       6.0559      0.00000
 k-point     1 :       0.0000    0.0000    0.0000
  band No.  band energies     occupation
    289       3.7928      1.00000
    290       3.7928      1.00000
    291       4.0036      1.00000
    292       4.0036      1.00000
    293       5.3935      0.00000
    294       5.3935      0.00000
    295       6.0759      0.00000
    296       6.0759      0.00000
```

The gap goes from 5.3931 − 4.1487 = 1.244 eV to 5.3935 − 4.1548 = 1.239 eV, a change of -0.006 eV. Added to HSE06's gap, that gives 1.76 eV. The spectrum below leaves the coupling out.

#### Which transitions are allowed

A transition's oscillator strength along an axis is f = ΔE |r|² / (ħ²/2m), with r the dipole between its two states, read from VASP's file WAVEDER. It is added up over degenerate levels, for one spin. ħ²/2m is 3.810 eV Å². Here and below, physical constants are CODATA's. V1 is the highest filled band and C1 the lowest empty one. Here a transition counts as allowed if f reaches 0.05 along some axis, as forbidden if it stays under 0.001, and as weak in between. These are the lowest at the points of the further run, among those from at most the 11 highest filled bands to at most the 7 lowest empty ones, with r²SCAN+rVV10's own energies.

At (-0.125, -0.125, 0.167):

| ΔE (eV) | From | To | r² along x, y, z (Å²) | f along x | f along y | f along z | Kind |
| --- | --- | --- | --- | --- | --- | --- | --- |
| 1.655 | V1 (Se p 46% and Ag d 41%) | C1 (Ag s 20%, Se p 17%, Se s 16%, Ag d 15% and B p 13%) | 0.1303, 1.0389, 0.2307 | 0.0566 | 0.4512 | 0.1002 | allowed |
| 1.910 | V2 (Se p 48% and Ag d 39%) | C1 (Ag s 20%, Se p 17%, Se s 16%, Ag d 15% and B p 13%) | 0.5725, 0.2823, 0.7127 | 0.2869 | 0.1415 | 0.3572 | allowed |
| 1.979 | V3 (Se p 44% and Ag d 40%) | C1 (Ag s 20%, Se p 17%, Se s 16%, Ag d 15% and B p 13%) | 0.2410, 0.1321, 0.0760 | 0.1252 | 0.0686 | 0.0395 | allowed |
| 2.057 | V1 (Se p 46% and Ag d 41%) | C2 (B p 31%, Se p 17%, S p 13%, Ag s 13% and Ag d 12%) | 0.0079, 0.0334, 0.2769 | 0.0043 | 0.0181 | 0.1495 | allowed |
| 2.143 | V4 (Se p 47% and Ag d 40%) | C1 (Ag s 20%, Se p 17%, Se s 16%, Ag d 15% and B p 13%) | 0.6211, 0.0491, 0.2090 | 0.3493 | 0.0276 | 0.1175 | allowed |
| 2.312 | V2 (Se p 48% and Ag d 39%) | C2 (B p 31%, Se p 17%, S p 13%, Ag s 13% and Ag d 12%) | 0.1413, 0.1097, 0.0605 | 0.0858 | 0.0666 | 0.0367 | allowed |
| 2.339 | V5 (Ag d 43%, Se p 31% and S p 19%) | C1 (Ag s 20%, Se p 17%, Se s 16%, Ag d 15% and B p 13%) | 0.0130, 0.1518, 0.0456 | 0.0080 | 0.0932 | 0.0280 | allowed |
| 2.341 | V1 (Se p 46% and Ag d 41%) | C3 (B p 33%, Ag d 15%, S p 13% and Se p 13%) | 0.0709, 0.3536, 0.1915 | 0.0435 | 0.2173 | 0.1177 | allowed |
| 2.382 | V3 (Se p 44% and Ag d 40%) | C2 (B p 31%, Se p 17%, S p 13%, Ag s 13% and Ag d 12%) | 0.1409, 0.0853, 0.0081 | 0.0881 | 0.0534 | 0.0051 | allowed |
| 2.414 | V6 (Ag d 44%, Se p 28% and S p 21%) | C1 (Ag s 20%, Se p 17%, Se s 16%, Ag d 15% and B p 13%) | 0.1002, 0.1051, 0.0384 | 0.0635 | 0.0666 | 0.0243 | allowed |
| 2.439 | V7 (Ag d 38%, Se p 37% and S p 15%) | C1 (Ag s 20%, Se p 17%, Se s 16%, Ag d 15% and B p 13%) | 0.2241, 0.3131, 0.3029 | 0.1435 | 0.2005 | 0.1939 | allowed |
| 2.545 | V4 (Se p 47% and Ag d 40%) | C2 (B p 31%, Se p 17%, S p 13%, Ag s 13% and Ag d 12%) | 0.1134, 0.0043, 0.1747 | 0.0757 | 0.0029 | 0.1167 | allowed |

At (0, 0, -0.5):

| ΔE (eV) | From | To | r² along x, y, z (Å²) | f along x | f along y | f along z | Kind |
| --- | --- | --- | --- | --- | --- | --- | --- |
| 1.610 | V1 (Se p 47% and Ag d 40%) | C1 (B p 25%, Ag s 16%, Ag d 16%, Se p 15% and S p 11%) | 0.0781, 0.3186, 0.1326 | 0.0330 | 0.1346 | 0.0560 | allowed |
| 1.894 | V1 (Se p 47% and Ag d 40%) | C2 (B p 29%, Se p 15%, Ag s 15%, Ag d 14% and S p 13%) | 0.0087, 0.0000, 0.7581 | 0.0043 | 0.0000 | 0.3769 | allowed |
| 1.972 | V2 (Se p 49% and Ag d 38%) | C1 (B p 25%, Ag s 16%, Ag d 16%, Se p 15% and S p 11%) | 0.4553, 0.0058, 0.0379 | 0.2356 | 0.0030 | 0.0196 | allowed |
| 2.073 | V3 (Se p 43%, Ag d 38% and S p 11%) | C1 (B p 25%, Ag s 16%, Ag d 16%, Se p 15% and S p 11%) | 0.0696, 0.0424, 0.0350 | 0.0379 | 0.0231 | 0.0190 | weak |
| 2.192 | V1 (Se p 47% and Ag d 40%) | C3 (Se p 21%, Ag s 19%, B p 17%, Se s 16% and Ag d 10%) | 0.4669, 1.0440, 0.0022 | 0.2687 | 0.6007 | 0.0013 | allowed |
| 2.256 | V2 (Se p 49% and Ag d 38%) | C2 (B p 29%, Se p 15%, Ag s 15%, Ag d 14% and S p 13%) | 0.0177, 0.0309, 0.0187 | 0.0105 | 0.0183 | 0.0111 | weak |
| 2.292 | V4 (Se p 43%, Ag d 40% and S p 12%) | C1 (B p 25%, Ag s 16%, Ag d 16%, Se p 15% and S p 11%) | 0.0026, 0.0156, 0.0453 | 0.0015 | 0.0094 | 0.0273 | weak |
| 2.299 | V1 (Se p 47% and Ag d 40%) | C4 (Se p 25%, B p 16%, Ag d 14%, Ag s 13% and Se s 12%) | 0.2593, 0.0532, 0.0748 | 0.1565 | 0.0321 | 0.0451 | allowed |
| 2.335 | V5 (Ag d 46% and Se p 39%) | C1 (B p 25%, Ag s 16%, Ag d 16%, Se p 15% and S p 11%) | 0.0006, 0.5168, 0.0678 | 0.0004 | 0.3167 | 0.0416 | allowed |
| 2.358 | V3 (Se p 43%, Ag d 38% and S p 11%) | C2 (B p 29%, Se p 15%, Ag s 15%, Ag d 14% and S p 13%) | 0.0160, 0.0002, 0.0020 | 0.0099 | 0.0001 | 0.0012 | weak |
| 2.492 | V6 (Ag d 45%, Se p 31% and S p 17%) | C1 (B p 25%, Ag s 16%, Ag d 16%, Se p 15% and S p 11%) | 0.0791, 0.0006, 0.0018 | 0.0517 | 0.0004 | 0.0012 | allowed |
| 2.533 | V7 (Ag d 40%, Se p 33% and S p 19%) | C1 (B p 25%, Ag s 16%, Ag d 16%, Se p 15% and S p 11%) | 0.5704, 0.0055, 0.0722 | 0.3792 | 0.0037 | 0.0480 | allowed |

At Γ:

| ΔE (eV) | From | To | r² along x, y, z (Å²) | f along x | f along y | f along z | Kind |
| --- | --- | --- | --- | --- | --- | --- | --- |
| 1.371 | V1 (Se p 44% and Ag d 40%) | C1 (Ag s 25%, Se s 24%, Se p 15% and Ag d 15%) | 1.4408, 1.7032, 0.0230 | 0.5184 | 0.6128 | 0.0083 | allowed |
| 1.579 | V2 (Se p 47% and Ag d 41%) | C1 (Ag s 25%, Se s 24%, Se p 15% and Ag d 15%) | 1.0120, 0.6870, 2.7446 | 0.4193 | 0.2846 | 1.1371 | allowed |
| 1.667 | V3 (Se p 43% and Ag d 42%) | C1 (Ag s 25%, Se s 24%, Se p 15% and Ag d 15%) | 0.6989, 0.2490, 0.0000 | 0.3057 | 0.1089 | 0.0000 | allowed |
| 1.805 | V4 (Se p 53% and Ag d 33%) | C1 (Ag s 25%, Se s 24%, Se p 15% and Ag d 15%) | 0.5661, 0.2128, 1.0269 | 0.2682 | 0.1008 | 0.4864 | allowed |
| 1.960 | V5 (Ag d 39%, Se p 32% and S p 21%) | C1 (Ag s 25%, Se s 24%, Se p 15% and Ag d 15%) | 0.0752, 0.5184, 1.0291 | 0.0387 | 0.2666 | 0.5293 | allowed |
| 2.034 | V6 (Ag d 41%, Se p 38% and S p 14%) | C1 (Ag s 25%, Se s 24%, Se p 15% and Ag d 15%) | 1.2110, 0.0758, 0.0492 | 0.6465 | 0.0404 | 0.0263 | allowed |
| 2.071 | V1 (Se p 44% and Ag d 40%) | C2 (B p 42%, S p 15%, Se p 12% and Ag d 12%) | 0.0816, 0.0595, 0.1654 | 0.0444 | 0.0323 | 0.0899 | allowed |
| 2.093 | V7 (Ag d 44%, S p 28% and Se p 22%) | C1 (Ag s 25%, Se s 24%, Se p 15% and Ag d 15%) | 0.0478, 0.2605, 0.3174 | 0.0262 | 0.1431 | 0.1744 | allowed |
| 2.279 | V2 (Se p 47% and Ag d 41%) | C2 (B p 42%, S p 15%, Se p 12% and Ag d 12%) | 0.0020, 0.0118, 0.0601 | 0.0012 | 0.0071 | 0.0359 | weak |
| 2.301 | V8 (Ag d 41%, Se p 36% and S p 13%) | C1 (Ag s 25%, Se s 24%, Se p 15% and Ag d 15%) | 0.0428, 0.2071, 0.0837 | 0.0259 | 0.1251 | 0.0506 | allowed |
| 2.367 | V3 (Se p 43% and Ag d 42%) | C2 (B p 42%, S p 15%, Se p 12% and Ag d 12%) | 0.2497, 0.0076, 0.0627 | 0.1551 | 0.0047 | 0.0390 | allowed |
| 2.403 | V9 (Ag d 41%, Se p 38% and S p 11%) | C1 (Ag s 25%, Se s 24%, Se p 15% and Ag d 15%) | 0.1039, 0.5255, 0.0987 | 0.0656 | 0.3314 | 0.0622 | allowed |

The lowest transition, at Γ, goes from Se p 44% and Ag d 40% to Ag s 25%, Se s 24%, Se p 15% and Ag d 15%. It is allowed, with f = 0.613 along y.

#### The spectrum

These are rows of VASP's imaginary part, every 0.1 eV and then every 0.5, on the 4×4×3 mesh, from just under the gap, before any shift.

```
  frequency dependent IMAGINARY DIELECTRIC FUNCTION (independent particle, no local field effects) density-density
     E(ev)      X         Y         Z
    1.100000    0.000000    0.000000    0.000000
    1.200000    0.000000    0.000000    0.000000
    1.300000    0.000000    0.000002    0.000000
    1.400000    0.000112    0.000808    0.000187
    1.500000    0.009217    0.055831    0.013240
    1.600000    0.156736    0.658436    0.160993
    1.700000    0.653048    1.672717    0.535220
    1.800000    0.879233    1.270940    1.266697
    1.900000    1.054086    1.387224    2.021254
    2.000000    1.401704    1.893631    2.187664
    2.100000    1.827001    2.023267    2.814911
    2.200000    2.233435    2.110152    3.684379
    2.300000    2.696918    2.374290    4.002909
    2.400000    3.177658    2.751640    4.182408
    2.500000    3.020668    3.225596    4.477368
    2.600000    3.236213    3.457197    5.139336
    2.700000    4.246364    3.665958    5.750431
    2.800000    5.313530    4.620419    6.565628
    2.900000    5.338173    5.029079    6.425632
    3.000000    5.421512    5.188826    5.829292
    3.100000    5.449075    5.696831    5.567726
    3.200000    5.740707    5.694702    6.001092
    3.300000    6.170790    5.725790    6.807003
    3.400000    5.682057    5.759118    6.934763
    3.500000    5.247253    6.228067    6.826223
    3.600000    5.206935    6.293409    6.925113
    3.700000    5.441545    6.078010    6.800913
    3.800000    5.527301    6.165224    6.440133
    3.900000    5.359424    6.229332    6.180673
    4.000000    5.685661    6.329725    6.178181
    4.100000    6.244273    6.504429    5.899427
    4.200000    6.768865    6.349505    5.934968
    4.300000    7.030258    6.270378    6.500664
    4.400000    6.575204    6.433003    6.729449
    4.500000    6.256560    6.873331    6.777809
    4.600000    6.369388    7.186305    6.826218
    4.700000    6.434530    7.245143    6.920205
    4.800000    6.447720    7.438143    6.956255
    4.900000    6.868518    7.643340    7.209231
    5.000000    7.042659    7.547209    7.434636
    5.100000    6.928103    7.390030    7.692486
    5.200000    6.719731    7.441654    7.491737
    5.300000    6.873549    7.334472    7.096555
    5.400000    7.062316    7.452415    7.133055
    5.500000    7.032446    7.229630    7.010899
    5.600000    6.936528    7.153712    6.988353
    5.700000    6.978990    7.166218    7.083044
    5.800000    6.800455    7.449360    7.149296
    5.900000    6.710287    7.671113    7.215352
    6.000000    6.769064    7.522207    7.149699
    6.100000    7.257188    7.642767    7.227296
    6.200000    7.111631    7.547689    7.416476
    6.300000    6.828501    7.543078    7.488157
    6.400000    6.706193    7.448807    7.426899
    6.500000    6.871564    7.662964    7.426163
    6.600000    6.946924    7.770632    6.986694
    6.700000    6.772037    7.778668    6.869886
    6.800000    6.664143    7.829045    7.057236
    6.900000    6.727222    7.419272    7.074223
    7.000000    6.763387    6.881900    6.888878
    7.100000    6.695645    6.788729    6.661158
    7.200000    6.370379    6.999985    6.517039
    7.300000    6.249406    6.956309    6.524238
    7.400000    6.168914    6.695763    6.332654
    7.500000    6.061792    6.443975    6.160935
    7.600000    5.867639    6.240710    6.039962
    7.700000    5.618244    6.023977    5.836153
    7.800000    5.607526    6.118604    5.530191
    7.900000    5.446443    6.091022    5.312694
    8.000000    5.153523    5.835939    5.395335
    8.100000    5.008878    5.737748    5.429423
    8.200000    4.914525    5.704849    5.253016
    8.300000    4.948534    5.619287    5.190210
    8.400000    4.893645    5.589345    5.201354
    8.500000    4.692372    5.312186    5.159343
    8.600000    4.656778    4.877890    4.955892
    8.700000    4.590070    4.788917    4.895421
    8.800000    4.420491    4.752833    4.750336
    8.900000    4.364008    4.599924    4.655604
    9.000000    4.267587    4.573539    4.566820
    9.100000    4.218294    4.398042    4.469952
    9.200000    4.014755    4.274340    4.375855
    9.300000    3.831635    4.296014    4.247991
    9.400000    3.764643    4.228005    4.190291
    9.500000    3.755687    4.119674    4.093284
    9.600000    3.771073    4.052144    3.891917
    9.700000    3.738074    3.849586    3.810957
    9.800000    3.638455    3.672122    3.721417
    9.900000    3.460055    3.532687    3.600129
   10.000000    3.373615    3.519102    3.559465
   10.100000    3.356374    3.402704    3.448220
   10.200000    3.410022    3.225685    3.400431
   10.300000    3.298828    3.226908    3.264979
   10.400000    3.191199    3.142327    3.085703
   10.500000    3.085097    3.024399    3.017818
   10.600000    2.981826    2.963517    2.946145
   10.700000    2.958279    2.852723    2.913932
   10.800000    2.999044    2.746539    2.783456
   10.900000    2.880342    2.615379    2.654149
   11.000000    2.792700    2.524325    2.658654
   11.100000    2.737179    2.456967    2.567996
   11.200000    2.764786    2.388961    2.473994
   11.300000    2.728343    2.264784    2.416235
   11.500000    2.478755    2.138939    2.281904
   12.000000    2.169076    1.871677    2.080116
   12.500000    1.913855    1.669869    1.784079
   13.000000    1.715727    1.504782    1.607198
   13.500000    1.497924    1.358152    1.429454
   14.000000    1.309699    1.234067    1.237751
   14.500000    1.178840    1.089757    1.154983
   15.000000    1.105834    1.045124    1.072993
   15.500000    1.020836    0.956801    0.936527
   16.000000    0.988824    0.958109    0.884275
   16.500000    0.927408    0.867848    0.844721
   17.000000    0.871360    0.795209    0.761549
   17.500000    0.812569    0.746045    0.749427
   18.000000    0.793683    0.724720    0.714394
   18.500000    0.711913    0.677123    0.667282
   19.000000    0.655613    0.635600    0.628364
   19.500000    0.628373    0.599951    0.616392
   20.000000    0.572256    0.553654    0.574520
   20.500000    0.556084    0.533002    0.542201
   21.000000    0.500597    0.505028    0.525869
   21.500000    0.495012    0.483425    0.503562
   22.000000    0.469720    0.458066    0.475997
```

Every transition under 30 eV was moved up by the 0.556 eV that brings the gap to HSE06's, with its dipole kept, and ε₁ was found again. That takes the mean static permittivity from 7.61 to 6.91, with principal values from 6.52 to 7.32.

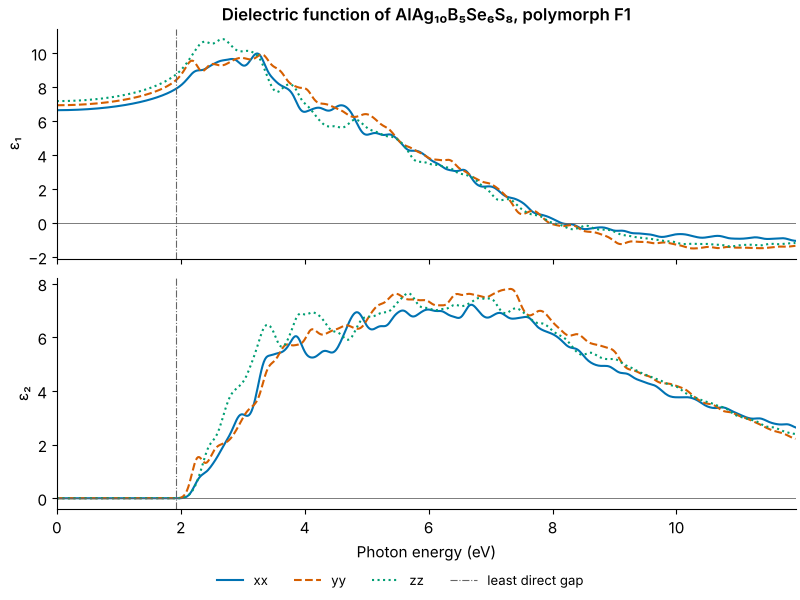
The real (top) and imaginary (bottom) diagonal parts of the dielectric tensor from independent transitions in r²SCAN+rVV10, moved up by 0.56 eV to HSE06's gap, smoothed by 0.05 eV.

The table gives the tensor that results, in the axes above, each value as a mean over 0.02 eV. The complex index is n + ik = √ε, the absorption coefficient is α = 4πk/λ, and the reflectance face on is |(√ε − 1)/(√ε + 1)|². In the table n, k and α are those of the mean of the tensor's diagonal, and R is the mean over its three principal polarisations.

| Energy (eV) | ε₁ xx | ε₁ yy | ε₁ zz | ε₁ xy | ε₁ xz | ε₁ yz | ε₂ xx | ε₂ yy | ε₂ zz | ε₂ xy | ε₂ xz | ε₂ yz | n | k | α (1/µm) | R (%) |
| --- | --- | --- | --- | --- | --- | --- | --- | --- | --- | --- | --- | --- | --- | --- | --- | --- |
| 0.0 | 6.64 | 6.93 | 7.17 | 0.00 | 0.27 | -0.13 | 0.00 | 0.00 | 0.00 | 0.00 | 0.00 | 0.00 | 2.629 | 0.000 | 0.00 | 20.1 |
| 0.5 | 6.70 | 6.99 | 7.24 | 0.00 | 0.28 | -0.13 | 0.00 | 0.00 | 0.00 | 0.00 | 0.00 | 0.00 | 2.641 | 0.000 | 0.00 | 20.3 |
| 1.0 | 6.88 | 7.20 | 7.47 | 0.01 | 0.30 | -0.14 | 0.00 | 0.00 | 0.00 | 0.00 | 0.00 | 0.00 | 2.680 | 0.000 | 0.00 | 20.8 |
| 1.1 | 6.94 | 7.26 | 7.54 | 0.01 | 0.31 | -0.15 | 0.00 | 0.00 | 0.00 | 0.00 | 0.00 | 0.00 | 2.692 | 0.000 | 0.00 | 21.0 |
| 1.2 | 7.01 | 7.33 | 7.62 | 0.01 | 0.31 | -0.15 | 0.00 | 0.00 | 0.00 | 0.00 | 0.00 | 0.00 | 2.705 | 0.000 | 0.00 | 21.2 |
| 1.3 | 7.08 | 7.41 | 7.71 | 0.01 | 0.32 | -0.16 | 0.00 | 0.00 | 0.00 | 0.00 | 0.00 | 0.00 | 2.721 | 0.000 | 0.00 | 21.4 |
| 1.4 | 7.16 | 7.51 | 7.82 | 0.01 | 0.33 | -0.16 | 0.00 | 0.00 | 0.00 | 0.00 | 0.00 | 0.00 | 2.738 | 0.000 | 0.00 | 21.6 |
| 1.5 | 7.26 | 7.62 | 7.94 | 0.01 | 0.35 | -0.17 | 0.00 | 0.00 | 0.00 | 0.00 | 0.00 | 0.00 | 2.758 | 0.000 | 0.00 | 21.9 |
| 1.6 | 7.37 | 7.75 | 8.08 | 0.02 | 0.36 | -0.17 | 0.00 | 0.00 | 0.00 | 0.00 | 0.00 | 0.00 | 2.781 | 0.000 | 0.00 | 22.2 |
| 1.7 | 7.50 | 7.90 | 8.24 | 0.03 | 0.38 | -0.18 | 0.00 | 0.00 | 0.00 | 0.00 | 0.00 | 0.00 | 2.807 | 0.000 | 0.00 | 22.5 |
| 1.8 | 7.65 | 8.08 | 8.43 | 0.04 | 0.41 | -0.19 | 0.00 | 0.00 | 0.00 | 0.00 | 0.00 | 0.00 | 2.838 | 0.000 | 0.00 | 22.9 |
| 1.9 | 7.84 | 8.32 | 8.67 | 0.05 | 0.44 | -0.21 | 0.00 | 0.00 | 0.00 | 0.00 | 0.00 | 0.00 | 2.877 | 0.000 | 0.00 | 23.4 |
| 2.0 | 8.08 | 8.67 | 8.97 | 0.09 | 0.48 | -0.24 | 0.00 | 0.01 | 0.00 | 0.00 | 0.00 | 0.00 | 2.928 | 0.000 | 0.01 | 24.1 |
| 2.1 | 8.44 | 9.28 | 9.41 | 0.18 | 0.56 | -0.30 | 0.03 | 0.18 | 0.04 | 0.03 | 0.02 | 0.00 | 3.008 | 0.014 | 0.31 | 25.0 |
| 2.2 | 8.91 | 9.71 | 9.98 | 0.26 | 0.67 | -0.40 | 0.33 | 1.15 | 0.30 | 0.31 | 0.07 | -0.16 | 3.089 | 0.096 | 2.14 | 26.1 |
| 2.3 | 8.99 | 8.91 | 10.53 | -0.20 | 0.81 | -0.13 | 0.83 | 1.68 | 0.81 | 0.52 | 0.30 | -0.37 | 3.083 | 0.180 | 4.19 | 26.2 |
| 2.4 | 9.05 | 9.03 | 10.73 | -0.34 | 0.58 | 0.11 | 0.94 | 1.17 | 1.68 | 0.12 | 0.66 | -0.08 | 3.106 | 0.203 | 4.94 | 26.4 |
| 2.5 | 9.31 | 9.43 | 10.49 | -0.33 | 0.18 | -0.11 | 1.23 | 1.66 | 2.13 | 0.07 | 0.56 | 0.21 | 3.132 | 0.267 | 6.76 | 26.9 |
| 2.6 | 9.50 | 9.27 | 10.74 | -0.23 | 0.12 | -0.43 | 1.56 | 1.97 | 2.39 | -0.15 | 0.20 | 0.08 | 3.152 | 0.313 | 8.25 | 27.2 |
| 2.7 | 9.58 | 9.28 | 10.87 | -0.11 | 0.33 | -0.37 | 2.03 | 2.04 | 3.20 | -0.06 | 0.09 | -0.23 | 3.171 | 0.382 | 10.45 | 27.6 |
| 2.8 | 9.66 | 9.50 | 10.49 | -0.15 | 0.63 | -0.14 | 2.37 | 2.19 | 3.87 | -0.05 | 0.00 | -0.22 | 3.175 | 0.443 | 12.57 | 27.9 |
| 2.9 | 9.62 | 9.68 | 10.14 | -0.10 | 0.84 | -0.03 | 2.97 | 2.55 | 4.09 | -0.12 | 0.57 | -0.02 | 3.173 | 0.504 | 14.83 | 28.1 |
| 3.0 | 9.19 | 9.75 | 10.08 | -0.09 | 0.29 | -0.31 | 3.19 | 3.00 | 4.29 | 0.09 | 0.68 | 0.32 | 3.159 | 0.553 | 16.81 | 28.2 |
| 3.1 | 9.41 | 9.61 | 10.17 | -0.46 | 0.39 | -0.82 | 2.98 | 3.33 | 4.77 | -0.06 | 0.40 | 0.05 | 3.173 | 0.582 | 18.28 | 28.5 |
| 3.2 | 10.02 | 9.66 | 9.98 | -0.27 | 0.47 | -0.81 | 3.61 | 3.49 | 5.37 | -0.46 | 0.64 | -0.50 | 3.210 | 0.648 | 21.01 | 29.2 |
| 3.3 | 9.89 | 10.03 | 9.59 | 0.05 | 0.17 | -0.41 | 4.86 | 4.01 | 6.20 | -0.43 | 0.71 | -0.75 | 3.231 | 0.777 | 26.00 | 30.2 |
| 3.4 | 8.87 | 9.62 | 8.56 | 0.14 | 0.18 | -0.16 | 5.35 | 4.92 | 6.54 | -0.21 | 0.44 | -0.51 | 3.133 | 0.894 | 30.82 | 30.0 |
| 3.5 | 8.47 | 9.16 | 7.75 | -0.04 | 0.29 | -0.45 | 5.36 | 5.06 | 6.24 | -0.22 | 0.58 | -0.49 | 3.048 | 0.911 | 32.32 | 29.2 |
| 3.6 | 8.10 | 9.03 | 7.72 | 0.14 | 0.23 | -0.33 | 5.40 | 5.42 | 5.57 | -0.43 | 0.52 | -0.99 | 3.017 | 0.905 | 33.04 | 28.8 |
| 3.7 | 7.96 | 8.47 | 8.15 | 0.38 | 0.38 | 0.22 | 5.56 | 5.80 | 5.77 | -0.16 | 0.63 | -1.07 | 3.015 | 0.947 | 35.51 | 29.2 |
| 3.8 | 7.70 | 8.11 | 8.19 | 0.10 | 0.36 | 0.49 | 5.95 | 5.66 | 6.30 | 0.02 | 0.91 | -0.80 | 2.998 | 0.995 | 38.34 | 29.4 |
| 3.9 | 6.77 | 7.94 | 7.57 | 0.00 | -0.07 | 0.84 | 6.08 | 5.75 | 6.98 | -0.32 | 1.20 | -0.64 | 2.928 | 1.070 | 42.30 | 29.5 |
| 4.0 | 6.49 | 8.00 | 7.00 | 0.46 | -0.50 | 0.89 | 5.39 | 5.84 | 6.79 | -0.47 | 0.92 | 0.15 | 2.873 | 1.046 | 42.39 | 28.8 |
| 4.1 | 6.67 | 7.57 | 6.70 | 0.65 | -0.59 | 0.17 | 5.23 | 6.39 | 6.96 | 0.07 | 0.52 | 0.31 | 2.856 | 1.084 | 45.06 | 28.8 |
| 4.2 | 6.81 | 7.05 | 6.19 | 0.30 | -0.34 | 0.18 | 5.29 | 6.19 | 6.87 | 0.20 | 0.29 | -0.12 | 2.806 | 1.090 | 46.39 | 28.5 |
| 4.3 | 6.72 | 7.03 | 5.80 | 0.23 | -0.23 | 0.34 | 5.53 | 6.06 | 6.67 | 0.10 | 0.45 | 0.28 | 2.777 | 1.096 | 47.77 | 28.3 |
| 4.4 | 6.55 | 6.94 | 5.64 | 0.22 | -0.38 | -0.30 | 5.43 | 6.22 | 6.28 | 0.02 | 0.43 | 0.31 | 2.750 | 1.087 | 48.46 | 27.9 |
| 4.5 | 6.83 | 6.75 | 5.72 | 0.41 | -0.43 | -0.39 | 5.45 | 6.28 | 6.22 | -0.05 | 0.38 | -0.31 | 2.759 | 1.085 | 49.49 | 28.0 |
| 4.6 | 6.96 | 6.62 | 5.55 | 0.63 | -0.58 | 0.05 | 5.92 | 6.39 | 6.08 | 0.29 | 0.17 | -0.47 | 2.760 | 1.111 | 51.79 | 28.2 |
| 4.7 | 6.77 | 6.34 | 5.79 | 0.28 | -0.35 | 0.23 | 6.49 | 6.47 | 5.83 | 0.54 | -0.12 | -0.31 | 2.756 | 1.137 | 54.16 | 28.4 |
| 4.8 | 6.20 | 6.22 | 6.15 | 0.23 | -0.17 | 0.24 | 6.95 | 6.33 | 6.15 | 0.45 | -0.07 | -0.14 | 2.752 | 1.176 | 57.22 | 28.8 |
| 4.9 | 5.42 | 6.32 | 5.96 | 0.07 | 0.05 | 0.22 | 6.91 | 6.30 | 6.65 | 0.57 | -0.13 | -0.15 | 2.717 | 1.218 | 60.50 | 29.0 |
| 5.0 | 5.14 | 6.45 | 5.59 | -0.05 | 0.21 | 0.25 | 6.39 | 6.63 | 6.79 | 0.47 | 0.17 | -0.05 | 2.690 | 1.227 | 62.19 | 28.9 |
| 5.1 | 5.30 | 6.24 | 5.42 | -0.13 | 0.14 | 0.18 | 6.25 | 7.00 | 6.75 | 0.37 | 0.35 | 0.00 | 2.683 | 1.243 | 64.23 | 28.9 |
| 5.2 | 5.26 | 5.88 | 5.31 | -0.03 | -0.08 | 0.18 | 6.44 | 7.25 | 6.89 | 0.38 | 0.54 | -0.02 | 2.671 | 1.284 | 67.69 | 29.3 |
| 5.3 | 5.14 | 5.67 | 5.09 | -0.14 | -0.38 | 0.17 | 6.36 | 7.28 | 6.93 | 0.46 | 0.36 | 0.08 | 2.643 | 1.297 | 69.68 | 29.3 |
| 5.4 | 5.25 | 5.41 | 5.11 | -0.30 | -0.24 | 0.05 | 6.66 | 7.58 | 7.01 | 0.45 | 0.04 | 0.12 | 2.653 | 1.335 | 73.06 | 29.9 |
| 5.5 | 4.91 | 4.90 | 4.91 | -0.39 | -0.02 | -0.06 | 6.92 | 7.64 | 7.31 | 0.26 | 0.24 | 0.00 | 2.617 | 1.393 | 77.67 | 30.3 |
| 5.6 | 4.50 | 4.56 | 4.61 | -0.29 | -0.24 | 0.09 | 7.06 | 7.45 | 7.55 | 0.19 | 0.31 | -0.12 | 2.570 | 1.430 | 81.19 | 30.5 |
| 5.7 | 4.21 | 4.47 | 4.02 | -0.33 | -0.25 | 0.15 | 6.77 | 7.40 | 7.70 | 0.23 | 0.12 | 0.07 | 2.516 | 1.449 | 83.71 | 30.4 |
| 5.8 | 4.28 | 4.22 | 3.57 | -0.38 | -0.09 | 0.07 | 6.79 | 7.41 | 7.29 | 0.14 | 0.18 | 0.08 | 2.474 | 1.448 | 85.12 | 30.2 |
| 5.9 | 4.11 | 4.09 | 3.63 | -0.33 | -0.24 | -0.06 | 6.98 | 7.38 | 7.08 | 0.09 | 0.34 | 0.19 | 2.460 | 1.452 | 86.85 | 30.1 |
| 6.0 | 3.80 | 3.79 | 3.49 | -0.38 | -0.49 | -0.21 | 7.06 | 7.37 | 7.10 | 0.12 | 0.17 | -0.07 | 2.425 | 1.480 | 89.98 | 30.4 |
| 6.1 | 3.56 | 3.74 | 3.42 | -0.53 | -0.37 | 0.02 | 6.96 | 7.17 | 6.98 | -0.01 | -0.14 | -0.11 | 2.394 | 1.469 | 90.83 | 30.1 |
| 6.2 | 3.38 | 3.68 | 3.37 | -0.37 | -0.18 | -0.02 | 7.01 | 7.21 | 7.08 | -0.31 | -0.11 | 0.05 | 2.385 | 1.488 | 93.50 | 30.2 |
| 6.3 | 3.12 | 3.74 | 3.27 | -0.06 | -0.13 | -0.22 | 6.85 | 7.20 | 7.03 | -0.20 | -0.15 | -0.04 | 2.363 | 1.486 | 94.91 | 30.1 |
| 6.4 | 3.07 | 3.61 | 3.14 | -0.08 | 0.02 | -0.09 | 6.79 | 7.61 | 7.25 | 0.01 | -0.11 | -0.29 | 2.366 | 1.525 | 98.90 | 30.7 |
| 6.5 | 3.06 | 3.15 | 2.87 | -0.24 | 0.03 | 0.08 | 6.66 | 7.59 | 7.14 | 0.09 | 0.03 | -0.17 | 2.321 | 1.536 | 101.18 | 30.6 |
| 6.6 | 3.18 | 3.05 | 2.85 | -0.35 | -0.06 | 0.05 | 7.03 | 7.60 | 7.20 | -0.11 | 0.07 | -0.16 | 2.335 | 1.558 | 104.25 | 31.1 |
| 6.7 | 2.58 | 2.71 | 2.70 | -0.14 | -0.09 | 0.12 | 7.28 | 7.61 | 7.30 | -0.21 | -0.08 | -0.10 | 2.294 | 1.612 | 109.49 | 31.8 |
| 6.8 | 2.18 | 2.55 | 2.40 | -0.11 | 0.11 | 0.05 | 6.99 | 7.56 | 7.51 | -0.02 | -0.10 | -0.04 | 2.248 | 1.635 | 112.71 | 32.0 |
| 6.9 | 2.12 | 2.36 | 2.08 | -0.19 | 0.16 | 0.04 | 6.73 | 7.46 | 7.39 | -0.04 | 0.08 | -0.07 | 2.203 | 1.633 | 114.23 | 31.8 |
| 7.0 | 2.18 | 2.33 | 1.81 | -0.22 | 0.06 | 0.01 | 6.75 | 7.57 | 7.51 | -0.04 | 0.11 | -0.09 | 2.200 | 1.653 | 117.30 | 32.2 |
| 7.1 | 2.00 | 2.08 | 1.33 | -0.27 | 0.09 | 0.13 | 6.91 | 7.67 | 7.21 | -0.06 | 0.06 | -0.15 | 2.155 | 1.685 | 121.26 | 32.7 |
| 7.2 | 1.64 | 1.75 | 1.34 | -0.38 | 0.14 | 0.14 | 6.90 | 7.79 | 6.88 | -0.19 | 0.09 | 0.11 | 2.115 | 1.700 | 124.08 | 32.8 |
| 7.3 | 1.49 | 1.42 | 1.45 | -0.18 | 0.22 | -0.14 | 6.69 | 7.80 | 6.94 | -0.39 | 0.13 | 0.07 | 2.091 | 1.708 | 126.36 | 32.9 |
| 7.4 | 1.43 | 0.79 | 1.16 | -0.01 | 0.27 | -0.15 | 6.70 | 7.76 | 7.12 | -0.23 | 0.32 | -0.14 | 2.050 | 1.755 | 131.62 | 33.7 |
| 7.5 | 1.24 | 0.45 | 0.80 | -0.07 | 0.09 | -0.07 | 6.73 | 7.12 | 6.99 | -0.12 | 0.49 | -0.24 | 1.978 | 1.756 | 133.46 | 33.8 |
| 7.6 | 0.94 | 0.63 | 0.58 | -0.18 | -0.12 | 0.08 | 6.80 | 6.79 | 6.80 | -0.13 | 0.45 | -0.26 | 1.943 | 1.748 | 134.67 | 33.6 |
| 7.7 | 0.56 | 0.76 | 0.46 | -0.18 | -0.19 | 0.14 | 6.53 | 6.87 | 6.56 | -0.23 | 0.30 | -0.20 | 1.907 | 1.744 | 136.13 | 33.6 |
| 7.8 | 0.51 | 0.47 | 0.43 | -0.14 | -0.12 | 0.18 | 6.31 | 7.03 | 6.53 | -0.29 | 0.21 | -0.16 | 1.885 | 1.756 | 138.80 | 33.9 |
| 7.9 | 0.41 | 0.09 | 0.16 | -0.06 | -0.10 | 0.24 | 6.21 | 6.88 | 6.48 | -0.30 | 0.25 | -0.16 | 1.836 | 1.775 | 142.16 | 34.4 |
| 8.0 | 0.25 | -0.09 | 0.00 | -0.02 | -0.08 | 0.34 | 6.13 | 6.55 | 6.23 | -0.28 | 0.21 | 0.05 | 1.783 | 1.768 | 143.38 | 34.4 |
| 8.1 | 0.06 | -0.16 | -0.08 | -0.02 | -0.02 | 0.12 | 5.98 | 6.36 | 6.09 | -0.27 | 0.29 | 0.17 | 1.744 | 1.761 | 144.57 | 34.4 |
| 8.2 | -0.09 | -0.21 | -0.23 | 0.01 | -0.14 | 0.06 | 5.74 | 6.11 | 5.98 | -0.29 | 0.40 | 0.08 | 1.699 | 1.750 | 145.42 | 34.3 |
| 8.3 | -0.05 | -0.09 | -0.39 | 0.04 | -0.23 | 0.03 | 5.59 | 6.04 | 5.70 | -0.29 | 0.30 | 0.10 | 1.674 | 1.726 | 145.19 | 33.9 |
| 8.4 | -0.21 | -0.24 | -0.34 | 0.07 | -0.19 | -0.03 | 5.58 | 6.16 | 5.42 | -0.34 | 0.29 | 0.09 | 1.653 | 1.730 | 147.29 | 34.0 |
| 8.5 | -0.39 | -0.50 | -0.16 | 0.21 | -0.22 | -0.10 | 5.31 | 5.97 | 5.31 | -0.33 | 0.34 | 0.05 | 1.611 | 1.716 | 147.86 | 33.9 |
| 8.6 | -0.34 | -0.52 | -0.19 | 0.28 | -0.37 | -0.14 | 5.07 | 5.78 | 5.47 | -0.19 | 0.37 | -0.05 | 1.597 | 1.703 | 148.43 | 33.7 |
| 8.7 | -0.28 | -0.56 | -0.38 | 0.25 | -0.50 | -0.10 | 4.96 | 5.73 | 5.34 | -0.10 | 0.18 | -0.16 | 1.573 | 1.698 | 149.73 | 33.8 |
| 8.8 | -0.25 | -0.70 | -0.39 | 0.21 | -0.34 | -0.01 | 4.93 | 5.67 | 5.21 | -0.02 | 0.01 | -0.19 | 1.556 | 1.693 | 151.03 | 33.8 |
| 8.9 | -0.33 | -0.82 | -0.40 | 0.12 | -0.26 | 0.06 | 4.95 | 5.60 | 5.18 | -0.05 | 0.11 | -0.19 | 1.541 | 1.700 | 153.38 | 34.0 |
| 9.0 | -0.48 | -1.09 | -0.50 | 0.15 | -0.30 | 0.12 | 4.80 | 5.51 | 5.21 | -0.07 | 0.10 | -0.17 | 1.505 | 1.719 | 156.82 | 34.7 |
| 9.1 | -0.44 | -1.30 | -0.70 | 0.17 | -0.32 | 0.17 | 4.65 | 5.11 | 5.08 | -0.05 | 0.11 | -0.10 | 1.449 | 1.707 | 157.44 | 34.9 |
| 9.2 | -0.50 | -1.14 | -0.73 | 0.19 | -0.38 | 0.16 | 4.67 | 4.81 | 4.93 | 0.00 | 0.02 | 0.00 | 1.428 | 1.682 | 156.84 | 34.6 |
| 9.3 | -0.63 | -1.07 | -0.82 | 0.13 | -0.29 | 0.04 | 4.50 | 4.78 | 4.84 | 0.06 | -0.04 | 0.01 | 1.404 | 1.676 | 157.99 | 34.6 |
| 9.4 | -0.61 | -1.13 | -0.87 | 0.05 | -0.25 | 0.04 | 4.40 | 4.67 | 4.70 | 0.04 | -0.01 | -0.09 | 1.379 | 1.665 | 158.60 | 34.6 |
| 9.5 | -0.66 | -1.10 | -0.90 | 0.04 | -0.28 | 0.11 | 4.31 | 4.58 | 4.60 | -0.02 | 0.00 | -0.09 | 1.360 | 1.654 | 159.28 | 34.5 |
| 9.6 | -0.68 | -1.19 | -0.95 | 0.07 | -0.28 | 0.12 | 4.25 | 4.51 | 4.52 | -0.03 | -0.06 | -0.04 | 1.339 | 1.653 | 160.84 | 34.7 |
| 9.7 | -0.81 | -1.20 | -0.99 | 0.10 | -0.20 | 0.10 | 4.15 | 4.32 | 4.43 | -0.04 | -0.09 | -0.01 | 1.307 | 1.645 | 161.78 | 34.9 |
| 9.8 | -0.83 | -1.13 | -1.07 | 0.13 | -0.14 | 0.07 | 3.93 | 4.28 | 4.33 | 0.02 | -0.02 | -0.02 | 1.282 | 1.630 | 161.88 | 34.8 |
| 9.9 | -0.74 | -1.20 | -1.08 | 0.07 | -0.20 | 0.06 | 3.78 | 4.27 | 4.20 | 0.05 | 0.05 | -0.04 | 1.265 | 1.614 | 161.99 | 34.5 |
| 10.0 | -0.66 | -1.28 | -1.15 | 0.07 | -0.26 | 0.09 | 3.76 | 4.18 | 4.18 | 0.01 | 0.00 | -0.05 | 1.253 | 1.613 | 163.48 | 34.7 |
| 10.1 | -0.65 | -1.35 | -1.26 | 0.13 | -0.25 | 0.09 | 3.76 | 4.11 | 3.99 | 0.04 | -0.04 | -0.04 | 1.228 | 1.611 | 164.96 | 35.0 |
| 10.2 | -0.72 | -1.49 | -1.23 | 0.06 | -0.25 | 0.11 | 3.77 | 3.97 | 3.85 | 0.16 | -0.05 | -0.04 | 1.201 | 1.608 | 166.28 | 35.4 |
| 10.3 | -0.81 | -1.51 | -1.23 | -0.09 | -0.26 | 0.11 | 3.70 | 3.75 | 3.77 | 0.09 | -0.10 | -0.01 | 1.171 | 1.598 | 166.77 | 35.6 |
| 10.4 | -0.89 | -1.47 | -1.25 | -0.02 | -0.21 | 0.11 | 3.56 | 3.60 | 3.66 | -0.03 | -0.14 | 0.00 | 1.139 | 1.582 | 166.72 | 35.7 |
| 10.5 | -0.84 | -1.39 | -1.23 | 0.04 | -0.19 | 0.10 | 3.41 | 3.52 | 3.59 | 0.02 | -0.14 | 0.02 | 1.126 | 1.556 | 165.63 | 35.2 |
| 10.6 | -0.78 | -1.45 | -1.28 | 0.00 | -0.15 | 0.08 | 3.35 | 3.50 | 3.52 | 0.06 | -0.17 | 0.02 | 1.113 | 1.553 | 166.80 | 35.3 |
| 10.7 | -0.75 | -1.50 | -1.27 | -0.03 | -0.09 | 0.05 | 3.38 | 3.31 | 3.42 | 0.05 | -0.16 | 0.00 | 1.095 | 1.540 | 166.99 | 35.3 |
| 10.8 | -0.87 | -1.40 | -1.35 | -0.07 | -0.05 | 0.07 | 3.38 | 3.22 | 3.37 | 0.04 | -0.10 | -0.02 | 1.078 | 1.540 | 168.60 | 35.6 |
| 10.9 | -0.92 | -1.44 | -1.40 | -0.10 | -0.06 | 0.08 | 3.24 | 3.21 | 3.16 | 0.00 | -0.04 | 0.00 | 1.046 | 1.532 | 169.19 | 36.0 |
| 11.0 | -0.93 | -1.46 | -1.31 | -0.13 | -0.13 | 0.06 | 3.14 | 3.07 | 3.05 | -0.08 | -0.02 | -0.02 | 1.022 | 1.511 | 168.43 | 35.9 |
| 11.1 | -0.92 | -1.45 | -1.29 | -0.04 | -0.16 | 0.10 | 3.04 | 3.01 | 2.99 | -0.16 | -0.08 | -0.03 | 1.007 | 1.496 | 168.27 | 35.8 |
| 11.2 | -0.87 | -1.48 | -1.28 | 0.04 | -0.13 | 0.09 | 2.96 | 2.90 | 2.93 | -0.11 | -0.11 | 0.00 | 0.990 | 1.480 | 168.00 | 35.7 |
| 11.3 | -0.83 | -1.48 | -1.32 | 0.04 | -0.11 | 0.11 | 2.98 | 2.81 | 2.87 | -0.08 | -0.13 | -0.02 | 0.980 | 1.474 | 168.77 | 35.8 |
| 11.4 | -0.93 | -1.49 | -1.32 | 0.06 | -0.06 | 0.15 | 2.96 | 2.69 | 2.70 | -0.06 | -0.13 | 0.04 | 0.949 | 1.466 | 169.38 | 36.4 |
| 11.5 | -0.95 | -1.45 | -1.22 | 0.03 | -0.04 | 0.07 | 2.83 | 2.57 | 2.65 | -0.03 | -0.09 | 0.07 | 0.932 | 1.440 | 167.88 | 36.0 |
| 11.6 | -0.92 | -1.40 | -1.25 | 0.03 | -0.07 | 0.06 | 2.77 | 2.49 | 2.63 | -0.06 | -0.06 | 0.02 | 0.921 | 1.428 | 167.92 | 35.9 |
| 11.7 | -0.89 | -1.39 | -1.25 | 0.04 | -0.10 | 0.10 | 2.74 | 2.44 | 2.51 | -0.06 | -0.08 | 0.02 | 0.907 | 1.413 | 167.59 | 35.8 |
| 11.8 | -0.95 | -1.41 | -1.21 | 0.05 | -0.07 | 0.12 | 2.78 | 2.34 | 2.45 | -0.06 | -0.14 | 0.06 | 0.894 | 1.410 | 168.60 | 36.2 |
| 11.9 | -1.06 | -1.35 | -1.18 | 0.07 | -0.02 | 0.10 | 2.64 | 2.21 | 2.40 | -0.03 | -0.11 | 0.11 | 0.866 | 1.395 | 168.30 | 36.5 |
| 12.0 | -1.03 | -1.27 | -1.19 | 0.05 | -0.01 | 0.03 | 2.51 | 2.15 | 2.34 | -0.01 | -0.07 | 0.13 | 0.851 | 1.373 | 166.95 | 36.1 |
| 12.5 | -0.94 | -1.09 | -1.05 | 0.05 | -0.03 | 0.02 | 2.18 | 1.88 | 2.11 | -0.01 | -0.05 | 0.02 | 0.798 | 1.290 | 163.42 | 34.9 |
| 13.0 | -0.87 | -1.00 | -1.02 | 0.07 | -0.01 | 0.03 | 1.92 | 1.71 | 1.82 | -0.05 | -0.08 | 0.05 | 0.740 | 1.228 | 161.75 | 34.8 |
| 13.5 | -0.75 | -0.77 | -0.90 | 0.07 | 0.03 | 0.03 | 1.73 | 1.49 | 1.64 | -0.01 | -0.06 | 0.00 | 0.707 | 1.144 | 156.57 | 33.0 |
| 14.0 | -0.73 | -0.70 | -0.80 | 0.02 | -0.04 | 0.02 | 1.51 | 1.36 | 1.46 | 0.03 | -0.01 | 0.00 | 0.663 | 1.087 | 154.31 | 32.9 |
| 14.5 | -0.63 | -0.63 | -0.67 | 0.03 | 0.00 | 0.00 | 1.32 | 1.24 | 1.25 | 0.01 | -0.01 | 0.04 | 0.625 | 1.017 | 149.40 | 32.0 |
| 15.0 | -0.52 | -0.52 | -0.54 | 0.01 | -0.05 | 0.02 | 1.20 | 1.11 | 1.16 | 0.03 | -0.04 | 0.00 | 0.609 | 0.947 | 143.95 | 30.2 |
| 15.5 | -0.41 | -0.42 | -0.48 | -0.01 | -0.03 | 0.03 | 1.11 | 1.06 | 1.09 | 0.02 | -0.03 | 0.02 | 0.605 | 0.895 | 140.65 | 28.4 |
| 16.0 | -0.35 | -0.34 | -0.39 | -0.01 | -0.02 | 0.02 | 1.03 | 0.96 | 0.94 | 0.01 | -0.03 | 0.02 | 0.584 | 0.838 | 135.88 | 27.3 |
| 16.5 | -0.26 | -0.27 | -0.32 | -0.01 | -0.03 | 0.03 | 0.99 | 0.96 | 0.89 | 0.01 | -0.04 | 0.04 | 0.593 | 0.798 | 133.45 | 25.4 |
| 17.0 | -0.23 | -0.24 | -0.26 | 0.01 | 0.01 | 0.01 | 0.93 | 0.86 | 0.85 | 0.01 | -0.03 | 0.04 | 0.580 | 0.761 | 131.16 | 24.6 |
| 17.5 | -0.19 | -0.21 | -0.21 | 0.00 | 0.00 | 0.00 | 0.88 | 0.80 | 0.78 | 0.02 | -0.03 | 0.03 | 0.567 | 0.723 | 128.18 | 23.9 |
| 18.0 | -0.15 | -0.15 | -0.13 | 0.01 | -0.01 | -0.01 | 0.83 | 0.76 | 0.75 | 0.00 | -0.02 | 0.02 | 0.568 | 0.685 | 125.02 | 22.4 |
| 18.5 | -0.09 | -0.11 | -0.11 | 0.01 | 0.00 | -0.01 | 0.78 | 0.73 | 0.72 | 0.00 | -0.03 | 0.01 | 0.569 | 0.653 | 122.40 | 21.2 |
| 19.0 | -0.10 | -0.08 | -0.06 | 0.01 | 0.00 | -0.01 | 0.72 | 0.69 | 0.68 | 0.01 | -0.02 | 0.01 | 0.557 | 0.624 | 120.15 | 20.8 |
| 19.5 | -0.07 | -0.03 | -0.04 | 0.00 | 0.00 | -0.01 | 0.67 | 0.64 | 0.64 | 0.01 | -0.02 | 0.01 | 0.548 | 0.591 | 116.86 | 20.1 |
| 20.0 | -0.02 | -0.01 | 0.02 | -0.01 | 0.00 | -0.01 | 0.63 | 0.60 | 0.61 | 0.02 | -0.01 | 0.00 | 0.553 | 0.555 | 112.48 | 18.7 |
| 20.5 | 0.01 | 0.01 | 0.04 | 0.00 | -0.01 | -0.01 | 0.58 | 0.56 | 0.58 | 0.00 | -0.02 | 0.00 | 0.545 | 0.526 | 109.22 | 18.1 |
| 21.0 | 0.04 | 0.06 | 0.05 | 0.00 | 0.00 | -0.01 | 0.56 | 0.53 | 0.55 | 0.01 | -0.02 | 0.01 | 0.547 | 0.499 | 106.23 | 17.2 |
| 21.5 | 0.07 | 0.06 | 0.09 | 0.01 | 0.00 | 0.00 | 0.50 | 0.51 | 0.53 | 0.00 | -0.01 | 0.01 | 0.545 | 0.472 | 102.93 | 16.5 |
| 22.0 | 0.10 | 0.10 | 0.10 | -0.01 | 0.00 | 0.00 | 0.50 | 0.48 | 0.51 | 0.00 | -0.01 | 0.01 | 0.551 | 0.450 | 100.40 | 15.5 |
| 22.5 | 0.12 | 0.11 | 0.11 | 0.01 | 0.00 | 0.00 | 0.47 | 0.46 | 0.48 | 0.01 | -0.01 | 0.01 | 0.547 | 0.432 | 98.44 | 15.2 |

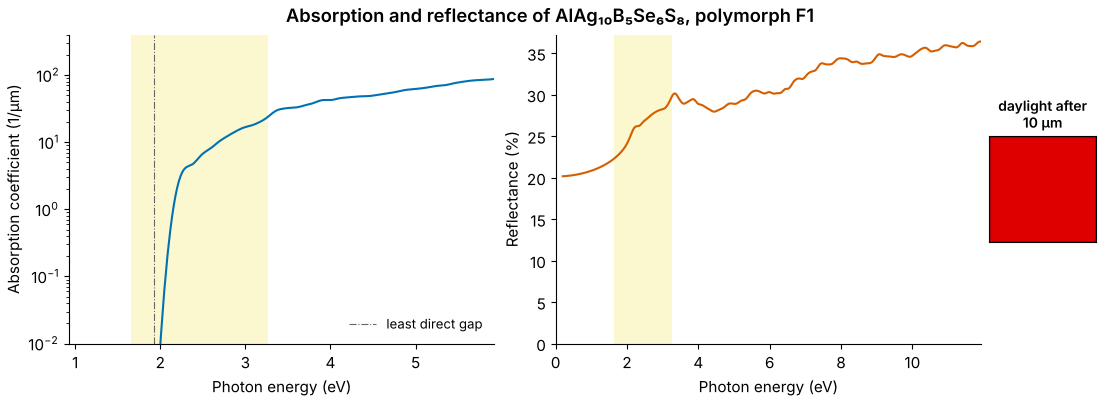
The absorption coefficient of the mean permittivity (left), and the reflectance face on as a mean over polarisations, smoothed by 0.05 eV (middle), moved up by 0.56 eV to HSE06's gap. Yellow marks the visible range. The square is the colour of daylight after 10 µm of the crystal, with no loss to reflection.

Daylight that has passed 10 µm of the crystal has the CIELAB coordinates L* 43, a* 83, b* 74, which is red. With no shift it has L* 0, a* 0, b* 0, which is black. Daylight and the eye are the CIE's standards, D65 and the observer of 1931.

These are the most prominent peaks of the mean ε₂ between bands below 12 eV, after smoothing by 0.1 eV. The shares are those of the transitions within 0.25 eV of each, by the shells on which they start and end.

| Energy (eV) | ε₂ | Largest shares |
| --- | --- | --- |
| 6.72 | 7.33 | Ag d → B p 11% and Ag d → Se p 10% |

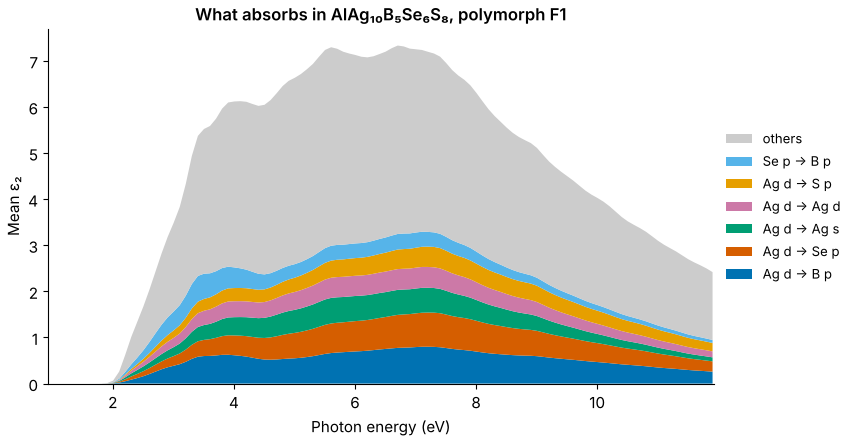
The mean ε₂, moved up by 0.56 eV to HSE06's gap, smoothed by 0.1 eV and split by the shells on which its transitions start and end. The shares are those at the coarser mesh's points, by the states' weights in the atoms' spheres.

#### Energy loss and films

A fast electron loses energy in proportion to −Im(1/ε), which peaks at a plasmon, where ε₁ passes through zero. A peak at which ε₁ stays far from zero comes from transitions between bands, and the main plasmon can lie above the range shown. Local fields, which are left out, move such peaks, and transitions above 30 eV count here only by their static part. The curve is highest near the end of its range, and isn't reliable there, since local fields can damp such a rise strongly and the calculated bands are running out.

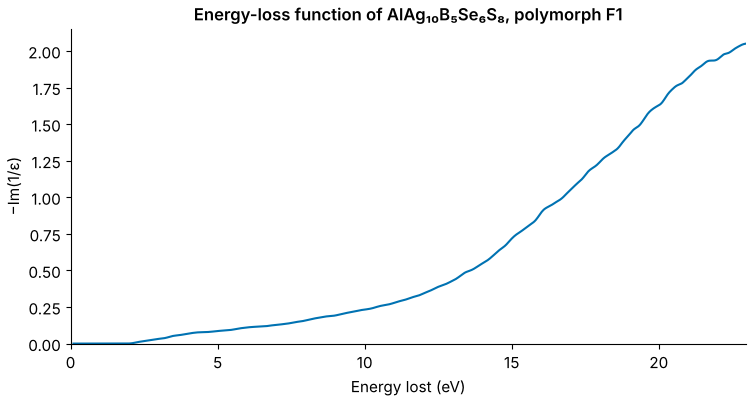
The loss function of the mean permittivity, as fast electrons would see it at small angles, moved up by 0.56 eV to HSE06's gap, smoothed by 0.1 eV.

A free-standing film of thickness d passes the share |(1 − r²) e^(iδ) / (1 − r² e^(2iδ))|² of the light, with r = (√ε − 1)/(√ε + 1) and δ = 2π √ε d/λ. The table gives it in %, for the mean permittivity.

| Wavelength (nm) | 50 nm | 200 nm | 1000 nm |
| --- | --- | --- | --- |
| 193 | 0.5 | 0.0 | 0.0 |
| 248 | 2.8 | 0.0 | 0.0 |
| 355 | 12.1 | 0.1 | 0.0 |
| 405 | 24.0 | 1.6 | 0.0 |
| 486 | 30.2 | 10.9 | 0.0 |
| 589 | 35.4 | 85.9 | 39.6 |
| 656 | 39.5 | 55.9 | 56.9 |
| 1064 | 59.0 | 99.7 | 92.9 |
| 1550 | 74.4 | 52.5 | 44.5 |
| 2500 | 88.0 | 45.3 | 86.6 |

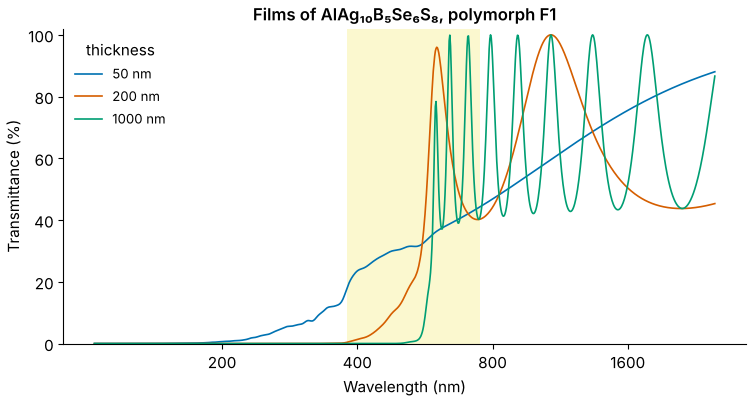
The transmittance of free-standing films of fine grains, with their interference fringes, moved up by 0.56 eV to HSE06's gap. Yellow marks the visible range.

#### Refractive index

Under the gap the principal indices are the roots of the tensor's eigenvalues, and the birefringence is the greatest less the least. The lattice's part, which lowers the index in the infrared, is left out.

| Wavelength (nm) | Least | Middle | Greatest | Mean | Birefringence |
| --- | --- | --- | --- | --- | --- |
| 1064 | 2.616 | 2.697 | 2.786 | 2.700 | 0.171 |
| 1550 | 2.581 | 2.658 | 2.742 | 2.660 | 0.161 |
| 2500 | 2.563 | 2.638 | 2.719 | 2.640 | 0.156 |
| 5000 | 2.555 | 2.629 | 2.709 | 2.631 | 0.154 |

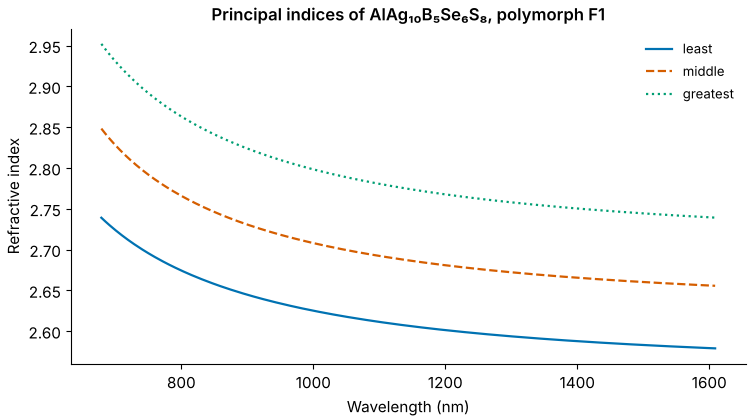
The three principal refractive indices where the crystal doesn't absorb by direct transitions, moved up by 0.56 eV to HSE06's gap. The lattice's part is left out.

Up to 1.44 eV the mean permittivity fits Sellmeier's form n² = 4.0523 + 2.8609 λ²/(λ² − 0.13286), with λ in µm, and misses by 2.3e-04 as a root mean square. From it come the group index, n − λ dn/dλ, and the dispersion of the group velocity, λ³/(2πc²) d²n/dλ². The lattice's part, which turns the dispersion negative in the infrared, is left out.

| Wavelength (nm) | Index | Group index | Dispersion (fs²/mm) |
| --- | --- | --- | --- |
| 1064 | 2.701 | 2.860 | 1044 |
| 1550 | 2.661 | 2.728 | 587 |
| 2500 | 2.641 | 2.665 | 328 |

#### Excitons

The gap is indirect, so this is the exciton between the two band edges, and not the one that light makes directly. The band structure's run gave the edges' curvatures along x, y and z, as inverse masses in units of the free electron's: 0.808, 0.819, 0.892 for holes and 3.475, 3.202, 3.286 for electrons. Their means are 0.840 and 3.321, so the reduced mass is μ = 1/(0.840 + 3.321) = 0.240. With the electronic permittivity ε = 6.91, the hydrogen model binds an exciton by 13.606 eV × μ/ε² = 68 meV, at a radius of 0.529 Å × ε/μ = 15.2 Å. The model leaves out the masses' anisotropy, and the lattice's own screening, which would lower the binding. kT at 300 K is 25.9 meV.

#### As a solar absorber

A film of thickness d with a mirror behind it absorbs the share 1 − exp(−2αd) of each energy in the standard spectrum AM1.5G (ASTM G173, 1000 W/m²), which gives its short-circuit current J. Its dark current is taken as the emission of a perfect absorber with its gap of 1.7691 eV, without spin–orbit coupling, at 300 K: J₀ = 2πq (kT)³ (x² + 2x + 2) exp(−x)/(h³c²) = 2.52e-24 mA/cm², with q the electron's charge and x the gap over kT. So a weak edge lowers the current, and isn't allowed to raise the open-circuit voltage, V = kT ln(J/J₀ + 1)/q. The efficiency is the greatest power on the diode's curve, J × V × the fill factor, over the sunlight's. All the sunlight above the gap would give 20.5 mA/cm² and 27.7%, which is Shockley and Queisser's limit. Defects, reflection and transport are left out.

| Thickness (nm) | J (mA/cm²) | Share of the light above the gap (%) | V (V) | Fill factor | Efficiency (%) |
| --- | --- | --- | --- | --- | --- |
| 50 | 6.25 | 30 | 1.452 | 0.912 | 8.3 |
| 100 | 8.53 | 42 | 1.460 | 0.912 | 11.4 |
| 200 | 10.38 | 51 | 1.465 | 0.912 | 13.9 |
| 500 | 11.83 | 58 | 1.469 | 0.913 | 15.8 |
| 1000 | 12.46 | 61 | 1.470 | 0.913 | 16.7 |
| 2000 | 12.97 | 63 | 1.471 | 0.913 | 17.4 |
| 5000 | 13.56 | 66 | 1.472 | 0.913 | 18.2 |

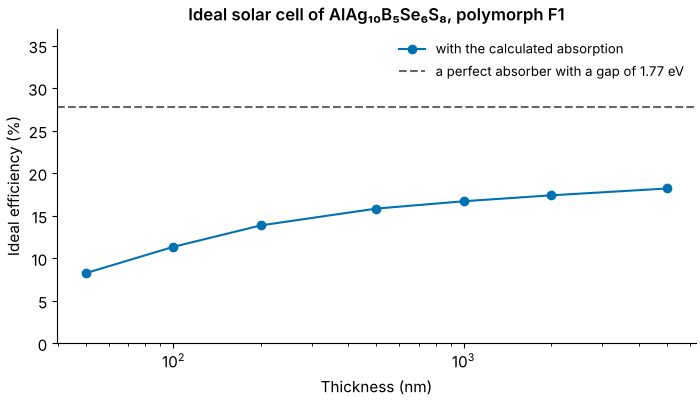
An ideal solar cell's efficiency against the film's thickness, with two passes of the light and a perfect absorber's dark current.

#### Error bars

Each value was found again from the coarser mesh's spectrum, and with the gap raised by its own error bar. Its error bar is the root of the sum of the two changes' squares. That covers the sampling of the Brillouin zone alone. The last column has each value with r²SCAN+rVV10's own gap, and so shows how much it hangs on the functional. Neither covers excitons, local fields or the lattice's motion.

|  | Finer mesh | Coarser mesh | Gap raised by its error bar | ± | With no shift |
| --- | --- | --- | --- | --- | --- |
| Mean electronic permittivity after the shift | 6.913 | 6.868 | 6.911 | 0.045 | 7.614 |
| Least principal permittivity | 6.517 | 6.482 | 6.515 | 0.034 | 7.144 |
| Greatest principal permittivity | 7.324 | 7.271 | 7.321 | 0.052 | 8.107 |
| Mean index at 1064 nm | 2.6997 | 2.6889 | 2.6992 | 0.0108 | 2.8813 |
| Birefringence at 1064 nm without local fields | 0.1705 | 0.1665 | 0.1704 | 0.0040 | 0.2097 |
| Energy at which absorption first reaches 1 per µm (eV) | 2.151 | 2.246 | 2.153 | 0.095 | 1.613 |
| Absorption 0.5 eV above the least direct gap (1/µm) | 5.37 | 5.01 | 5.38 | 0.36 | 4.07 |
| Absorption 1 eV above the least direct gap (1/µm) | 15.43 | 15.80 | 15.44 | 0.38 | 12.33 |
| Ideal solar efficiency of a 500 nm film (%) | 15.85 | 13.56 | 15.81 | 2.29 | 21.37 |
| Ideal solar efficiency of a 2 µm film (%) | 17.41 | 15.02 | 17.37 | 2.39 | 23.32 |
| Solar limit of a perfect absorber with the same gap (%) | 27.75 | 27.75 | 27.71 | 0.04 | 33.28 |
| Reflectance at 589 nm (%) | 25.11 | 24.38 | 25.08 | 0.73 | 28.03 |

The error bar of HSE06's gaps is the 0.0020 eV between its two meshes, and covers the mesh alone.

#### Limits

The least gap is 0.16 eV under the least direct one, and absorption between the two, which needs a phonon, is left out.

The shift rests on HSE06. Another hybrid can give another gap, which the error bars don't cover.

Local fields differ between the axes, so they can change the birefringence by far more than its error bar here. A self-consistent response to a field includes them, and this spectrum doesn't.

Gaussians at a few k-points give the absorption just above the edge as separate bumps, and what they spill under the least direct gap is cut from ε₂ but kept in ε₁. So the onset and any thin film's efficiency are rough.



Further known sources of error: the limited number of empty bands.

## Carrier masses, polarons and mobility of AlAg10B5Se6S8 (F1)

The bands are VASP's, in r²SCAN, with a Hubbard U where the polymorph has one.

The values are those of one ordering, F1-1, which stands for 94% of the polymorph at 300 K. The other orderings are left out, and so is the scattering by disorder.

### The bands

The cell, in Å, is the one relaxed in r²SCAN+rVV10, with 30 atoms. Tensors below are in its Cartesian frame, directions in square brackets are the nearest short multiples of its vectors, within 8°, and k-points are fractions of its reciprocal vectors.

```
    7.4527    -0.0004     0.0287
    1.8937     8.0390    -0.0013
    1.5132     3.7510     9.8828
```

The density was found in r²SCAN without spin–orbit coupling, in VASP, with plane waves to 500 eV on a 4×4×3 mesh. rVV10, which serves the forces, is left out.

VASP printed these iterations, with the energy, its change and the residuals:

```
       N       E                     dE             d eps       ncg     rms          rms(c)
DAV:   1    -0.395465233478E+03   -0.39547E+03   -0.84613E+00 13432   0.158E+01    0.399E+00
DAV:   2    -0.395244392911E+03    0.22084E+00   -0.94990E-01 13528   0.985E+00    0.248E+00
DAV:   3    -0.395258564688E+03   -0.14172E-01   -0.27672E-01 14168   0.198E+00    0.136E+00
DAV:   4    -0.395259546105E+03   -0.98142E-03   -0.67681E-02 13464   0.265E+00    0.627E-01
DAV:   5    -0.395257736724E+03    0.18094E-02   -0.18916E-02 13104   0.143E+00    0.945E-02
DAV:   6    -0.395257766168E+03   -0.29443E-04   -0.17980E-03 13992   0.297E-01    0.748E-02
DAV:   7    -0.395257771220E+03   -0.50525E-05   -0.10542E-04  6736   0.728E-02    0.285E-02
DAV:   8    -0.395257780154E+03   -0.89336E-05   -0.70596E-05  5616   0.686E-02    0.125E-02
DAV:   9    -0.395257788147E+03   -0.79934E-05   -0.52872E-05  5616   0.528E-02    0.544E-03
DAV:  10    -0.395257791234E+03   -0.30866E-05   -0.34286E-05  5616   0.474E-02
   1 F= -.39525779E+03 E0= -.39525779E+03  d E =-.206944E-12
```

Transport needs the bands' slopes within a few kT of each edge, which a uniform mesh smooths over where a valley is narrow. So the levels were found on a 6×6×4 mesh, and its spacing was then halved, up to three times, wherever a band bends sharply near an edge. That gave 155 distinct k-points, 76 of them on the uniform mesh. 9 valence and 4 conduction bands come within 1.2 eV of the edges, and BoltzTraP2 fitted each by a Fourier series that reaches 167 Å in real space.

These are the levels in eV that VASP returned at those k-points, beginning with the nearest to either edge. V1 is the highest valence level and C1 the lowest conduction level.

| k | V3 | V2 | V1 | C1 | C2 | C3 |
| --- | --- | --- | --- | --- | --- | --- |
| (0, 0, 0.5) | 3.6839 | 3.7869 | 4.1458 | 5.7773 | 6.0548 | 6.3667 |
| (0, 0, 0) | 3.6952 | 3.7822 | 3.9893 | 5.3927 | 6.0740 | 6.4509 |
| (0, 0.042, 0) | 3.6932 | 3.7746 | 3.9880 | 5.4073 | 6.0722 | 6.4454 |
| (0.083, 0, 0.5) | 3.6765 | 3.8052 | 4.1309 | 5.7889 | 6.0566 | 6.3921 |
| (0, 0.083, 0.5) | 3.6783 | 3.7862 | 4.1289 | 5.8040 | 6.0304 | 6.3833 |
| (0.042, 0, 0) | 3.6939 | 3.7823 | 3.9829 | 5.4096 | 6.0733 | 6.4485 |
| (0, 0.083, −0.375) | 3.6713 | 3.7794 | 4.1263 | 5.7769 | 6.0653 | 6.3142 |
| (0, 0, 0.062) | 3.6948 | 3.7783 | 3.9967 | 5.4123 | 6.0629 | 6.4443 |
| (0, 0, 0.375) | 3.6804 | 3.7798 | 4.1251 | 5.7490 | 6.0260 | 6.3098 |
| (0, 0.042, 0.062) | 3.6884 | 3.7868 | 3.9856 | 5.4153 | 6.0710 | 6.4374 |
| (0.042, 0.042, 0) | 3.6921 | 3.7817 | 3.9776 | 5.4169 | 6.0775 | 6.4506 |
| (0.083, 0.083, 0.5) | 3.6673 | 3.7807 | 4.1206 | 5.8093 | 6.0309 | 6.4033 |
| (0.083, 0.083, −0.375) | 3.6876 | 3.7760 | 4.1137 | 5.7686 | 6.0696 | 6.3492 |
| (0.042, 0.042, 0.062) | 3.6886 | 3.7859 | 3.9756 | 5.4260 | 6.0691 | 6.4440 |
| (0.083, 0, 0.375) | 3.6625 | 3.7866 | 4.1120 | 5.7816 | 6.0172 | 6.3256 |
| (0.083, −0.083, 0.375) | 3.6572 | 3.8095 | 4.1107 | 5.8121 | 6.0628 | 6.3347 |
| (0.083, −0.083, 0.5) | 3.6726 | 3.8289 | 4.1092 | 5.8221 | 6.0430 | 6.3908 |
| (0.042, 0, 0.062) | 3.6945 | 3.7710 | 3.9910 | 5.4299 | 6.0557 | 6.4442 |
| (0.083, 0, −0.375) | 3.6933 | 3.8027 | 4.1063 | 5.7530 | 6.0474 | 6.3238 |
| (0.167, 0, 0.5) | 3.6835 | 3.8185 | 4.0941 | 5.8199 | 6.0578 | 6.4442 |
| (0, 0.083, 0.375) | 3.6706 | 3.7861 | 4.0914 | 5.7658 | 5.9888 | 6.3267 |
| (0, 0.083, 0) | 3.6840 | 3.7578 | 3.9834 | 5.4495 | 6.0685 | 6.4331 |
| (0, 0.083, −0.25) | 3.6690 | 3.7517 | 4.0879 | 5.6961 | 6.0257 | 6.3189 |
| (0, 0.167, 0.5) | 3.6606 | 3.7824 | 4.0854 | 5.8728 | 5.9906 | 6.3891 |
| (0.167, 0.083, 0.5) | 3.6633 | 3.7914 | 4.0852 | 5.8307 | 6.0411 | 6.4604 |
| (0.083, 0.167, 0.5) | 3.6445 | 3.7584 | 4.0850 | 5.8726 | 5.9965 | 6.4119 |
| (0.083, 0.083, 0.375) | 3.6549 | 3.7739 | 4.0813 | 5.7952 | 5.9795 | 6.3382 |
| (0.083, 0, 0) | 3.6911 | 3.7828 | 3.9650 | 5.4576 | 6.0716 | 6.4429 |
| (0.167, 0.083, −0.375) | 3.6734 | 3.8060 | 4.0798 | 5.7948 | 6.0706 | 6.4008 |
| (0.167, −0.083, 0.5) | 3.6812 | 3.8479 | 4.0780 | 5.8584 | 6.0575 | 6.4062 |
| (0.167, −0.083, 0.375) | 3.6689 | 3.8174 | 4.0759 | 5.8550 | 6.0633 | 6.4207 |
| (0, 0, 0.25) | 3.6822 | 3.7668 | 4.0738 | 5.6300 | 5.9930 | 6.3543 |
| (0, 0, 0.125) | 3.6926 | 3.7702 | 4.0167 | 5.4668 | 6.0363 | 6.4240 |
| (0.167, 0, −0.375) | 3.6910 | 3.8299 | 4.0707 | 5.7954 | 6.0652 | 6.3451 |
| (0.167, 0, 0.375) | 3.6755 | 3.7867 | 4.0696 | 5.8241 | 6.0286 | 6.3893 |
| (0.083, 0.083, −0.25) | 3.6980 | 3.7570 | 4.0683 | 5.6925 | 6.0555 | 6.3272 |
| (0, 0.167, −0.25) | 3.6406 | 3.7604 | 4.0663 | 5.7967 | 6.0889 | 6.3006 |
| (0.167, 0.167, −0.375) | 3.6374 | 3.7812 | 4.0647 | 5.8374 | 6.0634 | 6.4938 |
| (0, 0.083, 0.125) | 3.6724 | 3.7964 | 3.9766 | 5.4785 | 6.0630 | 6.4104 |
| (0.083, 0, 0.25) | 3.6715 | 3.7556 | 4.0583 | 5.6821 | 5.9753 | 6.3635 |
| (0.167, 0.167, 0.5) | 3.6246 | 3.7708 | 4.0568 | 5.8850 | 6.0247 | 6.4592 |
| (0.083, 0.083, 0) | 3.6844 | 3.7771 | 3.9492 | 5.4842 | 6.0873 | 6.4488 |
| (0.083, 0, −0.25) | 3.6958 | 3.7944 | 4.0521 | 5.6528 | 6.0278 | 6.3438 |
| (0.25, 0, 0.5) | 3.6941 | 3.8081 | 4.0490 | 5.8592 | 6.0597 | 6.4775 |
| (0.167, −0.167, 0.5) | 3.6673 | 3.8664 | 4.0421 | 5.9223 | 6.0512 | 6.3797 |
| (0.167, 0.083, 0.375) | 3.6643 | 3.7668 | 4.0387 | 5.8418 | 6.0015 | 6.3782 |
| (0.25, 0.083, −0.375) | 3.6621 | 3.8147 | 4.0381 | 5.8468 | 6.0656 | 6.4386 |
| (0.25, 0.083, 0.5) | 3.6765 | 3.7861 | 4.0357 | 5.8621 | 6.0493 | 6.5211 |
| (0.25, 0, −0.375) | 3.6818 | 3.8295 | 4.0331 | 5.8520 | 6.0743 | 6.3739 |
| (0, 0.083, −0.125) | 3.6939 | 3.7195 | 4.0320 | 5.5518 | 6.0248 | 6.4002 |
| (0.083, 0.167, 0.375) | 3.6311 | 3.7681 | 4.0314 | 5.8296 | 5.9918 | 6.3481 |
| (0.167, 0.25, −0.375) | 3.5979 | 3.7561 | 4.0306 | 5.9109 | 6.0581 | 6.5626 |
| (0.167, −0.167, 0.25) | 3.6343 | 3.7943 | 4.0293 | 5.9133 | 6.0856 | 6.4025 |
| (0, 0.083, 0.25) | 3.6663 | 3.7937 | 4.0287 | 5.6212 | 6.0064 | 6.3646 |
| (0.25, 0.167, −0.375) | 3.6214 | 3.7958 | 4.0281 | 5.8736 | 6.0630 | 6.5299 |
| (0.167, 0.167, −0.25) | 3.6567 | 3.7734 | 4.0243 | 5.7959 | 6.1014 | 6.3829 |
| (0.083, 0.083, 0.125) | 3.6794 | 3.7881 | 3.9436 | 5.5171 | 6.0592 | 6.4294 |
| (0.083, 0, −0.125) | 3.6907 | 3.7950 | 3.9935 | 5.5173 | 6.0610 | 6.4050 |
| (0.167, 0.25, 0.5) | 3.5803 | 3.7548 | 4.0191 | 5.9402 | 6.0444 | 6.4567 |
| (0.083, −0.083, 0.125) | 3.6600 | 3.7386 | 4.0179 | 5.6263 | 6.0034 | 6.4009 |
| (0, 0.167, −0.125) | 3.6325 | 3.7321 | 4.0162 | 5.7008 | 6.0528 | 6.3563 |
| (0.333, −0.167, 0.5) | 3.6665 | 3.7942 | 4.0145 | 5.9412 | 6.1272 | 6.4414 |
| (0.25, 0.167, 0.5) | 3.6349 | 3.7704 | 4.0133 | 5.9063 | 6.0479 | 6.5287 |
| (0.167, 0, −0.25) | 3.6873 | 3.8253 | 4.0119 | 5.7351 | 6.0668 | 6.3228 |
| (0.083, 0.083, 0.25) | 3.6661 | 3.7727 | 4.0097 | 5.6581 | 5.9950 | 6.3773 |
| (0.083, 0, 0.125) | 3.6932 | 3.7488 | 3.9958 | 5.5289 | 6.0179 | 6.4265 |
| (0.167, 0, 0.25) | 3.6771 | 3.7505 | 4.0078 | 5.7716 | 5.9896 | 6.3926 |
| (0.083, −0.167, 0.125) | 3.6105 | 3.7646 | 4.0062 | 5.7778 | 6.0375 | 6.3565 |
| (0.083, 0.083, −0.125) | 3.6943 | 3.7531 | 4.0060 | 5.5700 | 6.0584 | 6.3990 |
| (0.083, −0.083, 0) | 3.6651 | 3.7612 | 3.9704 | 5.5328 | 6.0497 | 6.4194 |
| (0.333, 0, 0.5) | 3.6897 | 3.7885 | 4.0052 | 5.8900 | 6.0742 | 6.4807 |
| (0.25, 0.25, −0.375) | 3.5733 | 3.7729 | 4.0046 | 5.9331 | 6.0699 | 6.6117 |
| (0.167, 0.167, 0.375) | 3.6332 | 3.7639 | 3.9951 | 5.8826 | 6.0149 | 6.3763 |
| (0, 0.333, 0.5) | 3.6616 | 3.7571 | 3.9920 | 5.8856 | 6.1208 | 6.3786 |
| (0.167, −0.333, 0.5) | 3.6550 | 3.8152 | 3.9907 | 5.9349 | 6.1342 | 6.4312 |
| (0.167, 0.333, 0.5) | 3.6060 | 3.7400 | 3.9877 | 5.9455 | 6.1237 | 6.4554 |
| (0.25, 0.25, 0.5) | 3.5769 | 3.7648 | 3.9863 | 5.9693 | 6.0662 | 6.5239 |
| (0.083, −0.083, −0.125) | 3.6701 | 3.8033 | 3.9636 | 5.5536 | 6.0672 | 6.3786 |
| (0.167, 0.5, 0.5) | 3.6503 | 3.7272 | 3.9819 | 5.9308 | 6.1755 | 6.5019 |
| (0.333, −0.333, 0.5) | 3.6524 | 3.7590 | 3.9788 | 5.9848 | 6.2019 | 6.4717 |
| (0.333, −0.167, 0.25) | 3.6319 | 3.7175 | 3.9788 | 5.9695 | 6.1465 | 6.4892 |
| (0.167, −0.333, 0.25) | 3.6457 | 3.7684 | 3.9773 | 6.0298 | 6.2216 | 6.3919 |
| (0, 0.5, 0.5) | 3.6660 | 3.7343 | 3.9743 | 5.8767 | 6.1482 | 6.4675 |
| (0.333, 0.167, 0.5) | 3.6676 | 3.7591 | 3.9694 | 5.9329 | 6.0602 | 6.5736 |
| (0.333, −0.333, 0.25) | 3.6401 | 3.6734 | 3.9691 | 6.0643 | 6.2422 | 6.4596 |
| (0, 0.167, 0.25) | 3.6430 | 3.8047 | 3.9646 | 5.6768 | 6.0446 | 6.3521 |
| (0, 0.333, −0.25) | 3.6435 | 3.7848 | 3.9629 | 5.9955 | 6.1111 | 6.4262 |
| (0.333, 0.167, −0.25) | 3.5952 | 3.8032 | 3.9610 | 5.9348 | 6.0917 | 6.4240 |
| (0, 0.167, 0) | 3.6247 | 3.7459 | 3.9608 | 5.5975 | 6.0682 | 6.4028 |
| (0.5, 0, 0.5) | 3.6765 | 3.7603 | 3.9579 | 5.9050 | 6.1123 | 6.4490 |
| (0.167, 0.333, −0.25) | 3.6281 | 3.7234 | 3.9578 | 5.9731 | 6.1046 | 6.5530 |
| (0, 0.167, 0.125) | 3.6298 | 3.7921 | 3.9273 | 5.5830 | 6.0830 | 6.3856 |
| (0.083, −0.167, 0) | 3.6051 | 3.7682 | 3.9528 | 5.6845 | 6.0504 | 6.3879 |
| (0.5, 0.167, 0.5) | 3.6867 | 3.7474 | 3.9480 | 5.9448 | 6.1213 | 6.5531 |
| (0.167, 0, −0.125) | 3.6826 | 3.8143 | 3.9442 | 5.6493 | 6.0836 | 6.3734 |
| (0.083, 0.167, 0.125) | 3.6405 | 3.7910 | 3.8909 | 5.5945 | 6.0947 | 6.4190 |
| (0.333, 0.5, 0.5) | 3.6037 | 3.7516 | 3.9433 | 6.0160 | 6.2433 | 6.5435 |
| (0.333, 0, −0.25) | 3.6252 | 3.8209 | 3.9407 | 5.8725 | 6.1403 | 6.3553 |
| (0.5, 0.333, −0.25) | 3.6649 | 3.6793 | 3.9400 | 6.0864 | 6.1654 | 6.4833 |
| (0.333, 0.333, −0.25) | 3.5891 | 3.7354 | 3.9399 | 6.0312 | 6.1084 | 6.5944 |
| (0.5, 0.167, −0.25) | 3.6048 | 3.7561 | 3.9396 | 5.9895 | 6.1531 | 6.4249 |
| (0.167, 0, 0.125) | 3.6927 | 3.7458 | 3.9381 | 5.6667 | 6.0179 | 6.4330 |
| (0.083, 0.167, 0) | 3.6454 | 3.7409 | 3.9333 | 5.6014 | 6.0927 | 6.4272 |
| (0.333, 0.333, 0.5) | 3.5369 | 3.7758 | 3.9353 | 6.0440 | 6.1194 | 6.5814 |
| (0, 0.25, 0) | 3.5793 | 3.7600 | 3.9269 | 5.7900 | 6.0839 | 6.3827 |
| (0.167, 0.5, −0.25) | 3.5923 | 3.7289 | 3.9256 | 6.0608 | 6.1474 | 6.4874 |
| (0.167, 0, 0) | 3.6902 | 3.7868 | 3.9069 | 5.6133 | 6.0693 | 6.4324 |
| (0.167, −0.167, 0) | 3.6122 | 3.7597 | 3.9202 | 5.8103 | 6.0519 | 6.4043 |
| (0.167, 0.083, 0) | 3.6925 | 3.7808 | 3.8965 | 5.6183 | 6.1023 | 6.4436 |
| (0.167, −0.083, 0) | 3.6567 | 3.7692 | 3.9194 | 5.6837 | 6.0427 | 6.4211 |
| (0.167, −0.083, −0.125) | 3.6594 | 3.8156 | 3.9168 | 5.6943 | 6.0707 | 6.3618 |
| (0.5, 0.333, 0.5) | 3.6269 | 3.7639 | 3.9153 | 6.0324 | 6.1819 | 6.5406 |
| (0.167, −0.167, −0.25) | 3.6595 | 3.8526 | 3.9112 | 5.8357 | 6.0687 | 6.3131 |
| (0.167, −0.333, 0) | 3.6052 | 3.7479 | 3.9106 | 6.0939 | 6.1358 | 6.4202 |
| (0.083, 0.25, 0) | 3.6063 | 3.7294 | 3.9088 | 5.7695 | 6.1011 | 6.4191 |
| (0.167, 0.5, 0.25) | 3.6751 | 3.7152 | 3.9078 | 6.0054 | 6.2148 | 6.4327 |
| (0, 0.5, 0.25) | 3.6659 | 3.7641 | 3.9063 | 5.9933 | 6.1641 | 6.4108 |
| (0.333, 0.5, 0.25) | 3.6102 | 3.7038 | 3.9059 | 6.0488 | 6.2855 | 6.4735 |
| (0.333, 0, 0.25) | 3.6585 | 3.7512 | 3.9047 | 5.8623 | 6.1077 | 6.5124 |
| (0.167, 0.167, 0.25) | 3.6570 | 3.7658 | 3.9040 | 5.7820 | 6.0612 | 6.3942 |
| (0.5, 0.5, 0.5) | 3.5087 | 3.7803 | 3.9012 | 6.0521 | 6.2839 | 6.4914 |
| (0.167, −0.333, −0.25) | 3.6152 | 3.7672 | 3.9010 | 5.9962 | 6.1152 | 6.3995 |
| (0.167, 0.167, 0) | 3.6559 | 3.7451 | 3.8989 | 5.6953 | 6.1180 | 6.4380 |
| (0.333, 0.5, −0.25) | 3.5173 | 3.7258 | 3.8979 | 6.0952 | 6.1929 | 6.5486 |
| (0.333, −0.333, 0) | 3.5805 | 3.6706 | 3.8970 | 6.1047 | 6.2248 | 6.4833 |
| (0, 0.333, 0) | 3.5890 | 3.7793 | 3.8962 | 5.9737 | 6.1027 | 6.3974 |
| (0.5, 0.5, 0) | 3.4994 | 3.6838 | 3.8962 | 6.1452 | 6.2407 | 6.3989 |
| (0.5, 0, 0.25) | 3.6018 | 3.7715 | 3.8955 | 5.8725 | 6.1861 | 6.4631 |
| (0.5, 0.333, 0) | 3.5268 | 3.6706 | 3.8929 | 6.1279 | 6.2203 | 6.4223 |
| (0.333, 0.333, 0) | 3.5960 | 3.6473 | 3.8912 | 6.0641 | 6.1840 | 6.4389 |
| (0.5, 0.5, 0.25) | 3.5411 | 3.7020 | 3.8902 | 6.0878 | 6.2616 | 6.4558 |
| (0.167, 0.083, 0.125) | 3.7025 | 3.7594 | 3.8891 | 5.6493 | 6.0631 | 6.4325 |
| (0.333, 0.5, 0) | 3.6135 | 3.6684 | 3.8826 | 6.1379 | 6.2146 | 6.4916 |
| (0.333, −0.167, −0.25) | 3.6049 | 3.8098 | 3.8814 | 5.8945 | 6.1809 | 6.4146 |
| (0, 0.25, 0.125) | 3.5888 | 3.7936 | 3.8808 | 5.7446 | 6.0962 | 6.3746 |
| (0.333, −0.333, −0.25) | 3.5575 | 3.7365 | 3.8763 | 6.0255 | 6.2104 | 6.4728 |
| (0.25, 0, 0.125) | 3.6907 | 3.7511 | 3.8744 | 5.7955 | 6.0558 | 6.4536 |
| (0, 0.5, 0) | 3.6278 | 3.7997 | 3.8732 | 6.0527 | 6.2157 | 6.4766 |
| (0, 0.333, 0.25) | 3.6483 | 3.7914 | 3.8720 | 5.8823 | 6.1257 | 6.3411 |
| (0.333, −0.167, 0) | 3.5952 | 3.6975 | 3.8713 | 5.9200 | 6.1836 | 6.4827 |
| (0.167, 0.333, 0) | 3.6107 | 3.7268 | 3.8674 | 5.9513 | 6.1353 | 6.4714 |
| (0.333, 0.167, 0) | 3.6660 | 3.7151 | 3.8619 | 5.9468 | 6.1805 | 6.3910 |
| (0.167, 0.333, 0.25) | 3.6422 | 3.7621 | 3.8579 | 5.9099 | 6.1717 | 6.4046 |
| (0.167, 0.5, 0) | 3.6305 | 3.7624 | 3.8569 | 6.0893 | 6.2188 | 6.4788 |
| (0.083, 0.25, 0.125) | 3.6107 | 3.7794 | 3.8559 | 5.7342 | 6.1114 | 6.4112 |
| (0.333, 0.333, 0.25) | 3.5559 | 3.7346 | 3.8547 | 6.0470 | 6.2158 | 6.4863 |
| (0.5, 0.167, 0) | 3.5983 | 3.7200 | 3.8530 | 5.9624 | 6.2529 | 6.4153 |
| (0.25, 0.083, 0) | 3.7041 | 3.7696 | 3.8520 | 5.7818 | 6.1202 | 6.4264 |
| (0.5, 0.333, 0.25) | 3.5362 | 3.7167 | 3.8454 | 6.0706 | 6.2255 | 6.4870 |
| (0.25, 0, 0) | 3.6982 | 3.7901 | 3.8423 | 5.7725 | 6.0874 | 6.4344 |
| (0.25, 0.083, 0.125) | 3.7042 | 3.7484 | 3.8378 | 5.7991 | 6.0881 | 6.4358 |
| (0.333, 0.167, 0.25) | 3.6129 | 3.7673 | 3.8277 | 5.9413 | 6.1412 | 6.4734 |
| (0.5, 0.167, 0.25) | 3.5829 | 3.7932 | 3.8184 | 5.9162 | 6.2236 | 6.5365 |
| (0.333, 0, 0) | 3.7054 | 3.7818 | 3.8009 | 5.8494 | 6.1602 | 6.4408 |
| (0.5, 0, 0) | 3.6955 | 3.7590 | 3.7959 | 5.8625 | 6.2707 | 6.4597 |

BoltzTraP2 returned 4.1457 eV for the valence band's top and 5.3927 eV for the conduction band's bottom. Their difference is a gap of 1.247 eV, against 1.214 eV in the run that relaxed the cell, which had rVV10 and other settings. A semilocal gap is too narrow, and a hybrid functional widens it by mixing in exact exchange. In separate runs in our DFT code, the dielectric-dependent hybrid of r²SCAN made this state's gap 0.791 eV wider than r²SCAN did, so for transport the two sides were moved that much further apart. That matters only for carriers that heat excites across it, and leaves the masses as they are.

A series can swing between its points, so 36 further k-points beside the edges were calculated and kept out of the fit:

| k | V1 calculated | V1 fitted | C1 calculated | C1 fitted |
| --- | --- | --- | --- | --- |
| (−0.012, −0.007, 0.007) | 3.9888 | 3.9888 | 5.3946 | 5.3946 |
| (−0.009, 0.019, −0.039) | 3.9950 | 3.9949 | 5.4083 | 5.4083 |
| (0.032, −0.047, −0.024) | 3.9840 | 3.9840 | 5.4247 | 5.4246 |
| (0.059, 0.038, −0.102) | 4.0027 | 4.0024 | 5.4867 | 5.4869 |
| (−0.012, −0.007, 0.257) | 4.0786 | 4.0786 | 5.6412 | 5.6411 |
| (−0.009, 0.019, 0.211) | 4.0463 | 4.0463 | 5.5679 | 5.5678 |
| (0.032, −0.047, 0.226) | 4.0744 | 4.0744 | 5.6482 | 5.6483 |
| (0.059, 0.038, 0.148) | 3.9961 | 3.9958 | 5.5089 | 5.5085 |
| (−0.012, −0.007, −0.493) | 4.1453 | 4.1453 | 5.7778 | 5.7777 |
| (−0.009, 0.019, 0.461) | 4.1408 | 4.1408 | 5.7762 | 5.7760 |
| (0.032, −0.047, 0.476) | 4.1381 | 4.1381 | 5.7889 | 5.7883 |
| (0.059, 0.038, 0.398) | 4.1167 | 4.1166 | 5.7805 | 5.7807 |
| (−0.012, 0.159, 0.007) | 3.9619 | 3.9617 | 5.5858 | 5.5858 |
| (−0.009, 0.185, −0.039) | 3.9712 | 3.9721 | 5.6715 | 5.6712 |
| (0.032, 0.12, −0.024) | 3.9769 | 3.9771 | 5.5125 | 5.5128 |
| (0.059, 0.205, −0.102) | 3.9809 | 3.9816 | 5.7371 | 5.7376 |
| (−0.012, 0.159, 0.257) | 3.9741 | 3.9739 | 5.6822 | 5.6820 |
| (−0.009, 0.185, 0.211) | 3.9297 | 3.9319 | 5.6669 | 5.6670 |
| (0.032, 0.12, 0.226) | 3.9851 | 3.9851 | 5.6077 | 5.6086 |
| (0.059, 0.205, 0.148) | 3.8823 | 3.8829 | 5.6485 | 5.6486 |
| (−0.012, 0.159, −0.493) | 4.0891 | 4.0894 | 5.8683 | 5.8694 |
| (−0.009, 0.185, 0.461) | 4.0604 | 4.0597 | 5.8782 | 5.8710 |
| (0.032, 0.12, 0.476) | 4.1089 | 4.1091 | 5.8302 | 5.8321 |
| (0.059, 0.205, 0.398) | 4.0249 | 4.0222 | 5.8526 | 5.8478 |
| (−0.012, 0.159, −0.243) | 4.0668 | 4.0669 | 5.7897 | 5.7888 |
| (−0.009, 0.185, −0.289) | 4.0674 | 4.0671 | 5.8438 | 5.8474 |
| (0.032, 0.12, −0.274) | 4.0888 | 4.0887 | 5.7426 | 5.7426 |
| (0.059, 0.205, −0.352) | 4.0703 | 4.0680 | 5.8628 | 5.8695 |
| (0.155, −0.007, 0.007) | 3.9178 | 3.9176 | 5.5927 | 5.5927 |
| (0.158, 0.019, −0.039) | 3.9179 | 3.9182 | 5.5938 | 5.5936 |
| (0.199, −0.047, −0.024) | 3.8891 | 3.8877 | 5.7047 | 5.7042 |
| (0.226, 0.038, −0.102) | 3.9033 | 3.9058 | 5.7442 | 5.7429 |
| (0.155, −0.007, −0.493) | 4.0994 | 4.0994 | 5.8151 | 5.8150 |
| (0.158, 0.019, 0.461) | 4.0948 | 4.0947 | 5.8195 | 5.8199 |
| (0.199, −0.047, 0.476) | 4.0745 | 4.0746 | 5.8525 | 5.8524 |
| (0.226, 0.038, 0.398) | 4.0282 | 4.0296 | 5.8512 | 5.8532 |

Over all the bands, weighted by how near each level is to its edge, the root mean square miss is 1.0 meV. The series doesn't overshoot the calculated edges.

### Valleys and band edges

A valley is a minimum of a band's distance from the gap. Minima with a barrier of under 15 meV between them count as one valley, which is placed at a point of symmetry if it holds one, and its depth is that of its lowest point. These lie within 0.3 eV of their edge. Copies are those that symmetry makes, less any that are joined in that way, and more copies or bands hold more carriers at the same energy.

| Carriers | k | Depth (eV) | Copies | Bands |
| --- | --- | --- | --- | --- |
| holes | (0, 0, 0.5) | 0.000 | 1 | 1 |
| holes | (0.183, −0.167, −0.389) | 0.271 | 2 | 1 |
| electrons | (0, 0, 0) | 0.000 | 1 | 1 |

The highest valence band is 0.35 eV wide among the calculated points, and the lowest conduction band 0.75 eV.

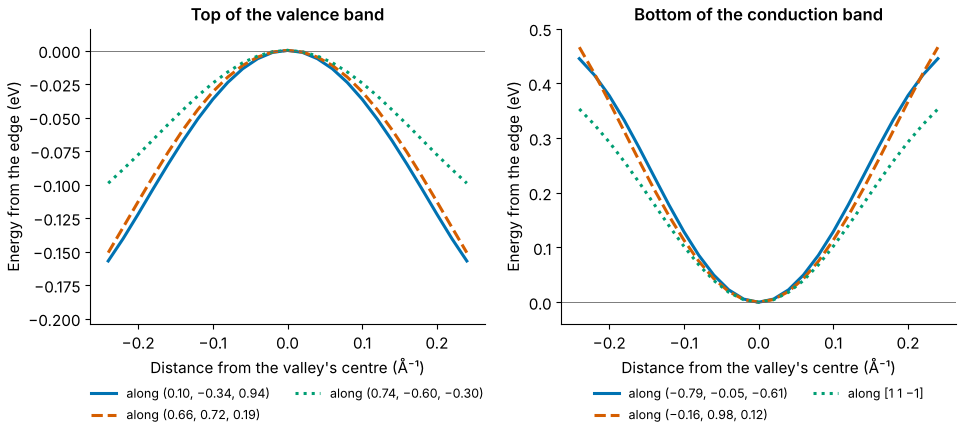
The interpolated bands of AlAg10B5Se6S8 (F1) near each edge, in r²SCAN, along the three principal axes of that side's conductivity. Thick lines are the band at the edge, and thin ones any of the next three that come into view. The two panels have their own scales.

The band at the holes' edge, in eV from that edge, through k = (0, 0, 0.5):

| Distance (Å⁻¹) | Along (0.10, −0.34, 0.94) | Along (0.66, 0.72, 0.19) | Along (0.74, −0.60, −0.30) |
| --- | --- | --- | --- |
| −0.24 | −0.1570 | −0.1508 | −0.0990 |
| −0.22 | −0.1403 | −0.1319 | −0.0886 |
| −0.20 | −0.1221 | −0.1128 | −0.0778 |
| −0.18 | −0.1033 | −0.0940 | −0.0665 |
| −0.16 | −0.0849 | −0.0760 | −0.0552 |
| −0.14 | −0.0673 | −0.0592 | −0.0443 |
| −0.12 | −0.0510 | −0.0440 | −0.0338 |
| −0.10 | −0.0364 | −0.0308 | −0.0243 |
| −0.08 | −0.0238 | −0.0198 | −0.0160 |
| −0.06 | −0.0136 | −0.0111 | −0.0091 |
| −0.04 | −0.0061 | −0.0049 | −0.0041 |
| −0.02 | −0.0014 | −0.0011 | −0.0009 |
| 0.00 | 0.0001 | 0.0001 | 0.0001 |
| 0.02 | −0.0014 | −0.0011 | −0.0009 |
| 0.04 | −0.0061 | −0.0049 | −0.0041 |
| 0.06 | −0.0136 | −0.0111 | −0.0091 |
| 0.08 | −0.0238 | −0.0198 | −0.0160 |
| 0.10 | −0.0364 | −0.0308 | −0.0243 |
| 0.12 | −0.0510 | −0.0440 | −0.0338 |
| 0.14 | −0.0673 | −0.0592 | −0.0443 |
| 0.16 | −0.0849 | −0.0760 | −0.0552 |
| 0.18 | −0.1033 | −0.0940 | −0.0665 |
| 0.20 | −0.1221 | −0.1128 | −0.0778 |
| 0.22 | −0.1403 | −0.1319 | −0.0886 |
| 0.24 | −0.1570 | −0.1508 | −0.0990 |

Its rise is its mean move away from the gap at ±0.04 Å⁻¹, and a parabola has m/mₑ = 3.81 eV Å² × k² over that rise. These masses are the fitted series' at this one point, and the next section's average over all the warm carriers.

| Along | Rise (meV) | Mass (mₑ) |
| --- | --- | --- |
| (0.10, −0.34, 0.94) | 6.20 | 0.98 |
| (0.66, 0.72, 0.19) | 5.00 | 1.2 |
| (0.74, −0.60, −0.30) | 4.20 | 1.5 |

The band at the electrons' edge, in eV from that edge, through k = (0, 0, 0):

| Distance (Å⁻¹) | Along (−0.79, −0.05, −0.61) | Along (−0.16, 0.98, 0.12) | Along [1 1 −1] |
| --- | --- | --- | --- |
| −0.24 | 0.4452 | 0.4661 | 0.3532 |
| −0.22 | 0.4155 | 0.4184 | 0.3248 |
| −0.20 | 0.3778 | 0.3665 | 0.2928 |
| −0.18 | 0.3328 | 0.3126 | 0.2573 |
| −0.16 | 0.2826 | 0.2588 | 0.2191 |
| −0.14 | 0.2300 | 0.2067 | 0.1794 |
| −0.12 | 0.1779 | 0.1579 | 0.1398 |
| −0.10 | 0.1290 | 0.1135 | 0.1022 |
| −0.08 | 0.0857 | 0.0748 | 0.0682 |
| −0.06 | 0.0497 | 0.0431 | 0.0397 |
| −0.04 | 0.0226 | 0.0195 | 0.0181 |
| −0.02 | 0.0057 | 0.0049 | 0.0046 |
| 0.00 | 0.0000 | 0.0000 | 0.0000 |
| 0.02 | 0.0057 | 0.0049 | 0.0046 |
| 0.04 | 0.0226 | 0.0195 | 0.0181 |
| 0.06 | 0.0497 | 0.0431 | 0.0397 |
| 0.08 | 0.0857 | 0.0748 | 0.0682 |
| 0.10 | 0.1290 | 0.1135 | 0.1022 |
| 0.12 | 0.1779 | 0.1579 | 0.1398 |
| 0.14 | 0.2300 | 0.2067 | 0.1794 |
| 0.16 | 0.2826 | 0.2588 | 0.2191 |
| 0.18 | 0.3328 | 0.3126 | 0.2573 |
| 0.20 | 0.3778 | 0.3665 | 0.2928 |
| 0.22 | 0.4155 | 0.4184 | 0.3248 |
| 0.24 | 0.4452 | 0.4661 | 0.3532 |

Its rises and masses are found in the same way.

| Along | Rise (meV) | Mass (mₑ) |
| --- | --- | --- |
| (−0.79, −0.05, −0.61) | 22.60 | 0.27 |
| (−0.16, 0.98, 0.12) | 19.50 | 0.31 |
| [1 1 −1] | 18.10 | 0.34 |

### Effective masses

The mass that counts for conduction averages over every valley and band that the carriers occupy. With one time τ between collisions, σ = ne²τ/m, so the calculated σ/τ and n give the tensor 1/m without any knowledge of τ.

For holes at 300 K, BoltzTraP2 returned these densities and conductivities, with σ/τ in 10¹⁶ S/(m s):

| Fermi level into the band (eV) | Holes per cm³ | xx | xy | xz | yy | yz | zz |
| --- | --- | --- | --- | --- | --- | --- | --- |
| −0.210 | 1.20×10¹⁶ | 0.0202 | 0.0032 | 0.0020 | 0.0220 | −0.0024 | 0.0266 |
| −0.190 | 2.59×10¹⁶ | 0.0438 | 0.0069 | 0.0043 | 0.0477 | −0.0052 | 0.0576 |
| −0.170 | 5.62×10¹⁶ | 0.0949 | 0.0150 | 0.0093 | 0.1033 | −0.0114 | 0.1249 |
| −0.150 | 1.22×10¹⁷ | 0.2056 | 0.0326 | 0.0201 | 0.2239 | −0.0246 | 0.2706 |
| −0.130 | 2.64×10¹⁷ | 0.4451 | 0.0706 | 0.0435 | 0.4847 | −0.0533 | 0.5859 |
| −0.110 | 5.70×10¹⁷ | 0.9621 | 0.1528 | 0.0939 | 1.0476 | −0.1150 | 1.2668 |
| −0.090 | 1.23×10¹⁸ | 2.0727 | 0.3301 | 0.2019 | 2.2573 | −0.2472 | 2.7309 |
| −0.070 | 2.64×10¹⁸ | 4.4346 | 0.7106 | 0.4303 | 4.8308 | −0.5261 | 5.8506 |
| −0.050 | 5.59×10¹⁸ | 9.3544 | 1.5180 | 0.9007 | 10.1963 | −1.0974 | 12.3765 |
| −0.030 | 1.16×10¹⁹ | 19.2000 | 3.1947 | 1.8201 | 20.9522 | −2.2006 | 25.5499 |
| −0.010 | 2.30×10¹⁹ | 37.5784 | 6.5436 | 3.4605 | 41.0899 | −4.1147 | 50.5577 |
| +0.010 | 4.33×10¹⁹ | 68.5368 | 12.8415 | 6.0148 | 75.1573 | −6.8912 | 93.9776 |
| +0.030 | 7.59×10¹⁹ | 114.6920 | 23.7961 | 9.4016 | 126.1540 | −9.8946 | 161.9620 |

Between those rows, the 1.0×10¹⁷ holes per cm³ of a net doping of 10¹⁷ have this σ/τ, in the same unit:

```
    0.1688     0.0268     0.0165
    0.0268     0.1838    -0.0202
    0.0165    -0.0202     0.2222
```

Dividing by ne²/mₑ = 0.2818, also in that unit, gives 1/m in 1/mₑ:

```
    0.599     0.095     0.059
    0.095     0.652    -0.072
    0.059    -0.072     0.789
```

Its principal masses are 1.2 along (0.10, −0.34, 0.93), 1.4 along (0.66, 0.72, 0.19) and 2.0 along (0.74, −0.60, −0.30). The conductivity mass of grains side by side is their harmonic mean, 1.47 mₑ. The Fermi level lies 0.155 eV from the edge, inside the gap, where one parabolic band of free electrons would hold 6.22×10¹⁶ per cm³. The density-of-states mass is therefore (1.00×10¹⁷/6.22×10¹⁶)^(2/3) = 1.37 mₑ.

With four different tenths of the k-points left out of the fit, though never the two at the edges, the conductivity mass is 1.470, 1.471, 1.474 and 1.478. Its largest change, 0.0076 mₑ, is taken as the error from the sampling.

For electrons at 300 K, BoltzTraP2 returned these densities and conductivities, with σ/τ in 10¹⁶ S/(m s):

| Fermi level into the band (eV) | Electrons per cm³ | xx | xy | xz | yy | yz | zz |
| --- | --- | --- | --- | --- | --- | --- | --- |
| −0.148 | 1.46×10¹⁶ | 0.1283 | −0.0007 | 0.0144 | 0.1206 | 0.0024 | 0.1205 |
| −0.128 | 3.17×10¹⁶ | 0.2778 | −0.0015 | 0.0313 | 0.2611 | 0.0053 | 0.2609 |
| −0.108 | 6.84×10¹⁶ | 0.6003 | −0.0032 | 0.0676 | 0.5644 | 0.0114 | 0.5638 |
| −0.088 | 1.47×10¹⁷ | 1.2931 | −0.0068 | 0.1457 | 1.2157 | 0.0245 | 1.2144 |
| −0.068 | 3.16×10¹⁷ | 2.7658 | −0.0144 | 0.3118 | 2.6005 | 0.0523 | 2.5972 |
| −0.048 | 6.66×10¹⁷ | 5.8308 | −0.0301 | 0.6582 | 5.4839 | 0.1104 | 5.4741 |
| −0.028 | 1.37×10¹⁸ | 11.9572 | −0.0605 | 1.3537 | 11.2517 | 0.2270 | 11.2203 |
| −0.008 | 2.70×10¹⁸ | 23.3815 | −0.1143 | 2.6612 | 22.0240 | 0.4463 | 21.9217 |
| +0.012 | 4.97×10¹⁸ | 42.6481 | −0.1980 | 4.8977 | 40.2417 | 0.8241 | 39.9275 |
| +0.032 | 8.46×10¹⁸ | 71.5448 | −0.3092 | 8.3266 | 67.6867 | 1.4150 | 66.8350 |
| +0.052 | 1.33×10¹⁹ | 110.3930 | −0.4311 | 13.0736 | 104.8130 | 2.2659 | 102.8110 |
| +0.072 | 1.95×10¹⁹ | 158.3600 | −0.5340 | 19.1426 | 151.0100 | 3.4207 | 146.8750 |
| +0.092 | 2.72×10¹⁹ | 214.1740 | −0.5737 | 26.4857 | 205.2580 | 4.9175 | 197.5720 |
| +0.112 | 3.61×10¹⁹ | 276.5730 | −0.4830 | 35.0562 | 266.5580 | 6.7902 | 253.3960 |
| +0.132 | 4.65×10¹⁹ | 344.4500 | −0.1683 | 44.8201 | 334.0970 | 9.0749 | 312.9050 |
| +0.152 | 5.83×10¹⁹ | 416.8660 | 0.4830 | 55.7473 | 407.2570 | 11.8006 | 374.6900 |

Between those rows, the 1.0×10¹⁷ electrons per cm³ of a net doping of 10¹⁷ have this σ/τ, in the same unit:

```
    0.8772    -0.0046     0.0988
   -0.0046     0.8247     0.0166
    0.0988     0.0166     0.8239
```

Dividing by ne²/mₑ = 0.2818, also in that unit, gives 1/m in 1/mₑ:

```
    3.113    -0.016     0.351
   -0.016     2.927     0.059
    0.351     0.059     2.924
```

Its principal masses are 0.30 along (0.79, 0.05, 0.61), 0.34 along (−0.16, 0.98, 0.13) and 0.38 along [−1 −1 1]. The conductivity mass of grains side by side is their harmonic mean, 0.335 mₑ. The Fermi level lies 0.098 eV from the edge, inside the gap, where one parabolic band of free electrons would hold 5.58×10¹⁷ per cm³. The density-of-states mass is therefore (1.00×10¹⁷/5.58×10¹⁷)^(2/3) = 0.318 mₑ.

With four different tenths of the k-points left out of the fit, though never the two at the edges, the conductivity mass is 0.3348, 0.3347, 0.3348 and 0.3348. Its largest change, 1.4×10⁻⁴ mₑ, is taken as the error from the sampling. BoltzTraP2's four fits and sums, for both carriers, took 37 s on 4 CPUs (AMD EPYC).

Hotter carriers reach further from the edge, where a band is no longer a parabola and other valleys begin:

| Carriers | T (K) | Lightest | Middle | Heaviest | Conductivity mass | Density-of-states mass |
| --- | --- | --- | --- | --- | --- | --- |
| holes | 300 | 1.22 | 1.39 | 2.00 | 1.47 | 1.37 |
| holes | 600 | 1.65 | 2.10 | 3.50 | 2.19 | 1.73 |
| holes | 900 | 2.31 | 3.25 | 5.63 | 3.27 | 2.04 |
| electrons | 300 | 0.296 | 0.341 | 0.378 | 0.335 | 0.318 |
| electrons | 600 | 0.341 | 0.384 | 0.453 | 0.387 | 0.342 |
| electrons | 900 | 0.440 | 0.472 | 0.612 | 0.498 | 0.392 |

### Polarons

A carrier in a polar crystal polarises the ions round it, and drags that cloud along. The coupling comes from the gap between the electronic permittivity ε∞ and the static one ε₀, which were calculated with the infrared response:

```
    6.962     0.004     0.377
    0.004     7.305    -0.219
    0.377    -0.219     7.498
```

```
   10.853    -0.312     1.243
   -0.312    13.730     0.466
    1.243     0.466    15.060
```

For long waves along x, y and z the longitudinal modes are the zeros of ε(ω), and each contributes a part of 1/ε∞ − 1/ε₀, here divided by three for the mean over the directions. The strongest are:

| Wave along | Energy (meV) | Frequency (THz) | Part of 1/ε∞ − 1/ε₀ |
| --- | --- | --- | --- |
| y | 3.6 | 0.88 | 0.0028 |
| x | 11.6 | 2.80 | 0.0028 |
| y | 2.3 | 0.56 | 0.0025 |
| x | 5.9 | 1.42 | 0.0020 |
| z | 3.0 | 0.72 | 0.0018 |
| z | 3.5 | 0.86 | 0.0018 |
| y | 4.1 | 1.00 | 0.0017 |
| z | 11.3 | 2.74 | 0.0015 |
| z | 14.1 | 3.40 | 0.0013 |
| x | 42.6 | 10.29 | 0.0013 |
| z | 7.0 | 1.69 | 0.0012 |
| x | 16.3 | 3.94 | 0.0012 |
| y | 5.3 | 1.29 | 0.0012 |
| z | 6.4 | 1.55 | 0.0011 |
| z | 2.2 | 0.54 | 0.0011 |
| y | 19.4 | 4.69 | 0.0010 |
| y | 13.8 | 3.34 | 0.0009 |
| z | 5.8 | 1.39 | 0.0009 |
| x | 19.0 | 4.59 | 0.0009 |
| x | 7.0 | 1.69 | 0.0009 |
| y | 50.8 | 12.29 | 0.0008 |
| x | 3.5 | 0.84 | 0.0008 |
| z | 108.2 | 26.17 | 0.0007 |
| z | 8.6 | 2.09 | 0.0007 |
| y | 11.2 | 2.71 | 0.0006 |
| y | 23.7 | 5.72 | 0.0006 |
| z | 42.1 | 10.19 | 0.0005 |
| z | 5.6 | 1.36 | 0.0005 |
| y | 7.0 | 1.69 | 0.0005 |
| z | 4.7 | 1.14 | 0.0005 |

All of them add up to 0.0608. They are replaced by the one phonon that a slow carrier would absorb as often, which is 8.9 meV at 300 K.

For holes, with their conductivity mass at 300 K, Fröhlich's coupling is α = (1/ε∞ − 1/ε₀) √(m Ry/ħω) = 0.0608 × √(1.47 × 13.606/0.0089) = 2.88. Feynman's model ties the carrier by a spring to a second particle that stands for the cloud, and chooses its two frequencies v and w, in units of ω, to make the energy least. At 0 K they are 3.40 and 2.58, which binds the polaron by 26.8 meV. At 300 K the free energy is least for 21.09 and 17.46. The length √(ħ/mω) is 24.1 Å, so the radius is 24.1 × √(3v/(2(v² − w²))) = 11 Å. That spans many atoms, so the continuum applies. The mass rises by a factor of about (v/w)² = 1.46, and Hellwarth and Biaggio's formula gives a mobility of 8.9 cm²/(V s).

For electrons, with their conductivity mass at 300 K, Fröhlich's coupling is α = (1/ε∞ − 1/ε₀) √(m Ry/ħω) = 0.0608 × √(0.335 × 13.606/0.0089) = 1.38. Feynman's model ties the carrier by a spring to a second particle that stands for the cloud, and chooses its two frequencies v and w, in units of ω, to make the energy least. At 0 K they are 3.16 and 2.82, which binds the polaron by 12.5 meV. At 300 K the free energy is least for 19.87 and 18.23. The length √(ħ/mω) is 50.5 Å, so the radius is 50.5 × √(3v/(2(v² − w²))) = 35 Å. That spans many atoms, so the continuum applies. The mass rises by a factor of about (v/w)² = 1.19, and Hellwarth and Biaggio's formula gives a mobility of 99 cm²/(V s).

| Carriers | T (K) | Phonon (meV) | α | v | w | Radius (Å) | Mobility (cm²/(V s)) |
| --- | --- | --- | --- | --- | --- | --- | --- |
| holes | 300 | 8.9 | 2.88 | 21.09 | 17.46 | 11 | 8.9 |
| holes | 600 | 8.9 | 2.88 | 40.63 | 35.64 | 9.7 | 6.8 |
| holes | 900 | 8.9 | 2.89 | 60.36 | 54.30 | 8.7 | 5.7 |
| electrons | 300 | 8.9 | 1.38 | 19.87 | 18.23 | 35 | 99 |
| electrons | 600 | 8.9 | 1.38 | 38.98 | 36.69 | 29 | 71 |
| electrons | 900 | 8.9 | 1.38 | 58.38 | 55.58 | 27 | 59 |

The model takes one round, parabolic band, with its mass at 300 K in every row, and one phonon, and leaves out the short-range pull of the lattice, which can trap a carrier even where the radius is large. Unlike the Boltzmann solver below, it allows for a collision that only deflects a carrier slightly, and doesn't follow hot carriers into other parts of the bands.

### Deformation potentials

A sound wave scatters a carrier by moving its level. So the cell was stretched and sheared by 1% in each of the six ways, which takes 6 distinct runs, and every level was followed on a 3×3×3 mesh, without spin–orbit coupling. The atoms shift with each strain, as they would in a sound wave, by the linear response of the potential PET-MAD, at most 0.054 Å here. Without rVV10 the cell isn't quite at rest, so a strain can lower the energy. A periodic cell has no vacuum to measure from, so levels are measured from the mean electrostatic potential at the atoms' cores. The table has the highest valence and lowest conduction levels on that mesh.

For the unstrained cell VASP printed:

```
       N       E                     dE             d eps       ncg     rms          rms(c)
DAV:   1    -0.395456905423E+03   -0.39546E+03   -0.84115E+00  7224   0.157E+01    0.397E+00
DAV:   2    -0.395241051970E+03    0.21585E+00   -0.93090E-01  7328   0.973E+00    0.247E+00
DAV:   3    -0.395254868324E+03   -0.13816E-01   -0.27123E-01  7728   0.196E+00    0.136E+00
DAV:   4    -0.395255833323E+03   -0.96500E-03   -0.66939E-02  7280   0.262E+00    0.618E-01
DAV:   5    -0.395254022758E+03    0.18106E-02   -0.18848E-02  7056   0.144E+00    0.952E-02
DAV:   6    -0.395254051725E+03   -0.28967E-04   -0.18115E-03  7544   0.303E-01    0.753E-02
DAV:   7    -0.395254056482E+03   -0.47576E-05   -0.10028E-04  3584   0.710E-02    0.292E-02
DAV:   8    -0.395254065184E+03   -0.87014E-05   -0.68264E-05  3032   0.692E-02    0.124E-02
DAV:   9    -0.395254073580E+03   -0.83966E-05   -0.55133E-05  3024   0.525E-02    0.563E-03
DAV:  10    -0.395254076508E+03   -0.29274E-05   -0.35298E-05  3024   0.485E-02
   1 F= -.39525408E+03 E0= -.39525408E+03  d E =-.703865E-22
```

Its potentials at the cores, in eV, are B −30.4682, B −30.5063, B −30.7353, B −30.4564, B −30.6203, Al −79.4056, S −141.0346, S −140.7556, S −140.3440, S −140.3155, S −140.5988, S −140.9028, S −140.8772, S −140.8128, Se −57.7091, Se −57.9244, Se −57.7014, Se −58.4678, Se −58.0777, Se −58.0966, Ag −94.6817, Ag −94.6433, Ag −94.8409, Ag −94.8389, Ag −94.6823, Ag −94.5204, Ag −95.1134, Ag −94.5378, Ag −94.8747 and Ag −95.2350. A shift in the table is the change in a level less the change in their mean.

| Strain | Energy change (meV) | Core potential (eV) | Valence top (eV) | Conduction bottom (eV) | Top's shift (meV) | Bottom's shift (meV) |
| --- | --- | --- | --- | --- | --- | --- |
| none | 0.0 | −88.4593 | 4.1104 | 5.3926 | 0.0 | 0.0 |
| +xx | −28.8 | −88.5502 | 3.9957 | 5.2852 | −23.8 | −16.5 |
| +yy | −23.1 | −88.5523 | 3.9997 | 5.2904 | −17.6 | −9.1 |
| +zz | −30.7 | −88.5510 | 4.0031 | 5.2955 | −15.6 | −5.4 |
| +yz | 0.3 | −88.4575 | 4.1064 | 5.3860 | −5.8 | −8.4 |
| +xz | 2.1 | −88.4597 | 4.1091 | 5.3900 | −0.8 | −2.1 |
| +xy | 2.6 | −88.4591 | 4.1025 | 5.3942 | −8.1 | +1.4 |

A deformation potential is the size of a level's shift over the strain. AMSET takes each level's own. To sum them up, each level counts by exp(−ΔE/30 meV), where ΔE is its distance from the edge. These levels have 99% of the weight at the holes' edge, with their potentials in eV:

| Level | k | ΔE (meV) | Weight | xx | yy | zz | yz | xz | xy |
| --- | --- | --- | --- | --- | --- | --- | --- | --- | --- |
| V1 | (0, 0, 0.333) | 0 | 0.467 | 2.38 | 1.76 | 1.56 | 0.58 | 0.08 | 0.81 |
| V1 | (0, 0, −0.333) | 0 | 0.467 | 2.38 | 1.76 | 1.56 | 0.58 | 0.08 | 0.81 |
| V1 | (0, 0, 0) | 121 | 0.008 | 2.13 | 1.06 | 0.71 | 0.72 | 0.11 | 0.68 |
| V1 | (0.333, −0.333, 0.333) | 122 | 0.008 | 1.90 | 0.73 | 1.91 | 1.06 | 0.03 | 0.26 |
| V1 | (−0.333, 0.333, −0.333) | 122 | 0.008 | 1.90 | 0.73 | 1.91 | 1.06 | 0.03 | 0.26 |
| V1 | (0, 0.333, −0.333) | 127 | 0.007 | 1.47 | 1.17 | 1.61 | 1.08 | 0.03 | 0.49 |
| V1 | (0, −0.333, 0.333) | 127 | 0.007 | 1.47 | 1.17 | 1.61 | 1.08 | 0.03 | 0.49 |
| V1 | (0.333, 0, −0.333) | 128 | 0.007 | 0.97 | 2.11 | 1.67 | 0.50 | 0.22 | 0.65 |
| V1 | (−0.333, 0, 0.333) | 128 | 0.007 | 0.97 | 2.11 | 1.67 | 0.50 | 0.22 | 0.65 |
| V1 | (0.333, 0.333, −0.333) | 158 | 0.002 | 0.88 | 1.61 | 1.55 | 1.35 | 0.10 | 0.68 |
| V1 | (−0.333, −0.333, 0.333) | 158 | 0.002 | 0.88 | 1.61 | 1.55 | 1.35 | 0.10 | 0.68 |

The mean over all the levels is:

```
    2.33     0.78     0.09
    0.78     1.73     0.60
    0.09     0.60     1.56
```

These levels have 100% of the weight at the electrons' edge, with their potentials in eV:

| Level | k | ΔE (meV) | Weight | xx | yy | zz | yz | xz | xy |
| --- | --- | --- | --- | --- | --- | --- | --- | --- | --- |
| C1 | (0, 0, 0) | 0 | 1.000 | 1.65 | 0.91 | 0.54 | 0.84 | 0.21 | 0.14 |

### Mobility from the Boltzmann equation

AMSET 0.6.0 sums each state's rate of scattering into all the others, weighted by the overlaps of their orbitals (from the strained runs' mesh, without spin–orbit coupling), and then solves the Boltzmann equation with each state's own time. It counts polar optical phonons, from the permittivities and the one effective phonon above; sound waves, from the deformation potentials and the elastic constants; their piezoelectric fields; and ionised dopants, screened by the carriers. The carriers aren't allowed to screen the phonons' fields. To shorten its table of energies, AMSET is given a gap of 25 kT at most, which shows in the Fermi levels that it prints and lets heat excite too many carriers. That can spoil the conductivity and the Seebeck coefficient of the lightest doping, of which only the mobility is used. The elastic constants from the calculation of the elasticity, in GPa, were:

```
   61.5    32.7    33.2     3.7     2.6     1.7
   32.7    90.5    35.2    -4.6     7.6    -0.4
   33.2    35.2    64.9    -1.9    -0.8     1.3
    3.7    -4.6    -1.9    20.6     1.5     5.8
    2.6     7.6    -0.8     1.5    14.3     0.0
    1.7    -0.4     1.3     5.8     0.0    17.8
```

The piezoelectric constants from the calculation of the infrared response, in C/m², with rows for x, y and z and columns for the strains xx, yy, zz, yz, xz and xy, were:

```
   -0.115     0.004    -0.043     0.150    -0.142    -0.019
    0.177    -0.112     0.047    -0.270     0.173    -0.162
   -0.213    -0.440    -0.327     0.155     0.008    -0.024
```

For holes at 300 K the rates were summed on a 19×17×13 mesh. Its first doping is so light that it stands for the pure crystal, and a negative one means electrons. AMSET printed:

```
DOS parameters:
  ├── emin: -0.60 eV
  ├── emax: 1.08 eV
  ├── dos weight: 2
  └── n points: 390
Generating tetrahedral DOS:
  └── time: 0.1447 s
Intrinsic DOS Fermi level: 0.3231 eV
Calculated Fermi levels:
  conc [cm⁻³]    temp [K]    E_fermi [eV]
-------------  ----------  --------------
     1.00e+15         300          0.2735
     3.00e+17         300          0.1260
     1.00e+18         300          0.0948
     3.00e+18         300          0.0660
     1.00e+19         300          0.0335
     3.00e+19         300          0.0014
     1.00e+20         300         -0.0410
     3.00e+20         300         -0.0928
     1.00e+21         300         -0.1676
Calculated Fermi–Dirac cut-offs:
  ├── min: -0.393 eV
  └── max: 0.704 eV
Scattering mechanisms to be calculated: ADP, IMP, PIE, POP
Initializing deformation potential interpolator
Inverse screening length (β) and impurity concentration (Nᵢᵢ):
  conc [cm⁻³]    temp [K]    β² [a₀⁻²]    Nᵢᵢ [cm⁻³]
-------------  ----------  -----------  ------------
     1.00e+15         300     1.49e-07      1.00e+15
     3.00e+17         300     4.44e-05      3.00e+17
     1.00e+18         300     1.47e-04      1.00e+18
     3.00e+18         300     4.35e-04      3.00e+18
     1.00e+19         300     1.38e-03      1.00e+19
     3.00e+19         300     3.68e-03      3.00e+19
     1.00e+20         300     9.45e-03      1.00e+20
     3.00e+20         300     2.14e-02      3.00e+20
     1.00e+21         300     5.21e-02      1.00e+21
Initializing POP scattering
  ├── average N_po: 2.4334
  ├── ω_po: 13.52 2π THz
  └── ħω: 0.0089 eV
Forking 16 processes to calculate scattering
  └── time: 0.5736 s
Scattering information:
  └── # ir k-points: 2100
Calculating rates for spin-up band 1
  ├── # k-points within Fermi–Dirac cut-offs: 0
  └── time: 0.0012 s
Calculating rates for spin-up band 2
  ├── # k-points within Fermi–Dirac cut-offs: 22
  └── time: 14.2733 s
Calculating rates for spin-up band 3
  ├── # k-points within Fermi–Dirac cut-offs: 3713
  └── time: 332.5952 s
Calculating rates for spin-up band 4
  ├── # k-points within Fermi–Dirac cut-offs: 4199
  └── time: 307.9856 s
Calculating rates for spin-up band 5
  ├── # k-points within Fermi–Dirac cut-offs: 35
  └── time: 0.4706 s
Interpolating missing scattering rates
  └── time: 0.0779 s
Filling scattering rates [s⁻¹] outside FD cutoffs with:
  conc [cm⁻³]    temp [K]       ADP       IMP       PIE       POP
-------------  ----------  --------  --------  --------  --------
     1.00e+15         300  1.17e+13  2.72e+11  6.72e+12  3.86e+14
     3.00e+17         300  1.17e+13  4.58e+12  6.72e+12  3.86e+14
     1.00e+18         300  1.17e+13  8.37e+12  6.72e+12  3.86e+14
     3.00e+18         300  1.17e+13  1.45e+13  6.72e+12  3.86e+14
     1.00e+19         300  1.17e+13  2.56e+13  6.72e+12  3.86e+14
     3.00e+19         300  1.17e+13  4.01e+13  6.72e+12  3.86e+14
     1.00e+20         300  1.17e+13  6.14e+13  6.72e+12  3.86e+14
     3.00e+20         300  1.17e+13  8.11e+13  6.72e+12  3.86e+14
     1.00e+21         300  1.17e+13  9.31e+13  6.72e+12  3.86e+14
Calculating conductivity, Seebeck, and electronic thermal conductivity
  └── time: 0.3967 s
Calculating overall mobility
  └── time: 0.2070 s
Average conductivity (σ), Seebeck (S) and mobility (μ) results:
  conc [cm⁻³]    temp [K]    σ [S/m]    S [µV/K]    μ [cm²/Vs]
-------------  ----------  ---------  ----------  ------------
     1.00e+15         300   7.44e-02    1.09e+03           4.6
     3.00e+17         300   2.16e+01    6.27e+02           4.5
     1.00e+18         300   7.11e+01    5.25e+02           4.4
     3.00e+18         300   2.09e+02    4.32e+02           4.4
     1.00e+19         300   6.73e+02    3.31e+02           4.2
     3.00e+19         300   1.91e+03    2.41e+02           4.0
     1.00e+20         300   5.66e+03    1.52e+02           3.5
     3.00e+20         300   1.32e+04    8.43e+01           2.8
     1.00e+21         300   2.46e+04    2.49e+01           1.5
```

Without the dopants' scattering, the mobility that it returned for the pure crystal is, in cm²/(V s):

```
    4.04     0.77     0.47
    0.77     4.41    -0.42
    0.47    -0.42     5.30
```

Its mean is 4.58, and a coarser mesh of 15×13×11 gives 4.80. Single entries are less sure, and any that symmetry forbids come from the mesh. By how much the mobility falls as each cause's rates rise, the scattering is 97% by polar optical phonons, 1% by sound waves' piezoelectric fields and 1% by sound waves' deformation of the bands. With a mass of 1.47 mₑ the time between collisions is τ = μm/e = 3.8 fs. The thermal speed √(3kT/m) is 0.96 Å/fs, so the free path is 3.7 Å. That is only a few atomic spacings, so band transport is doubtful here. AMSET's two meshes together took 895 s on 16 CPUs (AMD EPYC).

| Holes per cm³ | Fermi level into the band (eV) | μ xx | μ yy | μ zz | Mean μ | Mean without the dopants' scattering |
| --- | --- | --- | --- | --- | --- | --- |
| 3×10¹⁷ | −0.126 | 3.96 | 4.32 | 5.22 | 4.50 | 4.58 |
| 10¹⁸ | −0.095 | 3.90 | 4.26 | 5.16 | 4.44 | 4.57 |
| 3×10¹⁸ | −0.066 | 3.81 | 4.18 | 5.06 | 4.35 | 4.55 |
| 10¹⁹ | −0.034 | 3.66 | 4.03 | 4.91 | 4.20 | 4.49 |
| 3×10¹⁹ | −0.001 | 3.43 | 3.81 | 4.70 | 3.98 | 4.34 |
| 10²⁰ | +0.041 | 2.96 | 3.32 | 4.32 | 3.53 | 3.94 |
| 3×10²⁰ | +0.093 | 2.19 | 2.44 | 3.64 | 2.76 | 3.17 |
| 10²¹ | +0.168 | 1.07 | 1.21 | 2.32 | 1.53 | 1.87 |

For holes at 600 K the rates were summed on a 15×15×11 mesh. Its first doping is so light that it stands for the pure crystal, and a negative one means electrons. AMSET printed:

```
Average conductivity (σ), Seebeck (S) and mobility (μ) results:
  conc [cm⁻³]    temp [K]    σ [S/m]    S [µV/K]    μ [cm²/Vs]
-------------  ----------  ---------  ----------  ------------
     1.00e+15         600   3.09e-02    5.26e+02           1.4
     3.00e+17         600   6.66e+00    7.24e+02           1.4
     1.00e+18         600   2.21e+01    6.20e+02           1.4
     3.00e+18         600   6.55e+01    5.26e+02           1.4
     1.00e+19         600   2.13e+02    4.23e+02           1.3
     3.00e+19         600   6.16e+02    3.30e+02           1.3
     1.00e+20         600   1.89e+03    2.30e+02           1.2
     3.00e+20         600   4.73e+03    1.43e+02           1.0
     1.00e+21         600   9.91e+03    5.54e+01           0.6
```

Without the dopants' scattering, the mobility that it returned for the pure crystal is, in cm²/(V s):

```
    1.13     0.32     0.12
    0.32     1.24     0.01
    0.12     0.01     1.82
```

Its mean is 1.40, and a coarser mesh of 13×11×9 gives 1.43. By how much the mobility falls as each cause's rates rise, the scattering is 97% by polar optical phonons, 2% by sound waves' deformation of the bands and 1% by sound waves' piezoelectric fields. With a mass of 2.19 mₑ the time between collisions is τ = μm/e = 1.7 fs. The thermal speed √(3kT/m) is 1.1 Å/fs, so the free path is 1.9 Å. That is no more than an atomic spacing, so the Boltzmann equation has failed here, and the value shows only that the mobility is low. AMSET's two meshes together took 1016 s on 16 CPUs (AMD EPYC).

| Holes per cm³ | Fermi level into the band (eV) | μ xx | μ yy | μ zz | Mean μ | Mean without the dopants' scattering |
| --- | --- | --- | --- | --- | --- | --- |
| 3×10¹⁷ | −0.326 | 1.12 | 1.23 | 1.81 | 1.39 | 1.40 |
| 10¹⁸ | −0.263 | 1.11 | 1.22 | 1.80 | 1.38 | 1.40 |
| 3×10¹⁸ | −0.206 | 1.10 | 1.21 | 1.78 | 1.36 | 1.39 |
| 10¹⁹ | −0.143 | 1.07 | 1.18 | 1.74 | 1.33 | 1.38 |
| 3×10¹⁹ | −0.085 | 1.03 | 1.13 | 1.68 | 1.28 | 1.36 |
| 10²⁰ | −0.018 | 0.930 | 1.03 | 1.57 | 1.18 | 1.27 |
| 3×10²⁰ | +0.051 | 0.753 | 0.840 | 1.36 | 0.985 | 1.09 |
| 10²¹ | +0.145 | 0.439 | 0.495 | 0.921 | 0.618 | 0.705 |

For holes at 900 K the rates were summed on a 15×13×11 mesh. Its first doping is so light that it stands for the pure crystal, and a negative one means electrons. AMSET printed:

```
Average conductivity (σ), Seebeck (S) and mobility (μ) results:
  conc [cm⁻³]    temp [K]    σ [S/m]    S [µV/K]    μ [cm²/Vs]
-------------  ----------  ---------  ----------  ------------
     1.00e+15         900   3.14e-02   -4.14e+02           0.6
     3.00e+17         900   2.82e+00    7.74e+02           0.6
     1.00e+18         900   9.34e+00    6.70e+02           0.6
     3.00e+18         900   2.78e+01    5.75e+02           0.6
     1.00e+19         900   9.11e+01    4.72e+02           0.6
     3.00e+19         900   2.65e+02    3.78e+02           0.6
     1.00e+20         900   8.29e+02    2.75e+02           0.5
     3.00e+20         900   2.18e+03    1.84e+02           0.5
     1.00e+21         900   5.09e+03    8.86e+01           0.3
```

Without the dopants' scattering, the mobility that it returned for the pure crystal is, in cm²/(V s):

```
    0.46     0.14     0.05
    0.14     0.51     0.03
    0.05     0.03     0.81
```

Its mean is 0.590, and a coarser mesh of 11×11×9 gives 0.597. By how much the mobility falls as each cause's rates rise, the scattering is 96% by polar optical phonons, 3% by sound waves' deformation of the bands and 1% by sound waves' piezoelectric fields. With a mass of 3.27 mₑ the time between collisions is τ = μm/e = 1.1 fs. The thermal speed √(3kT/m) is 1.1 Å/fs, so the free path is 1.2 Å. That is no more than an atomic spacing, so the Boltzmann equation has failed here, and the value shows only that the mobility is low. AMSET's two meshes together took 1612 s on 16 CPUs (Intel Xeon).

| Holes per cm³ | Fermi level into the band (eV) | μ xx | μ yy | μ zz | Mean μ | Mean without the dopants' scattering |
| --- | --- | --- | --- | --- | --- | --- |
| 3×10¹⁷ | −0.555 | 0.453 | 0.503 | 0.803 | 0.586 | 0.590 |
| 10¹⁸ | −0.462 | 0.450 | 0.500 | 0.799 | 0.583 | 0.589 |
| 3×10¹⁸ | −0.376 | 0.446 | 0.495 | 0.793 | 0.578 | 0.589 |
| 10¹⁹ | −0.283 | 0.438 | 0.486 | 0.780 | 0.568 | 0.586 |
| 3×10¹⁹ | −0.197 | 0.424 | 0.472 | 0.759 | 0.552 | 0.579 |
| 10²⁰ | −0.100 | 0.395 | 0.440 | 0.717 | 0.517 | 0.555 |
| 3×10²⁰ | −0.006 | 0.341 | 0.381 | 0.640 | 0.454 | 0.496 |
| 10²¹ | +0.113 | 0.230 | 0.259 | 0.465 | 0.318 | 0.355 |

For electrons at 300 K the rates were summed on a 35×33×25 mesh. Its first doping is so light that it stands for the pure crystal, and a negative one means electrons. AMSET printed:

```
DOS parameters:
  ├── emin: -0.36 eV
  ├── emax: 1.29 eV
  ├── dos weight: 2
  └── n points: 382
Generating tetrahedral DOS:
  └── time: 0.8933 s
Intrinsic DOS Fermi level: 0.3231 eV
Calculated Fermi levels:
  conc [cm⁻³]    temp [K]    E_fermi [eV]
-------------  ----------  --------------
    -1.00e+15         300          0.4319
    -3.00e+17         300          0.5798
    -1.00e+18         300          0.6123
    -3.00e+18         300          0.6444
    -1.00e+19         300          0.6880
    -3.00e+19         300          0.7473
    -1.00e+20         300          0.8560
Calculated Fermi–Dirac cut-offs:
  ├── min: 0.644 eV
  └── max: 1.094 eV
Scattering mechanisms to be calculated: ADP, IMP, PIE, POP
Initializing deformation potential interpolator
Inverse screening length (β) and impurity concentration (Nᵢᵢ):
  conc [cm⁻³]    temp [K]    β² [a₀⁻²]    Nᵢᵢ [cm⁻³]
-------------  ----------  -----------  ------------
    -1.00e+15         300     1.49e-07      1.00e+15
    -3.00e+17         300     4.35e-05      3.00e+17
    -1.00e+18         300     1.38e-04      1.00e+18
    -3.00e+18         300     3.66e-04      3.00e+18
    -1.00e+19         300     8.94e-04      1.00e+19
    -3.00e+19         300     1.69e-03      3.00e+19
    -1.00e+20         300     3.36e-03      1.00e+20
Initializing POP scattering
  ├── average N_po: 2.4334
  ├── ω_po: 13.52 2π THz
  └── ħω: 0.0089 eV
Forking 16 processes to calculate scattering
  └── time: 1.2024 s
Scattering information:
  └── # ir k-points: 14438
Calculating rates for spin-up band 1
  ├── # k-points within Fermi–Dirac cut-offs: 0
  └── time: 0.0202 s
Calculating rates for spin-up band 2
  ├── # k-points within Fermi–Dirac cut-offs: 9333
  └── time: 2589.1915 s
Calculating rates for spin-up band 3
  ├── # k-points within Fermi–Dirac cut-offs: 0
  └── time: 0.0072 s
Interpolating missing scattering rates
  └── time: 0.0941 s
Filling scattering rates [s⁻¹] outside FD cutoffs with:
  conc [cm⁻³]    temp [K]       ADP       IMP       PIE       POP
-------------  ----------  --------  --------  --------  --------
    -1.00e+15         300  1.32e+12  2.54e+10  1.08e+12  1.57e+14
    -3.00e+17         300  1.32e+12  5.88e+11  1.08e+12  1.57e+14
    -1.00e+18         300  1.32e+12  1.25e+12  1.08e+12  1.57e+14
    -3.00e+18         300  1.32e+12  2.54e+12  1.08e+12  1.57e+14
    -1.00e+19         300  1.32e+12  5.70e+12  1.08e+12  1.57e+14
    -3.00e+19         300  1.32e+12  1.23e+13  1.08e+12  1.57e+14
    -1.00e+20         300  1.32e+12  2.66e+13  1.08e+12  1.57e+14
Calculating conductivity, Seebeck, and electronic thermal conductivity
  └── time: 0.7087 s
Calculating overall mobility
  └── time: 0.5403 s
Average conductivity (σ), Seebeck (S) and mobility (μ) results:
  conc [cm⁻³]    temp [K]    σ [S/m]    S [µV/K]    μ [cm²/Vs]
-------------  ----------  ---------  ----------  ------------
    -1.00e+15         300   6.86e-01   -9.34e+02          42.7
    -3.00e+17         300   1.99e+02   -4.48e+02          41.4
    -1.00e+18         300   6.47e+02   -3.47e+02          40.4
    -3.00e+18         300   1.87e+03   -2.59e+02          38.9
    -1.00e+19         300   5.89e+03   -1.69e+02          36.7
    -3.00e+19         300   1.62e+04   -1.02e+02          33.7
    -1.00e+20         300   4.28e+04   -4.62e+01          26.7
```

Without the dopants' scattering, the mobility that it returned for the pure crystal is, in cm²/(V s):

```
   45.17     0.97     6.26
    0.97    41.61     1.33
    6.26     1.33    41.64
```

Its mean is 42.8, and a coarser mesh of 27×27×21 gives 45.1. By how much the mobility falls as each cause's rates rise, the scattering is 98% by polar optical phonons, 1% by sound waves' piezoelectric fields and under 1% by sound waves' deformation of the bands. With a mass of 0.335 mₑ the time between collisions is τ = μm/e = 8.1 fs. The thermal speed √(3kT/m) is 2.0 Å/fs, so the free path is 16 Å. AMSET's two meshes together took 3511 s on 16 CPUs (AMD EPYC).

| Electrons per cm³ | Fermi level into the band (eV) | μ xx | μ yy | μ zz | Mean μ | Mean without the dopants' scattering |
| --- | --- | --- | --- | --- | --- | --- |
| 3×10¹⁷ | −0.067 | 43.7 | 40.2 | 40.2 | 41.4 | 42.6 |
| 10¹⁸ | −0.034 | 42.5 | 39.3 | 39.2 | 40.4 | 42.3 |
| 3×10¹⁸ | −0.002 | 40.9 | 38.0 | 37.9 | 38.9 | 41.6 |
| 10¹⁹ | +0.042 | 38.4 | 36.2 | 35.6 | 36.7 | 40.3 |
| 3×10¹⁹ | +0.101 | 35.0 | 33.9 | 32.2 | 33.7 | 38.4 |
| 10²⁰ | +0.210 | 27.8 | 28.6 | 23.8 | 26.7 | 31.8 |

For electrons at 600 K the rates were summed on a 21×21×17 mesh. Its first doping is so light that it stands for the pure crystal, and a negative one means electrons. AMSET printed:

```
Average conductivity (σ), Seebeck (S) and mobility (μ) results:
  conc [cm⁻³]    temp [K]    σ [S/m]    S [µV/K]    μ [cm²/Vs]
-------------  ----------  ---------  ----------  ------------
    -1.00e+15         600   3.18e-01   -1.02e+03          19.3
    -3.00e+17         600   9.15e+01   -5.38e+02          19.0
    -1.00e+18         600   3.01e+02   -4.35e+02          18.8
    -3.00e+18         600   8.85e+02   -3.43e+02          18.4
    -1.00e+19         600   2.81e+03   -2.45e+02          17.5
    -3.00e+19         600   7.65e+03   -1.62e+02          15.9
    -1.00e+20         600   1.96e+04   -8.18e+01          12.2
```

Without the dopants' scattering, the mobility that it returned for the pure crystal is, in cm²/(V s):

```
   20.47     0.46     3.17
    0.46    19.45     0.66
    3.17     0.66    18.00
```

Its mean is 19.3, and a coarser mesh of 17×17×13 gives 20.2. By how much the mobility falls as each cause's rates rise, the scattering is 98% by polar optical phonons, 1% by sound waves' piezoelectric fields and under 1% by sound waves' deformation of the bands. With a mass of 0.387 mₑ the time between collisions is τ = μm/e = 4.3 fs. The thermal speed √(3kT/m) is 2.7 Å/fs, so the free path is 11 Å. AMSET's two meshes together took 2053 s on 16 CPUs (Intel Xeon).

| Electrons per cm³ | Fermi level into the band (eV) | μ xx | μ yy | μ zz | Mean μ | Mean without the dopants' scattering |
| --- | --- | --- | --- | --- | --- | --- |
| 3×10¹⁷ | −0.193 | 20.2 | 19.2 | 17.7 | 19.0 | 19.3 |
| 10¹⁸ | −0.130 | 20.0 | 19.0 | 17.5 | 18.8 | 19.2 |
| 3×10¹⁸ | −0.071 | 19.5 | 18.6 | 17.1 | 18.4 | 19.0 |
| 10¹⁹ | −0.001 | 18.5 | 17.9 | 16.2 | 17.5 | 18.4 |
| 3×10¹⁹ | +0.075 | 16.7 | 16.6 | 14.5 | 15.9 | 17.0 |
| 10²⁰ | +0.188 | 12.7 | 13.5 | 10.4 | 12.2 | 13.4 |

For electrons at 900 K the rates were summed on a 17×17×13 mesh. Its first doping is so light that it stands for the pure crystal, and a negative one means electrons. AMSET printed:

```
Average conductivity (σ), Seebeck (S) and mobility (μ) results:
  conc [cm⁻³]    temp [K]    σ [S/m]    S [µV/K]    μ [cm²/Vs]
-------------  ----------  ---------  ----------  ------------
    -1.00e+15         900   1.76e-01   -1.06e+03           9.7
    -3.00e+17         900   4.61e+01   -5.93e+02           9.6
    -1.00e+18         900   1.52e+02   -4.90e+02           9.5
    -3.00e+18         900   4.50e+02   -3.96e+02           9.4
    -1.00e+19         900   1.44e+03   -2.96e+02           9.0
    -3.00e+19         900   3.92e+03   -2.07e+02           8.1
    -1.00e+20         900   1.01e+04   -1.19e+02           6.3
    -3.00e+20         900   1.78e+04   -4.80e+01           3.7
    -1.00e+21         900   2.08e+04    1.59e+01           1.3
```

Without the dopants' scattering, the mobility that it returned for the pure crystal is, in cm²/(V s):

```
   10.21     0.33     1.66
    0.33    10.25     0.33
    1.66     0.33     8.60
```

Its mean is 9.69, and a coarser mesh of 13×13×9 gives 10.0. By how much the mobility falls as each cause's rates rise, the scattering is 98% by polar optical phonons, 1% by sound waves' piezoelectric fields and 1% by sound waves' deformation of the bands. With a mass of 0.498 mₑ the time between collisions is τ = μm/e = 2.7 fs. The thermal speed √(3kT/m) is 2.9 Å/fs, so the free path is 7.9 Å. That is only a few atomic spacings, so band transport is doubtful here. AMSET's two meshes together took 1730 s on 16 CPUs (AMD EPYC).

| Electrons per cm³ | Fermi level into the band (eV) | μ xx | μ yy | μ zz | Mean μ | Mean without the dopants' scattering |
| --- | --- | --- | --- | --- | --- | --- |
| 3×10¹⁷ | −0.354 | 10.1 | 10.2 | 8.51 | 9.60 | 9.68 |
| 10¹⁸ | −0.261 | 10.0 | 10.1 | 8.43 | 9.51 | 9.64 |
| 3×10¹⁸ | −0.174 | 9.85 | 9.94 | 8.27 | 9.35 | 9.56 |
| 10¹⁹ | −0.077 | 9.42 | 9.58 | 7.87 | 8.96 | 9.27 |
| 3×10¹⁹ | +0.019 | 8.53 | 8.87 | 7.04 | 8.15 | 8.56 |
| 10²⁰ | +0.141 | 6.52 | 7.22 | 5.14 | 6.29 | 6.72 |
| 3×10²⁰ | +0.273 | 3.75 | 4.72 | 2.61 | 3.69 | 4.00 |
| 10²¹ | +0.435 | 1.20 | 2.03 | 0.676 | 1.30 | 1.44 |

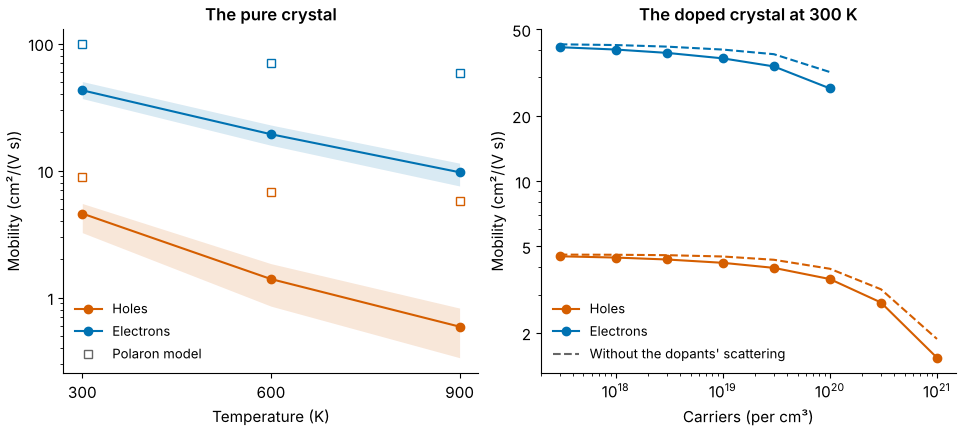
The mobility of holes and electrons in AlAg10B5Se6S8 (F1), from the Boltzmann equation with calculated scattering rates. Lines are means over the three directions, and the shading on the left runs from the worst direction to the best. Open squares are the polaron model's values, which count polar phonons alone and keep the mass at 300 K. On the right each carrier comes from one singly charged dopant. The free path is too short for the Boltzmann equation for holes at 600 and 900 K.

### Rates of scattering

A carrier can emit a polar phonon only once it has that much energy, so that rate steps up there. Dopants scatter slow carriers most.

At 300 K AMSET returned these rates for holes, per ps, averaged over the states in each range of energy. The dopants' are for 10¹⁹ per cm³.

| Energy from the edge (eV) | States | Deformation | Dopants | Piezoelectric | Polar phonons |
| --- | --- | --- | --- | --- | --- |
| 0.005 | 10 | 1.31 | 71.6 | 10.2 | 183 |
| 0.015 | 14 | 1.93 | 43.6 | 6.50 | 258 |
| 0.024 | 20 | 2.57 | 32.1 | 4.93 | 278 |
| 0.035 | 24 | 3.00 | 22.7 | 4.04 | 277 |
| 0.044 | 30 | 3.34 | 18.6 | 3.51 | 276 |
| 0.054 | 30 | 3.54 | 14.8 | 3.32 | 271 |
| 0.064 | 30 | 4.00 | 13.7 | 2.95 | 269 |
| 0.072 | 48 | 4.04 | 11.5 | 2.80 | 267 |
| 0.083 | 42 | 4.42 | 10.2 | 2.66 | 268 |
| 0.091 | 50 | 4.53 | 10.5 | 2.66 | 267 |
| 0.102 | 64 | 4.95 | 10.1 | 2.53 | 275 |
| 0.111 | 78 | 5.51 | 11.2 | 2.58 | 278 |
| 0.121 | 86 | 5.89 | 12.9 | 2.81 | 283 |
| 0.130 | 84 | 6.01 | 12.3 | 2.77 | 291 |
| 0.140 | 116 | 7.10 | 13.8 | 3.16 | 302 |
| 0.150 | 133 | 7.58 | 15.4 | 7.60×10⁵ | 316 |
| 0.160 | 170 | 9.93 | 31.0 | 5.91 | 342 |
| 0.169 | 196 | 13.4 | 45.9 | 9.51 | 365 |
| 0.179 | 198 | 13.2 | 27.6 | 6.53 | 390 |
| 0.189 | 220 | 14.2 | 32.4 | 7.92 | 388 |
| 0.199 | 218 | 13.3 | 15.7 | 4.92 | 372 |
| 0.208 | 212 | 13.4 | 13.6 | 4.64 | 366 |
| 0.218 | 196 | 12.1 | 12.3 | 4.31 | 358 |
| 0.228 | 252 | 13.7 | 14.1 | 4.84 | 379 |

At 300 K AMSET returned these rates for electrons, per ps, averaged over the states in each range of energy. The dopants' are for 10¹⁹ per cm³.

| Energy from the edge (eV) | States | Deformation | Dopants | Piezoelectric | Polar phonons |
| --- | --- | --- | --- | --- | --- |
| 0.007 | 7 | 0.0710 | 41.6 | 6.26 | 92.5 |
| 0.015 | 12 | 0.110 | 36.8 | 3.34 | 116 |
| 0.025 | 10 | 0.143 | 28.4 | 2.60 | 140 |
| 0.034 | 24 | 0.187 | 25.5 | 2.12 | 139 |
| 0.044 | 22 | 0.229 | 21.1 | 1.91 | 139 |
| 0.052 | 14 | 0.216 | 17.6 | 1.67 | 136 |
| 0.063 | 32 | 0.289 | 15.6 | 1.54 | 133 |
| 0.072 | 36 | 0.326 | 13.9 | 1.38 | 132 |
| 0.083 | 30 | 0.372 | 12.2 | 1.37 | 129 |
| 0.092 | 30 | 0.327 | 11.0 | 1.21 | 128 |
| 0.102 | 40 | 0.431 | 10.1 | 1.19 | 125 |
| 0.112 | 30 | 0.495 | 9.22 | 1.16 | 124 |
| 0.121 | 56 | 0.482 | 8.52 | 1.08 | 123 |
| 0.132 | 50 | 0.534 | 7.86 | 1.01 | 122 |
| 0.139 | 30 | 0.477 | 7.44 | 1.03 | 122 |
| 0.150 | 46 | 0.576 | 6.80 | 0.981 | 120 |
| 0.161 | 60 | 0.701 | 6.46 | 0.928 | 119 |
| 0.169 | 72 | 0.612 | 6.04 | 0.927 | 120 |
| 0.180 | 56 | 0.753 | 5.75 | 0.866 | 118 |
| 0.189 | 50 | 0.677 | 5.36 | 0.864 | 119 |
| 0.199 | 56 | 0.807 | 5.25 | 0.891 | 117 |
| 0.208 | 90 | 0.768 | 4.93 | 0.839 | 118 |
| 0.219 | 72 | 0.868 | 4.61 | 0.813 | 118 |
| 0.227 | 68 | 0.878 | 4.57 | 0.805 | 118 |

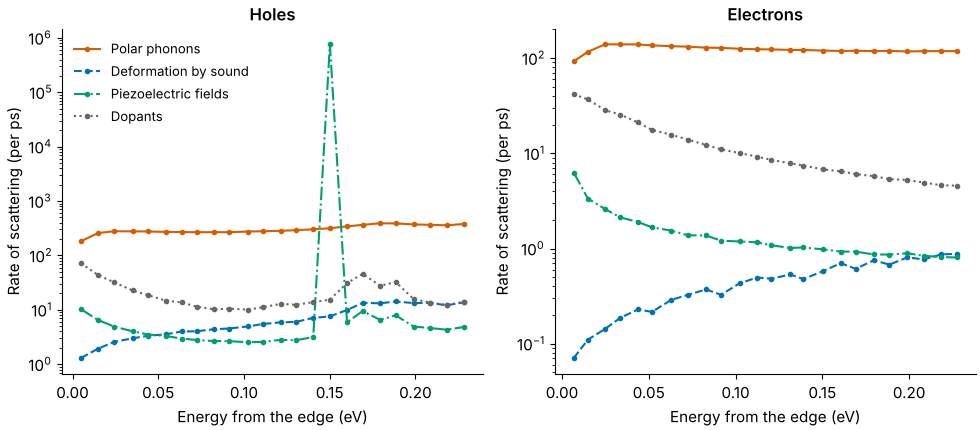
The rates at which holes and electrons in AlAg10B5Se6S8 (F1) are scattered at 300 K, by cause, averaged over the states at each energy. The dopants' rate is for the doping that the table gives.

### The undoped crystal, and its dopants

A band holds carriers as N = 2(m kT/2πħ²)^(3/2) levels at its edge would, with m the density-of-states mass above. Heat then excites nᵢ = √(N_c N_v) exp(−E_g/2kT) of each kind. The gap is 1.247 + 0.791 = 2.038 eV, with the correction from the dielectric-dependent hybrid of r²SCAN, and is kept at its value for atoms at rest. The conductivity is nᵢe times the sum of the two mobilities. Hybrids differ in how much exact exchange they mix in, and so in the gap. In the calculation of this polymorph's optics, HSE06 widens it by 1.769 − 1.213 = 0.556 eV. That would multiply nᵢ at 300 K by exp((0.791 − 0.556) eV/2kT), which is about 94, and shows how uncertain nᵢ is.

| T (K) | N_c (per cm³) | N_v (per cm³) | E_g/2kT | nᵢ (per cm³) | Fermi level above the valence top (eV) | Conductivity (S/cm) |
| --- | --- | --- | --- | --- | --- | --- |
| 300 | 4.49×10¹⁸ | 4.04×10¹⁹ | 39.42 | 102 | 1.047 | 7.78×10⁻¹⁶ |
| 600 | 1.42×10¹⁹ | 1.61×10²⁰ | 19.71 | 1.32×10¹¹ | 1.082 | 4.38×10⁻⁷ |
| 900 | 3.20×10¹⁹ | 3.80×10²⁰ | 13.14 | 2.17×10¹⁴ | 1.115 | 3.57×10⁻⁴ |

A singly charged acceptor that kept the band's shape would hold one of its holes as a hydrogen atom does. With the mean static permittivity of 13.21, it is bound by 13.606 eV × 1.47/13.21² = 115 meV, at a radius of 0.529 Å × 13.21/1.47 = 4.8 Å. That is under 5 Å, too small for this picture, so the real level depends on the dopant and is likely to be deep.

A singly charged donor that kept the band's shape would hold one of its electrons as a hydrogen atom does. With the mean static permittivity of 13.21, it is bound by 13.606 eV × 0.335/13.21² = 26.1 meV, at a radius of 0.529 Å × 13.21/0.335 = 21 Å.

Doping fills the band, which moves the absorption edge up once the Fermi level is inside it, and the free carriers reflect light below their plasma energy ħ√((σ/τ)/(ε_vac ε∞)), where ε_vac is the vacuum's permittivity. Carriers with a mass over 3 are left out. With a mean ε∞ of 7.25, at 300 K:

| Carriers | Per cm³ | Fermi level into the band (eV) | Mean σ/τ (10¹⁶ S/(m s)) | Plasma energy (eV) |
| --- | --- | --- | --- | --- |
| holes | 10¹⁸ | −0.095 | 1.91 | 0.0114 |
| holes | 10¹⁹ | −0.034 | 19.0 | 0.0358 |
| holes | 10²⁰ | +0.041 | 173 | 0.108 |
| holes | 10²¹ | +0.169 | 978 | 0.257 |
| electrons | 10¹⁸ | −0.037 | 8.38 | 0.0238 |
| electrons | 10¹⁹ | +0.039 | 80.7 | 0.0738 |
| electrons | 10²⁰ | +0.208 | 608 | 0.203 |
| electrons | 10²¹ | +0.483 | 1490 | 0.317 |

### The Hall effect

With one kind of carrier alone, a Hall measurement gives n/r in place of the carriers' density n. With one time between collisions, the factor r is 1 for a single parabolic band, and departs from it where bands are warped or where light and heavy carriers conduct together. The sums were taken on a mesh of 75×75×49. For each carrier, S is the sum of v²(−∂f/∂E) along an axis, in 1/mₑ, and A is that of the slopes times the band's curvature in the plane of two axes, in 1/mₑ². For a field along axis 3, r₃ = A₁₂/(S₁S₂), and likewise for the others. None is given where the carriers would have to move along an axis with a mass over 3, since they would hop. A time that changes with energy would raise r.

For holes, axes 1, 2 and 3 lie along (0.10, −0.34, 0.93), (0.66, 0.72, 0.19) and (0.74, −0.60, −0.30).

| T (K) | Per cm³ | S₁ | S₂ | S₃ | A₂₃ | A₁₃ | A₁₂ | r₁ | r₂ | r₃ |
| --- | --- | --- | --- | --- | --- | --- | --- | --- | --- | --- |
| 300 | 10¹⁷ | 0.8210 | 0.7200 | 0.4989 | 0.3620 | 0.3946 | 0.5565 | 1.01 | 0.96 | 0.94 |
| 300 | 10¹⁹ | 0.8131 | 0.7143 | 0.4905 | 0.3531 | 0.3826 | 0.5439 | 1.01 | 0.96 | 0.94 |
| 300 | 10²⁰ | 0.7507 | 0.6652 | 0.4241 | 0.2837 | 0.2911 | 0.4422 | 1.01 | 0.92 | 0.89 |
| 600 | 10¹⁷ | 0.5680 | 0.4982 | 0.3012 | 0.1782 | 0.1636 | 0.2414 | 1.19 | 0.98 | 0.86 |
| 600 | 10¹⁹ | 0.5641 | 0.4948 | 0.2982 | 0.1755 | 0.1601 | 0.2366 | 1.19 | 0.98 | 0.85 |
| 600 | 10²⁰ | 0.5318 | 0.4662 | 0.2738 | 0.1531 | 0.1322 | 0.1976 | 1.20 | 0.94 | 0.81 |
| 900 | 10¹⁷ | 0.3871 | 0.3357 | 0.1958 | 0.09587 | 0.07457 | 0.1044 | 1.47 | 1.03 | 0.82 |
| 900 | 10¹⁹ | 0.3852 | 0.3341 | 0.1946 | 0.09492 | 0.07349 | 0.1028 | 1.47 | 1.03 | 0.81 |
| 900 | 10²⁰ | 0.3693 | 0.3198 | 0.1848 | 0.08691 | 0.06444 | 0.08909 | 1.48 | 1.00 | 0.77 |

For electrons, axes 1, 2 and 3 lie along (−0.79, −0.05, −0.61), (−0.16, 0.98, 0.12) and [1 1 −1].

| T (K) | Per cm³ | S₁ | S₂ | S₃ | A₂₃ | A₁₃ | A₁₂ | r₁ | r₂ | r₃ |
| --- | --- | --- | --- | --- | --- | --- | --- | --- | --- | --- |
| 300 | 10¹⁷ | 3.383 | 2.937 | 2.643 | 7.804 | 8.997 | 9.977 | 1.01 | 1.01 | 1.00 |
| 300 | 10¹⁹ | 3.248 | 2.834 | 2.511 | 7.159 | 8.217 | 9.248 | 1.01 | 1.01 | 1.00 |
| 300 | 10²⁰ | 2.466 | 2.264 | 1.745 | 3.998 | 4.397 | 5.621 | 1.01 | 1.02 | 1.01 |
| 600 | 10¹⁷ | 2.928 | 2.605 | 2.212 | 5.980 | 6.800 | 7.868 | 1.04 | 1.05 | 1.03 |
| 600 | 10¹⁹ | 2.831 | 2.535 | 2.120 | 5.599 | 6.342 | 7.426 | 1.04 | 1.06 | 1.03 |
| 600 | 10²⁰ | 2.134 | 2.050 | 1.496 | 3.323 | 3.620 | 4.692 | 1.09 | 1.14 | 1.07 |
| 900 | 10¹⁷ | 2.253 | 2.116 | 1.654 | 4.089 | 4.579 | 5.516 | 1.17 | 1.23 | 1.16 |
| 900 | 10¹⁹ | 2.178 | 2.062 | 1.590 | 3.863 | 4.312 | 5.240 | 1.18 | 1.25 | 1.17 |
| 900 | 10²⁰ | 1.647 | 1.681 | 1.158 | 2.458 | 2.670 | 3.469 | 1.27 | 1.41 | 1.25 |

### Limits

A mass's error bar is its largest change when a tenth of the k-points is left out of the fit. An error bar on a value with calculated scattering is its change on a coarser mesh. That covers the sampling alone, and not the functional or the model. The holes' coupling to polar phonons is α = 2.9, and AMSET's rates are only of the first order in it, so their mobility from the Boltzmann equation is rough. At 600 and 900 K the holes' free path is no more than an atomic spacing, so the Boltzmann equation fails there, with all that rests on it. Spin–orbit coupling is left out of F1-1, though heavy elements make up much of a band edge in the run that relaxed the cell, so that side's mass is uncertain. Scattering by optical phonons' short-range forces, by other defects and by grain boundaries is left out, which makes a mobility too high. AMSET counts each collision with a polar phonon in full, though most only deflect a carrier slightly, which makes it too low. These mobilities are of carriers that stay in their bands. One that traps itself on a site hops in every direction, and its band's mobility then doesn't apply. AMSET can't tell whether that happens. Whether the crystal can be doped is a question for its defects.

## The gap against temperature of AlAg10B5Se6S8 in polymorph F1

Structure: F1-1 (P1), 30 atoms, which stands for 94% of the polymorph's weight at 300 K; these results are for that ordering alone

Atoms move even at 0 K, and that moves the band edges. The shift is found here by freezing the motion. In a supercell every phonon is given its root mean square amplitude at a temperature, with a random sign, and DFT gives the levels of that one arrangement. Each pattern of signs is calculated forward and reversed, which cancels every term that is odd in the displacements, and several patterns show how much is left of the cross terms between modes. The same signs serve at every temperature. Freezing the atoms is sound between levels that lie far more than a phonon's energy apart, and is rough for closer ones.

The levels are from VASP with r²SCAN+rVV10 at a cutoff of 500 eV. The density is summed at the one wave vector (¼, ¼, ¼) of the supercell, which can split degenerate levels a little, and the wave vectors of the band edges are added with no weight. The weighted point alone sets the Fermi level, so the occupations that VASP prints at the others mean nothing, and the edges are found by counting bands. Only differences from the same supercell at rest are used. A single edge's shift is measured from the cell's mean electrostatic potential, and only the gap's is free of that reference.

### The supercells and their phonons

A displaced supercell samples only the phonons whose waves fit it, so it should be wide in every direction. Among the multiples of the cell of its size, the roundest was taken, and a smaller one to show how much the size matters.

| Supercell | Atoms | Rows, in the cell's vectors | Lengths (Å) | Volume (Å³) |
| --- | --- | --- | --- | --- |
| Main | 90 | 1 0 −1; 1 1 0; 1 −1 1 | 12.10, 12.33, 12.91 | 1776 |
| Small | 30 | 1 0 0; 0 1 0; 0 0 1 | 7.45, 8.26, 10.68 | 592 |

The phonons come from PET-MAD, a potential learned from r²SCAN, which is the one meant here unless another is named, by displacements of 0.02 Å at DFT's lattice. Its atoms were first relaxed, and moved by at most 0.299 Å. The modes are then laid on DFT's own positions. The main supercell has 267 modes besides the translations, all real. Their frequencies in THz are:

```
0.48 0.49 0.49 0.58 0.58 0.62 0.69 0.69 0.82 0.84 0.84 0.87 0.89 0.89 0.94 0.96
0.96 1.01 1.06 1.06 1.12 1.12 1.17 1.17 1.20 1.20 1.23 1.23 1.25 1.26 1.26 1.30
1.36 1.36 1.36 1.39 1.40 1.40 1.48 1.48 1.55 1.55 1.59 1.59 1.59 1.68 1.69 1.69
1.71 1.71 1.73 1.75 1.77 1.77 1.86 1.86 1.92 1.92 1.94 1.99 1.99 2.00 2.08 2.08
2.14 2.14 2.15 2.21 2.21 2.23 2.30 2.30 2.39 2.46 2.46 2.53 2.59 2.61 2.61 2.67
2.67 2.68 2.73 2.73 2.85 2.85 2.91 2.97 2.97 3.03 3.11 3.20 3.20 3.22 3.27 3.27
3.35 3.35 3.35 3.50 3.58 3.58 3.69 3.69 3.79 3.85 3.87 3.87 3.95 4.04 4.04 4.13
4.13 4.23 4.25 4.36 4.36 4.38 4.39 4.39 4.43 4.54 4.54 4.58 4.61 4.61 4.69 4.69
4.71 4.76 4.76 4.87 4.87 4.90 4.92 5.00 5.17 5.17 5.22 5.22 5.25 5.35 5.38 5.38
5.42 5.42 5.43 5.56 5.56 5.58 5.70 5.78 5.78 5.78 5.82 5.82 5.87 5.87 5.96 6.04
6.04 6.04 6.12 6.12 6.31 6.49 6.49 6.51 6.74 6.75 6.75 6.98 6.99 6.99 7.18 7.18
7.20 7.22 7.26 7.26 7.60 7.62 7.62 7.78 7.78 8.02 8.26 8.27 8.27 8.57 8.61 8.61
9.26 9.26 9.68 9.86 9.86 9.87 9.99 10.24 10.24 10.30 10.49 10.49 10.77 10.77 10.88 10.99
10.99 11.02 11.35 11.35 11.35 11.49 11.53 11.53 12.29 12.35 12.35 12.39 12.43 12.43 12.67 12.68
12.68 13.93 14.04 14.04 14.66 14.67 14.67 18.25 18.26 18.26 18.71 18.77 18.77 19.14 19.21 19.21
19.38 19.44 19.44 20.76 20.76 20.80 21.56 21.56 21.68 22.32 22.41 22.41 24.87 24.94 24.94 25.96
26.00 26.00 26.89 26.93 26.93 27.91 27.91 27.94 28.77 28.84 28.84
```

A mode of angular frequency ω has the mean square amplitude σ² = (ħ/2ω) coth(ħω/2kT), in coordinates weighted by the square root of the mass. Summed over the modes, that gives each element's root mean square displacement along one axis, in pm:

| T (K) | B | Al | S | Se | Ag |
| --- | --- | --- | --- | --- | --- |
| 0 | 5.9 | 5.3 | 5.2 | 4.5 | 5.5 |
| 75 | 6.5 | 6.2 | 6.3 | 6.1 | 9.7 |
| 150 | 7.5 | 7.6 | 7.9 | 8.2 | 13.4 |
| 300 | 9.4 | 10.2 | 10.7 | 11.3 | 18.9 |
| 600 | 12.7 | 14.1 | 14.9 | 16.0 | 26.7 |

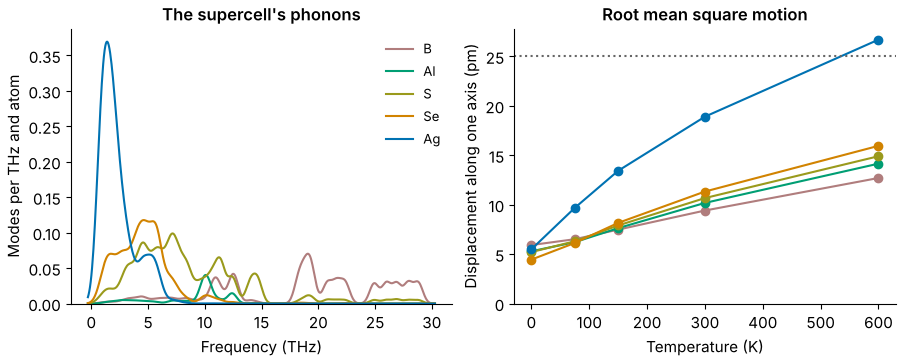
The phonons from which the supercell of 90 atoms is displaced, divided among the elements by their shares of each mode's kinetic energy (left), and each element's harmonic motion (right). Temperatures at which any element passes the dotted line aren't used.

Harmonic motion is taken as a guide only up to 25 pm, and the supercells are displaced as at 0, 150 and 300 K.

### The main supercell, of 90 atoms

At rest its 876 electrons fill 438 bands. VASP's settings, its cycles and its levels round the gap were:

```
ENCUT = 500
EDIFF = 2.7e-05
NBANDS = 519
ISMEAR = 0
SIGMA = 0.02
METAGGA = R2SCAN
LUSE_VDW = True
BPARAM = 11.95
CPARAM = 0.0093
ISYM = -1
```

```
       N       E                     dE             d eps       ncg     rms          rms(c)
DAV:   1    -0.116276874721E+04   -0.11628E+04   -0.24444E+01  4520   0.152E+01    0.676E+00
DAV:   2    -0.116217138440E+04    0.59736E+00   -0.25324E+00  4700   0.941E+00    0.437E+00
DAV:   3    -0.116220675702E+04   -0.35373E-01   -0.77434E-01  4850   0.199E+00    0.224E+00
DAV:   4    -0.116221021897E+04   -0.34620E-02   -0.21330E-01  4660   0.279E+00    0.105E+00
DAV:   5    -0.116220371231E+04    0.65067E-02   -0.58451E-02  4550   0.152E+00    0.173E-01
DAV:   6    -0.116220398293E+04   -0.27062E-03   -0.56631E-03  4930   0.257E-01    0.132E-01
DAV:   7    -0.116220402704E+04   -0.44112E-04   -0.69122E-04  4510   0.666E-02    0.454E-02
DAV:   8    -0.116220402377E+04    0.32742E-05   -0.59548E-05  2540   0.387E-02    0.254E-02
DAV:   9    -0.116220405986E+04   -0.36093E-04   -0.15328E-04  3120   0.260E-02    0.121E-02
DAV:  10    -0.116220405992E+04   -0.56549E-07   -0.20903E-05  1920   0.319E-02    0.705E-03
DAV:  11    -0.116220405964E+04    0.27608E-06   -0.10591E-05  1850   0.821E-03    0.529E-03
DAV:  12    -0.116220406083E+04   -0.11847E-05   -0.64115E-06  1830   0.181E-02
   1 F= -.11622041E+04 E0= -.11622041E+04  d E =-.407128E-30
```

```
 k-point     2 :      -0.5000    0.0000   -0.5000
  band No.  band energies     occupation
    433       3.6925      2.00000
    434       3.6925      2.00000
    435       3.7731      2.00000
    436       3.8582      2.00000
    437       3.8582      2.00000
    438       4.1330      0.53003
    439       5.7428      0.00000
    440       6.0251      0.00000
    441       6.0251      0.00000
    442       6.0275      0.00000
    443       6.1915      0.00000
    444       6.1915      0.00000
 k-point     3 :       0.0000    0.0000    0.0000
  band No.  band energies     occupation
    433       3.6854      2.00000
    434       3.6854      2.00000
    435       3.7679      2.00000
    436       3.9757      2.00000
    437       3.9759      2.00000
    438       3.9759      2.00000
    439       5.3459      0.00000
    440       6.0019      0.00000
    441       6.0019      0.00000
    442       6.0470      0.00000
    443       6.2058      0.00000
    444       6.2058      0.00000
```

In the supercell's zone the valence edge lies at (−0.5, 0, −0.5), and the conduction edge at Γ. The gap at rest is 5.3459 − 4.1330 = 1.2129 eV, the energy is −1162.2041 eV, and the root mean square force 0.015 eV/Å.

Vibrations mix levels that are closer than a phonon's energy, which here reaches 119 meV. So each edge is followed as the mean of a group of levels, cut off at the widest spacing that starts within 100 meV of the edge and ends beyond 35 meV. That is one level for the valence edge, at 4.1330 eV, and one level for the conduction edge, at 5.3459 eV. Their separation at rest is 1.2129 eV, and its change is taken as the gap's shift.

#### Main supercell at 0 K

Pattern 1, forward: 12 cycles, energy −1160.2038 eV, root mean square force 0.525 eV/Å.

```
 k-point     2 :      -0.5000    0.0000   -0.5000
  band No.  band energies     occupation
    433       3.6589      2.00000
    434       3.7173      2.00000
    435       3.7838      2.00000
    436       3.8252      2.00000
    437       3.8420      2.00000
    438       4.1190      0.68550
    439       5.6959      0.00000
    440       5.9200      0.00000
    441       6.0436      0.00000
    442       6.0498      0.00000
    443       6.1953      0.00000
    444       6.2281      0.00000
 k-point     3 :       0.0000    0.0000    0.0000
  band No.  band energies     occupation
    433       3.6837      2.00000
    434       3.7029      2.00000
    435       3.7873      2.00000
    436       3.9417      2.00000
    437       3.9640      2.00000
    438       4.0196      2.00000
    439       5.3138      0.00000
    440       5.9179      0.00000
    441       5.9870      0.00000
    442       6.0651      0.00000
    443       6.1963      0.00000
    444       6.2827      0.00000
```

Pattern 1, reversed: 12 cycles, energy −1160.1297 eV, root mean square force 0.522 eV/Å.

```
 k-point     2 :      -0.5000    0.0000   -0.5000
  band No.  band energies     occupation
    433       3.7050      2.00000
    434       3.7427      2.00000
    435       3.8178      2.00000
    436       3.9036      2.00000
    437       3.9243      2.00000
    438       4.1610      1.13651
    439       5.7087      0.00000
    440       5.9027      0.00000
    441       5.9241      0.00000
    442       6.0100      0.00000
    443       6.1168      0.00000
    444       6.2000      0.00000
 k-point     3 :       0.0000    0.0000    0.0000
  band No.  band energies     occupation
    433       3.7039      2.00000
    434       3.7104      2.00000
    435       3.8165      2.00000
    436       3.9538      2.00000
    437       4.0179      2.00000
    438       4.0337      2.00000
    439       5.3233      0.00000
    440       5.8591      0.00000
    441       5.9204      0.00000
    442       5.9675      0.00000
    443       6.2019      0.00000
    444       6.2238      0.00000
```

Pattern 2, forward: 12 cycles, energy −1160.2051 eV, root mean square force 0.516 eV/Å.

```
 k-point     2 :      -0.5000    0.0000   -0.5000
  band No.  band energies     occupation
    433       3.7012      2.00000
    434       3.7392      2.00000
    435       3.7876      2.00000
    436       3.8735      2.00000
    437       3.8801      2.00000
    438       4.0869      1.45506
    439       5.7181      0.00000
    440       5.8736      0.00000
    441       5.9332      0.00000
    442       5.9997      0.00000
    443       6.1297      0.00000
    444       6.1820      0.00000
 k-point     3 :       0.0000    0.0000    0.0000
  band No.  band energies     occupation
    433       3.6739      2.00000
    434       3.6968      2.00000
    435       3.7815      2.00000
    436       3.9467      2.00000
    437       3.9748      2.00000
    438       4.0056      2.00000
    439       5.3177      0.00000
    440       5.9014      0.00000
    441       5.9218      0.00000
    442       6.0985      0.00000
    443       6.1290      0.00000
    444       6.1839      0.00000
```

Pattern 2, reversed: 12 cycles, energy −1160.2438 eV, root mean square force 0.520 eV/Å.

```
 k-point     2 :      -0.5000    0.0000   -0.5000
  band No.  band energies     occupation
    433       3.6827      2.00000
    434       3.7035      2.00000
    435       3.8063      2.00000
    436       3.8559      2.00000
    437       3.8811      2.00000
    438       4.1820      0.00024
    439       5.7386      0.00000
    440       5.9372      0.00000
    441       6.0562      0.00000
    442       6.0738      0.00000
    443       6.1856      0.00000
    444       6.2531      0.00000
 k-point     3 :       0.0000    0.0000    0.0000
  band No.  band energies     occupation
    433       3.7023      2.00000
    434       3.7342      2.00000
    435       3.7991      2.00000
    436       3.9783      2.00000
    437       3.9986      2.00000
    438       4.0185      2.00000
    439       5.3420      0.00000
    440       5.8816      0.00000
    441       6.0273      0.00000
    442       6.1029      0.00000
    443       6.1721      0.00000
    444       6.2856      0.00000
```

Pattern 3, forward: 12 cycles, energy −1160.1996 eV, root mean square force 0.541 eV/Å.

```
 k-point     2 :      -0.5000    0.0000   -0.5000
  band No.  band energies     occupation
    433       3.6990      2.00000
    434       3.7286      2.00000
    435       3.8058      2.00000
    436       3.8532      2.00000
    437       3.9250      2.00000
    438       4.1479      0.22275
    439       5.7444      0.00000
    440       5.8820      0.00000
    441       5.9264      0.00000
    442       6.0418      0.00000
    443       6.1571      0.00000
    444       6.2134      0.00000
 k-point     3 :       0.0000    0.0000    0.0000
  band No.  band energies     occupation
    433       3.7277      2.00000
    434       3.7504      2.00000
    435       3.7944      2.00000
    436       3.9767      2.00000
    437       3.9936      2.00000
    438       4.0015      2.00000
    439       5.3292      0.00000
    440       5.8637      0.00000
    441       5.9270      0.00000
    442       6.0915      0.00000
    443       6.1431      0.00000
    444       6.2178      0.00000
```

Pattern 3, reversed: 12 cycles, energy −1160.1881 eV, root mean square force 0.542 eV/Å.

```
 k-point     2 :      -0.5000    0.0000   -0.5000
  band No.  band energies     occupation
    433       3.6754      2.00000
    434       3.7141      2.00000
    435       3.7894      2.00000
    436       3.8412      2.00000
    437       3.8800      2.00000
    438       4.1316      0.56843
    439       5.6746      0.00000
    440       5.8999      0.00000
    441       5.9708      0.00000
    442       6.1009      0.00000
    443       6.1872      0.00000
    444       6.2509      0.00000
 k-point     3 :       0.0000    0.0000    0.0000
  band No.  band energies     occupation
    433       3.6818      2.00000
    434       3.7050      2.00000
    435       3.7553      2.00000
    436       3.9737      2.00000
    437       3.9762      2.00000
    438       4.0063      2.00000
    439       5.3143      0.00000
    440       5.8864      0.00000
    441       6.0352      0.00000
    442       6.0687      0.00000
    443       6.1275      0.00000
    444       6.2588      0.00000
```

| Pattern | Separation, forward (eV) | Reversed (eV) | Their mean (eV) | Less that at rest (meV) | Valence edge's shift (meV) | Conduction edge's shift (meV) |
| --- | --- | --- | --- | --- | --- | --- |
| 1 | 1.1948 | 1.1623 | 1.1785 | −34.4 | +7.0 | −27.4 |
| 2 | 1.2308 | 1.1600 | 1.1954 | −17.5 | +1.5 | −16.0 |
| 3 | 1.1813 | 1.1827 | 1.1820 | −30.9 | +6.7 | −24.2 |

The mean shift of the gap is −27.6 meV, with a standard error of 5.1 meV over the 3 patterns.

#### Main supercell at 150 K

Pattern 1, forward: 12 cycles, energy −1159.3389 eV, root mean square force 0.551 eV/Å.

```
 k-point     2 :      -0.5000    0.0000   -0.5000
  band No.  band energies     occupation
    433       3.6895      2.00000
    434       3.7291      2.00000
    435       3.7729      2.00000
    436       3.8420      2.00000
    437       3.8581      2.00000
    438       4.1039      1.97922
    439       5.6625      0.00000
    440       5.8385      0.00000
    441       6.0068      0.00000
    442       6.0469      0.00000
    443       6.1751      0.00000
    444       6.2010      0.00000
 k-point     3 :       0.0000    0.0000    0.0000
  band No.  band energies     occupation
    433       3.7432      2.00000
    434       3.7512      2.00000
    435       3.8062      2.00000
    436       3.9509      2.00000
    437       3.9613      2.00000
    438       4.0690      2.00000
    439       5.2792      0.00000
    440       5.8422      0.00000
    441       5.9659      0.00000
    442       6.0504      0.00000
    443       6.1996      0.00000
    444       6.2849      0.00000
```

Pattern 1, reversed: 12 cycles, energy −1159.1584 eV, root mean square force 0.553 eV/Å.

```
 k-point     2 :      -0.5000    0.0000   -0.5000
  band No.  band energies     occupation
    433       3.7110      2.00000
    434       3.7712      2.00000
    435       3.8656      2.00000
    436       3.9257      2.00000
    437       3.9528      2.00000
    438       4.1836      0.03100
    439       5.6735      0.00000
    440       5.8584      0.00000
    441       5.8900      0.00000
    442       5.9824      0.00000
    443       6.1068      0.00000
    444       6.1929      0.00000
 k-point     3 :       0.0000    0.0000    0.0000
  band No.  band energies     occupation
    433       3.6986      2.00000
    434       3.7467      2.00000
    435       3.8319      2.00000
    436       3.9554      2.00000
    437       4.0430      2.00000
    438       4.0721      2.00000
    439       5.3046      0.00000
    440       5.8099      0.00000
    441       5.8586      0.00000
    442       5.9525      0.00000
    443       6.1847      0.00000
    444       6.2487      0.00000
```

Pattern 2, forward: 12 cycles, energy −1159.1041 eV, root mean square force 0.570 eV/Å.

```
 k-point     2 :      -0.5000    0.0000   -0.5000
  band No.  band energies     occupation
    433       3.7007      2.00000
    434       3.7790      2.00000
    435       3.8190      2.00000
    436       3.9002      2.00000
    437       3.9210      2.00000
    438       4.0543      2.00000
    439       5.7193      0.00000
    440       5.8424      0.00000
    441       5.9189      0.00000
    442       5.9575      0.00000
    443       6.1264      0.00000
    444       6.1952      0.00000
 k-point     3 :       0.0000    0.0000    0.0000
  band No.  band energies     occupation
    433       3.7048      2.00000
    434       3.7427      2.00000
    435       3.8054      2.00000
    436       3.9159      2.00000
    437       4.0052      2.00000
    438       4.0483      2.00000
    439       5.3179      0.00000
    440       5.8798      0.00000
    441       5.9246      0.00000
    442       6.0758      0.00000
    443       6.1193      0.00000
    444       6.1745      0.00000
```

Pattern 2, reversed: 12 cycles, energy −1159.4629 eV, root mean square force 0.525 eV/Å.

```
 k-point     2 :      -0.5000    0.0000   -0.5000
  band No.  band energies     occupation
    433       3.6782      2.00000
    434       3.7222      2.00000
    435       3.8236      2.00000
    436       3.8611      2.00000
    437       3.8917      2.00000
    438       4.1987      0.00000
    439       5.7372      0.00000
    440       5.9322      0.00000
    441       6.0424      0.00000
    442       6.0955      0.00000
    443       6.2199      0.00000
    444       6.2656      0.00000
 k-point     3 :       0.0000    0.0000    0.0000
  band No.  band energies     occupation
    433       3.7161      2.00000
    434       3.7536      2.00000
    435       3.8201      2.00000
    436       3.9789      2.00000
    437       4.0031      2.00000
    438       4.0314      2.00000
    439       5.3296      0.00000
    440       5.8711      0.00000
    441       6.0424      0.00000
    442       6.1288      0.00000
    443       6.1665      0.00000
    444       6.3132      0.00000
```

Pattern 3, forward: 12 cycles, energy −1159.4104 eV, root mean square force 0.557 eV/Å.

```
 k-point     2 :      -0.5000    0.0000   -0.5000
  band No.  band energies     occupation
    433       3.7206      2.00000
    434       3.7485      2.00000
    435       3.8233      2.00000
    436       3.8523      2.00000
    437       3.9475      2.00000
    438       4.1532      2.00000
    439       5.7362      0.00000
    440       5.8351      0.00000
    441       5.8949      0.00000
    442       6.0478      0.00000
    443       6.1356      0.00000
    444       6.1857      0.00000
 k-point     3 :       0.0000    0.0000    0.0000
  band No.  band energies     occupation
    433       3.7637      2.00000
    434       3.8016      2.00000
    435       3.8140      2.00000
    436       3.9880      2.00000
    437       3.9938      2.00000
    438       4.0219      2.00000
    439       5.3069      0.00000
    440       5.8184      0.00000
    441       5.9226      0.00000
    442       6.0917      0.00000
    443       6.1089      0.00000
    444       6.2243      0.00000
```

Pattern 3, reversed: 12 cycles, energy −1159.3789 eV, root mean square force 0.563 eV/Å.

```
 k-point     2 :      -0.5000    0.0000   -0.5000
  band No.  band energies     occupation
    433       3.6710      2.00000
    434       3.6995      2.00000
    435       3.8440      2.00000
    436       3.8665      2.00000
    437       3.9150      2.00000
    438       4.1328      0.15313
    439       5.6377      0.00000
    440       5.8548      0.00000
    441       5.9476      0.00000
    442       6.0594      0.00000
    443       6.1915      0.00000
    444       6.2662      0.00000
 k-point     3 :       0.0000    0.0000    0.0000
  band No.  band energies     occupation
    433       3.7099      2.00000
    434       3.7194      2.00000
    435       3.7604      2.00000
    436       3.9651      2.00000
    437       3.9898      2.00000
    438       4.0354      2.00000
    439       5.2958      0.00000
    440       5.8434      0.00000
    441       6.0176      0.00000
    442       6.0517      0.00000
    443       6.1058      0.00000
    444       6.2278      0.00000
```

| Pattern | Separation, forward (eV) | Reversed (eV) | Their mean (eV) | Less that at rest (meV) | Valence edge's shift (meV) | Conduction edge's shift (meV) |
| --- | --- | --- | --- | --- | --- | --- |
| 1 | 1.1753 | 1.1210 | 1.1481 | −64.8 | +10.8 | −54.0 |
| 2 | 1.2636 | 1.1309 | 1.1973 | −15.6 | −6.5 | −22.1 |
| 3 | 1.1537 | 1.1630 | 1.1583 | −54.6 | +10.0 | −44.6 |

The mean shift of the gap is −45.0 meV, with a standard error of 15.0 meV over the 3 patterns.

#### Main supercell at 300 K

Pattern 1, forward: 12 cycles, energy −1157.7159 eV, root mean square force 0.633 eV/Å.

```
 k-point     2 :      -0.5000    0.0000   -0.5000
  band No.  band energies     occupation
    433       3.7200      2.00000
    434       3.7632      2.00000
    435       3.7871      2.00000
    436       3.8484      2.00000
    437       3.8841      2.00000
    438       4.1064      2.00000
    439       5.6240      0.00000
    440       5.7835      0.00000
    441       5.9681      0.00000
    442       6.0365      0.00000
    443       6.0996      0.00000
    444       6.1968      0.00000
 k-point     3 :       0.0000    0.0000    0.0000
  band No.  band energies     occupation
    433       3.7432      2.00000
    434       3.7856      2.00000
    435       3.8577      2.00000
    436       3.9631      2.00000
    437       3.9705      2.00000
    438       4.1124      2.00000
    439       5.2370      0.00000
    440       5.7826      0.00000
    441       5.9397      0.00000
    442       6.0372      0.00000
    443       6.1861      0.00000
    444       6.2676      0.00000
```

Pattern 1, reversed: 12 cycles, energy −1157.3653 eV, root mean square force 0.640 eV/Å.

```
 k-point     2 :      -0.5000    0.0000   -0.5000
  band No.  band energies     occupation
    433       3.7253      2.00000
    434       3.8010      2.00000
    435       3.9117      2.00000
    436       3.9536      2.00000
    437       3.9997      2.00000
    438       4.2075      2.00000
    439       5.6354      0.00000
    440       5.7993      0.00000
    441       5.8546      0.00000
    442       5.9450      0.00000
    443       6.0782      0.00000
    444       6.1564      0.00000
 k-point     3 :       0.0000    0.0000    0.0000
  band No.  band energies     occupation
    433       3.6989      2.00000
    434       3.7871      2.00000
    435       3.8631      2.00000
    436       3.9721      2.00000
    437       4.0589      2.00000
    438       4.1173      2.00000
    439       5.2779      0.00000
    440       5.7578      0.00000
    441       5.7938      0.00000
    442       5.9257      0.00000
    443       6.1524      0.00000
    444       6.2381      0.00000
```

Pattern 2, forward: 12 cycles, energy −1156.9178 eV, root mean square force 0.782 eV/Å.

```
 k-point     2 :      -0.5000    0.0000   -0.5000
  band No.  band energies     occupation
    433       3.7108      2.00000
    434       3.8251      2.00000
    435       3.8436      2.00000
    436       3.9061      2.00000
    437       3.9687      2.00000
    438       4.0436      2.00000
    439       5.7123      0.00000
    440       5.7990      0.00000
    441       5.8838      0.00000
    442       5.9372      0.00000
    443       6.1359      0.00000
    444       6.1943      0.00000
 k-point     3 :       0.0000    0.0000    0.0000
  band No.  band energies     occupation
    433       3.7255      2.00000
    434       3.7621      2.00000
    435       3.8350      2.00000
    436       3.9100      2.00000
    437       4.0432      2.00000
    438       4.0894      2.00000
    439       5.3094      0.00000
    440       5.8528      0.00000
    441       5.9152      0.00000
    442       6.0468      0.00000
    443       6.0995      0.00000
    444       6.1988      0.00000
```

Pattern 2, reversed: 12 cycles, energy −1158.0054 eV, root mean square force 0.574 eV/Å.

```
 k-point     2 :      -0.5000    0.0000   -0.5000
  band No.  band energies     occupation
    433       3.6896      2.00000
    434       3.7451      2.00000
    435       3.8311      2.00000
    436       3.8918      2.00000
    437       3.9075      2.00000
    438       4.2045      2.00000
    439       5.7256      0.00000
    440       5.9037      0.00000
    441       6.0032      0.00000
    442       6.1131      0.00000
    443       6.1857      0.00000
    444       6.2640      0.00000
 k-point     3 :       0.0000    0.0000    0.0000
  band No.  band energies     occupation
    433       3.7465      2.00000
    434       3.7858      2.00000
    435       3.8474      2.00000
    436       3.9959      2.00000
    437       4.0249      2.00000
    438       4.0348      2.00000
    439       5.3169      0.00000
    440       5.8492      0.00000
    441       6.0176      0.00000
    442       6.1259      0.00000
    443       6.1592      0.00000
    444       6.2753      0.00000
```

Pattern 3, forward: 12 cycles, energy −1157.8713 eV, root mean square force 0.617 eV/Å.

```
 k-point     2 :      -0.5000    0.0000   -0.5000
  band No.  band energies     occupation
    433       3.7432      2.00000
    434       3.7631      2.00000
    435       3.8338      2.00000
    436       3.8592      2.00000
    437       3.9807      2.00000
    438       4.1638      2.00000
    439       5.7129      0.00000
    440       5.7914      0.00000
    441       5.8719      0.00000
    442       6.0194      0.00000
    443       6.1186      0.00000
    444       6.1600      0.00000
 k-point     3 :       0.0000    0.0000    0.0000
  band No.  band energies     occupation
    433       3.7769      2.00000
    434       3.8260      2.00000
    435       3.8461      2.00000
    436       4.0001      2.00000
    437       4.0062      2.00000
    438       4.0445      2.00000
    439       5.2815      0.00000
    440       5.7796      0.00000
    441       5.9053      0.00000
    442       6.0515      0.00000
    443       6.0984      0.00000
    444       6.2194      0.00000
```

Pattern 3, reversed: 12 cycles, energy −1157.8722 eV, root mean square force 0.625 eV/Å.

```
 k-point     2 :      -0.5000    0.0000   -0.5000
  band No.  band energies     occupation
    433       3.6675      2.00000
    434       3.7151      2.00000
    435       3.8606      2.00000
    436       3.9079      2.00000
    437       3.9796      2.00000
    438       4.1430      0.00171
    439       5.5942      0.00000
    440       5.8029      0.00000
    441       5.9053      0.00000
    442       6.0292      0.00000
    443       6.1846      0.00000
    444       6.2472      0.00000
 k-point     3 :       0.0000    0.0000    0.0000
  band No.  band energies     occupation
    433       3.7111      2.00000
    434       3.7453      2.00000
    435       3.7933      2.00000
    436       3.9799      2.00000
    437       4.0070      2.00000
    438       4.0709      1.94995
    439       5.2705      0.00000
    440       5.7860      0.00000
    441       5.9710      0.00000
    442       6.0367      0.00000
    443       6.0824      0.00000
    444       6.1786      0.00000
```

| Pattern | Separation, forward (eV) | Reversed (eV) | Their mean (eV) | Less that at rest (meV) | Valence edge's shift (meV) | Conduction edge's shift (meV) |
| --- | --- | --- | --- | --- | --- | --- |
| 1 | 1.1306 | 1.0704 | 1.1005 | −112.4 | +24.0 | −88.4 |
| 2 | 1.2658 | 1.1124 | 1.1891 | −23.8 | −8.9 | −32.8 |
| 3 | 1.1177 | 1.1275 | 1.1226 | −90.3 | +20.4 | −69.9 |

The mean shift of the gap is −75.5 meV, with a standard error of 26.6 meV over the 3 patterns.

### The small supercell, of 30 atoms

At rest its 292 electrons fill 146 bands. VASP's settings, its cycles and its levels round the gap were:

```
ENCUT = 500
EDIFF = 9e-06
NBANDS = 173
ISMEAR = 0
SIGMA = 0.02
METAGGA = R2SCAN
LUSE_VDW = True
BPARAM = 11.95
CPARAM = 0.0093
ISYM = -1
```

```
       N       E                     dE             d eps       ncg     rms          rms(c)
DAV:   1    -0.387746990866E+03   -0.38775E+03   -0.82810E+00  1560   0.155E+01    0.392E+00
DAV:   2    -0.387537562658E+03    0.20943E+00   -0.91790E-01  1600   0.945E+00    0.247E+00
DAV:   3    -0.387550410835E+03   -0.12848E-01   -0.26578E-01  1712   0.194E+00    0.136E+00
DAV:   4    -0.387551075894E+03   -0.66506E-03   -0.64227E-02  1576   0.263E+00    0.619E-01
DAV:   5    -0.387549250221E+03    0.18257E-02   -0.16886E-02  1536   0.137E+00    0.906E-02
DAV:   6    -0.387549317007E+03   -0.66787E-04   -0.17145E-03  1736   0.255E-01    0.757E-02
DAV:   7    -0.387549322901E+03   -0.58932E-05   -0.17692E-04  1544   0.776E-02    0.295E-02
DAV:   8    -0.387549325760E+03   -0.28597E-05   -0.19777E-05   864   0.429E-02    0.138E-02
DAV:   9    -0.387549340287E+03   -0.14527E-04   -0.62950E-05  1136   0.253E-02    0.931E-03
DAV:  10    -0.387549339430E+03    0.85665E-06   -0.31657E-06   672   0.216E-02    0.663E-03
DAV:  11    -0.387549338114E+03    0.13165E-05   -0.19199E-06   672   0.839E-03    0.284E-03
DAV:  12    -0.387549338036E+03    0.77969E-07   -0.13312E-06   672   0.886E-03
   1 F= -.38754934E+03 E0= -.38754934E+03  d E =-.141381E-51
```

```
 k-point     2 :       0.0000    0.0000   -0.5000
  band No.  band energies     occupation
    141       3.2506      2.00000
    142       3.4017      2.00000
    143       3.4466      2.00000
    144       3.6662      2.00000
    145       3.7683      2.00000
    146       4.1241      0.00000
    147       5.7378      0.00000
    148       6.0266      0.00000
    149       6.3212      0.00000
    150       6.4280      0.00000
    151       6.8321      0.00000
    152       6.9944      0.00000
 k-point     3 :       0.0000    0.0000    0.0000
  band No.  band energies     occupation
    141       3.3086      2.00000
    142       3.3834      2.00000
    143       3.5359      2.00000
    144       3.6765      2.00000
    145       3.7627      2.00000
    146       3.9661      2.00000
    147       5.3434      0.00000
    148       6.0391      0.00000
    149       6.4223      0.00000
    150       6.4923      0.00000
    151       6.8634      0.00000
    152       6.9794      0.00000
```

In the supercell's zone the valence edge lies at (0, 0, −0.5), and the conduction edge at Γ. The gap at rest is 5.3434 − 4.1241 = 1.2193 eV, the energy is −387.5493 eV, and the root mean square force 0.046 eV/Å.

Vibrations mix levels that are closer than a phonon's energy, which here reaches 119 meV. So each edge is followed as the mean of a group of levels, cut off at the widest spacing that starts within 100 meV of the edge and ends beyond 35 meV. That is one level for the valence edge, at 4.1241 eV, and one level for the conduction edge, at 5.3434 eV. Their separation at rest is 1.2193 eV, and its change is taken as the gap's shift.

#### Small supercell at 300 K

Pattern 1, forward: 12 cycles, energy −386.1386 eV, root mean square force 0.646 eV/Å.

```
 k-point     2 :       0.0000    0.0000   -0.5000
  band No.  band energies     occupation
    141       3.1626      2.00000
    142       3.4257      2.00000
    143       3.5045      2.00000
    144       3.6811      2.00000
    145       3.7855      2.00000
    146       4.0985      0.00000
    147       5.6874      0.00000
    148       5.9986      0.00000
    149       6.3239      0.00000
    150       6.5168      0.00000
    151       6.6093      0.00000
    152       6.8565      0.00000
 k-point     3 :       0.0000    0.0000    0.0000
  band No.  band energies     occupation
    141       3.2959      2.00000
    142       3.4084      2.00000
    143       3.5679      2.00000
    144       3.6894      2.00000
    145       3.7189      2.00000
    146       3.9524      2.00000
    147       5.2960      0.00000
    148       6.1383      0.00000
    149       6.3477      0.00000
    150       6.5073      0.00000
    151       6.7514      0.00000
    152       6.8164      0.00000
```

Pattern 1, reversed: 12 cycles, energy −386.0730 eV, root mean square force 0.639 eV/Å.

```
 k-point     2 :       0.0000    0.0000   -0.5000
  band No.  band energies     occupation
    141       3.4265      2.00000
    142       3.4429      2.00000
    143       3.4597      2.00000
    144       3.7269      2.00000
    145       3.7932      2.00000
    146       4.1161      2.00000
    147       5.7140      0.00000
    148       5.8171      0.00000
    149       6.1687      0.00000
    150       6.5355      0.00000
    151       6.8498      0.00000
    152       6.9596      0.00000
 k-point     3 :       0.0000    0.0000    0.0000
  band No.  band energies     occupation
    141       3.3259      2.00000
    142       3.4427      2.00000
    143       3.5559      2.00000
    144       3.8005      2.00000
    145       3.8475      2.00000
    146       3.9927      2.00000
    147       5.3695      0.00000
    148       5.8991      0.00000
    149       6.1965      0.00000
    150       6.5218      0.00000
    151       6.8594      0.00000
    152       7.1636      0.00000
```

Pattern 2, forward: 12 cycles, energy −386.2477 eV, root mean square force 0.613 eV/Å.

```
 k-point     2 :       0.0000    0.0000   -0.5000
  band No.  band energies     occupation
    141       3.3042      2.00000
    142       3.4145      2.00000
    143       3.4636      2.00000
    144       3.6639      2.00000
    145       3.8016      2.00000
    146       4.1664      0.00000
    147       5.6392      0.00000
    148       6.0316      0.00000
    149       6.2804      0.00000
    150       6.4146      0.00000
    151       6.6482      0.00000
    152       6.8961      0.00000
 k-point     3 :       0.0000    0.0000    0.0000
  band No.  band energies     occupation
    141       3.3360      2.00000
    142       3.4461      2.00000
    143       3.6110      2.00000
    144       3.6797      2.00000
    145       3.7765      2.00000
    146       3.9788      2.00000
    147       5.2597      0.00000
    148       6.0785      0.00000
    149       6.2895      0.00000
    150       6.4994      0.00000
    151       6.7711      0.00000
    152       6.8640      0.00000
```

Pattern 2, reversed: 12 cycles, energy −385.8631 eV, root mean square force 0.668 eV/Å.

```
 k-point     2 :       0.0000    0.0000   -0.5000
  band No.  band energies     occupation
    141       3.3405      2.00000
    142       3.4835      2.00000
    143       3.6039      2.00000
    144       3.7103      2.00000
    145       3.8352      2.00000
    146       4.0361      2.00000
    147       5.8152      0.00000
    148       6.0409      0.00000
    149       6.2867      0.00000
    150       6.4657      0.00000
    151       6.9306      0.00000
    152       7.0256      0.00000
 k-point     3 :       0.0000    0.0000    0.0000
  band No.  band energies     occupation
    141       3.3614      2.00000
    142       3.5305      2.00000
    143       3.6135      2.00000
    144       3.6900      2.00000
    145       3.9268      2.00000
    146       3.9730      2.00000
    147       5.4560      0.00000
    148       5.9617      0.00000
    149       6.2799      0.00000
    150       6.6033      0.00000
    151       6.9096      0.00000
    152       6.9944      0.00000
```

| Pattern | Separation, forward (eV) | Reversed (eV) | Their mean (eV) | Less that at rest (meV) | Valence edge's shift (meV) | Conduction edge's shift (meV) |
| --- | --- | --- | --- | --- | --- | --- |
| 1 | 1.1975 | 1.2534 | 1.2255 | +6.2 | −16.8 | −10.6 |
| 2 | 1.0933 | 1.4199 | 1.2566 | +37.3 | −22.9 | +14.5 |

The mean shift of the gap is +21.7 meV, with a standard error of 15.6 meV over the 2 patterns.

### Wider groups of levels

Displacements also make the edge's levels repel those a little further out. That narrows the gap in the real crystal too, but a supercell holds only a few of those levels, and one that happens to lie close can push far too hard. In a flat band the outermost level is also just that of the site which the displacements favour most. The mean of a wider group, cut off at the widest spacing between 0.15 and 0.35 eV from the edge, has none of these effects among its own levels, real or not, though it keeps those with deeper ones, and may take in other bands that move differently. Its difference from the edge's own shift is counted as an error. In the main supercell the wide groups have 1 and 1 of the valence and conduction levels, whose means lie 1.2129 eV apart at rest. In the small supercell the wide groups have 1 and 1 of the valence and conduction levels, whose means lie 1.2193 eV apart at rest.

| Supercell | T (K) | Pattern | Separation, forward (eV) | Reversed (eV) | Their mean less that at rest (meV) |
| --- | --- | --- | --- | --- | --- |
| Main | 0 | 1 | 1.1948 | 1.1623 | −34.4 |
| Main | 0 | 2 | 1.2308 | 1.1600 | −17.5 |
| Main | 0 | 3 | 1.1813 | 1.1827 | −30.9 |
| Main | 150 | 1 | 1.1753 | 1.1210 | −64.8 |
| Main | 150 | 2 | 1.2636 | 1.1309 | −15.6 |
| Main | 150 | 3 | 1.1537 | 1.1630 | −54.6 |
| Main | 300 | 1 | 1.1306 | 1.0704 | −112.4 |
| Main | 300 | 2 | 1.2658 | 1.1124 | −23.8 |
| Main | 300 | 3 | 1.1177 | 1.1275 | −90.3 |
| Small | 300 | 1 | 1.1975 | 1.2534 | +6.2 |
| Small | 300 | 2 | 1.0933 | 1.4199 | +37.3 |

### The amplitudes against DFT's forces

The displaced supercells also test the amplitudes. DFT's forces F do the work W = −F·u against the displacements u, which for harmonic motion is twice the energy E above rest. So 2E − W/2 is the quadratic part of DFT's energy, which should equal the potential's harmonic energy, and W/2 − E is the quartic part.

| T (K) | Pattern | Potential's harmonic energy (eV) | E, mean of the pair (eV) | W, mean of the pair (eV) | Quadratic part (eV) | Quartic part (eV) |
| --- | --- | --- | --- | --- | --- | --- |
| 0 | 1 | 2.049 | 2.037 | 4.084 | 2.033 | 0.005 |
| 0 | 2 | 2.049 | 1.980 | 3.948 | 1.985 | −0.006 |
| 0 | 3 | 2.049 | 2.010 | 4.014 | 2.013 | −0.003 |
| 150 | 1 | 2.771 | 2.955 | 6.041 | 2.890 | 0.065 |
| 150 | 2 | 2.771 | 2.921 | 6.019 | 2.831 | 0.089 |
| 150 | 3 | 2.771 | 2.809 | 5.674 | 2.782 | 0.028 |
| 300 | 1 | 4.121 | 4.663 | 9.910 | 4.372 | 0.292 |
| 300 | 2 | 4.121 | 4.742 | 10.453 | 4.258 | 0.484 |
| 300 | 3 | 4.121 | 4.332 | 9.027 | 4.151 | 0.181 |

The mean work over twice the potential's mean harmonic energy is r = 0.980 at 0 K, r = 1.067 at 150 K and r = 1.189 at 300 K. A ratio above 1, from either part, means that DFT's own amplitudes would be smaller. Their squares, and with them the shift, go as 1/√r at 0 K and nearer to 1/r when warm.

### Polar waves longer than the supercell

A periodic supercell holds no wave longer than itself, and so misses the long-range field of those longitudinal optical phonons, which binds a free electron and a free hole. That part is added by Fröhlich's model, to lowest order, over a sphere of wave vectors with the volume of the supercell's zone. Its radius is q = (6π²/1776)^(1/3) = 0.3219 Å⁻¹. A phonon of energy ħω and strength s moves an edge of mass m into the gap by s (e²k/π) [(n + 1) arctan(q/k) + (n/2) ln|(q − k)/(q + k)|], where k = √(2mω/ħ), n is its Bose occupation and e² = 14.400 eV Å. The second term, for absorption, works against the first, so this part need not grow on warming. Its singularity at q = k is rounded off over a tenth of k.

The phonons and strengths are the poles of the inverse of the direction-averaged permittivity, from this structure's Born charges, modes at Γ and electronic permittivity, ε∞ = 7.255. Those three are taken from the calculation of the permittivity and Born charges, by perturbation theory and finite displacements. The strengths add up to 0.0616, which is 1/ε∞ less the inverse of the static permittivity. The bands' curvatures are second differences of VASP's r²SCAN levels in the relaxed structure, at each edge and 0.05 Å⁻¹ to either side of it:

| Inverse mass (1/mₑ) | Along x | Along y | Along z |
| --- | --- | --- | --- |
| Holes | 0.808 | 0.819 | 0.892 |
| Electrons | 3.475 | 3.202 | 3.286 |

The masses are the inverses of these. The formula is averaged over 400 directions d, along each of which the inverse mass is the sum of d²/m over x, y and z.

| Phonon (meV) | Strength s | Hole at 0 K (meV) | Electron at 0 K (meV) | Hole at 150 K (meV) | Electron at 150 K (meV) | Hole at 300 K (meV) | Electron at 300 K (meV) |
| --- | --- | --- | --- | --- | --- | --- | --- |
| 2.25 | 0.0044 | 0.8 | 0.4 | 4.7 | 2.5 | 9.1 | 4.8 |
| 2.91 | 0.0026 | 0.5 | 0.3 | 2.5 | 1.3 | 4.7 | 2.5 |
| 3.56 | 0.0057 | 1.3 | 0.7 | 5.1 | 2.7 | 9.4 | 5.1 |
| 3.94 | 0.0001 | 0.0 | 0.0 | 0.1 | 0.0 | 0.2 | 0.1 |
| 4.06 | 0.0016 | 0.4 | 0.2 | 1.4 | 0.7 | 2.5 | 1.4 |
| 4.47 | 0.0005 | 0.1 | 0.1 | 0.4 | 0.2 | 0.7 | 0.4 |
| 4.71 | 0.0012 | 0.3 | 0.2 | 0.9 | 0.5 | 1.6 | 0.9 |
| 5.29 | 0.0016 | 0.4 | 0.2 | 1.2 | 0.6 | 2.1 | 1.2 |
| 5.41 | 0.0006 | 0.2 | 0.1 | 0.5 | 0.3 | 0.9 | 0.5 |
| 5.58 | 0.0006 | 0.2 | 0.1 | 0.5 | 0.3 | 0.9 | 0.5 |
| 5.79 | 0.0035 | 1.0 | 0.5 | 2.6 | 1.4 | 4.5 | 2.5 |
| 6.34 | 0.0017 | 0.5 | 0.3 | 1.2 | 0.6 | 2.1 | 1.1 |
| 6.71 | 0.0005 | 0.1 | 0.1 | 0.3 | 0.2 | 0.6 | 0.3 |
| 6.88 | 0.0003 | 0.1 | 0.0 | 0.2 | 0.1 | 0.3 | 0.2 |
| 6.99 | 0.0025 | 0.8 | 0.4 | 1.7 | 0.9 | 3.0 | 1.6 |
| 7.31 | 0.0003 | 0.1 | 0.0 | 0.2 | 0.1 | 0.3 | 0.2 |
| 7.82 | 0.0007 | 0.2 | 0.1 | 0.5 | 0.3 | 0.8 | 0.5 |
| 8.22 | 0.0005 | 0.2 | 0.1 | 0.3 | 0.2 | 0.5 | 0.3 |
| 8.58 | 0.0009 | 0.3 | 0.2 | 0.6 | 0.3 | 0.9 | 0.5 |
| 9.02 | 0.0004 | 0.1 | 0.1 | 0.3 | 0.1 | 0.4 | 0.2 |
| 9.55 | 0.0003 | 0.1 | 0.1 | 0.2 | 0.1 | 0.3 | 0.2 |
| 10.07 | 0.0002 | 0.1 | 0.0 | 0.1 | 0.1 | 0.2 | 0.1 |
| 10.37 | 0.0007 | 0.2 | 0.1 | 0.4 | 0.2 | 0.7 | 0.4 |
| 11.27 | 0.0008 | 0.3 | 0.2 | 0.5 | 0.3 | 0.8 | 0.5 |
| 11.40 | 0.0041 | 1.5 | 0.8 | 2.5 | 1.4 | 3.9 | 2.2 |
| 12.00 | 0.0005 | 0.2 | 0.1 | 0.3 | 0.2 | 0.5 | 0.3 |
| 12.51 | 0.0006 | 0.2 | 0.1 | 0.4 | 0.2 | 0.6 | 0.3 |
| 12.68 | 0.0002 | 0.1 | 0.0 | 0.1 | 0.1 | 0.2 | 0.1 |
| 13.64 | 0.0008 | 0.3 | 0.2 | 0.5 | 0.3 | 0.8 | 0.4 |
| 13.93 | 0.0019 | 0.8 | 0.4 | 1.1 | 0.6 | 1.7 | 1.0 |
| 14.32 | 0.0006 | 0.3 | 0.1 | 0.4 | 0.2 | 0.6 | 0.3 |
| 15.80 | 0.0002 | 0.1 | 0.1 | 0.1 | 0.1 | 0.2 | 0.1 |
| 16.18 | 0.0016 | 0.7 | 0.4 | 1.0 | 0.5 | 1.4 | 0.8 |
| 16.87 | 0.0001 | 0.1 | 0.0 | 0.1 | 0.0 | 0.1 | 0.1 |
| 16.95 | 0.0008 | 0.3 | 0.2 | 0.5 | 0.3 | 0.7 | 0.4 |
| 17.64 | 0.0002 | 0.1 | 0.0 | 0.1 | 0.1 | 0.1 | 0.1 |
| 18.20 | 0.0006 | 0.3 | 0.2 | 0.4 | 0.2 | 0.5 | 0.3 |
| 18.87 | 0.0008 | 0.4 | 0.2 | 0.4 | 0.2 | 0.6 | 0.4 |
| 19.26 | 0.0011 | 0.5 | 0.3 | 0.6 | 0.4 | 0.9 | 0.5 |
| 19.95 | 0.0006 | 0.3 | 0.2 | 0.4 | 0.2 | 0.5 | 0.3 |
| 20.36 | 0.0008 | 0.4 | 0.2 | 0.5 | 0.3 | 0.7 | 0.4 |
| 20.55 | 0.0004 | 0.2 | 0.1 | 0.2 | 0.1 | 0.3 | 0.2 |
| 21.25 | 0.0002 | 0.1 | 0.1 | 0.1 | 0.1 | 0.2 | 0.1 |
| 22.02 | 0.0002 | 0.1 | 0.1 | 0.1 | 0.1 | 0.2 | 0.1 |
| 22.37 | 0.0003 | 0.2 | 0.1 | 0.2 | 0.1 | 0.3 | 0.2 |
| 22.59 | 0.0002 | 0.1 | 0.1 | 0.1 | 0.1 | 0.2 | 0.1 |
| 23.60 | 0.0010 | 0.5 | 0.3 | 0.6 | 0.3 | 0.8 | 0.4 |
| 24.18 | 0.0002 | 0.1 | 0.1 | 0.1 | 0.1 | 0.2 | 0.1 |
| 24.72 | 0.0002 | 0.1 | 0.0 | 0.1 | 0.1 | 0.1 | 0.1 |
| 27.50 | 0.0002 | 0.1 | 0.1 | 0.1 | 0.1 | 0.1 | 0.1 |
| 29.34 | 0.0001 | 0.1 | 0.0 | 0.1 | 0.0 | 0.1 | 0.1 |
| 30.47 | 0.0002 | 0.1 | 0.1 | 0.1 | 0.1 | 0.1 | 0.1 |
| 31.65 | 0.0002 | 0.1 | 0.1 | 0.1 | 0.1 | 0.1 | 0.1 |
| 34.29 | 0.0001 | 0.1 | 0.0 | 0.1 | 0.1 | 0.1 | 0.1 |
| 39.31 | 0.0002 | 0.1 | 0.1 | 0.1 | 0.1 | 0.2 | 0.1 |
| 40.62 | 0.0005 | 0.3 | 0.2 | 0.3 | 0.2 | 0.4 | 0.2 |
| 41.45 | 0.0007 | 0.4 | 0.3 | 0.5 | 0.3 | 0.5 | 0.3 |
| 42.20 | 0.0018 | 1.2 | 0.7 | 1.2 | 0.7 | 1.4 | 0.8 |
| 43.39 | 0.0002 | 0.1 | 0.1 | 0.1 | 0.1 | 0.1 | 0.1 |
| 44.41 | 0.0001 | 0.1 | 0.1 | 0.1 | 0.1 | 0.1 | 0.1 |
| 46.99 | 0.0005 | 0.3 | 0.2 | 0.3 | 0.2 | 0.4 | 0.2 |
| 49.84 | 0.0001 | 0.1 | 0.0 | 0.1 | 0.0 | 0.1 | 0.0 |
| 50.28 | 0.0004 | 0.3 | 0.2 | 0.3 | 0.2 | 0.3 | 0.2 |
| 50.60 | 0.0006 | 0.4 | 0.2 | 0.4 | 0.2 | 0.5 | 0.3 |
| 73.41 | 0.0005 | 0.4 | 0.3 | 0.4 | 0.3 | 0.4 | 0.3 |
| 76.91 | 0.0003 | 0.2 | 0.1 | 0.2 | 0.1 | 0.2 | 0.1 |
| 78.57 | 0.0002 | 0.2 | 0.1 | 0.2 | 0.1 | 0.2 | 0.1 |
| 79.15 | 0.0006 | 0.5 | 0.3 | 0.5 | 0.3 | 0.5 | 0.3 |
| 85.24 | 0.0003 | 0.3 | 0.2 | 0.3 | 0.2 | 0.3 | 0.2 |
| 89.53 | 0.0002 | 0.1 | 0.1 | 0.1 | 0.1 | 0.1 | 0.1 |
| 90.02 | 0.0005 | 0.4 | 0.2 | 0.4 | 0.2 | 0.4 | 0.3 |
| 99.82 | 0.0004 | 0.3 | 0.2 | 0.3 | 0.2 | 0.3 | 0.2 |
| 106.99 | 0.0005 | 0.4 | 0.3 | 0.4 | 0.3 | 0.4 | 0.3 |
| 107.79 | 0.0011 | 1.0 | 0.6 | 1.0 | 0.6 | 1.0 | 0.6 |
| 115.78 | 0.0004 | 0.3 | 0.2 | 0.3 | 0.2 | 0.3 | 0.2 |
| 117.17 | 0.0003 | 0.2 | 0.2 | 0.2 | 0.2 | 0.2 | 0.2 |
| Sum | 0.0616 | 24.6 | 13.6 | 45.5 | 25.2 | 72.7 | 40.4 |

Both edges move into the gap, so its shift is minus their sum. A band isn't parabolic over the whole sphere, so the sum is repeated with every mass halved and doubled, and the larger change is its error bar.

| T (K) | Shift of the gap (meV) | With the masses halved | Doubled | Error bar |
| --- | --- | --- | --- | --- |
| 0 | −38.2 | −28.3 | −50.6 | 12.5 |
| 150 | −70.7 | −52.4 | −93.6 | 22.9 |
| 300 | −113.1 | −83.9 | −148.9 | 35.8 |

Fröhlich's coupling constant, the sum of s e²k/2ħω averaged over directions, is 2.72 for holes and 1.37 for electrons with these masses. The carriers' calculation uses its own bands' thermally averaged masses and one effective phonon, so its constants differ.

### Thermal expansion

The supercells keep the static lattice. In the calculation of compression and biaxial strain, VASP's relaxations under pressure changed this polymorph's gap by dE/d ln V = 1.41 eV. The calculation of thermal expansion and heat capacity works to first order in the phonons' Grüneisen tensors, in the structure search's learned potential, which isn't PET-MAD. It gave the volume's expansion coefficient, in 10⁻⁶/K, as 32.2 at 100 K, 39.0 at 200 K and 41.4 at 300 K. That is joined by straight lines from zero at 0 K and integrated. This leaves out the expansion by zero-point motion, and takes the cell to swell in the shape in which it shrinks under pressure.

| T (K) | ΔV/V | Shift of the gap (meV) |
| --- | --- | --- |
| 150 | 0.00330 | 1.41 eV × 0.00330 = +4.7 |
| 300 | 0.00919 | 1.41 eV × 0.00919 = +13.0 |

### Error bars and the sum

The sampling error is the standard error over the patterns. The error from the choice of levels is the difference from the wide groups' mean shifts, of −27.6 meV at 0 K, −45.0 meV at 150 K and −75.5 meV at 300 K. The error from the size is the difference between the two supercells' wide groups at 300 K, |−75.5 − (+21.7)| = 97.2 meV, or that difference's standard error of 30.8 meV if it is more. It includes the smaller supercell's sampling noise and its coarser sum over the electrons' wave vectors, and tests no direction in which the two are equally long. At another temperature it is multiplied by the ratio of the wide groups' shifts, capped at 2. The error from the amplitudes is the shift times |1/√r − 1| at 0 K, and times |1/r − 1| above.

| T (K) | Sampling (meV) | Choice of levels (meV) | Supercell's size, by the wider groups (meV) | Amplitudes (meV) | In quadrature (meV) | DFT's restoring work over the harmonic one |
| --- | --- | --- | --- | --- | --- | --- |
| 0 | 5.1 | 0.0 | 35.5 | 0.3 | 35.9 | 0.98 |
| 150 | 15.0 | 0.0 | 57.9 | 2.8 | 59.9 | 1.07 |
| 300 | 26.6 | 0.0 | 97.2 | 12.0 | 101.5 | 1.19 |

The parts add up as follows, and their bars in quadrature.

| T (K) | In the supercell (meV) | By longer polar waves (meV) | By expansion (meV) | In all (meV) |
| --- | --- | --- | --- | --- |
| 0 | −28 ± 36 | −38 ± 12 | 0 | −66 ± 38 |
| 150 | −45 ± 60 | −71 ± 23 | +5 | −111 ± 64 |
| 300 | −76 ± 102 | −113 ± 36 | +13 | −176 ± 108 |

Between 150 and 300 K the slope is (−176 − (−111))/150 = −0.433 meV/K. The patterns' own slopes in the supercell are −0.318, −0.054 and −0.238 meV/K, with a standard error of 0.078. The errors from the levels, the size and the amplitudes change between those temperatures by 0.000, 0.262 and 0.061 meV/K, and all four in quadrature give ±0.280 meV/K.

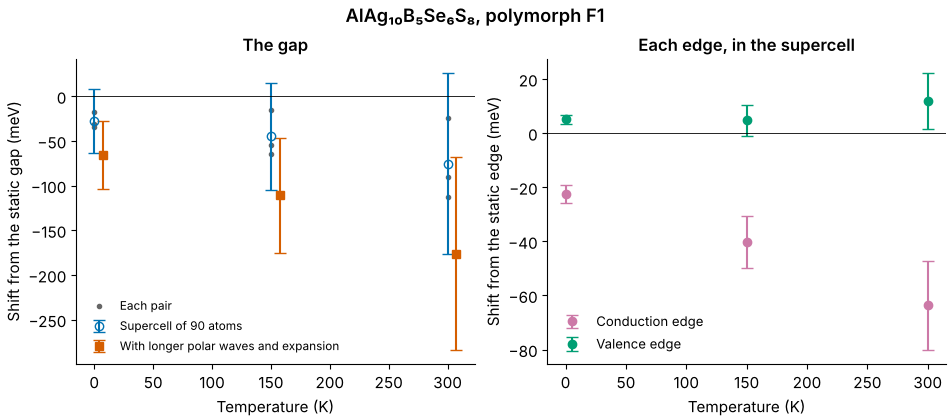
The gap's shift from its value with the atoms at rest, with its error bars (left), and each edge's shift in the main supercell, with its standard error (right). Points of one temperature are set a little apart.

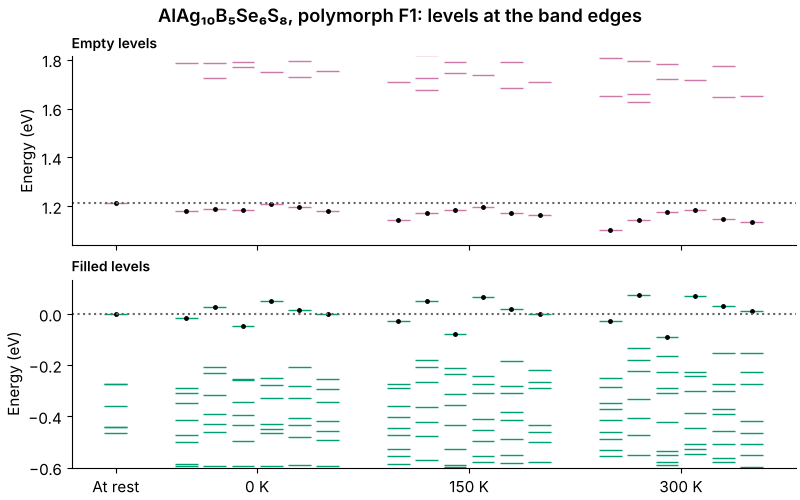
The levels at each band edge's wave vector in the main supercell, at rest and in each displaced arrangement that is used, measured from the highest filled level at rest. Black dots are the means that stand for the edges, and the dotted lines are those at rest.

### Limits

No bar covers the functional's error in the coupling, or the error of the expansion's part. Self-trapping and spin–orbit coupling are left out. Each edge is followed at one wave vector, and another may pass it.

The phonons are those of the potential's own structure, whose atoms lie up to 0.30 Å from DFT's.

The longer polar waves' part is for a free electron and a free hole, and would be smaller for a bound pair. Its bar is from halving and doubling the masses.

The expansion by zero-point motion is left out.

Harmonic motion would pass 25 pm at 600 K, so no harmonic displacements were made above 300 K.

### Wall time and hardware

Phonons by finite displacements in PET-MAD, supercells of 90 and 30 atoms: 65 s of wall time on 16 virtual x86-64 CPUs (AMD EPYC), loading included

## Molecular dynamics of AlAg10B5Se6S8, polymorph F1

Classical molecular dynamics in a learned interatomic potential, by velocity Verlet with stochastic rescaling of the velocities and of the cell, which sample the constant-temperature, constant-pressure ensemble. It asks whether the structure survives heat, where it melts, and how its atoms move. The nuclei are classical, which overstates the heat capacity and the expansion of light or stiffly bound atoms near room temperature, and understates their motion. The potential has no explicit electrons. The runs last tens of picoseconds in small boxes, so surviving them shows that nothing happens quickly, and says nothing of slow decomposition.

Polymorph F1 has several orderings. Only F1-1 was run, and it stands for orderings that have 94% of the weight at 300 K. No run is long enough for the orderings to come to equilibrium, so each keeps the one that it began with unless atoms are seen to move.

### The box

Relaxed again in the learned potential, the cell has 30 atoms, with a = 7.420, b = 8.231 and c = 10.656 Å, α = 68.0°, β = 82.1° and γ = 76.8°. Its volume is 19.550 Å³ per atom, 0.9% less than in r²SCAN+rVV10. This is the smallest cell with its shortest edges, and all directions below refer to it.

| Atom | Element | x | y | z |
| --- | --- | --- | --- | --- |
| 1 | B | 0.1044 | 0.0884 | 0.1106 |
| 2 | B | 0.1975 | 0.7141 | 0.3297 |
| 3 | B | 0.0024 | 0.4930 | 0.9641 |
| 4 | B | 0.7651 | 0.6044 | 0.7534 |
| 5 | B | 0.9538 | 0.7650 | 0.1146 |
| 6 | Al | 0.4010 | 0.2776 | 0.5188 |
| 7 | S | 0.9754 | 0.7294 | 0.9430 |
| 8 | S | 0.9994 | 0.4709 | 0.7997 |
| 9 | S | 0.2800 | 0.5744 | 0.4936 |
| 10 | S | 0.7341 | 0.7434 | 0.5806 |
| 11 | S | 0.1765 | 0.6251 | 0.2026 |
| 12 | S | 0.0486 | 0.3219 | 0.1251 |
| 13 | S | 0.1529 | 0.9524 | 0.2990 |
| 14 | S | 0.9044 | 0.0218 | 0.0594 |
| 15 | Se | 0.5768 | 0.1956 | 0.3407 |
| 16 | Se | 0.3181 | 0.0908 | 0.9679 |
| 17 | Se | 0.6064 | 0.2401 | 0.6863 |
| 18 | Se | 0.5462 | 0.5653 | 0.8847 |
| 19 | Se | 0.1608 | 0.1017 | 0.5894 |
| 20 | Se | 0.7361 | 0.6683 | 0.2433 |
| 21 | Ag | 0.5126 | 0.9423 | 0.2799 |
| 22 | Ag | 0.3839 | 0.8011 | 0.5752 |
| 23 | Ag | 0.5813 | 0.2104 | 0.0105 |
| 24 | Ag | 0.4709 | 0.7631 | 0.0732 |
| 25 | Ag | 0.9620 | 0.1657 | 0.7975 |
| 26 | Ag | 0.8853 | 0.0491 | 0.4682 |
| 27 | Ag | 0.6915 | 0.4293 | 0.1264 |
| 28 | Ag | 0.7957 | 0.4223 | 0.4796 |
| 29 | Ag | 0.2918 | 0.8719 | 0.8264 |
| 30 | Ag | 0.7320 | 0.9056 | 0.7580 |

It was repeated 2×2×2 times, which gives 240 atoms and a box 14.4 Å wide at its narrowest. The time step was 2 fs, set by the lightest atom.

### Heating until it flows

Three independent runs began at 100 K and were heated at 20 K/ps at zero pressure, with the cell free to change size and shape. The first run's table has every element. Each row is a mean over 2 ps. An element's order is the projection of its 20 strongest Bragg amplitudes on those of the crystal at rest, Re Σ F(hkl) F₀(hkl)* / Σ |F₀(hkl)|². Vibration lowers it gently, and melting takes it to 0. Its move is the mean squared shift, in Å², of its atoms' mean positions since two rows before. The order counts as lost from where its mean over the atoms stays under 0.25, which sliding layers or turning groups can bring about too. The box flows from where every element's move stays over 1.5 Å².

| T (K) | Enthalpy (meV/atom) | V (Å³/atom) | B order | Al order | S order | Se order | Ag order | Mean order | B move | Al move | S move | Se move | Ag move |
| --- | --- | --- | --- | --- | --- | --- | --- | --- | --- | --- | --- | --- | --- |
| 120 | 0.0 | 19.633 | 0.99 | 1.00 | 0.98 | 0.99 | 0.96 | 0.98 | 0.00 | 0.00 | 0.00 | 0.00 | 0.00 |
| 160 | 8.8 | 19.754 | 0.99 | 1.00 | 0.98 | 0.98 | 0.95 | 0.97 | 0.00 | 0.00 | 0.00 | 0.00 | 0.00 |
| 200 | 18.9 | 19.744 | 0.99 | 0.99 | 0.98 | 0.97 | 0.93 | 0.96 | 0.00 | 0.00 | 0.00 | 0.00 | 0.01 |
| 240 | 32.1 | 19.797 | 0.98 | 0.99 | 0.97 | 0.97 | 0.90 | 0.95 | 0.00 | 0.00 | 0.00 | 0.00 | 0.01 |
| 280 | 41.5 | 19.793 | 0.98 | 0.99 | 0.97 | 0.96 | 0.89 | 0.94 | 0.00 | 0.00 | 0.00 | 0.01 | 0.01 |
| 320 | 52.1 | 19.856 | 0.97 | 0.99 | 0.95 | 0.94 | 0.78 | 0.90 | 0.00 | 0.01 | 0.01 | 0.02 | 0.13 |
| 360 | 65.7 | 20.004 | 0.96 | 0.99 | 0.94 | 0.91 | 0.67 | 0.85 | 0.01 | 0.01 | 0.01 | 0.04 | 0.32 |
| 400 | 74.9 | 19.938 | 0.96 | 0.98 | 0.95 | 0.91 | 0.71 | 0.86 | 0.01 | 0.02 | 0.01 | 0.03 | 0.14 |
| 440 | 82.1 | 20.023 | 0.97 | 0.98 | 0.94 | 0.90 | 0.64 | 0.84 | 0.00 | 0.01 | 0.01 | 0.01 | 0.15 |
| 480 | 96.5 | 20.012 | 0.95 | 0.98 | 0.92 | 0.89 | 0.59 | 0.81 | 0.01 | 0.02 | 0.02 | 0.03 | 0.20 |
| 520 | 112.6 | 19.967 | 0.94 | 0.97 | 0.90 | 0.84 | 0.53 | 0.77 | 0.02 | 0.03 | 0.04 | 0.06 | 0.50 |
| 560 | 120.1 | 20.219 | 0.95 | 0.98 | 0.91 | 0.85 | 0.49 | 0.77 | 0.01 | 0.02 | 0.02 | 0.04 | 0.36 |
| 600 | 131.7 | 20.224 | 0.95 | 0.98 | 0.90 | 0.87 | 0.49 | 0.77 | 0.02 | 0.04 | 0.04 | 0.08 | 0.81 |
| 640 | 142.7 | 20.239 | 0.93 | 0.97 | 0.89 | 0.84 | 0.50 | 0.76 | 0.01 | 0.01 | 0.02 | 0.04 | 0.52 |
| 680 | 163.7 | 20.330 | 0.92 | 0.96 | 0.88 | 0.83 | 0.40 | 0.72 | 0.02 | 0.02 | 0.04 | 0.04 | 0.81 |
| 720 | 173.6 | 20.338 | 0.91 | 0.96 | 0.88 | 0.80 | 0.37 | 0.70 | 0.02 | 0.03 | 0.03 | 0.06 | 1.49 |
| 760 | 180.8 | 20.377 | 0.91 | 0.96 | 0.89 | 0.78 | 0.36 | 0.70 | 0.03 | 0.03 | 0.05 | 0.08 | 1.82 |
| 800 | 190.2 | 20.290 | 0.90 | 0.96 | 0.88 | 0.78 | 0.35 | 0.69 | 0.02 | 0.03 | 0.04 | 0.08 | 1.35 |
| 840 | 202.2 | 20.396 | 0.91 | 0.96 | 0.84 | 0.77 | 0.34 | 0.68 | 0.03 | 0.08 | 0.07 | 0.11 | 2.57 |
| 880 | 217.7 | 20.573 | 0.90 | 0.95 | 0.85 | 0.78 | 0.32 | 0.67 | 0.04 | 0.06 | 0.08 | 0.14 | 3.33 |
| 920 | 224.4 | 20.852 | 0.87 | 0.97 | 0.84 | 0.79 | 0.31 | 0.66 | 0.05 | 0.04 | 0.09 | 0.12 | 2.84 |
| 960 | 240.5 | 20.821 | 0.84 | 0.96 | 0.81 | 0.75 | 0.22 | 0.61 | 0.07 | 0.06 | 0.16 | 0.17 | 3.40 |
| 1000 | 258.3 | 20.904 | 0.82 | 0.95 | 0.80 | 0.70 | 0.20 | 0.59 | 0.04 | 0.06 | 0.13 | 0.18 | 3.37 |
| 1040 | 271.2 | 20.894 | 0.83 | 0.95 | 0.80 | 0.71 | 0.16 | 0.58 | 0.05 | 0.07 | 0.11 | 0.13 | 4.95 |
| 1080 | 282.3 | 21.165 | 0.77 | 0.94 | 0.74 | 0.67 | 0.15 | 0.54 | 0.06 | 0.06 | 0.23 | 0.19 | 8.51 |
| 1120 | 306.1 | 21.279 | 0.79 | 0.94 | 0.73 | 0.64 | 0.14 | 0.53 | 0.06 | 0.08 | 0.24 | 0.21 | 6.75 |
| 1160 | 314.7 | 21.496 | 0.78 | 0.94 | 0.71 | 0.64 | 0.16 | 0.53 | 0.07 | 0.08 | 0.20 | 0.26 | 7.93 |
| 1200 | 320.6 | 21.174 | 0.76 | 0.93 | 0.70 | 0.64 | 0.16 | 0.53 | 0.11 | 0.11 | 0.34 | 0.31 | 7.35 |
| 1240 | 327.7 | 21.285 | 0.77 | 0.88 | 0.73 | 0.60 | 0.15 | 0.52 | 0.12 | 0.26 | 0.36 | 0.40 | 8.94 |
| 1280 | 351.2 | 21.371 | 0.72 | 0.84 | 0.66 | 0.51 | 0.12 | 0.46 | 0.24 | 0.71 | 0.43 | 0.88 | 8.75 |
| 1320 | 362.3 | 21.514 | 0.66 | 0.78 | 0.57 | 0.47 | 0.14 | 0.43 | 0.29 | 0.64 | 0.44 | 0.69 | 10.33 |
| 1360 | 385.6 | 21.739 | 0.54 | 0.77 | 0.47 | 0.44 | 0.12 | 0.37 | 0.50 | 0.25 | 0.60 | 0.55 | 14.13 |
| 1400 | 417.7 | 21.957 | 0.53 | 0.70 | 0.48 | 0.39 | 0.10 | 0.35 | 0.43 | 0.76 | 0.62 | 0.89 | 10.88 |
| 1440 | 442.6 | 22.677 | 0.43 | 0.68 | 0.34 | 0.30 | 0.09 | 0.27 | 1.00 | 1.45 | 1.50 | 1.17 | 13.13 |
| 1480 | 458.7 | 23.149 | 0.24 | 0.61 | 0.17 | 0.10 | 0.05 | 0.14 | 1.91 | 2.75 | 2.88 | 3.55 | 16.48 |
| 1520 | 463.9 | 22.967 | 0.21 | 0.44 | 0.12 | 0.11 | 0.04 | 0.12 | 2.97 | 3.30 | 3.90 | 5.63 | 19.73 |
| 1560 | 484.2 | 23.176 | 0.16 | 0.41 | 0.08 | 0.05 | 0.04 | 0.09 | 2.98 | 2.52 | 4.21 | 5.01 | 20.51 |
| 1600 | 504.7 | 24.073 | 0.05 | 0.33 | 0.02 | 0.05 | 0.04 | 0.05 | 3.34 | 7.03 | 4.96 | 4.90 | 19.61 |
| 1640 | 530.3 | 23.911 | 0.04 | 0.31 | 0.00 | 0.04 | 0.01 | 0.03 | 5.64 | 5.68 | 7.32 | 6.49 | 19.93 |
| 1680 | 527.4 | 23.758 | 0.02 | 0.29 | -0.01 | 0.04 | 0.05 | 0.03 | 4.34 | 2.86 | 5.84 | 6.59 | 19.04 |
| 1720 | 548.2 | 23.938 | 0.00 | 0.22 | 0.00 | 0.04 | 0.03 | 0.02 | 5.10 | 1.57 | 6.12 | 4.93 | 17.20 |
| 1760 | 551.0 | 24.157 | 0.03 | 0.10 | 0.01 | 0.00 | -0.01 | 0.01 | 6.37 | 2.69 | 7.16 | 5.89 | 22.92 |
| 1800 | 561.3 | 24.207 | 0.03 | 0.11 | -0.02 | 0.01 | -0.02 | 0.00 | 6.59 | 3.76 | 6.66 | 7.08 | 30.08 |
| 1840 | 586.3 | 24.406 | 0.01 | 0.09 | -0.02 | 0.01 | -0.01 | 0.00 | 5.03 | 5.08 | 7.20 | 8.56 | 29.79 |
| 1880 | 627.6 | 25.237 | 0.02 | 0.06 | -0.02 | -0.01 | 0.02 | 0.00 | 7.44 | 6.27 | 10.28 | 9.16 | 29.00 |

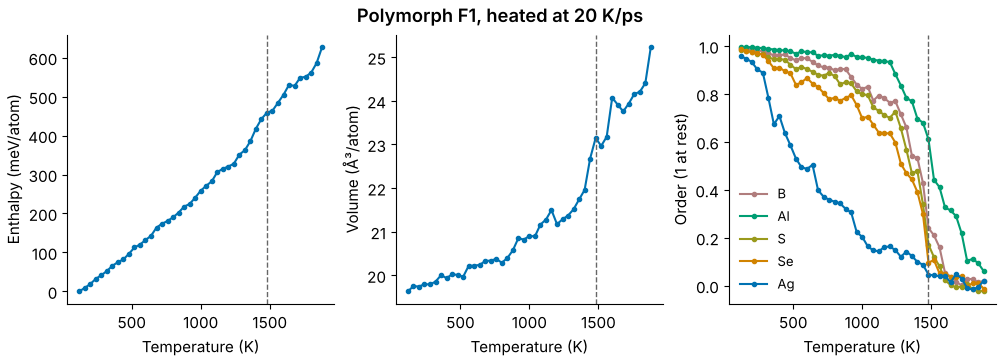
The enthalpy (from the first point), volume and each element's order as polymorph F1 is heated at 20 K/ps in the learned potential. The dashed line, at 1480 K, is where the order's mean over the atoms falls under 0.25 for good.

Heated at 20 K/ps, the crystal lost its order at about 1480 K and flowed from there. A perfect crystal with no surface superheats at this rate, so it would melt below where it flowed.

Another run, with the order's mean over the atoms, and the least move among the elements:

| T (K) | Enthalpy (meV/atom) | V (Å³/atom) | Mean order | Move |
| --- | --- | --- | --- | --- |
| 120 | 0.0 | 19.646 | 0.98 | 0.00 |
| 160 | 10.6 | 19.638 | 0.97 | 0.00 |
| 200 | 19.5 | 19.707 | 0.96 | 0.00 |
| 240 | 29.8 | 19.725 | 0.95 | 0.00 |
| 280 | 42.5 | 19.812 | 0.90 | 0.00 |
| 320 | 56.3 | 19.957 | 0.87 | 0.00 |
| 360 | 62.3 | 19.906 | 0.86 | 0.00 |
| 400 | 76.1 | 19.881 | 0.83 | 0.01 |
| 440 | 87.0 | 19.949 | 0.81 | 0.00 |
| 480 | 97.8 | 20.062 | 0.82 | 0.01 |
| 520 | 109.3 | 19.977 | 0.80 | 0.01 |
| 560 | 117.7 | 20.032 | 0.81 | 0.01 |
| 600 | 134.1 | 20.132 | 0.78 | 0.01 |
| 640 | 141.4 | 20.239 | 0.78 | 0.01 |
| 680 | 151.6 | 20.253 | 0.70 | 0.02 |
| 720 | 158.8 | 20.339 | 0.70 | 0.02 |
| 760 | 174.6 | 20.500 | 0.70 | 0.03 |
| 800 | 204.4 | 20.656 | 0.69 | 0.03 |
| 840 | 213.1 | 20.764 | 0.67 | 0.06 |
| 880 | 229.2 | 20.932 | 0.63 | 0.05 |
| 920 | 230.8 | 20.840 | 0.65 | 0.05 |
| 960 | 244.7 | 20.936 | 0.60 | 0.07 |
| 1000 | 254.2 | 21.279 | 0.57 | 0.06 |
| 1040 | 255.8 | 20.871 | 0.63 | 0.05 |
| 1080 | 279.4 | 20.763 | 0.62 | 0.07 |
| 1120 | 294.6 | 21.291 | 0.62 | 0.05 |
| 1160 | 303.6 | 21.173 | 0.55 | 0.09 |
| 1200 | 323.3 | 21.049 | 0.52 | 0.14 |
| 1240 | 337.7 | 21.558 | 0.50 | 0.21 |
| 1280 | 369.0 | 22.003 | 0.30 | 0.82 |
| 1320 | 392.1 | 22.155 | 0.22 | 1.44 |
| 1360 | 416.1 | 22.559 | 0.16 | 0.96 |
| 1400 | 440.3 | 22.995 | 0.13 | 0.84 |
| 1440 | 454.2 | 23.223 | 0.09 | 1.21 |
| 1480 | 473.7 | 23.349 | 0.05 | 1.84 |
| 1520 | 490.7 | 23.183 | 0.07 | 1.43 |
| 1560 | 503.8 | 23.890 | 0.05 | 2.04 |
| 1600 | 509.4 | 23.897 | 0.02 | 3.91 |
| 1640 | 514.6 | 23.259 | 0.01 | 3.43 |
| 1680 | 522.0 | 23.426 | 0.00 | 3.19 |
| 1720 | 534.2 | 23.468 | 0.00 | 3.30 |
| 1760 | 560.1 | 24.074 | 0.01 | 2.20 |

Another run, with the order's mean over the atoms, and the least move among the elements:

| T (K) | Enthalpy (meV/atom) | V (Å³/atom) | Mean order | Move |
| --- | --- | --- | --- | --- |
| 120 | 0.0 | 19.653 | 0.98 | 0.00 |
| 160 | 10.0 | 19.631 | 0.97 | 0.00 |
| 200 | 20.6 | 19.702 | 0.96 | 0.00 |
| 240 | 32.1 | 19.890 | 0.95 | 0.00 |
| 280 | 40.5 | 19.789 | 0.93 | 0.00 |
| 320 | 53.8 | 19.749 | 0.89 | 0.00 |
| 360 | 64.6 | 19.872 | 0.88 | 0.00 |
| 400 | 75.3 | 19.922 | 0.84 | 0.01 |
| 440 | 81.5 | 20.040 | 0.82 | 0.01 |
| 480 | 96.0 | 20.306 | 0.82 | 0.01 |
| 520 | 103.5 | 20.128 | 0.83 | 0.01 |
| 560 | 121.9 | 20.366 | 0.76 | 0.03 |
| 600 | 133.1 | 20.466 | 0.70 | 0.04 |
| 640 | 147.0 | 20.309 | 0.70 | 0.05 |
| 680 | 165.1 | 20.385 | 0.68 | 0.02 |
| 720 | 178.3 | 20.625 | 0.64 | 0.02 |
| 760 | 185.2 | 20.572 | 0.68 | 0.02 |
| 800 | 200.1 | 20.264 | 0.67 | 0.02 |
| 840 | 212.8 | 20.676 | 0.63 | 0.04 |
| 880 | 226.9 | 20.811 | 0.58 | 0.06 |
| 920 | 238.7 | 21.034 | 0.58 | 0.05 |
| 960 | 236.8 | 21.060 | 0.60 | 0.07 |
| 1000 | 264.0 | 20.999 | 0.58 | 0.06 |
| 1040 | 279.1 | 21.105 | 0.60 | 0.12 |
| 1080 | 295.1 | 21.473 | 0.52 | 0.13 |
| 1120 | 314.2 | 21.500 | 0.49 | 0.16 |
| 1160 | 315.0 | 21.131 | 0.51 | 0.09 |
| 1200 | 318.2 | 20.980 | 0.58 | 0.15 |
| 1240 | 337.7 | 21.334 | 0.52 | 0.07 |
| 1280 | 346.5 | 21.500 | 0.49 | 0.07 |
| 1320 | 368.1 | 21.773 | 0.44 | 0.23 |
| 1360 | 381.8 | 21.951 | 0.43 | 0.31 |
| 1400 | 396.9 | 21.916 | 0.36 | 0.25 |
| 1440 | 421.8 | 22.325 | 0.24 | 0.68 |
| 1480 | 429.0 | 22.505 | 0.19 | 1.11 |
| 1520 | 459.4 | 22.648 | 0.15 | 1.16 |
| 1560 | 485.4 | 23.005 | 0.15 | 0.97 |
| 1600 | 503.8 | 23.500 | 0.09 | 2.29 |
| 1640 | 511.3 | 24.166 | 0.06 | 2.54 |
| 1680 | 532.4 | 24.613 | 0.04 | 2.42 |
| 1720 | 551.3 | 24.951 | 0.04 | 3.31 |
| 1760 | 598.3 | 25.227 | 0.03 | 3.56 |
| 1800 | 579.3 | 25.051 | 0.00 | 4.98 |
| 1840 | 601.8 | 25.526 | 0.01 | 6.98 |
| 1880 | 617.8 | 26.469 | 0.01 | 7.69 |
| 1920 | 653.1 | 26.206 | 0.01 | 7.68 |
| 1960 | 656.4 | 26.361 | -0.01 | 7.41 |

Read in the same way, the runs give:

| Run | Order lost (K) | Flows (K) |
| --- | --- | --- |
| 1 | 1480 | 1480 |
| 2 | 1320 | 1560 |
| 3 | 1440 | 1600 |

Over 3 independent heating runs the order was lost at 1413 ± 48 K. That error is the runs' scatter, and leaves out the potential's own. It is the standard error of the mean, or half the step between rows if that is larger.

### The crystal beside its own melt

A second copy of the box was melted, and cooled to 1200 K. That melt and the crystal were each followed there for 8 ps at zero pressure. The enthalpy is from the crystal at rest. Errors are from five blocks, and are doubled, since blocks so short are correlated.

|  | Enthalpy (meV/atom) | V (Å³/atom) |
| --- | --- | --- |
| Crystal | 349.9 ± 4.6 | 21.167 ± 0.097 |
| Melt | 413.6 ± 7.7 | 23.038 ± 0.166 |

So the heat of melting at that temperature is 413.6 − 349.9 = 64 ± 9 meV per atom, and the volume changes by 23.038/21.167 − 1 = 9%. A melt that is thick at that temperature may not have had time to settle, which those errors leave out.

A surface takes away the barrier to melting, so such a melt was stacked on a slab of the crystal 29.5 Å thick, cut across the a axis where that leaves the least dipole. That gave 720 atoms, 46.9 Å long, with two interfaces of 344 Å². Copies settled for 4 ps at each temperature and then ran for 40 ps at zero pressure. Melting takes up heat and freezing gives it out, so the enthalpy shows which side grows. The table has it in meV per atom, from the mean of each run's first three values.

| Time (ps) | 960 K | 1080 K | 1200 K | 1320 K | 1440 K | 1570 K |
| --- | --- | --- | --- | --- | --- | --- |
| 1 | -0.2 | -2.9 | -6.7 | -5.4 | 3.9 | -5.5 |
| 3 | 1.9 | 3.4 | 5.1 | 0.8 | 2.5 | 5.8 |
| 5 | -1.7 | -0.6 | 1.6 | 4.6 | -6.4 | -0.3 |
| 7 | -8.7 | -0.7 | 5.9 | -3.5 | -1.3 | 9.7 |
| 9 | -4.7 | -2.0 | 2.5 | 5.9 | 2.0 | 17.2 |
| 11 | -5.3 | -10.2 | 4.7 | -4.0 | -2.2 | 6.5 |
| 13 | -5.6 | -6.4 | -4.4 | -14.4 | 6.6 | 13.8 |
| 15 | -1.9 | -12.1 | -0.1 | 3.1 | 6.5 | 18.1 |
| 17 | -9.7 | -6.8 | -4.1 | 1.8 | 6.3 | 18.5 |
| 19 | -6.0 | -3.7 | 3.7 | 1.9 | 13.1 | 10.9 |
| 21 | -10.2 | -7.1 | 4.1 | 6.7 | 13.3 | 20.4 |
| 23 | -8.8 | -4.8 | 4.5 | 3.8 | 15.0 | 22.3 |
| 25 | -5.4 | -14.2 | 16.1 | 12.4 | 10.2 | 17.6 |
| 27 | -7.5 | -9.0 | 14.0 | 19.3 | 10.3 | 26.9 |
| 29 | -7.9 | -6.7 | 6.0 | 8.9 | 13.3 | 24.7 |
| 31 | -5.9 | -1.3 | 8.4 | 22.4 | 11.7 | 19.9 |
| 33 | -7.5 | -2.6 | 14.9 | 17.0 | 12.8 | 16.6 |
| 35 | -4.2 | -0.5 | 17.3 | 9.2 | 19.2 | 34.0 |
| 37 | -11.1 | -8.0 | 5.9 | 17.0 | 16.4 | 31.5 |
| 39 | -10.3 | -6.5 | 9.6 | 10.2 | 15.3 | 27.1 |

The mean of the last three values, over the heat of melting of 64 meV per atom, is the run's rise, which is about the share of the box that melted between those times. It misses what melted sooner, so it can be small in a hot run whose slab has gone. Its error is from the scatter between successive values, taken 1.6 times since they are correlated. The table also gives the share of each element's atoms in the slab that ended within 1.5 Å of where they began, and the share of the melt's atoms within 0.7 Å of the crystal's lattice, carried on beyond its faces, at the start and at the end. A run melts if its rise is over 6% and over twice its error. If instead no element kept 30% of its places, its slab counts as gone, by melting while it settled, provided that a colder run melted. Otherwise it has only left its places, as sliding would do too. It grows if half the melt ends on the lattice, or if the enthalpy fell by 6% and the share on the lattice rose by 10 points, since a cold melt also gives out heat by relaxing.

| T (K) | Rise (%) | B kept (%) | Al kept (%) | S kept (%) | Se kept (%) | Ag kept (%) | Melt on the lattice (%) | Verdict |
| --- | --- | --- | --- | --- | --- | --- | --- | --- |
| 960 | -13 ± 5 | 91 | 88 | 84 | 85 | 3 | 3 to 1 | steady |
| 1080 | -8 ± 7 | 85 | 88 | 83 | 82 | 1 | 2 to 4 | steady |
| 1200 | 17 ± 9 | 50 | 56 | 34 | 29 | 0 | 2 to 2 | steady |
| 1320 | 19 ± 12 | 15 | 12 | 7 | 10 | 0 | 2 to 3 | left its places |
| 1440 | 27 ± 6 | 4 | 12 | 3 | 2 | 0 | 2 to 0 | melts |
| 1570 | 48 ± 11 | 1 | 0 | 0 | 0 | 0 | 2 to 2 | melts |

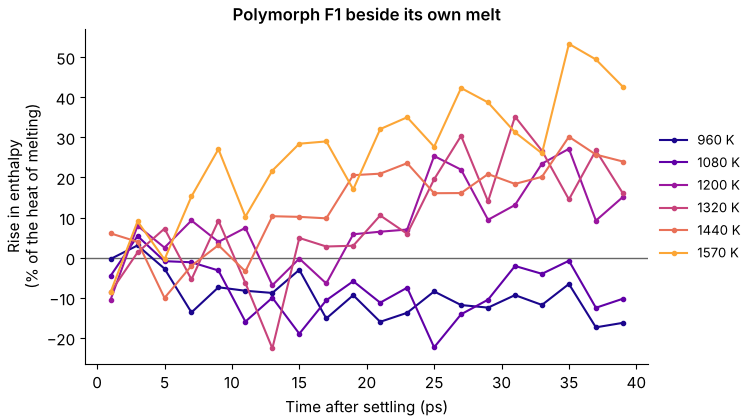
The enthalpy of a box of polymorph F1 and its melt against time, at 6 temperatures, from each run's start and as a share of the heat of melting. A rising line is melting, and a falling one is growth or a relaxing melt. A level line is a slab that neither melts nor grows, or one that has already gone.

Beside its own melt it melted from 1440 K, and at 1320 K did not clearly melt in 40 ps. It was never seen to grow, so the melting point may be well below 1440 K, and below runs in which the slab stood. A complex crystal grows far more slowly than it melts, and a slab this thin can melt a little below the bulk. This is melting to a liquid of the same composition, and a real sample may first split into other compounds, which takes longer than any of these runs.

### Runs at fixed temperatures

Independent runs began from the crystal at rest. Each settled for 10 ps and was measured for 20 ps at zero pressure, and then ran for 20 ps in its mean cell with a weak thermostat, so that the vibrations are undisturbed. The temperatures were chosen from the runs above. The enthalpy is measured from the crystal at rest, and errors are from five blocks.

| T set (K) | T found (K) | Enthalpy (meV/atom) | V (Å³/atom) | a (Å) | b (Å) | c (Å) | α (°) | β (°) | γ (°) |
| --- | --- | --- | --- | --- | --- | --- | --- | --- | --- |
| 300 | 300 | 79.2 ± 0.6 | 19.877 ± 0.028 | 7.429 ± 0.014 | 8.303 ± 0.006 | 10.739 ± 0.005 | 67.87 ± 0.10 | 82.97 ± 0.14 | 76.56 ± 0.10 |
| 500 | 491 | 133.1 ± 0.9 | 20.141 ± 0.020 | 7.443 ± 0.005 | 8.302 ± 0.010 | 10.864 ± 0.029 | 67.58 ± 0.17 | 83.37 ± 0.38 | 76.99 ± 0.18 |
| 700 | 711 | 201.8 ± 1.3 | 20.492 ± 0.020 | 7.464 ± 0.023 | 8.326 ± 0.006 | 11.021 ± 0.024 | 67.00 ± 0.30 | 84.02 ± 0.17 | 77.29 ± 0.13 |
| 900 | 908 | 262.8 ± 2.1 | 20.753 ± 0.059 | 7.537 ± 0.014 | 8.349 ± 0.024 | 10.994 ± 0.040 | 67.64 ± 0.20 | 83.22 ± 0.41 | 76.93 ± 0.16 |
| 1100 | 1110 | 331.8 ± 2.1 | 21.410 ± 0.091 | 7.739 ± 0.033 | 8.351 ± 0.033 | 11.398 ± 0.043 | 64.50 ± 0.21 | 81.14 ± 0.33 | 75.42 ± 0.25 |

A run that is still changing shows a drift. These are successive tenths of each measured stretch, as the enthalpy in meV per atom and V in Å³ per atom.

| Tenth | 300 K | 500 K | 700 K | 900 K | 1100 K |
| --- | --- | --- | --- | --- | --- |
| 1 | 76.9, 19.809 | 135.1, 20.113 | 195.8, 20.364 | 261.4, 20.781 | 322.0, 21.146 |
| 2 | 77.2, 19.857 | 134.1, 20.153 | 199.9, 20.512 | 266.0, 20.559 | 328.9, 21.112 |
| 3 | 77.6, 19.840 | 133.8, 20.258 | 199.6, 20.552 | 256.6, 20.624 | 316.4, 21.206 |
| 4 | 82.2, 19.740 | 134.1, 20.169 | 200.7, 20.468 | 255.8, 20.636 | 341.1, 21.365 |
| 5 | 78.7, 19.956 | 133.7, 20.109 | 206.3, 20.493 | 255.0, 20.648 | 331.3, 21.538 |
| 6 | 79.5, 19.907 | 135.8, 20.065 | 199.6, 20.606 | 269.1, 20.891 | 335.7, 21.384 |
| 7 | 78.7, 19.849 | 132.1, 20.130 | 203.4, 20.500 | 260.1, 20.604 | 336.3, 21.459 |
| 8 | 82.1, 19.971 | 132.5, 20.134 | 201.6, 20.413 | 264.6, 20.848 | 330.4, 21.598 |
| 9 | 80.3, 19.951 | 132.5, 20.070 | 207.1, 20.413 | 269.6, 20.804 | 339.8, 21.603 |
| 10 | 78.4, 19.895 | 127.4, 20.208 | 203.7, 20.598 | 269.5, 21.139 | 335.5, 21.689 |

Straight lines were put through the runs at 300 and 500 K. They take the two coldest runs, and further ones for as long as the framework stands, no element diffuses and the relaxed frame stays within 3 meV per atom of the coldest's (below). A line's slope is Σ (T − T̄) y / Σ (T − T̄)², where T is the temperature found and Σ (T − T̄)² = 18240 K². With y = ln V, the volume's expansion is 1.258/18240 = 69 ± 9 × 10⁻⁶/K. The same for a, b and c gives 10 ± 11, 0 ± 8 and 61 ± 14 × 10⁻⁶/K. With y the enthalpy in meV, the heat capacity is 5154/18240 = 0.2826 meV/K per atom, or 3.28 ± 0.06 k. The errors are from the blocks' errors, or from the points' scatter about the line where that is larger. These are means over that range with classical nuclei, and a classical harmonic crystal has exactly 3 k.

### Whether it survives

The last frame of each run was relaxed at 0 K, cell and all. A crystal that only vibrated returns to its starting energy, one that gathered defects ends above it, and an end below it is a lower structure or distortion that this box can hold. The framework counts as standing if the order's mean over the atoms is over 0.2 and some element's is over 0.3.

| T (K) | B order | Al order | S order | Se order | Ag order | Mean order | Relaxed energy (meV/atom) | Relaxed V (Å³/atom) | Atoms off their sites |
| --- | --- | --- | --- | --- | --- | --- | --- | --- | --- |
| 300 | 0.97 | 0.99 | 0.96 | 0.90 | 0.64 | 0.84 | -0.5 | 19.572 | 20 Ag |
| 500 | 0.94 | 0.98 | 0.92 | 0.85 | 0.49 | 0.77 | 0.6 | 19.592 | 2 Se, 24 Ag |
| 700 | 0.87 | 0.87 | 0.82 | 0.76 | 0.30 | 0.64 | 9.6 | 19.786 | 1 Al, 3 S, 3 Se, 44 Ag |
| 900 | 0.86 | 0.87 | 0.82 | 0.75 | 0.28 | 0.63 | 10.0 | 19.606 | 1 Al, 2 S, 3 Se, 39 Ag |
| 1100 | 0.76 | 0.86 | 0.69 | 0.61 | 0.15 | 0.51 | 21.0 | 20.061 | 8 B, 2 Al, 18 S, 14 Se, 56 Ag |

The framework stood for 50 ps at 300, 500, 700, 900 and 1100 K. That from 1100 K ended 21.0 meV per atom above the starting structure, with 98 atoms more than 0.7 Å from any starting site of their element, and 500, 700 and 900 K gave a higher state too. That from 300 K ended level with the starting structure, with 20 atoms more than 0.7 Å from any starting site of their element. Most Al atoms were at some time over 1 Å from their first site at 1100 K, though no D was resolved. Wide swings, groups that turn or tilt, and a few hops can each do that. Most Se atoms were at some time over 1 Å from their first site at 1100 K, though no D was resolved. Wide swings, groups that turn or tilt, and a few hops can each do that. Ag diffused through the standing framework at 700, 900 and 1100 K, with D = 3.6 × 10⁻⁵ cm²/s at 1100 K. Ag changed place at 500 K without travelling far, whether by hops, by groups that turn or by a part that slid.

### Thermal motion

The atoms' paths were followed over the last 40 ps of each run.

The mean squared displacement of B, in Å²:

| Time (ps) | 300 K | 500 K | 700 K | 900 K | 1100 K |
| --- | --- | --- | --- | --- | --- |
| 0.05 | 0.027 | 0.047 | 0.071 | 0.090 | 0.121 |
| 0.10 | 0.037 | 0.063 | 0.099 | 0.126 | 0.166 |
| 0.15 | 0.045 | 0.080 | 0.130 | 0.163 | 0.225 |
| 0.25 | 0.053 | 0.093 | 0.161 | 0.202 | 0.287 |
| 0.45 | 0.064 | 0.114 | 0.194 | 0.250 | 0.362 |
| 0.75 | 0.063 | 0.113 | 0.202 | 0.267 | 0.412 |
| 1.35 | 0.055 | 0.108 | 0.192 | 0.279 | 0.453 |
| 2.30 | 0.057 | 0.108 | 0.206 | 0.295 | 0.486 |
| 4.00 | 0.055 | 0.113 | 0.208 | 0.313 | 0.539 |
| 6.00 | 0.060 | 0.115 | 0.215 | 0.324 | 0.551 |
| 8.00 | 0.054 | 0.117 | 0.224 | 0.337 | 0.559 |
| 10.00 | 0.059 | 0.117 | 0.220 | 0.343 | 0.572 |
| 12.00 | 0.056 | 0.116 | 0.228 | 0.350 | 0.561 |
| 14.00 | 0.056 | 0.117 | 0.228 | 0.324 | 0.577 |
| 16.00 | 0.053 | 0.120 | 0.226 | 0.347 | 0.628 |

The mean squared displacement of Al, in Å²:

| Time (ps) | 300 K | 500 K | 700 K | 900 K | 1100 K |
| --- | --- | --- | --- | --- | --- |
| 0.05 | 0.032 | 0.056 | 0.088 | 0.107 | 0.138 |
| 0.10 | 0.042 | 0.070 | 0.116 | 0.141 | 0.190 |
| 0.15 | 0.067 | 0.114 | 0.185 | 0.219 | 0.291 |
| 0.25 | 0.074 | 0.128 | 0.218 | 0.261 | 0.359 |
| 0.45 | 0.077 | 0.146 | 0.249 | 0.311 | 0.442 |
| 0.75 | 0.075 | 0.146 | 0.264 | 0.327 | 0.519 |
| 1.35 | 0.070 | 0.140 | 0.256 | 0.331 | 0.580 |
| 2.30 | 0.074 | 0.142 | 0.285 | 0.362 | 0.660 |
| 4.00 | 0.077 | 0.137 | 0.300 | 0.382 | 0.731 |
| 6.00 | 0.072 | 0.133 | 0.332 | 0.438 | 0.744 |
| 8.00 | 0.075 | 0.141 | 0.364 | 0.442 | 0.811 |
| 10.00 | 0.076 | 0.157 | 0.363 | 0.513 | 0.823 |
| 12.00 | 0.078 | 0.147 | 0.410 | 0.494 | 0.813 |
| 14.00 | 0.072 | 0.163 | 0.436 | 0.500 | 0.936 |
| 16.00 | 0.082 | 0.145 | 0.499 | 0.511 | 0.916 |

The mean squared displacement of S, in Å²:

| Time (ps) | 300 K | 500 K | 700 K | 900 K | 1100 K |
| --- | --- | --- | --- | --- | --- |
| 0.05 | 0.032 | 0.055 | 0.083 | 0.102 | 0.131 |
| 0.10 | 0.055 | 0.094 | 0.152 | 0.190 | 0.249 |
| 0.15 | 0.064 | 0.114 | 0.192 | 0.240 | 0.323 |
| 0.25 | 0.078 | 0.138 | 0.241 | 0.311 | 0.426 |
| 0.45 | 0.092 | 0.166 | 0.290 | 0.388 | 0.535 |
| 0.75 | 0.089 | 0.166 | 0.311 | 0.428 | 0.615 |
| 1.35 | 0.081 | 0.162 | 0.309 | 0.462 | 0.690 |
| 2.30 | 0.085 | 0.162 | 0.338 | 0.506 | 0.743 |
| 4.00 | 0.081 | 0.170 | 0.351 | 0.572 | 0.821 |
| 6.00 | 0.086 | 0.170 | 0.373 | 0.630 | 0.851 |
| 8.00 | 0.083 | 0.169 | 0.387 | 0.689 | 0.881 |
| 10.00 | 0.085 | 0.181 | 0.383 | 0.778 | 0.886 |
| 12.00 | 0.081 | 0.174 | 0.396 | 0.812 | 0.932 |
| 14.00 | 0.082 | 0.173 | 0.387 | 0.780 | 0.951 |
| 16.00 | 0.083 | 0.176 | 0.380 | 0.900 | 0.998 |

The mean squared displacement of Se, in Å²:

| Time (ps) | 300 K | 500 K | 700 K | 900 K | 1100 K |
| --- | --- | --- | --- | --- | --- |
| 0.05 | 0.020 | 0.033 | 0.050 | 0.062 | 0.077 |
| 0.10 | 0.049 | 0.082 | 0.128 | 0.162 | 0.204 |
| 0.15 | 0.065 | 0.111 | 0.180 | 0.230 | 0.299 |
| 0.25 | 0.090 | 0.158 | 0.258 | 0.334 | 0.451 |
| 0.45 | 0.112 | 0.206 | 0.343 | 0.450 | 0.640 |
| 0.75 | 0.111 | 0.208 | 0.358 | 0.491 | 0.732 |
| 1.35 | 0.103 | 0.202 | 0.354 | 0.517 | 0.787 |
| 2.30 | 0.107 | 0.208 | 0.390 | 0.556 | 0.853 |
| 4.00 | 0.105 | 0.216 | 0.403 | 0.601 | 0.909 |
| 6.00 | 0.108 | 0.222 | 0.433 | 0.631 | 0.951 |
| 8.00 | 0.106 | 0.231 | 0.450 | 0.658 | 0.962 |
| 10.00 | 0.108 | 0.237 | 0.459 | 0.712 | 0.978 |
| 12.00 | 0.107 | 0.231 | 0.452 | 0.735 | 1.004 |
| 14.00 | 0.105 | 0.239 | 0.454 | 0.726 | 0.987 |
| 16.00 | 0.102 | 0.251 | 0.462 | 0.787 | 1.040 |

The mean squared displacement of Ag, in Å²:

| Time (ps) | 300 K | 500 K | 700 K | 900 K | 1100 K |
| --- | --- | --- | --- | --- | --- |
| 0.05 | 0.017 | 0.027 | 0.042 | 0.052 | 0.065 |
| 0.10 | 0.058 | 0.094 | 0.144 | 0.180 | 0.223 |
| 0.15 | 0.108 | 0.179 | 0.276 | 0.346 | 0.431 |
| 0.25 | 0.208 | 0.356 | 0.563 | 0.716 | 0.911 |
| 0.45 | 0.319 | 0.592 | 1.017 | 1.364 | 1.812 |
| 0.75 | 0.355 | 0.713 | 1.379 | 2.006 | 2.825 |
| 1.35 | 0.317 | 0.769 | 1.789 | 2.852 | 4.341 |
| 2.30 | 0.345 | 0.843 | 2.401 | 4.083 | 6.591 |
| 4.00 | 0.325 | 0.990 | 3.438 | 6.340 | 10.327 |
| 6.00 | 0.349 | 1.122 | 4.537 | 9.020 | 14.565 |
| 8.00 | 0.341 | 1.254 | 5.707 | 11.897 | 18.773 |
| 10.00 | 0.347 | 1.447 | 7.092 | 15.086 | 23.248 |
| 12.00 | 0.359 | 1.633 | 8.273 | 17.726 | 27.514 |
| 14.00 | 0.351 | 1.802 | 9.239 | 20.505 | 31.546 |
| 16.00 | 0.359 | 2.013 | 10.490 | 23.155 | 36.121 |

U is the variance of an atom's position along one direction, for the atoms that kept to one site, with their mean position over each picosecond within 1 Å of it, and B = 8π²U is the thermal factor that diffraction would measure. Their errors are from the scatter among copies of one site, and from how far the run was off its temperature, and are doubled, since the copies don't move independently. The counts and the furthest move compare an atom's mean position in the last picosecond with that in the first, so they leave out vibration and fast turning. D is a sixth of the slope of the mean squared displacement, between a tenth and four tenths of the run. It is resolved if it's over three times its error, from resampling the atoms, and ten atoms went beyond 2 Å, or if it's over twice its error and five went beyond 6 Å. The element then diffuses if two went beyond 6 Å, and otherwise D is an upper limit. Short of that, it changes place if any atom went beyond 2 Å, and strays if over a quarter of its atoms didn't keep to one site. Otherwise it vibrates, off its site if half its atoms ended over 0.5 Å from any.

| T (K) | Element | Atoms | Kept one site | Median from a site (Å) | U (Å²) | B (Å²) | Over 2 Å | Over 6 Å | Furthest (Å) | D (cm²/s) | Verdict |
| --- | --- | --- | --- | --- | --- | --- | --- | --- | --- | --- | --- |
| 300 | B | 40 | 40 | 0.07 | 0.0096 ± 0.0002 | 0.76 ± 0.02 | 0 | 0 | 0.1 | not resolved | vibrates |
| 300 | Al | 8 | 8 | 0.12 | 0.0124 ± 0.0005 | 0.98 ± 0.04 | 0 | 0 | 0.2 | not resolved | vibrates |
| 300 | S | 64 | 64 | 0.11 | 0.0139 ± 0.0003 | 1.10 ± 0.03 | 0 | 0 | 0.2 | not resolved | vibrates |
| 300 | Se | 48 | 48 | 0.21 | 0.0178 ± 0.0005 | 1.40 ± 0.04 | 0 | 0 | 0.3 | not resolved | vibrates |
| 300 | Ag | 80 | 52 | 0.29 | 0.0472 ± 0.0032 | 3.73 ± 0.25 | 0 | 0 | 1.4 | not resolved | strays |
| 500 | B | 40 | 40 | 0.13 | 0.0192 ± 0.0008 | 1.51 ± 0.06 | 0 | 0 | 0.4 | not resolved | vibrates |
| 500 | Al | 8 | 8 | 0.21 | 0.0247 ± 0.0017 | 1.95 ± 0.13 | 0 | 0 | 0.3 | not resolved | vibrates |
| 500 | S | 64 | 64 | 0.18 | 0.0292 ± 0.0015 | 2.30 ± 0.12 | 0 | 0 | 0.6 | not resolved | vibrates |
| 500 | Se | 48 | 47 | 0.28 | 0.0385 ± 0.0020 | 3.04 ± 0.16 | 0 | 0 | 0.7 | not resolved | vibrates |
| 500 | Ag | 80 | 11 | 0.60 | 0.0981 ± 0.0069 | 7.75 ± 0.54 | 17 | 0 | 4.2 | at most 1.43e-6 ± 2.90e-7 | changes place |
| 700 | B | 40 | 40 | 0.23 | 0.0363 ± 0.0017 | 2.87 ± 0.14 | 0 | 0 | 0.8 | not resolved | vibrates |
| 700 | Al | 8 | 7 | 0.25 | 0.0446 ± 0.0026 | 3.52 ± 0.21 | 0 | 0 | 1.6 | not resolved | vibrates |
| 700 | S | 64 | 56 | 0.32 | 0.0539 ± 0.0025 | 4.26 ± 0.20 | 0 | 0 | 1.1 | not resolved | vibrates |
| 700 | Se | 48 | 43 | 0.35 | 0.0680 ± 0.0031 | 5.37 ± 0.24 | 0 | 0 | 0.9 | not resolved | vibrates |
| 700 | Ag | 80 | 0 | 1.01 | none | none | 70 | 14 | 11.9 | 9.86e-6 ± 8.24e-7 | diffuses |
| 900 | B | 40 | 37 | 0.21 | 0.0510 ± 0.0019 | 4.03 ± 0.15 | 0 | 0 | 0.5 | not resolved | vibrates |
| 900 | Al | 8 | 7 | 0.24 | 0.0599 ± 0.0020 | 4.73 ± 0.16 | 1 | 0 | 2.5 | not resolved | changes place |
| 900 | S | 64 | 46 | 0.27 | 0.0684 ± 0.0026 | 5.40 ± 0.20 | 2 | 0 | 3.7 | not resolved | changes place |
| 900 | Se | 48 | 35 | 0.37 | 0.0894 ± 0.0030 | 7.06 ± 0.24 | 1 | 0 | 3.6 | not resolved | changes place |
| 900 | Ag | 80 | 0 | 0.99 | none | none | 74 | 34 | 13.2 | 2.36e-5 ± 1.70e-6 | diffuses |
| 1100 | B | 40 | 27 | 0.31 | 0.0780 ± 0.0048 | 6.16 ± 0.38 | 0 | 0 | 1.5 | not resolved | strays |
| 1100 | Al | 8 | 2 | 0.34 | none | none | 2 | 0 | 2.1 | not resolved | changes place |
| 1100 | S | 64 | 43 | 0.44 | 0.1031 ± 0.0050 | 8.14 ± 0.40 | 5 | 0 | 2.9 | not resolved | changes place |
| 1100 | Se | 48 | 13 | 0.55 | 0.1320 ± 0.0118 | 10.42 ± 0.94 | 2 | 0 | 2.8 | not resolved | changes place |
| 1100 | Ag | 80 | 0 | 1.25 | none | none | 80 | 56 | 21.1 | 3.57e-5 ± 3.06e-6 | diffuses |

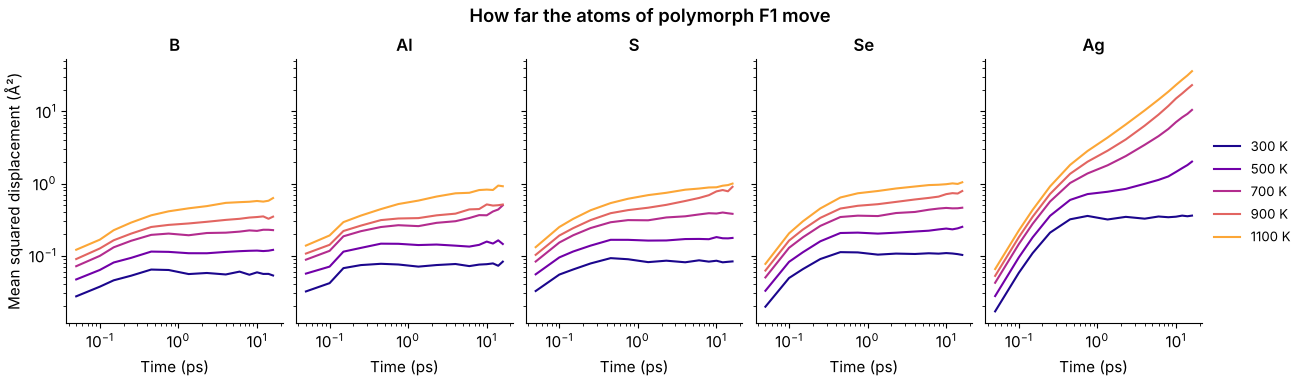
Each element's mean squared displacement against time in polymorph F1, with no defects put in. A level line is bounded motion, such as vibration or a group's turning, and one that keeps rising is hopping, diffusion or the sliding of layers or chains.

### Radial distributions

g(r) is the density of one element's atoms at a distance r from another's, over their mean density. It was gathered in the mean cell in steps of 0.05 Å, and is printed in steps of 0.1 Å from the first that isn't empty.

At 300 K:

| r (Å) | B–B | B–Al | B–S | B–Se | B–Ag | Al–Al | Al–S | Al–Se | Al–Ag | S–S | S–Se | S–Ag | Se–Se | Se–Ag | Ag–Ag |
| --- | --- | --- | --- | --- | --- | --- | --- | --- | --- | --- | --- | --- | --- | --- | --- |
| 1.65 | 0 | 0 | 0.05 | 0 | 0 | 0 | 0 | 0 | 0 | 0 | 0 | 0 | 0 | 0 | 0 |
| 1.75 | 0 | 0 | 11.37 | 0 | 0 | 0 | 0 | 0 | 0 | 0 | 0 | 0 | 0 | 0 | 0 |
| 1.85 | 0 | 0 | 21.03 | 0.06 | 0 | 0 | 0 | 0 | 0 | 0 | 0 | 0 | 0 | 0 | 0 |
| 1.95 | 0 | 0 | 13.36 | 2.59 | 0 | 0 | 0 | 0 | 0 | 0 | 0 | 0 | 0 | 0 | 0 |
| 2.05 | 0 | 0 | 1.93 | 6.68 | 0 | 0 | 0 | 0 | 0 | 0 | 0 | 0 | 0 | 0 | 0 |
| 2.15 | 0 | 0 | 0.06 | 1.95 | 0.01 | 0 | 0.47 | 0 | 0 | 0 | 0 | 0 | 0 | 0 | 0 |
| 2.25 | 0 | 0 | 0 | 0.07 | 0.07 | 0 | 4.96 | 1.68 | 0 | 0 | 0 | 0.01 | 0 | 0 | 0 |
| 2.35 | 0 | 0 | 0 | 0 | 0.30 | 0 | 5.05 | 22.44 | 0 | 0 | 0 | 0.18 | 0 | 0.09 | 0 |
| 2.45 | 0 | 0 | 0 | 0 | 0.47 | 0 | 0.65 | 15.05 | 0 | 0 | 0 | 1.21 | 0 | 2.12 | 0 |
| 2.55 | 0 | 0 | 0 | 0 | 0.39 | 0 | 0.02 | 2.13 | 0 | 0 | 0 | 2.78 | 0 | 6.36 | 0.02 |
| 2.65 | 0.19 | 0 | 0 | 0 | 0.26 | 0 | 0 | 0.11 | 0 | 0 | 0 | 2.51 | 0 | 6.79 | 0.20 |
| 2.75 | 1.32 | 0 | 0 | 0 | 0.23 | 0 | 0 | 0 | 0 | 0.06 | 0 | 1.76 | 0 | 4.41 | 1.06 |
| 2.85 | 3.29 | 0 | 0 | 0 | 0.30 | 0 | 0 | 0 | 0.01 | 0.84 | 0 | 1.07 | 0 | 2.45 | 2.08 |
| 2.95 | 4.75 | 0 | 0 | 0 | 0.31 | 0 | 0 | 0 | 0.04 | 2.85 | 0.02 | 0.71 | 0 | 1.58 | 2.26 |
| 3.05 | 7.36 | 0 | 0.01 | 0 | 0.44 | 0 | 0 | 0 | 0.25 | 4.74 | 0.27 | 0.47 | 0 | 1.12 | 2.16 |
| 3.15 | 6.06 | 0.02 | 0.14 | 0.01 | 0.70 | 0 | 0 | 0 | 0.39 | 5.78 | 1.38 | 0.51 | 0.01 | 0.95 | 1.76 |
| 3.25 | 1.69 | 0.56 | 0.37 | 0.07 | 1.09 | 0 | 0 | 0 | 0.76 | 4.07 | 2.49 | 0.49 | 0.04 | 0.82 | 1.30 |
| 3.35 | 0.18 | 2.68 | 0.70 | 0.24 | 1.61 | 0 | 0.04 | 0 | 1.35 | 2.04 | 2.41 | 0.69 | 0.30 | 0.66 | 1.09 |
| 3.45 | 0.01 | 2.91 | 1.24 | 0.56 | 2.10 | 0 | 0.17 | 0 | 1.37 | 0.80 | 1.48 | 0.84 | 0.34 | 0.63 | 0.87 |
| 3.55 | 0 | 1.47 | 1.67 | 0.84 | 2.50 | 0 | 0.54 | 0 | 2.20 | 0.44 | 1.00 | 0.93 | 0.53 | 0.57 | 0.78 |
| 3.65 | 0 | 0.39 | 1.69 | 0.92 | 2.79 | 0 | 1.16 | 0 | 2.37 | 0.46 | 0.98 | 1.05 | 1.16 | 0.54 | 0.84 |
| 3.75 | 0 | 0.02 | 0.85 | 1.23 | 2.65 | 0 | 1.13 | 0 | 3.31 | 0.55 | 1.27 | 1.19 | 1.77 | 0.53 | 0.93 |
| 3.85 | 0 | 0 | 0.61 | 1.31 | 2.52 | 0 | 0.79 | 0 | 3.59 | 0.58 | 1.38 | 1.23 | 1.99 | 0.57 | 0.95 |
| 3.95 | 0 | 0 | 0.33 | 1.41 | 2.27 | 0 | 0.26 | 0 | 3.50 | 0.57 | 1.62 | 1.29 | 1.73 | 0.55 | 0.98 |
| 4.05 | 0 | 0 | 0.21 | 1.28 | 1.76 | 0 | 0.16 | 0.01 | 2.77 | 0.52 | 1.80 | 1.37 | 1.84 | 0.60 | 1.01 |
| 4.15 | 0 | 0 | 0.25 | 1.00 | 1.18 | 0 | 0.15 | 0.11 | 2.19 | 0.47 | 1.86 | 1.26 | 1.43 | 0.63 | 0.94 |
| 4.25 | 0 | 0 | 0.50 | 0.64 | 0.79 | 0 | 0.34 | 0.25 | 1.71 | 0.47 | 1.98 | 1.27 | 1.08 | 0.62 | 0.93 |
| 4.35 | 0 | 0 | 0.88 | 0.57 | 0.62 | 0 | 0.94 | 0.59 | 1.52 | 0.42 | 1.92 | 1.22 | 1.05 | 0.65 | 0.92 |
| 4.45 | 0 | 0 | 1.12 | 0.68 | 0.47 | 0 | 1.40 | 0.87 | 1.41 | 0.34 | 1.97 | 1.16 | 1.61 | 0.69 | 0.91 |
| 4.55 | 0 | 0 | 1.51 | 0.75 | 0.47 | 0 | 1.41 | 0.95 | 1.40 | 0.29 | 1.88 | 1.05 | 1.84 | 0.75 | 0.88 |
| 4.65 | 0.02 | 0 | 1.60 | 0.91 | 0.50 | 0 | 1.13 | 1.45 | 1.17 | 0.17 | 1.60 | 0.95 | 1.78 | 0.70 | 0.87 |
| 4.75 | 0.08 | 0 | 1.57 | 0.99 | 0.61 | 0 | 0.99 | 1.30 | 1.17 | 0.09 | 1.35 | 0.92 | 1.84 | 0.75 | 0.94 |
| 4.85 | 0.41 | 0 | 1.35 | 1.28 | 0.78 | 0 | 1.28 | 1.00 | 1.10 | 0.08 | 1.08 | 0.91 | 1.78 | 0.65 | 0.96 |
| 4.95 | 1.00 | 0.01 | 0.99 | 1.48 | 0.88 | 0 | 1.79 | 0.50 | 1.21 | 0.21 | 0.90 | 1.02 | 1.48 | 0.64 | 0.90 |
| 5.05 | 1.31 | 0.02 | 0.79 | 1.86 | 0.89 | 0 | 2.13 | 0.26 | 1.10 | 0.31 | 0.70 | 1.13 | 1.11 | 0.64 | 0.80 |
| 5.15 | 1.00 | 0.30 | 0.59 | 1.93 | 0.97 | 0 | 1.73 | 0.07 | 1.01 | 0.59 | 0.50 | 1.32 | 0.77 | 0.68 | 0.86 |
| 5.25 | 0.76 | 0.95 | 0.35 | 2.23 | 0.95 | 0 | 1.07 | 0.29 | 0.87 | 1.01 | 0.43 | 1.44 | 0.63 | 0.81 | 0.83 |
| 5.35 | 0.86 | 2.26 | 0.25 | 2.34 | 1.00 | 0 | 0.77 | 0.79 | 0.62 | 1.41 | 0.39 | 1.43 | 0.39 | 0.93 | 0.84 |
| 5.45 | 0.75 | 2.62 | 0.29 | 2.25 | 1.04 | 0 | 0.70 | 1.86 | 0.58 | 1.30 | 0.48 | 1.41 | 0.29 | 0.99 | 0.90 |
| 5.55 | 0.78 | 2.53 | 0.30 | 1.95 | 1.05 | 0 | 0.48 | 2.49 | 0.47 | 1.08 | 0.49 | 1.30 | 0.13 | 1.05 | 0.95 |
| 5.65 | 0.78 | 1.97 | 0.33 | 1.70 | 1.15 | 0 | 0.49 | 2.18 | 0.40 | 0.77 | 0.56 | 1.14 | 0.12 | 1.09 | 0.94 |
| 5.75 | 0.91 | 1.86 | 0.34 | 1.64 | 1.12 | 0 | 0.35 | 1.92 | 0.40 | 0.48 | 0.67 | 1.07 | 0.20 | 1.02 | 0.90 |
| 5.85 | 0.94 | 1.98 | 0.48 | 1.57 | 1.12 | 0 | 0.48 | 1.35 | 0.42 | 0.56 | 0.70 | 0.97 | 0.38 | 1.08 | 0.87 |
| 5.95 | 1.11 | 1.83 | 0.59 | 1.40 | 1.17 | 0 | 0.53 | 0.80 | 0.54 | 1.00 | 0.83 | 0.94 | 0.49 | 1.11 | 0.85 |

At 500 K:

| r (Å) | B–B | B–Al | B–S | B–Se | B–Ag | Al–Al | Al–S | Al–Se | Al–Ag | S–S | S–Se | S–Ag | Se–Se | Se–Ag | Ag–Ag |
| --- | --- | --- | --- | --- | --- | --- | --- | --- | --- | --- | --- | --- | --- | --- | --- |
| 1.65 | 0 | 0 | 0.41 | 0 | 0 | 0 | 0 | 0 | 0 | 0 | 0 | 0 | 0 | 0 | 0 |
| 1.75 | 0 | 0 | 11.74 | 0 | 0 | 0 | 0 | 0 | 0 | 0 | 0 | 0 | 0 | 0 | 0 |
| 1.85 | 0 | 0 | 20.71 | 0.16 | 0 | 0 | 0 | 0 | 0 | 0 | 0 | 0 | 0 | 0 | 0 |
| 1.95 | 0 | 0 | 12.25 | 2.78 | 0 | 0 | 0 | 0 | 0 | 0 | 0 | 0 | 0 | 0 | 0 |
| 2.05 | 0 | 0 | 2.98 | 5.48 | 0 | 0 | 0 | 0 | 0 | 0 | 0 | 0 | 0 | 0 | 0 |
| 2.15 | 0 | 0 | 0.25 | 2.63 | 0.01 | 0 | 0.77 | 0 | 0 | 0 | 0 | 0 | 0 | 0 | 0 |
| 2.25 | 0 | 0 | 0 | 0.35 | 0.07 | 0 | 4.20 | 4.45 | 0 | 0 | 0 | 0.03 | 0 | 0 | 0 |
| 2.35 | 0 | 0 | 0 | 0.01 | 0.19 | 0 | 4.50 | 17.59 | 0 | 0 | 0 | 0.38 | 0 | 0.31 | 0 |
| 2.45 | 0 | 0 | 0 | 0 | 0.36 | 0 | 1.56 | 14.75 | 0 | 0 | 0 | 1.48 | 0 | 2.75 | 0 |
| 2.55 | 0.03 | 0 | 0 | 0 | 0.33 | 0 | 0.16 | 4.29 | 0 | 0 | 0 | 2.24 | 0 | 5.94 | 0.06 |
| 2.65 | 0.38 | 0 | 0 | 0.01 | 0.27 | 0 | 0 | 0.52 | 0.02 | 0.01 | 0 | 2.10 | 0 | 6.06 | 0.42 |
| 2.75 | 1.43 | 0 | 0 | 0 | 0.30 | 0 | 0 | 0.11 | 0.02 | 0.20 | 0 | 1.61 | 0 | 4.36 | 1.13 |
| 2.85 | 3.20 | 0 | 0 | 0 | 0.31 | 0 | 0 | 0 | 0.13 | 0.93 | 0 | 1.13 | 0 | 2.69 | 1.65 |
| 2.95 | 5.74 | 0 | 0.01 | 0.02 | 0.37 | 0 | 0 | 0 | 0.30 | 2.76 | 0.08 | 0.87 | 0 | 1.64 | 1.90 |
| 3.05 | 6.40 | 0 | 0.05 | 0.01 | 0.63 | 0 | 0 | 0 | 0.44 | 4.74 | 0.44 | 0.71 | 0 | 1.25 | 1.78 |
| 3.15 | 4.91 | 0.17 | 0.11 | 0.08 | 0.82 | 0 | 0.01 | 0 | 0.73 | 5.60 | 1.41 | 0.64 | 0.01 | 0.98 | 1.59 |
| 3.25 | 2.45 | 1.00 | 0.37 | 0.14 | 1.22 | 0 | 0.03 | 0 | 1.09 | 3.95 | 2.20 | 0.70 | 0.01 | 0.82 | 1.18 |
| 3.35 | 0.54 | 1.81 | 0.81 | 0.31 | 1.65 | 0 | 0.08 | 0 | 1.37 | 2.10 | 2.30 | 0.75 | 0.04 | 0.61 | 1.15 |
| 3.45 | 0.07 | 2.22 | 1.24 | 0.47 | 2.06 | 0 | 0.36 | 0 | 1.71 | 0.97 | 1.62 | 0.83 | 0.25 | 0.61 | 1.09 |
| 3.55 | 0 | 1.74 | 1.58 | 0.78 | 2.39 | 0 | 0.65 | 0 | 2.14 | 0.52 | 1.18 | 0.96 | 0.63 | 0.61 | 1.09 |
| 3.65 | 0 | 0.83 | 1.44 | 0.98 | 2.43 | 0 | 0.81 | 0 | 2.78 | 0.45 | 1.14 | 0.97 | 1.02 | 0.56 | 0.92 |
| 3.75 | 0 | 0.22 | 1.07 | 1.25 | 2.56 | 0 | 1.00 | 0 | 2.93 | 0.52 | 1.32 | 1.16 | 1.59 | 0.54 | 0.93 |
| 3.85 | 0 | 0.06 | 0.53 | 1.17 | 2.24 | 0 | 0.69 | 0.01 | 2.94 | 0.53 | 1.49 | 1.16 | 1.67 | 0.45 | 0.89 |
| 3.95 | 0 | 0 | 0.37 | 1.32 | 1.95 | 0 | 0.45 | 0.01 | 3.11 | 0.55 | 1.61 | 1.24 | 1.89 | 0.52 | 0.92 |
| 4.05 | 0 | 0 | 0.21 | 1.25 | 1.59 | 0 | 0.27 | 0.01 | 2.97 | 0.48 | 1.68 | 1.31 | 1.75 | 0.58 | 0.90 |
| 4.15 | 0 | 0 | 0.30 | 0.96 | 1.29 | 0 | 0.22 | 0.10 | 2.10 | 0.44 | 1.72 | 1.25 | 1.59 | 0.58 | 0.97 |
| 4.25 | 0 | 0 | 0.51 | 0.84 | 0.94 | 0 | 0.32 | 0.27 | 1.84 | 0.45 | 1.80 | 1.24 | 1.45 | 0.61 | 0.94 |
| 4.35 | 0 | 0 | 0.83 | 0.71 | 0.80 | 0 | 0.52 | 0.51 | 1.46 | 0.37 | 1.83 | 1.22 | 1.48 | 0.65 | 1.00 |
| 4.45 | 0 | 0 | 1.15 | 0.76 | 0.74 | 0 | 0.99 | 0.71 | 1.44 | 0.37 | 1.77 | 1.13 | 1.46 | 0.66 | 1.01 |
| 4.55 | 0.01 | 0 | 1.48 | 0.79 | 0.67 | 0 | 1.16 | 0.88 | 1.43 | 0.28 | 1.74 | 1.08 | 1.67 | 0.67 | 0.89 |
| 4.65 | 0.06 | 0 | 1.65 | 0.89 | 0.68 | 0 | 1.32 | 0.96 | 1.20 | 0.23 | 1.56 | 1.04 | 1.83 | 0.69 | 0.94 |
| 4.75 | 0.14 | 0 | 1.50 | 1.13 | 0.74 | 0 | 1.50 | 0.93 | 1.10 | 0.17 | 1.30 | 1.03 | 1.88 | 0.76 | 0.95 |
| 4.85 | 0.39 | 0.01 | 1.24 | 1.28 | 0.76 | 0 | 1.49 | 0.99 | 1.06 | 0.17 | 1.15 | 1.01 | 1.67 | 0.72 | 0.88 |
| 4.95 | 0.65 | 0.08 | 0.93 | 1.46 | 0.83 | 0 | 1.71 | 0.71 | 1.08 | 0.22 | 0.95 | 1.06 | 1.49 | 0.67 | 0.92 |
| 5.05 | 0.99 | 0.20 | 0.73 | 1.63 | 0.91 | 0 | 1.95 | 0.61 | 0.99 | 0.29 | 0.81 | 1.13 | 1.18 | 0.70 | 0.93 |
| 5.15 | 1.00 | 0.60 | 0.55 | 1.81 | 0.94 | 0 | 1.70 | 0.63 | 0.82 | 0.54 | 0.68 | 1.24 | 0.85 | 0.75 | 0.87 |
| 5.25 | 0.97 | 1.15 | 0.50 | 1.98 | 0.91 | 0 | 1.11 | 0.72 | 0.77 | 0.99 | 0.57 | 1.34 | 0.55 | 0.84 | 0.88 |
| 5.35 | 0.95 | 1.67 | 0.39 | 2.06 | 0.94 | 0 | 0.89 | 1.13 | 0.63 | 1.20 | 0.54 | 1.36 | 0.38 | 0.93 | 0.85 |
| 5.45 | 0.94 | 2.10 | 0.31 | 2.06 | 1.00 | 0 | 0.58 | 1.54 | 0.59 | 1.22 | 0.51 | 1.31 | 0.28 | 0.97 | 0.87 |
| 5.55 | 0.88 | 2.25 | 0.30 | 2.02 | 1.02 | 0 | 0.39 | 1.81 | 0.53 | 1.07 | 0.54 | 1.22 | 0.26 | 1.03 | 0.86 |
| 5.65 | 0.84 | 1.70 | 0.38 | 1.80 | 1.09 | 0 | 0.53 | 1.68 | 0.49 | 0.79 | 0.65 | 1.14 | 0.20 | 1.07 | 0.87 |
| 5.75 | 0.86 | 1.79 | 0.41 | 1.66 | 1.13 | 0 | 0.51 | 1.64 | 0.47 | 0.67 | 0.70 | 1.08 | 0.30 | 1.04 | 0.85 |
| 5.85 | 0.91 | 1.82 | 0.48 | 1.56 | 1.14 | 0 | 0.65 | 1.29 | 0.46 | 0.80 | 0.72 | 1.03 | 0.40 | 1.05 | 0.92 |
| 5.95 | 1.04 | 1.83 | 0.54 | 1.49 | 1.16 | 0 | 0.72 | 1.27 | 0.52 | 1.04 | 0.88 | 1.01 | 0.46 | 1.10 | 0.93 |

At 700 K:

| r (Å) | B–B | B–Al | B–S | B–Se | B–Ag | Al–Al | Al–S | Al–Se | Al–Ag | S–S | S–Se | S–Ag | Se–Se | Se–Ag | Ag–Ag |
| --- | --- | --- | --- | --- | --- | --- | --- | --- | --- | --- | --- | --- | --- | --- | --- |
| 1.65 | 0 | 0 | 0.79 | 0 | 0 | 0 | 0 | 0 | 0 | 0 | 0 | 0 | 0 | 0 | 0 |
| 1.75 | 0 | 0 | 12.03 | 0.03 | 0 | 0 | 0 | 0 | 0 | 0 | 0 | 0 | 0 | 0 | 0 |
| 1.85 | 0 | 0 | 19.26 | 0.39 | 0 | 0 | 0 | 0 | 0 | 0 | 0 | 0 | 0 | 0 | 0 |
| 1.95 | 0 | 0 | 12.55 | 3.16 | 0 | 0 | 0 | 0 | 0 | 0 | 0 | 0 | 0 | 0 | 0 |
| 2.05 | 0 | 0 | 3.79 | 5.05 | 0.01 | 0 | 0.07 | 0 | 0 | 0 | 0 | 0 | 0 | 0 | 0 |
| 2.15 | 0 | 0 | 0.51 | 2.22 | 0 | 0 | 1.47 | 0.43 | 0 | 0 | 0 | 0.01 | 0 | 0 | 0 |
| 2.25 | 0 | 0 | 0.07 | 0.69 | 0.04 | 0 | 4.08 | 5.63 | 0 | 0 | 0 | 0.13 | 0 | 0.04 | 0 |
| 2.35 | 0 | 0 | 0.01 | 0.08 | 0.12 | 0 | 3.14 | 15.24 | 0 | 0 | 0 | 0.64 | 0 | 0.70 | 0 |
| 2.45 | 0.07 | 0 | 0 | 0.01 | 0.20 | 0 | 1.89 | 13.22 | 0 | 0 | 0 | 1.49 | 0 | 3.03 | 0.02 |
| 2.55 | 0.09 | 0 | 0 | 0.01 | 0.24 | 0 | 0.55 | 5.69 | 0.06 | 0.01 | 0 | 1.84 | 0 | 5.43 | 0.19 |
| 2.65 | 0.50 | 0 | 0 | 0.01 | 0.27 | 0 | 0.07 | 1.52 | 0.09 | 0.04 | 0 | 1.80 | 0 | 5.25 | 0.73 |
| 2.75 | 1.52 | 0 | 0 | 0 | 0.30 | 0 | 0.06 | 0.33 | 0.21 | 0.31 | 0.01 | 1.50 | 0 | 4.00 | 1.25 |
| 2.85 | 3.23 | 0 | 0.01 | 0.01 | 0.40 | 0 | 0.06 | 0.05 | 0.34 | 1.26 | 0.03 | 1.09 | 0 | 2.84 | 1.44 |
| 2.95 | 4.77 | 0.08 | 0.03 | 0.02 | 0.59 | 0 | 0 | 0.02 | 0.71 | 2.60 | 0.12 | 1.03 | 0 | 1.84 | 1.60 |
| 3.05 | 6.52 | 0.10 | 0.08 | 0.05 | 0.66 | 0 | 0.02 | 0 | 1.09 | 4.47 | 0.58 | 0.90 | 0.01 | 1.28 | 1.56 |
| 3.15 | 5.04 | 0.44 | 0.22 | 0.05 | 1.00 | 0 | 0.05 | 0.02 | 1.12 | 5.30 | 1.45 | 0.82 | 0.03 | 1.06 | 1.34 |
| 3.25 | 2.57 | 0.85 | 0.44 | 0.22 | 1.24 | 0 | 0.09 | 0.02 | 1.60 | 4.31 | 2.10 | 0.83 | 0.04 | 0.84 | 1.35 |
| 3.35 | 0.95 | 1.76 | 0.73 | 0.31 | 1.60 | 0 | 0.11 | 0 | 1.62 | 2.17 | 2.28 | 0.91 | 0.16 | 0.70 | 1.13 |
| 3.45 | 0.19 | 2.00 | 1.26 | 0.42 | 1.85 | 0 | 0.15 | 0 | 1.97 | 1.06 | 1.65 | 0.90 | 0.28 | 0.69 | 1.10 |
| 3.55 | 0.02 | 1.52 | 1.41 | 0.68 | 2.03 | 0 | 0.64 | 0.03 | 1.82 | 0.55 | 1.35 | 1.01 | 0.58 | 0.60 | 1.03 |
| 3.65 | 0.01 | 0.83 | 1.28 | 0.91 | 2.22 | 0 | 0.57 | 0.06 | 2.53 | 0.46 | 1.14 | 1.07 | 0.90 | 0.52 | 1.00 |
| 3.75 | 0 | 0.49 | 1.03 | 1.07 | 2.18 | 0 | 0.91 | 0.09 | 2.49 | 0.46 | 1.29 | 1.08 | 1.47 | 0.56 | 0.86 |
| 3.85 | 0 | 0.07 | 0.69 | 1.27 | 2.07 | 0 | 0.62 | 0.11 | 2.62 | 0.46 | 1.53 | 1.12 | 1.46 | 0.55 | 0.97 |
| 3.95 | 0 | 0.06 | 0.44 | 1.30 | 1.88 | 0 | 0.46 | 0.21 | 2.13 | 0.43 | 1.56 | 1.16 | 1.88 | 0.54 | 0.89 |
| 4.05 | 0 | 0.02 | 0.27 | 1.23 | 1.58 | 0 | 0.45 | 0.29 | 2.27 | 0.39 | 1.73 | 1.16 | 1.75 | 0.58 | 0.95 |
| 4.15 | 0 | 0 | 0.32 | 1.11 | 1.41 | 0 | 0.40 | 0.27 | 1.96 | 0.40 | 1.65 | 1.13 | 1.75 | 0.55 | 0.91 |
| 4.25 | 0 | 0.03 | 0.54 | 0.93 | 1.22 | 0 | 0.51 | 0.39 | 2.00 | 0.37 | 1.64 | 1.22 | 1.54 | 0.58 | 0.89 |
| 4.35 | 0 | 0 | 0.64 | 0.93 | 1.14 | 0 | 0.45 | 0.49 | 1.71 | 0.33 | 1.58 | 1.14 | 1.49 | 0.68 | 0.98 |
| 4.45 | 0.01 | 0.01 | 1.05 | 0.93 | 0.91 | 0 | 0.53 | 0.61 | 1.50 | 0.39 | 1.56 | 1.12 | 1.40 | 0.61 | 0.92 |
| 4.55 | 0.03 | 0.01 | 1.48 | 0.94 | 0.82 | 0 | 0.82 | 0.62 | 1.40 | 0.35 | 1.54 | 1.10 | 1.57 | 0.60 | 0.93 |
| 4.65 | 0.07 | 0.03 | 1.59 | 0.96 | 0.88 | 0 | 0.96 | 0.72 | 1.32 | 0.29 | 1.42 | 1.05 | 1.59 | 0.71 | 0.90 |
| 4.75 | 0.18 | 0.09 | 1.45 | 0.99 | 0.83 | 0 | 1.13 | 0.78 | 1.22 | 0.24 | 1.31 | 1.07 | 1.90 | 0.66 | 0.98 |
| 4.85 | 0.34 | 0.06 | 1.21 | 1.08 | 0.84 | 0 | 1.38 | 0.74 | 1.20 | 0.24 | 1.18 | 1.08 | 1.67 | 0.70 | 0.92 |
| 4.95 | 0.50 | 0.32 | 0.83 | 1.29 | 0.84 | 0 | 1.57 | 0.80 | 1.00 | 0.29 | 1.07 | 1.14 | 1.44 | 0.77 | 0.95 |
| 5.05 | 0.67 | 0.46 | 0.62 | 1.48 | 0.86 | 0 | 1.69 | 0.97 | 0.96 | 0.34 | 0.89 | 1.20 | 1.26 | 0.77 | 0.92 |
| 5.15 | 0.83 | 0.94 | 0.52 | 1.58 | 0.91 | 0 | 1.63 | 0.96 | 0.79 | 0.51 | 0.77 | 1.26 | 0.97 | 0.85 | 0.96 |
| 5.25 | 0.80 | 1.16 | 0.47 | 1.71 | 0.96 | 0 | 1.45 | 1.20 | 0.76 | 0.83 | 0.75 | 1.25 | 0.67 | 0.86 | 0.93 |
| 5.35 | 0.91 | 1.22 | 0.45 | 1.91 | 0.93 | 0 | 1.03 | 1.30 | 0.69 | 1.02 | 0.70 | 1.25 | 0.53 | 0.94 | 0.88 |
| 5.45 | 1.08 | 1.56 | 0.45 | 1.92 | 0.98 | 0 | 0.87 | 1.22 | 0.72 | 1.10 | 0.63 | 1.29 | 0.41 | 1.00 | 0.95 |
| 5.55 | 1.00 | 1.51 | 0.44 | 1.95 | 1.00 | 0 | 0.81 | 1.40 | 0.67 | 0.99 | 0.67 | 1.19 | 0.23 | 1.02 | 0.86 |
| 5.65 | 1.10 | 1.45 | 0.44 | 1.91 | 1.01 | 0 | 0.67 | 1.27 | 0.65 | 0.91 | 0.75 | 1.13 | 0.30 | 1.11 | 0.85 |
| 5.75 | 1.03 | 1.53 | 0.53 | 1.81 | 1.04 | 0 | 0.78 | 1.27 | 0.67 | 0.89 | 0.79 | 1.09 | 0.36 | 1.03 | 0.90 |
| 5.85 | 0.93 | 1.45 | 0.57 | 1.73 | 1.03 | 0 | 0.84 | 1.14 | 0.59 | 0.93 | 0.78 | 1.13 | 0.37 | 1.12 | 0.87 |
| 5.95 | 1.14 | 1.66 | 0.65 | 1.52 | 1.15 | 0 | 1.01 | 1.13 | 0.54 | 1.08 | 0.84 | 1.04 | 0.46 | 1.07 | 0.96 |

At 900 K:

| r (Å) | B–B | B–Al | B–S | B–Se | B–Ag | Al–Al | Al–S | Al–Se | Al–Ag | S–S | S–Se | S–Ag | Se–Se | Se–Ag | Ag–Ag |
| --- | --- | --- | --- | --- | --- | --- | --- | --- | --- | --- | --- | --- | --- | --- | --- |
| 1.55 | 0 | 0 | 0.01 | 0 | 0 | 0 | 0 | 0 | 0 | 0 | 0 | 0 | 0 | 0 | 0 |
| 1.65 | 0 | 0 | 1.00 | 0 | 0 | 0 | 0 | 0 | 0 | 0 | 0 | 0 | 0 | 0 | 0 |
| 1.75 | 0 | 0 | 11.58 | 0.01 | 0 | 0 | 0 | 0 | 0 | 0 | 0 | 0 | 0 | 0 | 0 |
| 1.85 | 0 | 0 | 20.04 | 0.64 | 0 | 0 | 0 | 0 | 0 | 0 | 0 | 0 | 0 | 0 | 0 |
| 1.95 | 0 | 0 | 11.51 | 3.12 | 0 | 0 | 0 | 0 | 0 | 0 | 0 | 0 | 0 | 0 | 0 |
| 2.05 | 0 | 0 | 4.21 | 4.19 | 0.01 | 0 | 0.11 | 0.05 | 0 | 0 | 0 | 0 | 0 | 0 | 0 |
| 2.15 | 0 | 0 | 0.85 | 2.67 | 0.01 | 0 | 1.29 | 0.57 | 0 | 0 | 0 | 0.01 | 0 | 0 | 0 |
| 2.25 | 0 | 0 | 0.17 | 0.73 | 0.02 | 0 | 3.07 | 6.56 | 0 | 0 | 0 | 0.14 | 0 | 0.10 | 0 |
| 2.35 | 0.02 | 0 | 0.03 | 0.22 | 0.13 | 0 | 3.94 | 14.75 | 0.02 | 0 | 0 | 0.74 | 0 | 0.88 | 0 |
| 2.45 | 0.02 | 0 | 0.02 | 0.06 | 0.17 | 0 | 1.97 | 12.97 | 0 | 0 | 0 | 1.51 | 0 | 3.09 | 0.04 |
| 2.55 | 0.09 | 0 | 0 | 0.02 | 0.21 | 0 | 0.71 | 5.56 | 0.11 | 0 | 0 | 1.75 | 0 | 5.07 | 0.30 |
| 2.65 | 0.48 | 0 | 0 | 0.01 | 0.33 | 0 | 0.20 | 1.80 | 0.23 | 0.05 | 0 | 1.64 | 0 | 5.08 | 0.81 |
| 2.75 | 1.36 | 0 | 0 | 0 | 0.36 | 0 | 0.02 | 0.30 | 0.36 | 0.41 | 0 | 1.36 | 0 | 3.93 | 1.26 |
| 2.85 | 3.11 | 0 | 0.02 | 0.02 | 0.43 | 0 | 0 | 0.15 | 0.81 | 1.10 | 0.03 | 1.18 | 0 | 2.61 | 1.61 |
| 2.95 | 5.12 | 0.06 | 0.02 | 0.02 | 0.63 | 0 | 0.02 | 0.02 | 0.92 | 2.67 | 0.23 | 1.09 | 0 | 1.79 | 1.58 |
| 3.05 | 5.69 | 0.08 | 0.10 | 0.03 | 0.78 | 0 | 0 | 0 | 1.12 | 4.28 | 0.63 | 0.93 | 0 | 1.43 | 1.46 |
| 3.15 | 4.91 | 0.25 | 0.26 | 0.10 | 1.11 | 0 | 0.06 | 0 | 1.53 | 5.01 | 1.38 | 0.93 | 0.03 | 1.03 | 1.38 |
| 3.25 | 3.14 | 0.80 | 0.48 | 0.14 | 1.29 | 0 | 0.10 | 0 | 1.58 | 4.29 | 2.13 | 0.93 | 0.09 | 0.86 | 1.14 |
| 3.35 | 1.16 | 1.61 | 0.77 | 0.29 | 1.60 | 0 | 0.26 | 0 | 1.76 | 2.61 | 2.14 | 0.96 | 0.17 | 0.69 | 1.16 |
| 3.45 | 0.29 | 1.75 | 1.08 | 0.47 | 1.89 | 0 | 0.21 | 0 | 2.15 | 1.23 | 1.69 | 0.95 | 0.52 | 0.72 | 1.10 |
| 3.55 | 0.09 | 1.69 | 1.32 | 0.62 | 1.99 | 0 | 0.44 | 0.03 | 2.17 | 0.72 | 1.32 | 0.93 | 0.67 | 0.65 | 0.95 |
| 3.65 | 0.02 | 1.03 | 1.35 | 0.86 | 2.02 | 0 | 0.57 | 0.06 | 2.24 | 0.54 | 1.20 | 1.01 | 0.94 | 0.62 | 0.93 |
| 3.75 | 0.01 | 0.51 | 1.11 | 1.04 | 1.97 | 0 | 0.56 | 0.06 | 1.88 | 0.48 | 1.21 | 1.05 | 1.41 | 0.58 | 0.91 |
| 3.85 | 0 | 0.27 | 0.75 | 1.10 | 1.87 | 0 | 0.65 | 0.10 | 2.15 | 0.44 | 1.40 | 1.04 | 1.60 | 0.58 | 0.96 |
| 3.95 | 0.01 | 0.08 | 0.58 | 1.16 | 1.76 | 0 | 0.63 | 0.11 | 2.01 | 0.40 | 1.52 | 1.12 | 1.91 | 0.64 | 0.88 |
| 4.05 | 0.01 | 0.03 | 0.37 | 1.20 | 1.56 | 0 | 0.57 | 0.25 | 1.94 | 0.35 | 1.61 | 1.09 | 1.82 | 0.56 | 0.86 |
| 4.15 | 0.02 | 0.01 | 0.30 | 1.18 | 1.43 | 0 | 0.55 | 0.36 | 1.91 | 0.36 | 1.57 | 1.11 | 1.65 | 0.56 | 0.90 |
| 4.25 | 0.01 | 0 | 0.44 | 1.05 | 1.28 | 0 | 0.39 | 0.41 | 1.81 | 0.39 | 1.57 | 1.18 | 1.65 | 0.62 | 0.84 |
| 4.35 | 0.02 | 0 | 0.68 | 0.95 | 1.09 | 0 | 0.52 | 0.62 | 1.68 | 0.36 | 1.50 | 1.17 | 1.39 | 0.68 | 0.97 |
| 4.45 | 0.02 | 0.01 | 0.97 | 1.01 | 0.98 | 0 | 0.41 | 0.72 | 1.59 | 0.33 | 1.49 | 1.15 | 1.41 | 0.61 | 0.93 |
| 4.55 | 0.02 | 0 | 1.37 | 0.98 | 0.92 | 0 | 0.58 | 0.89 | 1.51 | 0.31 | 1.42 | 1.11 | 1.38 | 0.64 | 0.86 |
| 4.65 | 0.12 | 0.02 | 1.53 | 1.01 | 0.89 | 0 | 0.77 | 0.86 | 1.30 | 0.32 | 1.37 | 1.10 | 1.55 | 0.70 | 0.97 |
| 4.75 | 0.18 | 0.04 | 1.42 | 0.97 | 0.92 | 0 | 0.84 | 0.79 | 1.36 | 0.27 | 1.32 | 1.10 | 1.50 | 0.72 | 0.92 |
| 4.85 | 0.26 | 0.10 | 1.21 | 1.05 | 0.88 | 0 | 1.07 | 0.98 | 1.23 | 0.25 | 1.29 | 1.10 | 1.60 | 0.76 | 0.94 |
| 4.95 | 0.54 | 0.21 | 0.84 | 1.17 | 0.88 | 0 | 1.49 | 0.85 | 0.99 | 0.29 | 1.10 | 1.13 | 1.44 | 0.74 | 0.98 |
| 5.05 | 0.59 | 0.68 | 0.64 | 1.38 | 0.85 | 0 | 1.55 | 0.83 | 0.87 | 0.36 | 1.01 | 1.19 | 1.18 | 0.79 | 0.99 |
| 5.15 | 0.65 | 0.60 | 0.57 | 1.54 | 0.87 | 0 | 1.48 | 1.19 | 0.79 | 0.57 | 0.91 | 1.22 | 0.98 | 0.86 | 0.87 |
| 5.25 | 0.87 | 1.13 | 0.54 | 1.64 | 0.96 | 0 | 1.46 | 1.24 | 0.77 | 0.82 | 0.84 | 1.28 | 0.72 | 0.93 | 0.95 |
| 5.35 | 0.93 | 1.19 | 0.54 | 1.74 | 0.95 | 0 | 1.22 | 1.23 | 0.73 | 1.00 | 0.71 | 1.25 | 0.61 | 0.97 | 0.94 |
| 5.45 | 1.03 | 1.43 | 0.48 | 1.82 | 0.98 | 0 | 1.14 | 1.14 | 0.65 | 1.10 | 0.72 | 1.20 | 0.53 | 1.01 | 0.91 |
| 5.55 | 1.17 | 1.73 | 0.48 | 1.92 | 1.02 | 0 | 0.99 | 1.15 | 0.71 | 1.01 | 0.71 | 1.23 | 0.31 | 0.98 | 0.91 |
| 5.65 | 1.04 | 1.67 | 0.51 | 1.90 | 1.04 | 0 | 0.86 | 1.22 | 0.66 | 0.98 | 0.76 | 1.15 | 0.32 | 1.03 | 0.92 |
| 5.75 | 0.90 | 1.53 | 0.54 | 1.85 | 1.05 | 0 | 1.02 | 1.36 | 0.72 | 0.86 | 0.78 | 1.11 | 0.40 | 1.03 | 0.92 |
| 5.85 | 1.00 | 1.45 | 0.55 | 1.69 | 1.11 | 0 | 0.93 | 1.16 | 0.67 | 0.98 | 0.78 | 1.11 | 0.41 | 1.05 | 0.94 |
| 5.95 | 1.01 | 1.54 | 0.67 | 1.56 | 1.09 | 0 | 1.00 | 1.10 | 0.69 | 1.05 | 0.87 | 1.02 | 0.49 | 1.09 | 0.94 |

At 1100 K:

| r (Å) | B–B | B–Al | B–S | B–Se | B–Ag | Al–Al | Al–S | Al–Se | Al–Ag | S–S | S–Se | S–Ag | Se–Se | Se–Ag | Ag–Ag |
| --- | --- | --- | --- | --- | --- | --- | --- | --- | --- | --- | --- | --- | --- | --- | --- |
| 1.55 | 0 | 0 | 0.09 | 0 | 0 | 0 | 0 | 0 | 0 | 0 | 0 | 0 | 0 | 0 | 0 |
| 1.65 | 0 | 0 | 1.95 | 0 | 0 | 0 | 0 | 0 | 0 | 0 | 0 | 0 | 0 | 0 | 0 |
| 1.75 | 0 | 0 | 12.20 | 0.23 | 0 | 0 | 0 | 0 | 0 | 0 | 0 | 0 | 0 | 0 | 0 |
| 1.85 | 0 | 0 | 18.22 | 1.24 | 0 | 0 | 0 | 0 | 0 | 0 | 0 | 0 | 0 | 0 | 0 |
| 1.95 | 0 | 0 | 11.46 | 3.08 | 0 | 0 | 0 | 0 | 0 | 0 | 0 | 0 | 0 | 0 | 0 |
| 2.05 | 0 | 0 | 4.68 | 3.65 | 0.01 | 0 | 0.15 | 0.05 | 0 | 0 | 0 | 0 | 0 | 0 | 0 |
| 2.15 | 0 | 0 | 1.24 | 2.28 | 0.02 | 0 | 1.34 | 1.23 | 0 | 0 | 0 | 0.03 | 0 | 0 | 0 |
| 2.25 | 0 | 0 | 0.27 | 0.88 | 0.07 | 0 | 3.31 | 7.19 | 0 | 0 | 0 | 0.23 | 0 | 0.16 | 0 |
| 2.35 | 0 | 0 | 0.06 | 0.26 | 0.14 | 0 | 3.07 | 12.95 | 0 | 0 | 0 | 0.79 | 0 | 1.18 | 0 |
| 2.45 | 0.07 | 0 | 0.02 | 0.08 | 0.18 | 0 | 2.21 | 11.47 | 0.02 | 0 | 0 | 1.38 | 0 | 3.27 | 0.07 |
| 2.55 | 0.36 | 0.04 | 0.03 | 0.05 | 0.26 | 0 | 0.92 | 6.71 | 0.14 | 0.01 | 0 | 1.74 | 0 | 4.82 | 0.33 |
| 2.65 | 0.62 | 0.04 | 0.01 | 0.01 | 0.35 | 0 | 0.36 | 2.04 | 0.22 | 0.13 | 0 | 1.62 | 0 | 4.63 | 0.88 |
| 2.75 | 1.55 | 0.07 | 0.02 | 0.03 | 0.35 | 0 | 0.28 | 0.82 | 0.54 | 0.44 | 0 | 1.29 | 0 | 3.52 | 1.17 |
| 2.85 | 3.19 | 0.03 | 0.01 | 0.03 | 0.46 | 0 | 0.10 | 0.40 | 0.82 | 1.39 | 0.04 | 1.18 | 0 | 2.60 | 1.44 |
| 2.95 | 4.62 | 0.29 | 0.05 | 0.05 | 0.71 | 0 | 0.11 | 0.15 | 1.09 | 2.59 | 0.25 | 1.11 | 0.02 | 1.92 | 1.53 |
| 3.05 | 5.21 | 0.44 | 0.10 | 0.08 | 0.86 | 0 | 0.07 | 0.07 | 1.48 | 4.09 | 0.68 | 1.00 | 0.03 | 1.42 | 1.46 |
| 3.15 | 4.49 | 0.36 | 0.25 | 0.15 | 1.13 | 0 | 0.10 | 0.02 | 1.55 | 4.78 | 1.23 | 0.92 | 0.05 | 1.11 | 1.46 |
| 3.25 | 2.85 | 0.96 | 0.44 | 0.23 | 1.35 | 0 | 0.11 | 0 | 1.63 | 4.03 | 1.80 | 0.96 | 0.10 | 0.92 | 1.25 |
| 3.35 | 1.55 | 1.11 | 0.72 | 0.41 | 1.45 | 0 | 0.14 | 0 | 2.02 | 2.80 | 1.97 | 0.87 | 0.26 | 0.78 | 1.18 |
| 3.45 | 0.65 | 1.44 | 1.02 | 0.53 | 1.68 | 0 | 0.27 | 0.05 | 1.95 | 1.42 | 1.87 | 0.96 | 0.42 | 0.80 | 1.04 |
| 3.55 | 0.18 | 1.30 | 1.17 | 0.69 | 1.85 | 0 | 0.30 | 0.03 | 1.92 | 0.73 | 1.55 | 1.00 | 0.60 | 0.65 | 1.00 |
| 3.65 | 0.13 | 1.02 | 1.13 | 0.80 | 1.86 | 0 | 0.66 | 0.06 | 2.07 | 0.62 | 1.29 | 0.99 | 0.95 | 0.64 | 1.05 |
| 3.75 | 0.04 | 0.64 | 1.16 | 0.96 | 1.85 | 0 | 0.63 | 0.09 | 1.94 | 0.48 | 1.39 | 1.02 | 1.25 | 0.57 | 0.97 |
| 3.85 | 0.01 | 0.45 | 0.88 | 1.09 | 1.75 | 0 | 0.70 | 0.24 | 1.97 | 0.44 | 1.43 | 1.11 | 1.47 | 0.60 | 0.97 |
| 3.95 | 0.07 | 0.16 | 0.65 | 1.04 | 1.63 | 0 | 0.58 | 0.10 | 2.08 | 0.46 | 1.46 | 1.02 | 1.78 | 0.63 | 0.94 |
| 4.05 | 0.08 | 0.20 | 0.53 | 1.12 | 1.45 | 0 | 0.52 | 0.34 | 2.07 | 0.35 | 1.49 | 1.11 | 1.76 | 0.58 | 0.89 |
| 4.15 | 0.07 | 0.13 | 0.46 | 1.03 | 1.31 | 0 | 0.62 | 0.25 | 1.74 | 0.32 | 1.46 | 1.07 | 1.70 | 0.63 | 0.91 |
| 4.25 | 0.06 | 0.13 | 0.53 | 1.09 | 1.17 | 0 | 0.51 | 0.42 | 1.62 | 0.34 | 1.44 | 1.12 | 1.51 | 0.65 | 0.88 |
| 4.35 | 0.10 | 0.08 | 0.75 | 1.05 | 1.11 | 0 | 0.46 | 0.50 | 1.70 | 0.30 | 1.46 | 1.06 | 1.49 | 0.63 | 0.85 |
| 4.45 | 0.08 | 0.12 | 0.99 | 0.99 | 1.00 | 0 | 0.59 | 0.40 | 1.55 | 0.29 | 1.45 | 1.12 | 1.33 | 0.65 | 0.92 |
| 4.55 | 0.17 | 0.16 | 1.36 | 1.04 | 1.02 | 0 | 0.57 | 0.78 | 1.47 | 0.30 | 1.39 | 1.06 | 1.34 | 0.66 | 0.89 |
| 4.65 | 0.22 | 0.15 | 1.44 | 1.09 | 0.96 | 0 | 0.80 | 0.60 | 1.22 | 0.27 | 1.33 | 1.11 | 1.43 | 0.68 | 0.93 |
| 4.75 | 0.31 | 0.15 | 1.31 | 1.10 | 0.91 | 0 | 0.90 | 0.82 | 1.19 | 0.30 | 1.30 | 1.13 | 1.58 | 0.70 | 0.93 |
| 4.85 | 0.27 | 0.30 | 1.10 | 1.19 | 0.88 | 0 | 0.94 | 0.72 | 1.10 | 0.36 | 1.29 | 1.16 | 1.52 | 0.74 | 0.91 |
| 4.95 | 0.40 | 0.45 | 0.83 | 1.30 | 0.92 | 0 | 1.19 | 0.72 | 0.99 | 0.35 | 1.13 | 1.19 | 1.47 | 0.81 | 0.89 |
| 5.05 | 0.43 | 0.50 | 0.68 | 1.44 | 0.92 | 0 | 1.36 | 0.75 | 0.87 | 0.45 | 1.06 | 1.15 | 1.24 | 0.80 | 0.98 |
| 5.15 | 0.61 | 0.72 | 0.59 | 1.46 | 0.93 | 0.10 | 1.17 | 0.98 | 0.75 | 0.62 | 0.99 | 1.18 | 1.03 | 0.86 | 0.98 |
| 5.25 | 0.69 | 0.89 | 0.59 | 1.66 | 0.95 | 0 | 1.49 | 1.18 | 0.84 | 0.83 | 0.91 | 1.18 | 0.76 | 0.93 | 0.93 |
| 5.35 | 0.79 | 0.91 | 0.50 | 1.68 | 0.99 | 0 | 1.31 | 1.13 | 0.63 | 1.03 | 0.87 | 1.24 | 0.72 | 0.99 | 0.94 |
| 5.45 | 1.09 | 1.17 | 0.52 | 1.71 | 1.01 | 0 | 1.27 | 0.95 | 0.71 | 1.08 | 0.81 | 1.21 | 0.56 | 0.98 | 0.93 |
| 5.55 | 1.06 | 1.17 | 0.49 | 1.74 | 1.06 | 0 | 1.21 | 1.17 | 0.64 | 1.06 | 0.76 | 1.21 | 0.48 | 1.03 | 0.94 |
| 5.65 | 1.07 | 1.36 | 0.48 | 1.77 | 1.05 | 0 | 1.19 | 1.21 | 0.72 | 0.90 | 0.84 | 1.13 | 0.46 | 1.05 | 0.93 |
| 5.75 | 1.10 | 1.19 | 0.51 | 1.63 | 1.10 | 0.08 | 1.21 | 1.28 | 0.73 | 0.93 | 0.85 | 1.10 | 0.46 | 1.06 | 0.92 |
| 5.85 | 1.09 | 1.61 | 0.52 | 1.49 | 1.07 | 0.22 | 1.29 | 1.17 | 0.67 | 0.99 | 0.80 | 1.08 | 0.52 | 1.05 | 0.94 |
| 5.95 | 1.14 | 1.52 | 0.57 | 1.42 | 1.16 | 0.14 | 1.23 | 1.26 | 0.73 | 0.96 | 0.88 | 1.07 | 0.53 | 1.07 | 1.00 |

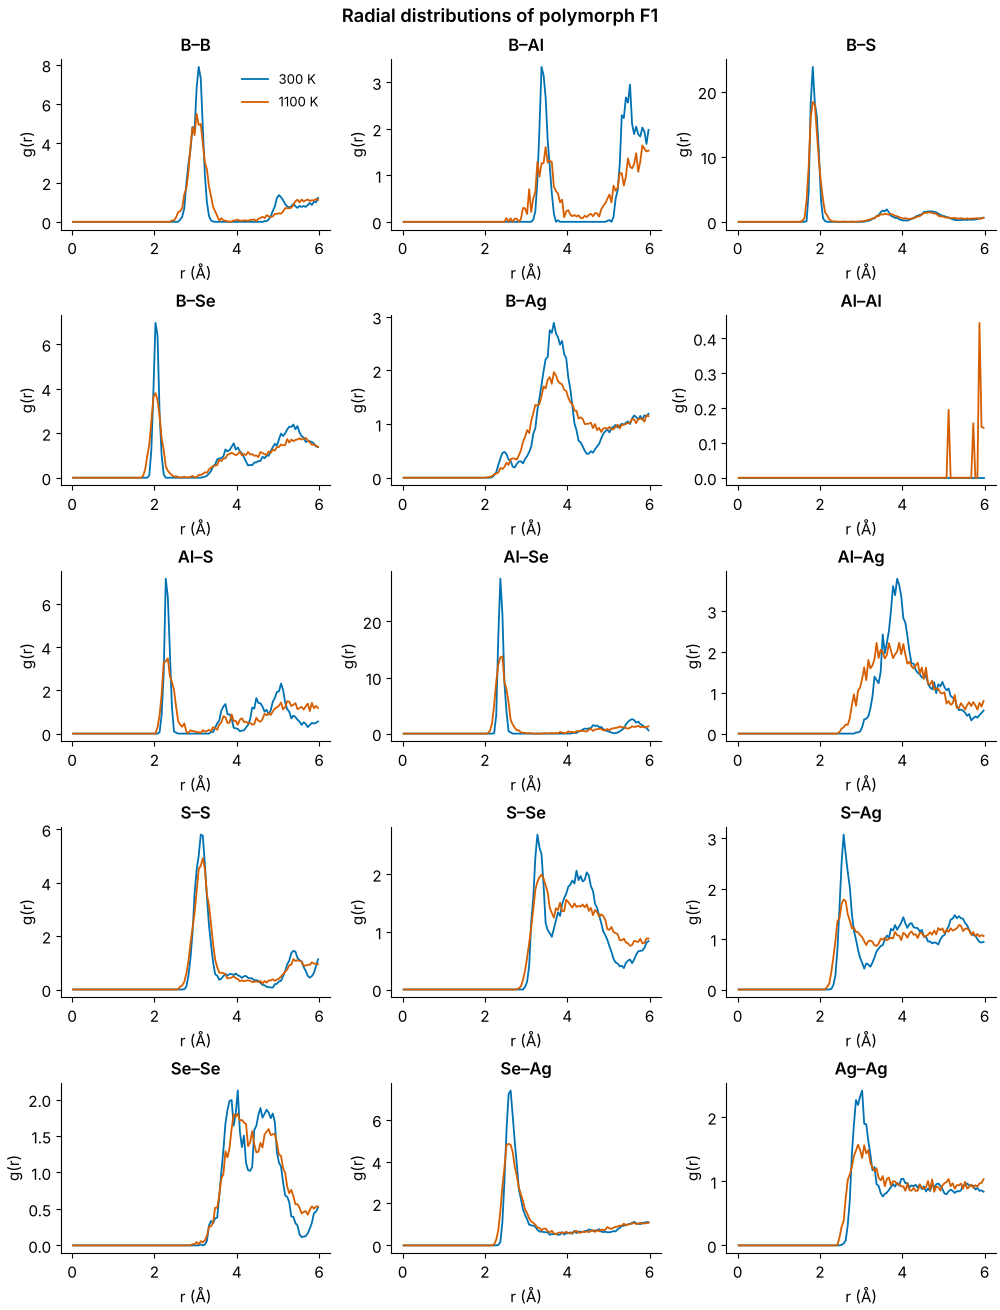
The radial distribution of each pair of elements in polymorph F1, at 300 and 1100 K.

The number of neighbours is the integral of 4πr²ρ g(r) out to the minimum after the first peak, on the finer steps. A peak under 0.8 doesn't count, and a pair is left out unless g(r), smoothed, then falls to under 1 and under 0.6 of the peak within the range gathered.

| T (K) | Pair | Peak (Å) | Height | Minimum (Å) | Of the second round the first | Of the first round the second |
| --- | --- | --- | --- | --- | --- | --- |
| 300 | B–B | 3.08 | 7.9 | 3.60 | 2.40 | 2.40 |
| 500 | B–B | 3.08 | 6.8 | 3.60 | 2.40 | 2.40 |
| 700 | B–B | 3.08 | 6.6 | 3.80 | 2.40 | 2.40 |
| 900 | B–B | 3.08 | 5.8 | 3.90 | 2.39 | 2.39 |
| 1100 | B–B | 3.03 | 5.5 | 3.85 | 2.33 | 2.33 |
| 300 | B–Al | 3.38 | 3.3 | 3.95 | 0.20 | 1.00 |
| 500 | B–Al | 3.38 | 2.4 | 4.05 | 0.20 | 1.00 |
| 700 | B–Al | 3.43 | 2.1 | 4.15 | 0.20 | 1.00 |
| 900 | B–Al | 3.53 | 1.9 | 4.30 | 0.20 | 1.00 |
| 1100 | B–Al | 3.48 | 1.6 | 4.40 | 0.21 | 1.06 |
| 300 | B–S | 1.83 | 23.8 | 2.30 | 2.80 | 1.75 |
| 500 | B–S | 1.83 | 21.6 | 2.35 | 2.80 | 1.75 |
| 700 | B–S | 1.83 | 20.2 | 2.50 | 2.80 | 1.75 |
| 900 | B–S | 1.83 | 20.2 | 2.60 | 2.80 | 1.75 |
| 1100 | B–S | 1.83 | 18.4 | 2.75 | 2.76 | 1.73 |
| 300 | B–Se | 2.02 | 7.0 | 2.40 | 0.60 | 0.50 |
| 500 | B–Se | 2.02 | 6.1 | 2.50 | 0.60 | 0.50 |
| 700 | B–Se | 2.02 | 5.2 | 2.75 | 0.60 | 0.50 |
| 900 | B–Se | 2.02 | 4.5 | 2.75 | 0.60 | 0.50 |
| 1100 | B–Se | 2.02 | 3.8 | 2.70 | 0.58 | 0.48 |
| 300 | B–Ag | 3.68 | 2.9 | 4.55 | 7.37 | 3.68 |
| 500 | B–Ag | 3.78 | 2.6 | 4.60 | 7.41 | 3.71 |
| 700 | B–Ag | 3.68 | 2.3 | 4.95 | 8.75 | 4.38 |
| 900 | B–Ag | 3.68 | 2.1 | 5.10 | 9.29 | 4.65 |
| 1100 | B–Ag | 3.68 | 2.0 | 4.85 | 7.73 | 3.87 |
| 300 | Al–S | 2.27 | 7.2 | 2.70 | 1.00 | 0.13 |
| 500 | Al–S | 2.33 | 4.8 | 2.75 | 1.00 | 0.13 |
| 700 | Al–S | 2.27 | 5.1 | 3.05 | 1.01 | 0.13 |
| 900 | Al–S | 2.33 | 4.5 | 2.90 | 1.00 | 0.12 |
| 1100 | Al–S | 2.33 | 3.5 | 3.10 | 1.05 | 0.13 |
| 300 | Al–Se | 2.38 | 27.6 | 2.80 | 3.00 | 0.50 |
| 500 | Al–Se | 2.38 | 19.6 | 2.95 | 3.00 | 0.50 |
| 700 | Al–Se | 2.38 | 17.0 | 3.45 | 3.00 | 0.50 |
| 900 | Al–Se | 2.38 | 15.4 | 3.10 | 3.00 | 0.50 |
| 1100 | Al–Se | 2.43 | 13.8 | 3.30 | 2.96 | 0.49 |
| 300 | Al–Ag | 3.88 | 3.8 | 5.75 | 15.06 | 1.51 |
| 500 | Al–Ag | 3.93 | 3.2 | 5.80 | 14.91 | 1.49 |
| 900 | Al–Ag | 3.53 | 2.4 | 5.65 | 14.01 | 1.40 |
| 1100 | Al–Ag | 3.93 | 2.2 | 5.50 | 12.72 | 1.27 |
| 300 | S–S | 3.12 | 5.8 | 4.80 | 5.01 | 5.01 |
| 500 | S–S | 3.12 | 5.8 | 4.85 | 5.00 | 5.00 |
| 700 | S–S | 3.18 | 5.4 | 4.85 | 4.93 | 4.93 |
| 900 | S–S | 3.18 | 5.1 | 4.85 | 4.93 | 4.93 |
| 1100 | S–S | 3.18 | 4.9 | 4.65 | 4.54 | 4.54 |
| 1100 | S–Se | 3.38 | 2.0 | 5.55 | 7.04 | 9.39 |
| 300 | S–Ag | 2.58 | 3.1 | 3.15 | 1.67 | 1.33 |
| 500 | S–Ag | 2.58 | 2.3 | 3.20 | 1.71 | 1.37 |
| 700 | S–Ag | 2.62 | 2.0 | 3.25 | 1.79 | 1.43 |
| 900 | S–Ag | 2.53 | 1.8 | 3.15 | 1.60 | 1.28 |
| 1100 | S–Ag | 2.58 | 1.8 | 3.40 | 2.03 | 1.63 |
| 900 | Se–Se | 3.98 | 2.0 | 5.65 | 6.53 | 6.53 |
| 1100 | Se–Se | 4.03 | 1.8 | 5.70 | 6.45 | 6.45 |
| 300 | Se–Ag | 2.62 | 7.4 | 3.75 | 4.86 | 2.92 |
| 500 | Se–Ag | 2.58 | 6.7 | 3.90 | 5.04 | 3.02 |
| 700 | Se–Ag | 2.58 | 5.8 | 3.70 | 4.61 | 2.77 |
| 900 | Se–Ag | 2.62 | 5.4 | 4.15 | 5.35 | 3.21 |
| 1100 | Se–Ag | 2.58 | 4.8 | 3.75 | 4.46 | 2.67 |
| 300 | Ag–Ag | 3.03 | 2.4 | 3.60 | 2.73 | 2.73 |
| 500 | Ag–Ag | 2.98 | 1.9 | 5.35 | 9.39 | 9.39 |
| 700 | Ag–Ag | 2.93 | 1.6 | 4.25 | 4.41 | 4.41 |
| 900 | Ag–Ag | 2.88 | 1.6 | 4.10 | 3.81 | 3.81 |
| 1100 | Ag–Ag | 2.93 | 1.6 | 4.30 | 4.40 | 4.40 |

### Vibrational spectra

Each element's spectrum is the power of the Fourier transform of its velocities, in overlapping windows of 4 ps, with the frequencies corrected for the time step. For comparison the 720 harmonic modes of the same box were found at 0 K by finite displacements, up to 29.1 THz, and none is imaginary beyond 0.3i THz. The difference between the two is from expansion and anharmonic motion.

The spectrum of B in 1/THz, smoothed by a Gaussian of σ = 0.30 THz, up to 33.2 THz and without the empty rows:

| THz | Harmonic | 300 K | 500 K | 700 K | 900 K | 1100 K |
| --- | --- | --- | --- | --- | --- | --- |
| 0.25 | 0.001 | 0.001 | 0.001 | 0.002 | 0.002 | 0.003 |
| 0.75 | 0.004 | 0.003 | 0.004 | 0.006 | 0.006 | 0.007 |
| 1.25 | 0.006 | 0.005 | 0.006 | 0.008 | 0.008 | 0.010 |
| 1.75 | 0.006 | 0.007 | 0.008 | 0.010 | 0.010 | 0.012 |
| 2.25 | 0.006 | 0.008 | 0.010 | 0.012 | 0.012 | 0.013 |
| 2.75 | 0.010 | 0.011 | 0.013 | 0.015 | 0.014 | 0.014 |
| 3.25 | 0.015 | 0.014 | 0.015 | 0.014 | 0.013 | 0.014 |
| 3.75 | 0.015 | 0.015 | 0.014 | 0.014 | 0.014 | 0.014 |
| 4.25 | 0.021 | 0.015 | 0.014 | 0.015 | 0.015 | 0.015 |
| 4.75 | 0.018 | 0.013 | 0.014 | 0.016 | 0.017 | 0.016 |
| 5.25 | 0.014 | 0.012 | 0.015 | 0.016 | 0.017 | 0.016 |
| 5.75 | 0.016 | 0.014 | 0.015 | 0.016 | 0.017 | 0.016 |
| 6.25 | 0.018 | 0.016 | 0.015 | 0.017 | 0.017 | 0.017 |
| 6.75 | 0.018 | 0.015 | 0.016 | 0.019 | 0.017 | 0.018 |
| 7.25 | 0.016 | 0.014 | 0.016 | 0.017 | 0.018 | 0.019 |
| 7.75 | 0.013 | 0.013 | 0.017 | 0.017 | 0.017 | 0.021 |
| 8.25 | 0.017 | 0.015 | 0.016 | 0.016 | 0.016 | 0.023 |
| 8.75 | 0.013 | 0.010 | 0.013 | 0.014 | 0.016 | 0.026 |
| 9.25 | 0.009 | 0.011 | 0.014 | 0.018 | 0.019 | 0.026 |
| 9.75 | 0.013 | 0.015 | 0.016 | 0.020 | 0.022 | 0.027 |
| 10.25 | 0.018 | 0.021 | 0.026 | 0.032 | 0.036 | 0.040 |
| 10.75 | 0.060 | 0.045 | 0.053 | 0.060 | 0.060 | 0.064 |
| 11.25 | 0.090 | 0.079 | 0.071 | 0.072 | 0.073 | 0.078 |
| 11.75 | 0.035 | 0.059 | 0.066 | 0.072 | 0.069 | 0.075 |
| 12.25 | 0.084 | 0.084 | 0.074 | 0.069 | 0.056 | 0.054 |
| 12.75 | 0.075 | 0.054 | 0.034 | 0.039 | 0.036 | 0.034 |
| 13.25 | 0.008 | 0.013 | 0.013 | 0.020 | 0.025 | 0.024 |
| 13.75 | 0.011 | 0.012 | 0.013 | 0.015 | 0.019 | 0.019 |
| 14.25 | 0.009 | 0.010 | 0.011 | 0.011 | 0.014 | 0.017 |
| 14.75 | 0.004 | 0.005 | 0.006 | 0.008 | 0.014 | 0.017 |
| 15.25 | 0.000 | 0.002 | 0.004 | 0.010 | 0.018 | 0.020 |
| 15.75 | 0.000 | 0.002 | 0.005 | 0.015 | 0.023 | 0.025 |
| 16.25 | 0.000 | 0.002 | 0.009 | 0.024 | 0.033 | 0.030 |
| 16.75 | 0.000 | 0.005 | 0.019 | 0.036 | 0.046 | 0.039 |
| 17.25 | 0.000 | 0.017 | 0.045 | 0.053 | 0.056 | 0.046 |
| 17.75 | 0.004 | 0.049 | 0.072 | 0.067 | 0.060 | 0.048 |
| 18.25 | 0.061 | 0.073 | 0.086 | 0.071 | 0.064 | 0.052 |
| 18.75 | 0.066 | 0.092 | 0.092 | 0.065 | 0.060 | 0.052 |
| 19.25 | 0.105 | 0.089 | 0.074 | 0.053 | 0.058 | 0.047 |
| 19.75 | 0.156 | 0.048 | 0.050 | 0.048 | 0.056 | 0.046 |
| 20.25 | 0.063 | 0.040 | 0.048 | 0.049 | 0.052 | 0.046 |
| 20.75 | 0.014 | 0.060 | 0.060 | 0.052 | 0.052 | 0.046 |
| 21.25 | 0.071 | 0.055 | 0.072 | 0.060 | 0.055 | 0.043 |
| 21.75 | 0.050 | 0.092 | 0.073 | 0.055 | 0.045 | 0.038 |
| 22.25 | 0.119 | 0.071 | 0.042 | 0.038 | 0.034 | 0.035 |
| 22.75 | 0.079 | 0.019 | 0.018 | 0.024 | 0.027 | 0.035 |
| 23.25 | 0.006 | 0.007 | 0.010 | 0.020 | 0.027 | 0.043 |
| 23.75 | 0.000 | 0.013 | 0.015 | 0.028 | 0.038 | 0.054 |
| 24.25 | 0.014 | 0.044 | 0.035 | 0.047 | 0.054 | 0.060 |
| 24.75 | 0.072 | 0.066 | 0.059 | 0.066 | 0.068 | 0.063 |
| 25.25 | 0.026 | 0.070 | 0.078 | 0.075 | 0.069 | 0.061 |
| 25.75 | 0.028 | 0.092 | 0.082 | 0.065 | 0.056 | 0.054 |
| 26.25 | 0.126 | 0.074 | 0.056 | 0.050 | 0.050 | 0.051 |
| 26.75 | 0.064 | 0.029 | 0.039 | 0.051 | 0.055 | 0.051 |
| 27.25 | 0.004 | 0.026 | 0.055 | 0.058 | 0.051 | 0.044 |
| 27.75 | 0.010 | 0.081 | 0.073 | 0.053 | 0.032 | 0.029 |
| 28.25 | 0.072 | 0.092 | 0.054 | 0.032 | 0.018 | 0.017 |
| 28.75 | 0.080 | 0.048 | 0.022 | 0.015 | 0.009 | 0.010 |
| 29.25 | 0.060 | 0.014 | 0.008 | 0.007 | 0.005 | 0.006 |
| 29.75 | 0.005 | 0.003 | 0.004 | 0.004 | 0.003 | 0.004 |
| 30.25 | 0.000 | 0.001 | 0.002 | 0.003 | 0.003 | 0.003 |
| 30.75 | 0.000 | 0.001 | 0.002 | 0.002 | 0.002 | 0.003 |
| 31.25 | 0.000 | 0.001 | 0.001 | 0.002 | 0.002 | 0.003 |
| 31.75 | 0.000 | 0.001 | 0.001 | 0.001 | 0.002 | 0.002 |
| 32.25 | 0.000 | 0.001 | 0.001 | 0.001 | 0.002 | 0.002 |
| 32.75 | 0.000 | 0.001 | 0.001 | 0.001 | 0.001 | 0.002 |
| 33.25 | 0.000 | 0.000 | 0.001 | 0.001 | 0.001 | 0.002 |

The spectrum of Al in 1/THz, smoothed by a Gaussian of σ = 0.30 THz, up to 33.2 THz and without the empty rows:

| THz | Harmonic | 300 K | 500 K | 700 K | 900 K | 1100 K |
| --- | --- | --- | --- | --- | --- | --- |
| 0.25 | 0.003 | 0.003 | 0.004 | 0.006 | 0.006 | 0.008 |
| 0.75 | 0.010 | 0.012 | 0.014 | 0.018 | 0.019 | 0.019 |
| 1.25 | 0.021 | 0.022 | 0.023 | 0.027 | 0.028 | 0.029 |
| 1.75 | 0.031 | 0.035 | 0.033 | 0.036 | 0.034 | 0.037 |
| 2.25 | 0.034 | 0.049 | 0.039 | 0.051 | 0.046 | 0.044 |
| 2.75 | 0.056 | 0.051 | 0.045 | 0.054 | 0.053 | 0.050 |
| 3.25 | 0.049 | 0.051 | 0.053 | 0.052 | 0.051 | 0.056 |
| 3.75 | 0.047 | 0.053 | 0.051 | 0.050 | 0.048 | 0.053 |
| 4.25 | 0.050 | 0.046 | 0.042 | 0.042 | 0.041 | 0.050 |
| 4.75 | 0.034 | 0.036 | 0.034 | 0.035 | 0.038 | 0.043 |
| 5.25 | 0.036 | 0.027 | 0.027 | 0.029 | 0.032 | 0.037 |
| 5.75 | 0.028 | 0.023 | 0.022 | 0.029 | 0.030 | 0.035 |
| 6.25 | 0.011 | 0.018 | 0.019 | 0.033 | 0.036 | 0.042 |
| 6.75 | 0.017 | 0.020 | 0.026 | 0.044 | 0.053 | 0.055 |
| 7.25 | 0.050 | 0.036 | 0.039 | 0.056 | 0.065 | 0.064 |
| 7.75 | 0.050 | 0.044 | 0.053 | 0.061 | 0.067 | 0.067 |
| 8.25 | 0.048 | 0.050 | 0.068 | 0.075 | 0.074 | 0.076 |
| 8.75 | 0.040 | 0.047 | 0.103 | 0.113 | 0.098 | 0.107 |
| 9.25 | 0.064 | 0.124 | 0.190 | 0.151 | 0.136 | 0.136 |
| 9.75 | 0.202 | 0.257 | 0.223 | 0.168 | 0.180 | 0.143 |
| 10.25 | 0.451 | 0.297 | 0.221 | 0.181 | 0.199 | 0.150 |
| 10.75 | 0.249 | 0.216 | 0.188 | 0.192 | 0.177 | 0.163 |
| 11.25 | 0.074 | 0.114 | 0.124 | 0.143 | 0.142 | 0.148 |
| 11.75 | 0.071 | 0.060 | 0.107 | 0.111 | 0.118 | 0.122 |
| 12.25 | 0.169 | 0.106 | 0.102 | 0.092 | 0.080 | 0.078 |
| 12.75 | 0.087 | 0.114 | 0.056 | 0.047 | 0.040 | 0.046 |
| 13.25 | 0.004 | 0.037 | 0.022 | 0.022 | 0.022 | 0.031 |
| 13.75 | 0.004 | 0.015 | 0.015 | 0.015 | 0.015 | 0.020 |
| 14.25 | 0.004 | 0.012 | 0.013 | 0.011 | 0.012 | 0.014 |
| 14.75 | 0.004 | 0.006 | 0.007 | 0.008 | 0.008 | 0.010 |
| 15.25 | 0.000 | 0.002 | 0.003 | 0.006 | 0.006 | 0.008 |
| 15.75 | 0.000 | 0.001 | 0.003 | 0.005 | 0.005 | 0.006 |
| 16.25 | 0.000 | 0.001 | 0.003 | 0.004 | 0.004 | 0.005 |
| 16.75 | 0.000 | 0.001 | 0.002 | 0.004 | 0.004 | 0.005 |
| 17.25 | 0.000 | 0.001 | 0.002 | 0.004 | 0.004 | 0.005 |
| 17.75 | 0.000 | 0.001 | 0.003 | 0.003 | 0.004 | 0.004 |
| 18.25 | 0.000 | 0.001 | 0.002 | 0.003 | 0.003 | 0.004 |
| 18.75 | 0.000 | 0.001 | 0.002 | 0.002 | 0.003 | 0.003 |
| 19.25 | 0.000 | 0.001 | 0.002 | 0.002 | 0.002 | 0.003 |
| 19.75 | 0.000 | 0.001 | 0.002 | 0.002 | 0.002 | 0.003 |
| 20.25 | 0.000 | 0.001 | 0.002 | 0.002 | 0.002 | 0.003 |
| 20.75 | 0.000 | 0.001 | 0.001 | 0.002 | 0.002 | 0.002 |
| 21.25 | 0.000 | 0.001 | 0.001 | 0.002 | 0.002 | 0.002 |
| 21.75 | 0.000 | 0.001 | 0.001 | 0.001 | 0.001 | 0.002 |
| 22.25 | 0.000 | 0.001 | 0.001 | 0.001 | 0.001 | 0.001 |
| 22.75 | 0.000 | 0.000 | 0.001 | 0.001 | 0.001 | 0.001 |
| 23.25 | 0.000 | 0.000 | 0.000 | 0.001 | 0.001 | 0.001 |
| 23.75 | 0.000 | 0.000 | 0.000 | 0.001 | 0.001 | 0.001 |
| 24.25 | 0.000 | 0.000 | 0.000 | 0.001 | 0.001 | 0.001 |
| 24.75 | 0.000 | 0.000 | 0.000 | 0.001 | 0.001 | 0.001 |
| 25.25 | 0.000 | 0.000 | 0.000 | 0.000 | 0.000 | 0.001 |

The spectrum of S in 1/THz, smoothed by a Gaussian of σ = 0.30 THz, up to 33.2 THz and without the empty rows:

| THz | Harmonic | 300 K | 500 K | 700 K | 900 K | 1100 K |
| --- | --- | --- | --- | --- | --- | --- |
| 0.25 | 0.006 | 0.004 | 0.006 | 0.009 | 0.010 | 0.012 |
| 0.75 | 0.018 | 0.018 | 0.020 | 0.027 | 0.027 | 0.031 |
| 1.25 | 0.029 | 0.030 | 0.033 | 0.041 | 0.041 | 0.048 |
| 1.75 | 0.031 | 0.038 | 0.041 | 0.051 | 0.053 | 0.060 |
| 2.25 | 0.029 | 0.047 | 0.049 | 0.065 | 0.065 | 0.069 |
| 2.75 | 0.045 | 0.062 | 0.063 | 0.077 | 0.074 | 0.077 |
| 3.25 | 0.065 | 0.071 | 0.074 | 0.079 | 0.076 | 0.081 |
| 3.75 | 0.063 | 0.075 | 0.074 | 0.079 | 0.079 | 0.084 |
| 4.25 | 0.096 | 0.080 | 0.076 | 0.083 | 0.083 | 0.087 |
| 4.75 | 0.099 | 0.079 | 0.081 | 0.086 | 0.087 | 0.088 |
| 5.25 | 0.084 | 0.077 | 0.088 | 0.088 | 0.087 | 0.085 |
| 5.75 | 0.097 | 0.088 | 0.091 | 0.091 | 0.091 | 0.086 |
| 6.25 | 0.111 | 0.100 | 0.090 | 0.093 | 0.095 | 0.089 |
| 6.75 | 0.106 | 0.099 | 0.092 | 0.097 | 0.096 | 0.090 |
| 7.25 | 0.121 | 0.105 | 0.101 | 0.093 | 0.095 | 0.089 |
| 7.75 | 0.109 | 0.108 | 0.104 | 0.084 | 0.087 | 0.082 |
| 8.25 | 0.094 | 0.092 | 0.092 | 0.074 | 0.075 | 0.068 |
| 8.75 | 0.059 | 0.053 | 0.059 | 0.058 | 0.061 | 0.060 |
| 9.25 | 0.034 | 0.050 | 0.053 | 0.060 | 0.059 | 0.059 |
| 9.75 | 0.053 | 0.061 | 0.055 | 0.056 | 0.055 | 0.057 |
| 10.25 | 0.055 | 0.065 | 0.062 | 0.056 | 0.060 | 0.058 |
| 10.75 | 0.065 | 0.078 | 0.079 | 0.066 | 0.069 | 0.061 |
| 11.25 | 0.082 | 0.089 | 0.084 | 0.069 | 0.063 | 0.059 |
| 11.75 | 0.059 | 0.048 | 0.054 | 0.054 | 0.049 | 0.047 |
| 12.25 | 0.057 | 0.045 | 0.041 | 0.042 | 0.039 | 0.037 |
| 12.75 | 0.037 | 0.036 | 0.023 | 0.029 | 0.034 | 0.040 |
| 13.25 | 0.007 | 0.020 | 0.026 | 0.034 | 0.044 | 0.047 |
| 13.75 | 0.040 | 0.042 | 0.049 | 0.046 | 0.047 | 0.045 |
| 14.25 | 0.052 | 0.045 | 0.053 | 0.039 | 0.029 | 0.028 |
| 14.75 | 0.046 | 0.023 | 0.025 | 0.015 | 0.012 | 0.013 |
| 15.25 | 0.005 | 0.004 | 0.005 | 0.005 | 0.006 | 0.007 |
| 15.75 | 0.000 | 0.001 | 0.002 | 0.004 | 0.005 | 0.006 |
| 16.25 | 0.000 | 0.001 | 0.002 | 0.004 | 0.005 | 0.005 |
| 16.75 | 0.000 | 0.001 | 0.002 | 0.005 | 0.006 | 0.006 |
| 17.25 | 0.000 | 0.002 | 0.004 | 0.006 | 0.006 | 0.006 |
| 17.75 | 0.000 | 0.004 | 0.006 | 0.007 | 0.007 | 0.006 |
| 18.25 | 0.004 | 0.007 | 0.008 | 0.008 | 0.007 | 0.006 |
| 18.75 | 0.005 | 0.010 | 0.009 | 0.007 | 0.007 | 0.006 |
| 19.25 | 0.012 | 0.010 | 0.008 | 0.006 | 0.007 | 0.006 |
| 19.75 | 0.016 | 0.005 | 0.006 | 0.006 | 0.007 | 0.006 |
| 20.25 | 0.005 | 0.005 | 0.006 | 0.006 | 0.006 | 0.006 |
| 20.75 | 0.002 | 0.008 | 0.007 | 0.006 | 0.006 | 0.005 |
| 21.25 | 0.009 | 0.007 | 0.008 | 0.007 | 0.006 | 0.005 |
| 21.75 | 0.006 | 0.011 | 0.008 | 0.006 | 0.005 | 0.005 |
| 22.25 | 0.012 | 0.008 | 0.005 | 0.004 | 0.004 | 0.004 |
| 22.75 | 0.008 | 0.002 | 0.002 | 0.003 | 0.003 | 0.004 |
| 23.25 | 0.001 | 0.001 | 0.001 | 0.002 | 0.003 | 0.005 |
| 23.75 | 0.000 | 0.002 | 0.002 | 0.003 | 0.004 | 0.006 |
| 24.25 | 0.002 | 0.006 | 0.004 | 0.006 | 0.006 | 0.007 |
| 24.75 | 0.008 | 0.009 | 0.007 | 0.008 | 0.008 | 0.007 |
| 25.25 | 0.003 | 0.009 | 0.009 | 0.009 | 0.008 | 0.007 |
| 25.75 | 0.003 | 0.012 | 0.010 | 0.008 | 0.006 | 0.006 |
| 26.25 | 0.016 | 0.010 | 0.007 | 0.006 | 0.006 | 0.006 |
| 26.75 | 0.008 | 0.004 | 0.005 | 0.006 | 0.006 | 0.006 |
| 27.25 | 0.000 | 0.003 | 0.006 | 0.006 | 0.006 | 0.005 |
| 27.75 | 0.001 | 0.010 | 0.008 | 0.006 | 0.004 | 0.003 |
| 28.25 | 0.008 | 0.011 | 0.006 | 0.004 | 0.002 | 0.002 |
| 28.75 | 0.009 | 0.006 | 0.002 | 0.002 | 0.001 | 0.001 |
| 29.25 | 0.006 | 0.002 | 0.001 | 0.001 | 0.001 | 0.001 |
| 29.75 | 0.001 | 0.000 | 0.000 | 0.000 | 0.000 | 0.001 |

The spectrum of Se in 1/THz, smoothed by a Gaussian of σ = 0.30 THz, up to 33.2 THz and without the empty rows:

| THz | Harmonic | 300 K | 500 K | 700 K | 900 K | 1100 K |
| --- | --- | --- | --- | --- | --- | --- |
| 0.25 | 0.016 | 0.019 | 0.024 | 0.028 | 0.032 | 0.042 |
| 0.75 | 0.060 | 0.067 | 0.079 | 0.086 | 0.089 | 0.109 |
| 1.25 | 0.104 | 0.107 | 0.121 | 0.124 | 0.129 | 0.149 |
| 1.75 | 0.113 | 0.121 | 0.128 | 0.132 | 0.137 | 0.150 |
| 2.25 | 0.108 | 0.127 | 0.124 | 0.140 | 0.138 | 0.144 |
| 2.75 | 0.125 | 0.124 | 0.125 | 0.142 | 0.139 | 0.146 |
| 3.25 | 0.126 | 0.130 | 0.141 | 0.147 | 0.146 | 0.148 |
| 3.75 | 0.141 | 0.159 | 0.156 | 0.158 | 0.159 | 0.151 |
| 4.25 | 0.202 | 0.186 | 0.173 | 0.166 | 0.163 | 0.153 |
| 4.75 | 0.209 | 0.195 | 0.177 | 0.171 | 0.164 | 0.154 |
| 5.25 | 0.181 | 0.176 | 0.167 | 0.165 | 0.157 | 0.144 |
| 5.75 | 0.188 | 0.157 | 0.153 | 0.145 | 0.133 | 0.122 |
| 6.25 | 0.134 | 0.125 | 0.117 | 0.105 | 0.105 | 0.095 |
| 6.75 | 0.074 | 0.081 | 0.079 | 0.074 | 0.078 | 0.069 |
| 7.25 | 0.060 | 0.055 | 0.056 | 0.051 | 0.055 | 0.049 |
| 7.75 | 0.036 | 0.036 | 0.037 | 0.033 | 0.035 | 0.033 |
| 8.25 | 0.022 | 0.022 | 0.025 | 0.022 | 0.023 | 0.022 |
| 8.75 | 0.008 | 0.011 | 0.015 | 0.015 | 0.016 | 0.018 |
| 9.25 | 0.003 | 0.010 | 0.015 | 0.014 | 0.014 | 0.015 |
| 9.75 | 0.010 | 0.016 | 0.016 | 0.014 | 0.014 | 0.013 |
| 10.25 | 0.022 | 0.020 | 0.017 | 0.014 | 0.015 | 0.013 |
| 10.75 | 0.018 | 0.017 | 0.016 | 0.014 | 0.014 | 0.013 |
| 11.25 | 0.009 | 0.012 | 0.011 | 0.011 | 0.010 | 0.011 |
| 11.75 | 0.006 | 0.005 | 0.007 | 0.007 | 0.007 | 0.008 |
| 12.25 | 0.005 | 0.004 | 0.004 | 0.004 | 0.004 | 0.005 |
| 12.75 | 0.003 | 0.003 | 0.002 | 0.003 | 0.003 | 0.003 |
| 13.25 | 0.000 | 0.001 | 0.001 | 0.001 | 0.002 | 0.002 |
| 13.75 | 0.000 | 0.000 | 0.001 | 0.001 | 0.001 | 0.001 |
| 14.25 | 0.000 | 0.000 | 0.000 | 0.001 | 0.001 | 0.001 |
| 14.75 | 0.000 | 0.000 | 0.000 | 0.000 | 0.001 | 0.001 |
| 15.25 | 0.000 | 0.000 | 0.000 | 0.000 | 0.000 | 0.001 |
| 15.75 | 0.000 | 0.000 | 0.000 | 0.000 | 0.001 | 0.001 |
| 16.25 | 0.000 | 0.000 | 0.000 | 0.000 | 0.001 | 0.001 |
| 16.75 | 0.000 | 0.000 | 0.000 | 0.001 | 0.001 | 0.001 |
| 17.25 | 0.000 | 0.000 | 0.001 | 0.001 | 0.001 | 0.001 |
| 17.75 | 0.000 | 0.001 | 0.001 | 0.001 | 0.001 | 0.001 |
| 18.25 | 0.001 | 0.001 | 0.001 | 0.001 | 0.001 | 0.001 |
| 18.75 | 0.001 | 0.001 | 0.001 | 0.001 | 0.001 | 0.001 |
| 19.25 | 0.001 | 0.001 | 0.001 | 0.000 | 0.001 | 0.001 |
| 19.75 | 0.002 | 0.001 | 0.000 | 0.000 | 0.000 | 0.000 |
| 20.25 | 0.001 | 0.000 | 0.000 | 0.000 | 0.000 | 0.000 |
| 21.25 | 0.000 | 0.000 | 0.001 | 0.001 | 0.001 | 0.000 |
| 21.75 | 0.000 | 0.001 | 0.001 | 0.001 | 0.000 | 0.000 |
| 22.25 | 0.001 | 0.001 | 0.000 | 0.000 | 0.000 | 0.000 |
| 22.75 | 0.001 | 0.000 | 0.000 | 0.000 | 0.000 | 0.000 |

The spectrum of Ag in 1/THz, smoothed by a Gaussian of σ = 0.30 THz, up to 33.2 THz and without the empty rows:

| THz | Harmonic | 300 K | 500 K | 700 K | 900 K | 1100 K |
| --- | --- | --- | --- | --- | --- | --- |
| 0.25 | 0.082 | 0.107 | 0.142 | 0.189 | 0.220 | 0.259 |
| 0.75 | 0.242 | 0.302 | 0.341 | 0.356 | 0.363 | 0.376 |
| 1.25 | 0.390 | 0.379 | 0.402 | 0.374 | 0.353 | 0.338 |
| 1.75 | 0.385 | 0.347 | 0.320 | 0.278 | 0.264 | 0.246 |
| 2.25 | 0.265 | 0.259 | 0.214 | 0.191 | 0.182 | 0.166 |
| 2.75 | 0.160 | 0.163 | 0.135 | 0.129 | 0.123 | 0.113 |
| 3.25 | 0.099 | 0.091 | 0.086 | 0.091 | 0.088 | 0.084 |
| 3.75 | 0.057 | 0.064 | 0.063 | 0.070 | 0.069 | 0.066 |
| 4.25 | 0.062 | 0.057 | 0.055 | 0.058 | 0.058 | 0.055 |
| 4.75 | 0.064 | 0.054 | 0.051 | 0.052 | 0.050 | 0.048 |
| 5.25 | 0.061 | 0.050 | 0.045 | 0.046 | 0.042 | 0.041 |
| 5.75 | 0.063 | 0.043 | 0.039 | 0.038 | 0.035 | 0.035 |
| 6.25 | 0.033 | 0.031 | 0.030 | 0.027 | 0.027 | 0.027 |
| 6.75 | 0.010 | 0.017 | 0.018 | 0.017 | 0.019 | 0.020 |
| 7.25 | 0.005 | 0.009 | 0.011 | 0.012 | 0.013 | 0.014 |
| 7.75 | 0.004 | 0.006 | 0.007 | 0.008 | 0.009 | 0.009 |
| 8.25 | 0.002 | 0.004 | 0.005 | 0.006 | 0.006 | 0.007 |
| 8.75 | 0.001 | 0.002 | 0.003 | 0.004 | 0.004 | 0.005 |
| 9.25 | 0.000 | 0.001 | 0.002 | 0.003 | 0.003 | 0.004 |
| 9.75 | 0.000 | 0.001 | 0.002 | 0.002 | 0.002 | 0.003 |
| 10.25 | 0.000 | 0.001 | 0.001 | 0.002 | 0.002 | 0.002 |
| 10.75 | 0.000 | 0.001 | 0.001 | 0.001 | 0.001 | 0.002 |
| 11.25 | 0.000 | 0.001 | 0.001 | 0.001 | 0.001 | 0.001 |
| 11.75 | 0.000 | 0.000 | 0.001 | 0.001 | 0.001 | 0.001 |
| 12.25 | 0.000 | 0.000 | 0.000 | 0.000 | 0.001 | 0.001 |
| 12.75 | 0.000 | 0.000 | 0.000 | 0.000 | 0.000 | 0.001 |

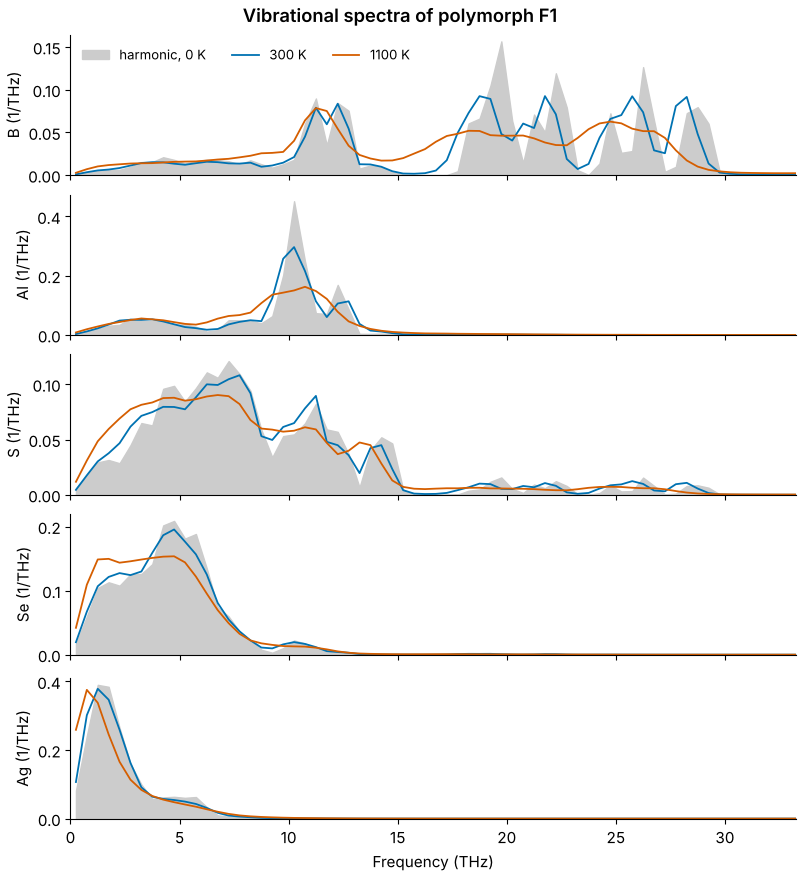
Each element's vibrational spectrum in polymorph F1, from its velocities at 300 and 1100 K, over the harmonic spectrum of the same box at 0 K (grey). Each curve has an area of 1.

Each element's mean frequency is the first moment of its spectrum before smoothing, from 0.2 THz to a quarter above the highest harmonic mode. Broad tails count in it, so it can rise while the peaks fall. The table has it in THz, with the error from the scatter between parts of the run, and its change from the harmonic one.

| Element | Harmonic | 300 K | 500 K | 700 K | 900 K | 1100 K |
| --- | --- | --- | --- | --- | --- | --- |
| B | 18.78 | 18.99 ± 0.24 (+1.1%) | 18.47 ± 0.27 (−1.7%) | 17.92 ± 0.12 (−4.6%) | 17.66 ± 0.17 (−5.9%) | 17.47 ± 0.23 (−7.0%) |
| Al | 9.01 | 9.06 ± 0.07 (+0.6%) | 9.02 ± 0.05 (+0.1%) | 8.83 ± 0.07 (−2.0%) | 8.81 ± 0.02 (−2.2%) | 8.78 ± 0.17 (−2.5%) |
| S | 8.73 | 8.78 ± 0.14 (+0.6%) | 8.63 ± 0.10 (−1.1%) | 8.25 ± 0.05 (−5.5%) | 8.22 ± 0.04 (−5.9%) | 8.12 ± 0.03 (−7.0%) |
| Se | 4.56 | 4.51 ± 0.03 (−1.0%) | 4.45 ± 0.01 (−2.2%) | 4.32 ± 0.04 (−5.2%) | 4.31 ± 0.04 (−5.4%) | 4.16 ± 0.05 (−8.7%) |
| Ag | 2.28 | 2.22 ± 0.02 (−2.5%) | 2.15 ± 0.02 (−5.7%) | 2.14 ± 0.03 (−6.0%) | 2.13 ± 0.03 (−6.4%) | 2.10 ± 0.01 (−7.8%) |

## Ion migration in AlAg10B5Se6S8, polymorph F1

Barriers to a vacancy's hops by the climbing-image nudged elastic band, and its diffusion by molecular dynamics, in a learned interatomic potential that is given the cell's charge. It asks whether any ion moves easily enough to conduct. Only single vacancies are followed. Interstitials, the cost of making a vacancy, its trapping by dopants, grain boundaries and electronic conduction are left out, and the nuclei are classical. Runs with vacancies were made only for Ag, which needn't be the most mobile ion. One hop of Ag was checked in DFT.

Polymorph F1 has several orderings. Only F1-1 was run, and it stands for orderings that have 94% of the weight at 300 K. No run is long enough for the orderings to come to equilibrium, so each keeps the one that it began with unless atoms are seen to move.

### The cell

The hops below are between the numbered atoms of the cell as the potential relaxed it.

Relaxed again in the learned potential, the cell has 30 atoms, with a = 7.420, b = 8.231 and c = 10.656 Å, α = 68.0°, β = 82.1° and γ = 76.8°. Its volume is 19.550 Å³ per atom, 0.9% less than in r²SCAN+rVV10. This is the smallest cell with its shortest edges, and all directions below refer to it.

(This table is printed above, under “Molecular dynamics of AlAg10B5Se6S8, polymorph F1”.)

Hops of up to 6.5 Å don't join the Al sites into any path across the crystal. Longer ones weren't tried.

With no vacancies put in, no diffusion of Al through the framework was resolved in 40 ps at up to 1100 K.

### Hops of an Ag vacancy

Taking out one Ag ion leaves a cell of charge -1, by the nominal charges, and that was given to the potential. The box was 2×2×2 cells, with 240 sites and a width of 14.4 Å. All energies are differences at one charge. In P1 the cell's 10 Ag sites are of 10 kinds, with 89 distinct hops of up to 6.5 Å. The shortest, and any others needed to join the sites, were calculated, 22 in all. A longer hop, or a way through another element's sites, can be easier, so the barriers below are upper bounds in that respect.

For each hop both ends were relaxed, and a band of seven images between them was relaxed with its highest image climbing to the saddle, until no nudged force was over 0.03 eV/Å. Each band follows, with the moving ion's fractional coordinates. Energies are measured from the lowest point of all the bands, which is the vacancy's lowest form and can lie between two sites. A band can settle on a ridge or fail to converge, so those that failed, and those within 0.25 eV of the highest crossing, were tried twice more from other starts. The lowest is kept.

Hop 1 takes the ion from the site of atom 27 in cell [0 0 0] to that of atom 24. At the highest image its neighbours are Se at 2.60, S at 2.68, Se at 2.70, Se at 2.77, Ag at 2.87, B at 3.33 Å. The tries that converged had saddles at 0.095, 0.095 and 0.093 eV.

| Path (Å) | x | y | z | Energy (eV) |
| --- | --- | --- | --- | --- |
| 0.00 | 0.554 | 0.546 | 0.118 | 0.000 |
| 0.30 | 0.544 | 0.561 | 0.114 | 0.011 |
| 0.61 | 0.537 | 0.571 | 0.110 | 0.036 |
| 0.93 | 0.531 | 0.580 | 0.107 | 0.064 |
| 1.26 | 0.525 | 0.592 | 0.102 | 0.082 |
| 1.59 | 0.516 | 0.613 | 0.094 | 0.088 |
| 1.92 | 0.505 | 0.644 | 0.083 | 0.090 |
| 2.25 | 0.496 | 0.677 | 0.075 | 0.089 |
| 2.59 | 0.494 | 0.699 | 0.069 | 0.093 |

Hop 2 takes the ion from the site of atom 27 in cell [0 0 0] to that of atom 23. At the highest image its neighbours are Se at 2.53, Se at 2.53, Ag at 2.93, Ag at 2.97, S at 3.14, S at 3.28 Å. The tries that converged had saddles at 0.180, 0.177 and 0.179 eV.

| Path (Å) | x | y | z | Energy (eV) |
| --- | --- | --- | --- | --- |
| 0.00 | 0.677 | 0.410 | 0.113 | 0.097 |
| 0.35 | 0.656 | 0.393 | 0.108 | 0.107 |
| 0.71 | 0.632 | 0.372 | 0.103 | 0.132 |
| 1.07 | 0.606 | 0.352 | 0.098 | 0.161 |
| 1.44 | 0.580 | 0.333 | 0.092 | 0.177 |
| 1.82 | 0.560 | 0.310 | 0.083 | 0.160 |
| 2.20 | 0.546 | 0.285 | 0.075 | 0.119 |
| 2.58 | 0.550 | 0.261 | 0.067 | 0.094 |
| 2.96 | 0.560 | 0.245 | 0.059 | 0.093 |

Hop 3 takes the ion from the site of atom 29 in cell [0 0 −1] to that of atom 24. At the highest image its neighbours are Se at 2.53, Se at 2.54, S at 2.95, Ag at 2.96, Ag at 3.00, Ag at 3.06 Å. The tries that converged had saddles at 0.133, 0.133 and 0.176 eV.

| Path (Å) | x | y | z | Energy (eV) |
| --- | --- | --- | --- | --- |
| 0.00 | 0.316 | 0.885 | -0.163 | 0.001 |
| 0.56 | 0.319 | 0.873 | -0.160 | 0.029 |
| 1.12 | 0.318 | 0.864 | -0.158 | 0.083 |
| 1.69 | 0.322 | 0.851 | -0.146 | 0.108 |
| 2.28 | 0.346 | 0.830 | -0.112 | 0.133 |
| 2.78 | 0.375 | 0.818 | -0.084 | 0.123 |
| 3.29 | 0.398 | 0.804 | -0.055 | 0.091 |
| 3.80 | 0.419 | 0.789 | -0.027 | 0.062 |
| 4.32 | 0.441 | 0.776 | 0.000 | 0.062 |

Hop 4 takes the ion from the site of atom 29 in cell [0 0 0] to that of atom 22. At the highest image its neighbours are Se at 2.56, Se at 2.62, Ag at 2.96, Ag at 3.06, S at 3.07, Ag at 3.27 Å. The tries that converged had saddles at 0.230, 0.230 and 0.229 eV.

| Path (Å) | x | y | z | Energy (eV) |
| --- | --- | --- | --- | --- |
| 0.00 | 0.306 | 0.839 | 0.744 | 0.229 |
| 0.31 | 0.324 | 0.840 | 0.726 | 0.222 |
| 0.61 | 0.345 | 0.842 | 0.706 | 0.211 |
| 0.91 | 0.362 | 0.842 | 0.683 | 0.197 |
| 1.19 | 0.371 | 0.840 | 0.659 | 0.174 |
| 1.48 | 0.377 | 0.839 | 0.634 | 0.136 |
| 1.78 | 0.376 | 0.831 | 0.611 | 0.093 |
| 2.09 | 0.373 | 0.817 | 0.594 | 0.066 |
| 2.40 | 0.375 | 0.812 | 0.590 | 0.063 |

Hop 5 takes the ion from the site of atom 23 in cell [0 1 0] to that of atom 21. At the highest image its neighbours are Se at 2.58, Se at 2.69, Se at 2.82, S at 2.84, Ag at 2.96, S at 3.09 Å. The tries that converged had saddles at 0.099, 0.099 and 0.099 eV.

| Path (Å) | x | y | z | Energy (eV) |
| --- | --- | --- | --- | --- |
| 0.00 | 0.556 | 1.067 | 0.158 | 0.087 |
| 0.16 | 0.556 | 1.056 | 0.166 | 0.085 |
| 0.33 | 0.553 | 1.042 | 0.177 | 0.086 |
| 0.49 | 0.548 | 1.028 | 0.189 | 0.090 |
| 0.65 | 0.541 | 1.014 | 0.200 | 0.093 |
| 0.80 | 0.535 | 1.002 | 0.212 | 0.095 |
| 0.93 | 0.530 | 0.992 | 0.221 | 0.095 |
| 1.06 | 0.527 | 0.985 | 0.227 | 0.095 |
| 1.17 | 0.523 | 0.983 | 0.231 | 0.099 |

Hop 6 takes the ion from the site of atom 29 in cell [1 −1 0] to that of atom 25. At the highest image its neighbours are Se at 2.53, Se at 2.63, S at 2.68, Ag at 2.89, Ag at 3.16, S at 3.23 Å. The tries that converged had saddles at 0.200, 0.200 and 0.200 eV.

| Path (Å) | x | y | z | Energy (eV) |
| --- | --- | --- | --- | --- |
| 0.00 | 1.269 | -0.113 | 0.830 | 0.182 |
| 0.36 | 1.248 | -0.095 | 0.827 | 0.186 |
| 0.71 | 1.224 | -0.069 | 0.825 | 0.196 |
| 1.07 | 1.199 | -0.040 | 0.823 | 0.200 |
| 1.43 | 1.175 | -0.007 | 0.821 | 0.196 |
| 1.79 | 1.146 | 0.031 | 0.819 | 0.170 |
| 2.15 | 1.114 | 0.069 | 0.815 | 0.125 |
| 2.51 | 1.081 | 0.107 | 0.810 | 0.081 |
| 2.87 | 1.049 | 0.135 | 0.806 | 0.062 |

Hop 7 takes the ion from the site of atom 22 in cell [0 0 0] to that of atom 21. At the highest image its neighbours are Se at 2.59, S at 2.61, Se at 2.63, Ag at 2.92, S at 3.02, B at 3.12 Å. The tries that converged had saddles at 0.229, 0.230 and 0.229 eV.

| Path (Å) | x | y | z | Energy (eV) |
| --- | --- | --- | --- | --- |
| 0.00 | 0.391 | 0.831 | 0.550 | 0.086 |
| 0.49 | 0.402 | 0.853 | 0.528 | 0.098 |
| 0.98 | 0.413 | 0.872 | 0.504 | 0.115 |
| 1.47 | 0.426 | 0.891 | 0.471 | 0.139 |
| 1.96 | 0.451 | 0.890 | 0.434 | 0.194 |
| 2.43 | 0.484 | 0.876 | 0.403 | 0.215 |
| 2.90 | 0.504 | 0.879 | 0.375 | 0.210 |
| 3.37 | 0.508 | 0.894 | 0.350 | 0.219 |
| 3.84 | 0.509 | 0.912 | 0.324 | 0.229 |

Hop 8 takes the ion from the site of atom 30 in cell [0 −1 0] to that of atom 26. At the highest image its neighbours are S at 2.45, Se at 2.50, B at 2.62, Al at 3.28, S at 3.32, Se at 3.40 Å. The tries that converged had saddles at 0.351, 0.353 and 0.351 eV.

| Path (Å) | x | y | z | Energy (eV) |
| --- | --- | --- | --- | --- |
| 0.00 | 0.735 | -0.089 | 0.740 | 0.315 |
| 0.41 | 0.733 | -0.075 | 0.706 | 0.336 |
| 0.82 | 0.729 | -0.056 | 0.669 | 0.351 |
| 1.22 | 0.734 | -0.040 | 0.634 | 0.343 |
| 1.62 | 0.755 | -0.025 | 0.603 | 0.337 |
| 2.02 | 0.784 | -0.008 | 0.576 | 0.324 |
| 2.42 | 0.810 | 0.007 | 0.551 | 0.288 |
| 2.80 | 0.832 | 0.021 | 0.526 | 0.249 |
| 3.18 | 0.847 | 0.037 | 0.502 | 0.230 |

Hop 9 takes the ion from the site of atom 28 in cell [0 0 0] to that of atom 26. At the highest image its neighbours are Se at 2.68, Se at 2.70, Se at 2.75, Al at 3.23, Se at 3.24, Ag at 3.34 Å. The tries that converged had saddles at 0.322, 0.323 and 0.321 eV.

| Path (Å) | x | y | z | Energy (eV) |
| --- | --- | --- | --- | --- |
| 0.00 | 0.833 | 0.334 | 0.461 | 0.315 |
| 0.19 | 0.837 | 0.321 | 0.460 | 0.312 |
| 0.39 | 0.843 | 0.300 | 0.461 | 0.316 |
| 0.58 | 0.847 | 0.277 | 0.464 | 0.321 |
| 0.78 | 0.850 | 0.253 | 0.470 | 0.321 |
| 1.02 | 0.853 | 0.222 | 0.478 | 0.312 |
| 1.26 | 0.856 | 0.193 | 0.483 | 0.302 |
| 1.49 | 0.858 | 0.167 | 0.484 | 0.298 |
| 1.73 | 0.860 | 0.143 | 0.484 | 0.300 |

Hop 10 takes the ion from the site of atom 24 in cell [0 0 0] to that of atom 21. At the highest image its neighbours are Se at 2.44, Se at 2.50, Ag at 2.89, S at 2.90, B at 2.92, Ag at 3.09 Å. The tries that converged had saddles at 0.354, 0.354 and 0.356 eV.

| Path (Å) | x | y | z | Energy (eV) |
| --- | --- | --- | --- | --- |
| 0.00 | 0.473 | 0.773 | 0.080 | 0.086 |
| 0.97 | 0.477 | 0.787 | 0.087 | 0.170 |
| 1.95 | 0.478 | 0.788 | 0.088 | 0.198 |
| 2.92 | 0.499 | 0.835 | 0.124 | 0.290 |
| 3.88 | 0.508 | 0.878 | 0.173 | 0.354 |
| 4.92 | 0.496 | 0.913 | 0.242 | 0.238 |
| 5.97 | 0.499 | 0.933 | 0.262 | 0.168 |
| 7.01 | 0.512 | 0.954 | 0.257 | 0.076 |
| 8.04 | 0.517 | 0.959 | 0.256 | 0.000 |

Hop 11 takes the ion from the site of atom 30 in cell [0 −1 0] to that of atom 25. At the highest image its neighbours are Se at 2.52, S at 2.52, Se at 2.76, S at 3.00, Ag at 3.02, Ag at 3.10 Å. The tries that converged had saddles at 0.442, 0.445 and 0.445 eV.

| Path (Å) | x | y | z | Energy (eV) |
| --- | --- | --- | --- | --- |
| 0.00 | 0.735 | -0.096 | 0.759 | 0.181 |
| 0.47 | 0.743 | -0.091 | 0.770 | 0.196 |
| 0.93 | 0.766 | -0.067 | 0.784 | 0.256 |
| 1.41 | 0.801 | -0.036 | 0.787 | 0.325 |
| 1.89 | 0.841 | -0.004 | 0.783 | 0.403 |
| 2.38 | 0.878 | 0.031 | 0.784 | 0.442 |
| 2.98 | 0.908 | 0.079 | 0.796 | 0.383 |
| 3.58 | 0.934 | 0.131 | 0.801 | 0.268 |
| 4.18 | 0.951 | 0.161 | 0.800 | 0.232 |

Hop 12 takes the ion from the site of atom 30 in cell [0 0 0] to that of atom 29. At the highest image its neighbours are Se at 2.58, Se at 2.65, Ag at 2.85, Se at 2.92, Ag at 2.96, B at 3.05 Å. The tries that converged had saddles at 0.299, 0.303 and 0.299 eV.

| Path (Å) | x | y | z | Energy (eV) |
| --- | --- | --- | --- | --- |
| 0.00 | 0.717 | 0.903 | 0.761 | 0.063 |
| 0.52 | 0.693 | 0.899 | 0.771 | 0.088 |
| 1.05 | 0.635 | 0.902 | 0.778 | 0.174 |
| 1.58 | 0.567 | 0.914 | 0.780 | 0.263 |
| 2.10 | 0.500 | 0.927 | 0.780 | 0.299 |
| 2.67 | 0.437 | 0.935 | 0.784 | 0.262 |
| 3.24 | 0.391 | 0.930 | 0.792 | 0.240 |
| 3.81 | 0.339 | 0.905 | 0.809 | 0.240 |
| 4.37 | 0.295 | 0.875 | 0.824 | 0.228 |

Hop 13 takes the ion from the site of atom 25 in cell [0 0 −1] to that of atom 23. At the highest image its neighbours are S at 2.42, Se at 2.55, S at 2.75, B at 3.08, Ag at 3.09, Se at 3.18 Å. The tries that converged had saddles at 0.297, 0.301 and 0.299 eV.

| Path (Å) | x | y | z | Energy (eV) |
| --- | --- | --- | --- | --- |
| 0.00 | 0.948 | 0.165 | -0.195 | 0.098 |
| 0.46 | 0.922 | 0.165 | -0.184 | 0.123 |
| 0.92 | 0.877 | 0.173 | -0.165 | 0.209 |
| 1.38 | 0.827 | 0.183 | -0.144 | 0.284 |
| 1.83 | 0.776 | 0.191 | -0.124 | 0.297 |
| 2.36 | 0.715 | 0.196 | -0.101 | 0.277 |
| 2.87 | 0.664 | 0.202 | -0.077 | 0.227 |
| 3.36 | 0.625 | 0.206 | -0.051 | 0.187 |
| 3.85 | 0.601 | 0.207 | -0.020 | 0.184 |

Hop 14 takes the ion from the site of atom 28 in cell [0 0 0] to that of atom 25. At the highest image its neighbours are Se at 2.51, Se at 2.55, Ag at 2.92, S at 3.06, B at 3.26, S at 3.43 Å. The tries that converged had saddles at 0.493, 0.493 and 0.492 eV.

| Path (Å) | x | y | z | Energy (eV) |
| --- | --- | --- | --- | --- |
| 0.00 | 0.816 | 0.418 | 0.485 | 0.182 |
| 0.47 | 0.836 | 0.415 | 0.503 | 0.210 |
| 0.94 | 0.861 | 0.388 | 0.535 | 0.327 |
| 1.40 | 0.878 | 0.351 | 0.572 | 0.453 |
| 1.87 | 0.889 | 0.306 | 0.607 | 0.492 |
| 2.48 | 0.904 | 0.251 | 0.657 | 0.454 |
| 3.10 | 0.922 | 0.223 | 0.708 | 0.426 |
| 3.70 | 0.941 | 0.189 | 0.756 | 0.351 |
| 4.30 | 0.959 | 0.166 | 0.790 | 0.300 |

Hop 15 takes the ion from the site of atom 30 in cell [0 0 −1] to that of atom 24. At the highest image its neighbours are Se at 2.57, S at 2.75, Se at 2.78, Ag at 2.81, Ag at 2.85, Se at 2.93 Å. The tries that converged had saddles at 0.327, 0.327 and 0.327 eV.

| Path (Å) | x | y | z | Energy (eV) |
| --- | --- | --- | --- | --- |
| 0.00 | 0.729 | 0.891 | -0.234 | 0.000 |
| 0.80 | 0.703 | 0.886 | -0.213 | 0.058 |
| 1.60 | 0.684 | 0.883 | -0.195 | 0.146 |
| 2.41 | 0.646 | 0.871 | -0.142 | 0.246 |
| 3.22 | 0.616 | 0.858 | -0.087 | 0.295 |
| 4.02 | 0.587 | 0.831 | -0.031 | 0.327 |
| 4.58 | 0.550 | 0.812 | 0.009 | 0.308 |
| 5.15 | 0.505 | 0.788 | 0.048 | 0.248 |
| 5.72 | 0.477 | 0.766 | 0.075 | 0.227 |

Hop 16 takes the ion from the site of atom 24 in cell [0 −1 0] to that of atom 23. At the highest image its neighbours are Se at 2.41, S at 2.51, Se at 2.79, Ag at 2.80, B at 2.96, Ag at 3.13 Å.

| Path (Å) | x | y | z | Energy (eV) |
| --- | --- | --- | --- | --- |
| 0.00 | 0.469 | -0.237 | 0.079 | 0.098 |
| 0.98 | 0.515 | -0.185 | 0.059 | 0.229 |
| 1.97 | 0.565 | -0.121 | 0.038 | 0.448 |
| 2.98 | 0.601 | -0.021 | 0.026 | 0.723 |
| 3.81 | 0.604 | 0.080 | 0.015 | 0.506 |
| 4.64 | 0.594 | 0.172 | 0.002 | 0.233 |
| 5.46 | 0.575 | 0.220 | -0.021 | 0.102 |
| 6.27 | 0.517 | 0.269 | -0.069 | 0.056 |
| 7.05 | 0.463 | 0.312 | -0.120 | 0.000 |

Hop 17 takes the ion from the site of atom 30 in cell [0 0 0] to that of atom 22. At the highest image its neighbours are S at 2.46, Se at 2.67, Al at 2.75, Ag at 2.77, B at 2.90, Se at 2.92 Å.

| Path (Å) | x | y | z | Energy (eV) |
| --- | --- | --- | --- | --- |
| 0.00 | 0.718 | 0.907 | 0.758 | 0.230 |
| 0.67 | 0.693 | 0.910 | 0.741 | 0.284 |
| 1.34 | 0.649 | 0.926 | 0.704 | 0.433 |
| 2.02 | 0.599 | 0.941 | 0.662 | 0.594 |
| 2.70 | 0.546 | 0.943 | 0.626 | 0.680 |
| 3.36 | 0.501 | 0.927 | 0.595 | 0.585 |
| 4.02 | 0.458 | 0.894 | 0.577 | 0.408 |
| 4.67 | 0.418 | 0.852 | 0.571 | 0.282 |
| 5.32 | 0.388 | 0.801 | 0.577 | 0.228 |

Hop 18 takes the ion from the site of atom 26 in cell [−1 1 0] to that of atom 22. At the highest image its neighbours are Se at 2.65, S at 2.69, S at 2.77, S at 2.87, Ag at 3.01, Ag at 3.11 Å.

| Path (Å) | x | y | z | Energy (eV) |
| --- | --- | --- | --- | --- |
| 0.00 | -0.120 | 1.032 | 0.465 | 0.230 |
| 0.67 | -0.097 | 1.003 | 0.482 | 0.279 |
| 1.35 | -0.043 | 0.946 | 0.516 | 0.481 |
| 2.05 | 0.022 | 0.881 | 0.552 | 0.678 |
| 2.76 | 0.089 | 0.820 | 0.586 | 0.730 |
| 3.43 | 0.160 | 0.795 | 0.604 | 0.712 |
| 4.11 | 0.246 | 0.793 | 0.596 | 0.591 |
| 4.79 | 0.333 | 0.794 | 0.584 | 0.370 |
| 5.47 | 0.378 | 0.807 | 0.571 | 0.314 |

Hop 19 takes the ion from the site of atom 28 in cell [0 0 0] to that of atom 27. At the highest image its neighbours are Se at 2.52, Se at 2.57, S at 2.57, Ag at 2.81, B at 3.55, Al at 3.59 Å. The tries that converged had saddles at 0.408, 0.406 and 0.407 eV.

| Path (Å) | x | y | z | Energy (eV) |
| --- | --- | --- | --- | --- |
| 0.00 | 0.793 | 0.416 | 0.465 | 0.094 |
| 0.82 | 0.813 | 0.380 | 0.435 | 0.133 |
| 1.64 | 0.825 | 0.363 | 0.381 | 0.296 |
| 2.47 | 0.816 | 0.363 | 0.316 | 0.406 |
| 3.11 | 0.782 | 0.377 | 0.270 | 0.393 |
| 3.77 | 0.746 | 0.395 | 0.229 | 0.374 |
| 4.44 | 0.722 | 0.414 | 0.186 | 0.385 |
| 5.11 | 0.699 | 0.434 | 0.144 | 0.332 |
| 5.79 | 0.677 | 0.442 | 0.126 | 0.300 |

Hop 20 takes the ion from the site of atom 27 in cell [0 0 0] to that of atom 26. At the highest image its neighbours are S at 2.50, Se at 2.54, Se at 2.76, Ag at 2.82, S at 3.37, B at 3.53 Å. The tries that converged had saddles at 0.430, 0.429 and 0.429 eV.

| Path (Å) | x | y | z | Energy (eV) |
| --- | --- | --- | --- | --- |
| 0.00 | 0.681 | 0.432 | 0.129 | 0.314 |
| 1.03 | 0.717 | 0.420 | 0.165 | 0.359 |
| 2.07 | 0.748 | 0.386 | 0.222 | 0.385 |
| 3.10 | 0.759 | 0.362 | 0.249 | 0.344 |
| 4.15 | 0.834 | 0.312 | 0.310 | 0.429 |
| 4.86 | 0.876 | 0.251 | 0.361 | 0.345 |
| 5.58 | 0.890 | 0.178 | 0.409 | 0.184 |
| 6.29 | 0.884 | 0.108 | 0.443 | 0.115 |
| 7.00 | 0.872 | 0.049 | 0.458 | 0.095 |

Hop 21 takes the ion from the site of atom 26 in cell [0 1 0] to that of atom 21. At the highest image its neighbours are Se at 2.53, S at 2.55, Se at 2.55, Ag at 2.85, S at 3.18, S at 3.19 Å. The tries that converged had saddles at 0.488, 0.484 and 0.490 eV.

| Path (Å) | x | y | z | Energy (eV) |
| --- | --- | --- | --- | --- |
| 0.00 | 0.893 | 1.039 | 0.469 | 0.086 |
| 0.74 | 0.875 | 1.011 | 0.457 | 0.128 |
| 1.47 | 0.845 | 0.990 | 0.422 | 0.233 |
| 2.20 | 0.815 | 0.955 | 0.383 | 0.364 |
| 2.93 | 0.786 | 0.915 | 0.358 | 0.414 |
| 3.67 | 0.715 | 0.905 | 0.347 | 0.484 |
| 4.45 | 0.627 | 0.901 | 0.339 | 0.430 |
| 5.23 | 0.548 | 0.914 | 0.315 | 0.352 |
| 6.03 | 0.517 | 0.942 | 0.288 | 0.315 |

Hop 22 takes the ion from the site of atom 26 in cell [0 0 0] to that of atom 25. At the highest image its neighbours are Se at 2.43, Se at 2.48, Ag at 2.80, Ag at 2.85, Ag at 3.31, S at 3.32 Å.

| Path (Å) | x | y | z | Energy (eV) |
| --- | --- | --- | --- | --- |
| 0.00 | 0.887 | 0.053 | 0.472 | 0.182 |
| 0.78 | 0.881 | 0.096 | 0.480 | 0.216 |
| 1.55 | 0.871 | 0.129 | 0.508 | 0.343 |
| 2.32 | 0.878 | 0.148 | 0.554 | 0.576 |
| 3.09 | 0.901 | 0.162 | 0.612 | 0.692 |
| 3.85 | 0.917 | 0.172 | 0.667 | 0.713 |
| 4.68 | 0.934 | 0.180 | 0.726 | 0.589 |
| 5.51 | 0.949 | 0.172 | 0.767 | 0.401 |
| 6.34 | 0.955 | 0.169 | 0.787 | 0.315 |

A hop's forward barrier is its saddle less its start, and its backward one the saddle less its end. The last column is the furthest that any other atom ends from where it began, which is large when the hop rearranges its surroundings.

| Hop | Length (Å) | Start (eV) | Saddle (eV) | End (eV) | Forward (eV) | Back (eV) | Steps | Others move (Å) |
| --- | --- | --- | --- | --- | --- | --- | --- | --- |
| 1 | 2.75 | 0.000 | 0.093 | 0.093 | 0.093 | 0.000 | 41 | 1.54 |
| 2 | 2.84 | 0.097 | 0.177 | 0.093 | 0.081 | 0.084 | 54 | 0.68 |
| 3 | 2.85 | 0.001 | 0.133 | 0.062 | 0.132 | 0.071 | 133 | 1.66 |
| 4 | 2.91 | 0.229 | 0.229 | 0.063 | 0.000 | 0.166 | 47 | 0.39 |
| 5 | 2.96 | 0.087 | 0.099 | 0.099 | 0.011 | 0.000 | 40 | 0.17 |
| 6 | 2.98 | 0.182 | 0.200 | 0.062 | 0.018 | 0.137 | 42 | 0.78 |
| 7 | 3.02 | 0.086 | 0.229 | 0.229 | 0.142 | 0.000 | 48 | 1.16 |
| 8 | 3.02 | 0.315 | 0.351 | 0.230 | 0.037 | 0.121 | 42 | 0.97 |
| 9 | 3.04 | 0.315 | 0.321 | 0.300 | 0.006 | 0.021 | 39 | 0.24 |
| 10 | 3.15 | 0.086 | 0.354 | 0.000 | 0.268 | 0.354 | 204 | 2.99 |
| 11 | 3.20 | 0.181 | 0.442 | 0.232 | 0.261 | 0.211 | 72 | 0.41 |
| 12 | 3.30 | 0.063 | 0.299 | 0.228 | 0.236 | 0.071 | 64 | 0.83 |
| 13 | 3.41 | 0.098 | 0.297 | 0.184 | 0.199 | 0.113 | 54 | 0.45 |
| 14 | 3.47 | 0.182 | 0.492 | 0.300 | 0.310 | 0.192 | 94 | 0.77 |
| 15 | 3.56 | 0.000 | 0.327 | 0.227 | 0.327 | 0.100 | 160 | 1.53 |
| 16 | 3.75 | 0.098 | 0.723 | 0.000 | 0.625 | 0.723 | 113 | 1.21 |
| 17 | 3.86 | 0.230 | 0.680 | 0.228 | 0.451 | 0.453 | 44 | 0.99 |
| 18 | 3.89 | 0.230 | 0.730 | 0.314 | 0.499 | 0.415 | 51 | 0.95 |
| 19 | 3.92 | 0.094 | 0.406 | 0.300 | 0.312 | 0.107 | 65 | 0.90 |
| 20 | 4.00 | 0.314 | 0.429 | 0.095 | 0.115 | 0.334 | 101 | 0.69 |
| 21 | 4.05 | 0.086 | 0.484 | 0.315 | 0.398 | 0.169 | 59 | 1.51 |
| 22 | 4.11 | 0.182 | 0.713 | 0.315 | 0.531 | 0.399 | 80 | 0.81 |

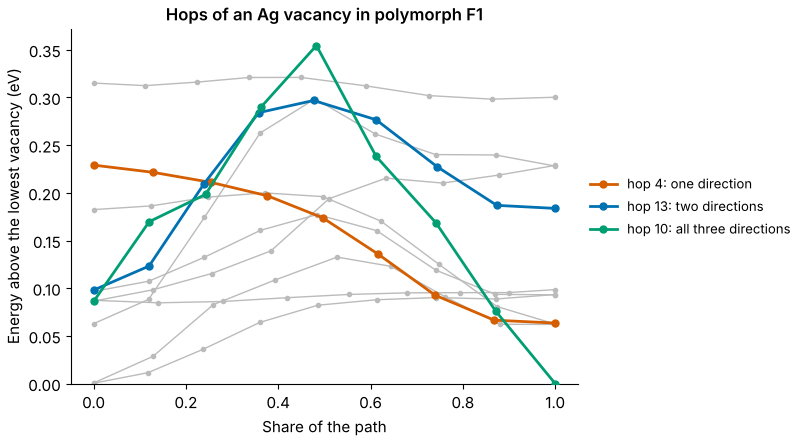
The energy along the ten lowest hops of an Ag vacancy in polymorph F1, and 1 more that opens a way across, with a point for each image of the band. The coloured ones are those that first open a way across the crystal.

The ends also give a vacancy's energy on each kind of site. Where the lowest and highest differ, the vacancy can relax in more than one way.

| Atoms | Lowest end (eV) | Highest end (eV) |
| --- | --- | --- |
| 24 | 0.000 | 0.001 |
| 29 | 0.062 | 0.063 |
| 21 | 0.086 | 0.087 |
| 27 | 0.093 | 0.095 |
| 23 | 0.097 | 0.099 |
| 25 | 0.181 | 0.184 |
| 30 | 0.227 | 0.232 |
| 22 | 0.229 | 0.230 |
| 28 | 0.300 | 0.300 |
| 26 | 0.314 | 0.315 |

An easy hop may only rattle a vacancy between two sites. So the hops and their copies under the symmetry were added in order of their saddles, until they joined a site to its own image in another cell. That saddle, measured from the lowest vacancy, is the barrier to crossing the crystal.

| Crosses | Barrier (eV) | Set by hop |
| --- | --- | --- |
| along [0 1 −1] | 0.229 | 4 |
| within the (1 1 1) planes | 0.297 | 13 |
| in all three directions | 0.354 | 10 |

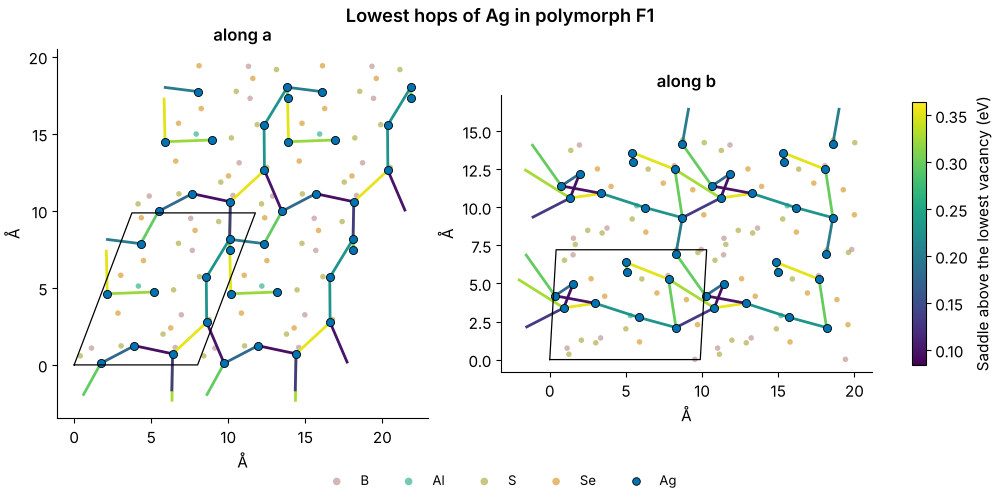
The Ag sites of polymorph F1 (outlined) and the hops between them whose saddles lie at most 0.35 eV above the lowest vacancy, drawn as straight lines and coloured by that height. They cross the crystal in all three directions. The black outline is the smallest cell (a, b, c = 7.42, 8.23, 10.66 Å; α, β, γ = 68°, 82°, 77°), whose axes needn't be the conventional cell's. Hops that overlap in projection may lie at different depths.

A vacancy's strain and charge reach its images, so the limiting hops were found again in 3×3×2 cells (540 sites, 19.7 Å wide). The largest of the changes in a hop's forward barrier, its backward barrier and its saddle's height above the band's lowest point is taken as the error, or 0.01 eV if it's less.

| Hop | The band's energies in the larger box (eV) | Forward and back there (eV) | In the first box (eV) |
| --- | --- | --- | --- |
| 4 | 0.000, -0.004, -0.002, -0.021, -0.057, -0.116, -0.167, -0.191, -0.190 | 0.000, 0.190 | 0.000, 0.166 |
| 10 | 0.000, 0.077, 0.063, 0.166, 0.258, 0.143, 0.060, -0.002, -0.065 | 0.258, 0.323 | 0.268, 0.354 |
| 13 | 0.000, 0.025, 0.126, 0.199, 0.206, 0.172, 0.113, 0.078, 0.079 | 0.206, 0.127 | 0.199, 0.113 |

An Ag vacancy crosses the crystal along [0 1 −1] over 0.23 ± 0.03 eV, within the (1 1 1) planes over 0.30 ± 0.01 eV and in all three directions over 0.35 ± 0.03 eV. The error is the change in the limiting hop's own barrier in a larger box,
  though a way in more directions may need an earlier row's hop too, and share its error. It leaves out any change in that hop's height above the lowest vacancy, and the potential's own error.

With no vacancies put in, the molecular dynamics of the perfect crystal resolved a D for Ag at 500, 700, 900 and 1100 K (only as an upper limit at 500 K). At 1100 K it was 3.6 × 10⁻⁵ cm²/s, with 80 of 80 atoms beyond 2 Å and 56 beyond 6 Å. Of the other atoms 6% went beyond 2 Å.

### A check in DFT

Hop 13, which sets a crossing, was found again in 2×1×1 cells (59 atoms, 7.5 Å wide). VASP then gave the energies of its lower end and its saddle in r²SCAN+rVV10, at 600 eV on a 1×2×2 mesh, with the same charge and without relaxing again. The forces that DFT finds there show how far the geometries are from its own.

| Point | Energy (eV) | Gap (eV) | Largest force (eV/Å) | Root mean square (eV/Å) | On the ion (eV/Å) |
| --- | --- | --- | --- | --- | --- |
| Lower end | -751.7979 | 1.27 | 0.197 | 0.086 | 0.016 |
| Saddle | -751.6202 | 1.34 | 0.203 | 0.087 | 0.059 |

In the potential, that box's band has energies of 0.000, 0.016, 0.086, 0.163, 0.179, 0.147, 0.077, 0.034, 0.034 eV, so its barrier is 0.179 − (0.000) = 0.179 eV. DFT's is -751.6202 − (-751.7979) = 0.178 eV.

For one limiting hop in a box of 59 atoms, r²SCAN+rVV10 gives 0.18 eV at the potential's geometries, where the potential gives 0.18. This is the hop's own barrier, from its lower end, which in the first box was 0.20 eV.

### Hops of a B vacancy

Taking out one B ion leaves a cell of charge -3, by the nominal charges, and that was given to the potential. The box was 2×2×2 cells, with 240 sites and a width of 14.4 Å. All energies are differences at one charge. In P1 the cell's 5 B sites are of 5 kinds, with 21 distinct hops of up to 6.5 Å. The shortest, and any others needed to join the sites, were calculated, 20 in all. A longer hop, or a way through another element's sites, can be easier, so the barriers below are upper bounds in that respect.

For each hop both ends were relaxed, and a band of seven images between them was relaxed with its highest image climbing to the saddle, until no nudged force was over 0.03 eV/Å. Each band follows, with the moving ion's fractional coordinates. Energies are measured from the lowest point of all the bands, which is the vacancy's lowest form and can lie between two sites. A band can settle on a ridge or fail to converge, so those that failed, and those within 0.25 eV of the highest crossing, were tried twice more from other starts. The lowest is kept.

Hop 6 takes the ion from the site of atom 5 in cell [−1 0 1] to that of atom 3. At the highest image its neighbours are S at 1.68, S at 1.75, Se at 2.77, Ag at 2.79, B at 3.22, S at 3.34 Å.

| Path (Å) | x | y | z | Energy (eV) |
| --- | --- | --- | --- | --- |
| 0.00 | -0.060 | 0.781 | 1.102 | 0.600 |
| 1.15 | -0.047 | 0.772 | 1.097 | 0.673 |
| 2.29 | -0.033 | 0.753 | 1.094 | 0.941 |
| 3.44 | -0.012 | 0.665 | 1.106 | 1.807 |
| 4.59 | 0.002 | 0.558 | 1.115 | 1.973 |
| 5.73 | -0.053 | 0.539 | 1.084 | 2.053 |
| 6.89 | -0.007 | 0.516 | 1.040 | 2.489 |
| 8.56 | -0.001 | 0.492 | 0.949 | 1.305 |
| 10.25 | 0.022 | 0.493 | 0.944 | 0.715 |

Hop 8 takes the ion from the site of atom 5 in cell [0 0 1] to that of atom 4. At the highest image its neighbours are S at 1.71, Se at 1.81, B at 2.45, Ag at 2.57, Ag at 2.81, Ag at 3.18 Å. The tries that converged had saddles at 3.181 and 3.180 eV.

| Path (Å) | x | y | z | Energy (eV) |
| --- | --- | --- | --- | --- |
| 0.00 | 0.937 | 0.768 | 1.116 | 0.000 |
| 2.17 | 0.936 | 0.772 | 1.108 | 0.196 |
| 4.33 | 0.873 | 0.802 | 1.074 | 1.545 |
| 6.49 | 0.770 | 0.655 | 1.051 | 2.601 |
| 8.66 | 0.741 | 0.647 | 1.036 | 2.969 |
| 10.82 | 0.691 | 0.645 | 0.914 | 3.180 |
| 12.57 | 0.767 | 0.619 | 0.798 | 1.813 |
| 14.31 | 0.756 | 0.599 | 0.752 | 0.726 |
| 16.06 | 0.768 | 0.596 | 0.748 | 0.721 |

Hop 11 takes the ion from the site of atom 5 in cell [−1 0 0] to that of atom 1. At the highest image its neighbours are S at 1.73, Ag at 2.19, Ag at 2.21, B at 2.53, Se at 3.01, S at 3.06 Å.

| Path (Å) | x | y | z | Energy (eV) |
| --- | --- | --- | --- | --- |
| 0.00 | -0.047 | 0.772 | 0.119 | 0.514 |
| 1.53 | -0.031 | 0.745 | 0.116 | 0.873 |
| 3.06 | 0.004 | 0.591 | 0.142 | 1.111 |
| 4.59 | 0.019 | 0.576 | 0.142 | 1.592 |
| 6.12 | -0.022 | 0.497 | 0.124 | 3.878 |
| 7.65 | -0.003 | 0.321 | 0.165 | 6.092 |
| 9.29 | 0.059 | 0.143 | 0.156 | 3.124 |
| 10.93 | 0.122 | 0.093 | 0.106 | 0.836 |
| 12.57 | 0.109 | 0.090 | 0.106 | 0.726 |

A hop's forward barrier is its saddle less its start, and its backward one the saddle less its end. The last column is the furthest that any other atom ends from where it began, which is large when the hop rearranges its surroundings.

| Hop | Length (Å) | Start (eV) | Saddle (eV) | End (eV) | Forward (eV) | Back (eV) | Steps | Others move (Å) |
| --- | --- | --- | --- | --- | --- | --- | --- | --- |
| 1 | 2.79 | did not converge |  |  |  |  |  |  |
| 2 | 2.96 | did not converge |  |  |  |  |  |  |
| 3 | 3.06 | did not converge |  |  |  |  |  |  |
| 4 | 3.08 | did not converge |  |  |  |  |  |  |
| 5 | 3.10 | did not converge |  |  |  |  |  |  |
| 6 | 3.14 | 0.600 | 2.489 | 0.715 | 1.889 | 1.773 | 161 | 1.50 |
| 7 | 4.95 | did not converge |  |  |  |  |  |  |
| 8 | 4.97 | 0.000 | 3.180 | 0.721 | 3.180 | 2.459 | 290 | 1.37 |
| 9 | 5.08 | did not converge |  |  |  |  |  |  |
| 10 | 5.35 | did not converge |  |  |  |  |  |  |
| 11 | 5.44 | 0.514 | 6.092 | 0.726 | 5.579 | 5.366 | 155 | 1.40 |
| 12 | 5.68 | did not converge |  |  |  |  |  |  |
| 13 | 5.81 | did not converge |  |  |  |  |  |  |
| 14 | 5.90 | did not converge |  |  |  |  |  |  |
| 15 | 5.94 | did not converge |  |  |  |  |  |  |
| 16 | 6.08 | did not converge |  |  |  |  |  |  |
| 17 | 6.25 | did not converge |  |  |  |  |  |  |
| 18 | 6.28 | did not converge |  |  |  |  |  |  |
| 19 | 6.36 | did not converge |  |  |  |  |  |  |
| 20 | 6.44 | did not converge |  |  |  |  |  |  |

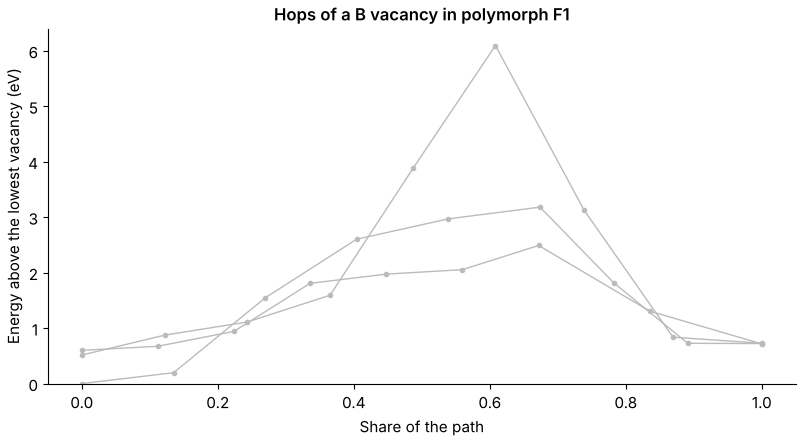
The energy along 3 hops of a B vacancy in polymorph F1, with a point for each image of the band.

The ends also give a vacancy's energy on each kind of site. Where the lowest and highest differ, the vacancy can relax in more than one way.

| Atoms | Lowest end (eV) | Highest end (eV) |
| --- | --- | --- |
| 4 | 0.000 | 0.000 |
| 1 | 0.514 | 0.514 |
| 3 | 0.600 | 0.600 |
| 5 | 0.715 | 0.726 |

An easy hop may only rattle a vacancy between two sites. So the hops and their copies under the symmetry were added in order of their saddles, until they joined a site to its own image in another cell. That saddle, measured from the lowest vacancy, is the barrier to crossing the crystal.

The bands that converged don't join the B sites into any path across the crystal. Of the 20, 17 did not converge, so such a path may exist.

With no vacancies put in, no diffusion of B through the framework was resolved in 40 ps at up to 1100 K.

### Hops of an Se vacancy

Taking out one Se ion leaves a cell of charge +2, by the nominal charges, and that was given to the potential. The box was 2×2×2 cells, with 240 sites and a width of 14.4 Å. All energies are differences at one charge. In P1 the cell's 6 Se sites are of 6 kinds, with 27 distinct hops of up to 6.5 Å. The shortest, and any others needed to join the sites, were calculated, 20 in all. A longer hop, or a way through another element's sites, can be easier, so the barriers below are upper bounds in that respect.

For each hop both ends were relaxed, and a band of seven images between them was relaxed with its highest image climbing to the saddle, until no nudged force was over 0.03 eV/Å. Each band follows, with the moving ion's fractional coordinates. Energies are measured from the lowest point of all the bands, which is the vacancy's lowest form and can lie between two sites. A band can settle on a ridge or fail to converge, so those that failed, and those within 0.25 eV of the highest crossing, were tried twice more from other starts. The lowest is kept.

Hop 1 takes the ion from the site of atom 17 in cell [0 0 0] to that of atom 16. At the highest image its neighbours are Ag at 2.53, Ag at 2.58, Ag at 2.63, Ag at 2.70, B at 2.90, Ag at 3.10 Å.

| Path (Å) | x | y | z | Energy (eV) |
| --- | --- | --- | --- | --- |
| 0.00 | 0.574 | 0.222 | 0.716 | 0.232 |
| 1.33 | 0.530 | 0.188 | 0.757 | 0.219 |
| 2.67 | 0.507 | 0.164 | 0.776 | 0.097 |
| 4.01 | 0.456 | 0.144 | 0.784 | 0.249 |
| 5.36 | 0.453 | 0.128 | 0.820 | 0.284 |
| 6.71 | 0.409 | 0.121 | 0.844 | 0.318 |
| 8.06 | 0.352 | 0.104 | 0.906 | 0.557 |
| 8.70 | 0.325 | 0.099 | 0.936 | 0.321 |
| 9.36 | 0.334 | 0.095 | 0.943 | 0.285 |

Hop 2 takes the ion from the site of atom 19 in cell [0 0 0] to that of atom 15. At the highest image its neighbours are Al at 2.27, Ag at 2.65, Ag at 2.72, S at 3.25, Ag at 3.67, S at 3.92 Å. The tries that converged had saddles at 1.386, 1.412 and 1.380 eV.

| Path (Å) | x | y | z | Energy (eV) |
| --- | --- | --- | --- | --- |
| 0.00 | 0.165 | 0.110 | 0.576 | 0.765 |
| 1.27 | 0.155 | 0.125 | 0.580 | 0.907 |
| 2.53 | 0.175 | 0.130 | 0.565 | 0.960 |
| 3.80 | 0.221 | 0.115 | 0.542 | 1.108 |
| 5.06 | 0.295 | 0.129 | 0.471 | 1.380 |
| 6.57 | 0.369 | 0.176 | 0.396 | 1.150 |
| 8.09 | 0.414 | 0.204 | 0.350 | 0.778 |
| 9.62 | 0.458 | 0.215 | 0.338 | 0.762 |
| 11.16 | 0.569 | 0.190 | 0.344 | 0.585 |

Hop 3 takes the ion from the site of atom 17 in cell [0 0 0] to that of atom 15. At the highest image its neighbours are Al at 2.29, Ag at 2.72, Ag at 2.73, Ag at 2.81, Ag at 3.29, S at 3.65 Å. The tries that converged had saddles at 1.183, 1.179 and 1.183 eV.

| Path (Å) | x | y | z | Energy (eV) |
| --- | --- | --- | --- | --- |
| 0.00 | 0.653 | 0.208 | 0.644 | 0.766 |
| 1.03 | 0.665 | 0.203 | 0.625 | 0.723 |
| 2.05 | 0.663 | 0.194 | 0.588 | 0.777 |
| 3.09 | 0.655 | 0.192 | 0.530 | 1.044 |
| 4.11 | 0.639 | 0.203 | 0.458 | 1.179 |
| 5.05 | 0.611 | 0.188 | 0.409 | 0.873 |
| 6.00 | 0.587 | 0.192 | 0.370 | 0.515 |
| 6.96 | 0.572 | 0.198 | 0.347 | 0.351 |
| 7.92 | 0.568 | 0.200 | 0.337 | 0.283 |

Hop 6 takes the ion from the site of atom 19 in cell [1 0 0] to that of atom 17. At the highest image its neighbours are Ag at 2.53, Ag at 2.55, Ag at 2.58, Ag at 2.67, Ag at 2.85, Al at 3.54 Å. The tries that converged had saddles at 1.356 and 1.351 eV.

| Path (Å) | x | y | z | Energy (eV) |
| --- | --- | --- | --- | --- |
| 0.00 | 1.136 | 0.117 | 0.592 | 0.285 |
| 1.48 | 1.119 | 0.131 | 0.594 | 0.360 |
| 2.95 | 1.079 | 0.151 | 0.594 | 0.649 |
| 4.41 | 0.970 | 0.146 | 0.611 | 1.272 |
| 5.85 | 0.869 | 0.152 | 0.639 | 1.275 |
| 7.29 | 0.835 | 0.173 | 0.659 | 1.169 |
| 8.75 | 0.757 | 0.185 | 0.657 | 1.351 |
| 10.52 | 0.704 | 0.185 | 0.629 | 0.812 |
| 12.30 | 0.687 | 0.197 | 0.630 | 0.589 |

Hop 7 takes the ion from the site of atom 19 in cell [0 0 0] to that of atom 17. At the highest image its neighbours are Al at 2.26, Ag at 2.56, Ag at 2.62, Se at 3.12, S at 3.52, S at 3.78 Å. The tries that converged had saddles at 1.680 and 1.683 eV.

| Path (Å) | x | y | z | Energy (eV) |
| --- | --- | --- | --- | --- |
| 0.00 | 0.122 | 0.122 | 0.568 | 0.285 |
| 1.46 | 0.140 | 0.100 | 0.585 | 0.604 |
| 2.92 | 0.182 | 0.094 | 0.614 | 1.133 |
| 4.40 | 0.244 | 0.121 | 0.665 | 1.416 |
| 5.88 | 0.364 | 0.126 | 0.695 | 1.680 |
| 7.07 | 0.447 | 0.149 | 0.701 | 1.609 |
| 8.25 | 0.547 | 0.203 | 0.704 | 1.237 |
| 9.44 | 0.610 | 0.241 | 0.693 | 0.685 |
| 10.62 | 0.624 | 0.250 | 0.694 | 0.588 |

Hop 11 takes the ion from the site of atom 18 in cell [0 −1 0] to that of atom 16. At the highest image its neighbours are Ag at 2.47, Ag at 2.50, Ag at 2.59, Ag at 2.62, S at 3.47, B at 3.65 Å. The tries that converged had saddles at 2.471 and 2.471 eV.

| Path (Å) | x | y | z | Energy (eV) |
| --- | --- | --- | --- | --- |
| 0.00 | 0.547 | -0.436 | 0.884 | 0.237 |
| 1.65 | 0.539 | -0.452 | 0.862 | 0.148 |
| 3.31 | 0.529 | -0.417 | 0.882 | 0.236 |
| 4.96 | 0.543 | -0.299 | 0.888 | 1.352 |
| 6.60 | 0.500 | -0.166 | 0.922 | 2.471 |
| 7.76 | 0.478 | -0.088 | 0.943 | 2.275 |
| 8.92 | 0.382 | -0.030 | 0.987 | 1.827 |
| 10.07 | 0.345 | 0.026 | 0.992 | 1.083 |
| 11.23 | 0.330 | 0.070 | 0.978 | 1.009 |

Hop 13 takes the ion from the site of atom 18 in cell [0 0 −1] to that of atom 15. At the highest image its neighbours are Ag at 2.51, Ag at 2.53, Ag at 2.57, Ag at 2.62, S at 3.38, S at 3.49 Å. The tries that converged had saddles at 2.387 and 2.387 eV.

| Path (Å) | x | y | z | Energy (eV) |
| --- | --- | --- | --- | --- |
| 0.00 | 0.541 | 0.569 | -0.120 | 0.766 |
| 1.73 | 0.554 | 0.588 | -0.109 | 0.772 |
| 3.45 | 0.558 | 0.539 | -0.058 | 1.395 |
| 5.14 | 0.458 | 0.454 | 0.033 | 2.273 |
| 6.82 | 0.479 | 0.365 | 0.105 | 2.387 |
| 8.30 | 0.451 | 0.316 | 0.217 | 2.092 |
| 9.78 | 0.460 | 0.275 | 0.261 | 1.330 |
| 11.27 | 0.488 | 0.228 | 0.301 | 1.096 |
| 12.76 | 0.537 | 0.178 | 0.343 | 1.009 |

Hop 14 takes the ion from the site of atom 20 in cell [0 −1 0] to that of atom 15. At the highest image its neighbours are Ag at 2.53, Ag at 2.59, Ag at 2.59, Ag at 2.78, S at 3.11, Ag at 3.28 Å.

| Path (Å) | x | y | z | Energy (eV) |
| --- | --- | --- | --- | --- |
| 0.00 | 0.735 | -0.341 | 0.240 | 0.766 |
| 2.45 | 0.736 | -0.320 | 0.239 | 0.833 |
| 4.90 | 0.747 | -0.279 | 0.262 | 1.419 |
| 7.34 | 0.663 | -0.142 | 0.318 | 2.527 |
| 10.13 | 0.623 | 0.033 | 0.294 | 1.576 |
| 12.90 | 0.527 | 0.145 | 0.349 | 0.279 |
| 15.66 | 0.535 | 0.146 | 0.351 | 0.000 |
| 18.39 | 0.538 | 0.146 | 0.352 | 0.158 |
| 21.13 | 0.591 | 0.182 | 0.358 | 0.159 |

Hop 18 takes the ion from the site of atom 19 in cell [1 0 0] to that of atom 15. At the highest image its neighbours are Ag at 2.42, Ag at 2.54, Ag at 2.68, Ag at 2.79, Al at 3.28, S at 3.45 Å.

| Path (Å) | x | y | z | Energy (eV) |
| --- | --- | --- | --- | --- |
| 0.00 | 1.164 | 0.109 | 0.598 | 0.766 |
| 1.92 | 1.151 | 0.122 | 0.586 | 1.073 |
| 3.84 | 1.131 | 0.151 | 0.565 | 1.352 |
| 5.74 | 1.038 | 0.202 | 0.497 | 3.018 |
| 7.65 | 0.904 | 0.232 | 0.455 | 4.143 |
| 9.31 | 0.755 | 0.256 | 0.413 | 2.827 |
| 10.97 | 0.643 | 0.213 | 0.363 | 1.667 |
| 12.63 | 0.562 | 0.209 | 0.328 | 0.873 |
| 14.30 | 0.524 | 0.219 | 0.310 | 0.588 |

A hop's forward barrier is its saddle less its start, and its backward one the saddle less its end. The last column is the furthest that any other atom ends from where it began, which is large when the hop rearranges its surroundings.

| Hop | Length (Å) | Start (eV) | Saddle (eV) | End (eV) | Forward (eV) | Back (eV) | Steps | Others move (Å) |
| --- | --- | --- | --- | --- | --- | --- | --- | --- |
| 1 | 3.43 | 0.232 | 0.557 | 0.285 | 0.325 | 0.272 | 142 | 1.39 |
| 2 | 3.80 | 0.765 | 1.380 | 0.585 | 0.614 | 0.794 | 195 | 1.39 |
| 3 | 3.87 | 0.766 | 1.179 | 0.283 | 0.413 | 0.897 | 281 | 1.63 |
| 4 | 3.91 | did not converge |  |  |  |  |  |  |
| 5 | 4.05 | did not converge |  |  |  |  |  |  |
| 6 | 4.10 | 0.285 | 1.351 | 0.589 | 1.066 | 0.762 | 333 | 1.63 |
| 7 | 4.10 | 0.285 | 1.680 | 0.588 | 1.394 | 1.091 | 137 | 1.71 |
| 8 | 4.31 | did not converge |  |  |  |  |  |  |
| 9 | 4.35 | did not converge |  |  |  |  |  |  |
| 10 | 4.50 | did not converge |  |  |  |  |  |  |
| 11 | 4.63 | 0.237 | 2.471 | 1.009 | 2.234 | 1.462 | 175 | 1.08 |
| 12 | 4.66 | did not converge |  |  |  |  |  |  |
| 13 | 4.67 | 0.766 | 2.387 | 1.009 | 1.622 | 1.378 | 200 | 1.27 |
| 14 | 4.69 | 0.766 | 2.527 | 0.159 | 1.761 | 2.369 | 367 | 1.38 |
| 15 | 4.85 | did not converge |  |  |  |  |  |  |
| 16 | 4.89 | did not converge |  |  |  |  |  |  |
| 17 | 5.06 | did not converge |  |  |  |  |  |  |
| 18 | 5.15 | 0.766 | 4.143 | 0.588 | 3.378 | 3.556 | 205 | 1.48 |
| 19 | 5.25 | did not converge |  |  |  |  |  |  |
| 20 | 5.37 | did not converge |  |  |  |  |  |  |

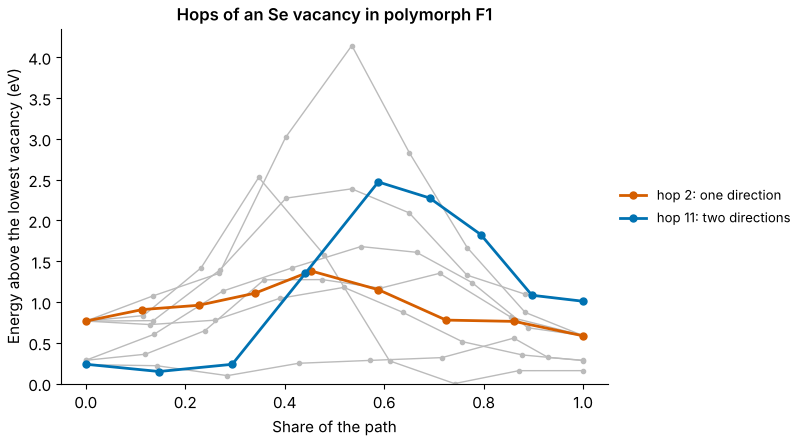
The energy along 9 hops of an Se vacancy in polymorph F1, with a point for each image of the band. The coloured ones are those that first open a way across the crystal.

The ends also give a vacancy's energy on each kind of site. Where the lowest and highest differ, the vacancy can relax in more than one way.

| Atoms | Lowest end (eV) | Highest end (eV) |
| --- | --- | --- |
| 20 | 0.159 | 0.159 |
| 16 | 0.232 | 0.237 |
| 17 | 0.283 | 0.285 |
| 19 | 0.585 | 0.589 |
| 15 | 0.765 | 0.766 |
| 18 | 1.009 | 1.009 |

An easy hop may only rattle a vacancy between two sites. So the hops and their copies under the symmetry were added in order of their saddles, until they joined a site to its own image in another cell. That saddle, measured from the lowest vacancy, is the barrier to crossing the crystal.

| Crosses | Barrier (eV) | Set by hop |
| --- | --- | --- |
| along [1 0 0] | 1.380 | 2 |
| within the (0 1 1) planes | 2.471 | 11 |

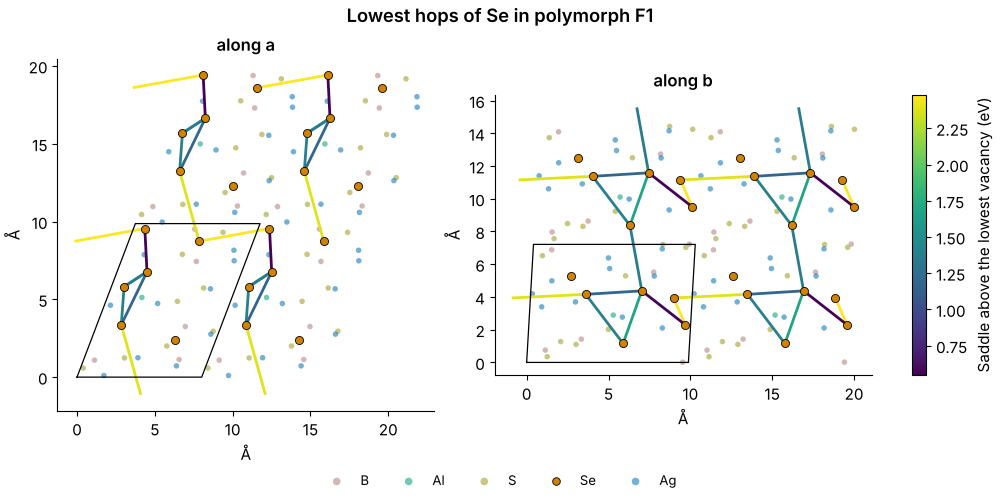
The Se sites of polymorph F1 (outlined) and the hops between them whose saddles lie at most 2.47 eV above the lowest vacancy, drawn as straight lines and coloured by that height. They cross the crystal within the (0 1 1) planes. The black outline is the smallest cell (a, b, c = 7.42, 8.23, 10.66 Å; α, β, γ = 68°, 82°, 77°), whose axes needn't be the conventional cell's. Hops that overlap in projection may lie at different depths.

A vacancy's strain and charge reach its images, so the limiting hops were found again in 3×3×2 cells (540 sites, 19.7 Å wide). The largest of the changes in a hop's forward barrier, its backward barrier and its saddle's height above the band's lowest point is taken as the error, or 0.01 eV if it's less.

| Hop | The band's energies in the larger box (eV) | Forward and back there (eV) | In the first box (eV) |
| --- | --- | --- | --- |
| 2 | 0.000, 0.110, 0.185, 0.425, 0.602, 0.466, 0.099, 0.029, -0.220 | 0.602, 0.821 | 0.614, 0.794 |
| 11 | 0.000, -0.084, 0.042, 1.146, 2.189, 1.975, 1.571, 0.869, 0.784 | 2.189, 1.406 | 2.234, 1.462 |

An Se vacancy crosses the crystal along [1 0 0] over 1.38 ± 0.03 eV and within the (0 1 1) planes over 2.47 ± 0.06 eV. The error is the change in the limiting hop's own barrier in a larger box,
  though a way in more directions may need an earlier row's hop too, and share its error. It leaves out any change in that hop's height above the lowest vacancy, and the potential's own error. The barrier in the third direction isn't known, as the bands that would join the sites that way did not converge. Of the 20 bands, 11 did not converge and are left out, so an easier way may exist.

With no vacancies put in, no diffusion of Se through the framework was resolved in 40 ps at up to 1100 K.

### Hops of an S vacancy

Taking out one S ion leaves a cell of charge +2, by the nominal charges, and that was given to the potential. The box was 2×2×2 cells, with 240 sites and a width of 14.4 Å. All energies are differences at one charge. In P1 the cell's 8 S sites are of 8 kinds, with 56 distinct hops of up to 6.5 Å. The shortest, and any others needed to join the sites, were calculated, 24 in all. A longer hop, or a way through another element's sites, can be easier, so the barriers below are upper bounds in that respect.

For each hop both ends were relaxed, and a band of seven images between them was relaxed with its highest image climbing to the saddle, until no nudged force was over 0.03 eV/Å. Each band follows, with the moving ion's fractional coordinates. Energies are measured from the lowest point of all the bands, which is the vacancy's lowest form and can lie between two sites. A band can settle on a ridge or fail to converge, so those that failed, and those within 0.25 eV of the highest crossing, were tried twice more from other starts. The lowest is kept.

Hop 3 takes the ion from the site of atom 14 in cell [0 1 1] to that of atom 7. At the highest image its neighbours are B at 1.75, Ag at 2.48, Ag at 2.53, B at 3.11, Se at 3.24, S at 3.27 Å. The tries that converged had saddles at 1.571, 1.575 and 1.574 eV.

| Path (Å) | x | y | z | Energy (eV) |
| --- | --- | --- | --- | --- |
| 0.00 | 0.898 | 1.015 | 1.065 | 0.748 |
| 0.68 | 0.900 | 1.013 | 1.057 | 0.767 |
| 1.36 | 0.898 | 1.001 | 1.035 | 1.128 |
| 2.04 | 0.869 | 0.971 | 1.010 | 1.571 |
| 3.09 | 0.871 | 0.909 | 0.973 | 1.504 |
| 4.14 | 0.919 | 0.839 | 0.954 | 1.380 |
| 5.20 | 0.949 | 0.744 | 0.960 | 0.268 |
| 6.25 | 0.962 | 0.730 | 0.958 | 0.055 |
| 7.31 | 0.972 | 0.725 | 0.951 | 0.001 |

Hop 4 takes the ion from the site of atom 13 in cell [0 0 0] to that of atom 9. At the highest image its neighbours are B at 1.63, Ag at 2.76, Ag at 3.28, S at 3.35, Ag at 3.46, S at 3.61 Å. The tries that converged had saddles at 0.601, 0.598 and 0.601 eV.

| Path (Å) | x | y | z | Energy (eV) |
| --- | --- | --- | --- | --- |
| 0.00 | 0.181 | 0.835 | 0.422 | 0.582 |
| 0.40 | 0.191 | 0.798 | 0.440 | 0.579 |
| 0.79 | 0.200 | 0.758 | 0.460 | 0.596 |
| 1.17 | 0.207 | 0.720 | 0.478 | 0.598 |
| 1.57 | 0.220 | 0.680 | 0.493 | 0.583 |
| 1.96 | 0.237 | 0.641 | 0.502 | 0.568 |
| 2.35 | 0.253 | 0.607 | 0.507 | 0.552 |
| 2.74 | 0.262 | 0.574 | 0.510 | 0.491 |
| 3.13 | 0.258 | 0.558 | 0.511 | 0.470 |

Hop 5 takes the ion from the site of atom 11 in cell [1 0 1] to that of atom 7. At the highest image its neighbours are B at 1.85, B at 1.92, B at 2.60, Ag at 2.81, S at 3.06, S at 3.08 Å. The tries that converged had saddles at 1.283, 1.285 and 1.286 eV.

| Path (Å) | x | y | z | Energy (eV) |
| --- | --- | --- | --- | --- |
| 0.00 | 1.164 | 0.629 | 1.204 | 0.746 |
| 1.18 | 1.163 | 0.640 | 1.183 | 0.795 |
| 2.35 | 1.155 | 0.655 | 1.154 | 0.964 |
| 3.52 | 1.132 | 0.675 | 1.126 | 1.156 |
| 4.67 | 1.107 | 0.689 | 1.097 | 0.791 |
| 5.82 | 1.094 | 0.694 | 1.058 | 1.283 |
| 6.85 | 1.049 | 0.714 | 1.004 | 0.934 |
| 7.88 | 1.001 | 0.732 | 0.963 | 0.749 |
| 8.90 | 0.982 | 0.740 | 0.947 | 0.726 |

Hop 7 takes the ion from the site of atom 12 in cell [1 0 1] to that of atom 7. At the highest image its neighbours are B at 1.68, B at 2.27, Ag at 2.74, Ag at 2.93, S at 3.05, Ag at 3.11 Å. The tries that converged had saddles at 1.317 and 1.318 eV.

| Path (Å) | x | y | z | Energy (eV) |
| --- | --- | --- | --- | --- |
| 0.00 | 1.065 | 0.314 | 1.133 | 0.748 |
| 1.22 | 1.076 | 0.330 | 1.111 | 0.837 |
| 2.44 | 1.090 | 0.424 | 1.074 | 1.087 |
| 3.65 | 1.080 | 0.536 | 1.009 | 1.235 |
| 4.85 | 1.043 | 0.654 | 0.948 | 1.307 |
| 6.04 | 1.016 | 0.722 | 0.915 | 1.190 |
| 7.22 | 0.996 | 0.748 | 0.925 | 1.317 |
| 8.09 | 0.993 | 0.736 | 0.936 | 1.122 |
| 8.97 | 0.986 | 0.737 | 0.936 | 0.970 |

Hop 8 takes the ion from the site of atom 11 in cell [0 0 0] to that of atom 9. At the highest image its neighbours are B at 1.68, Ag at 2.57, B at 2.71, S at 3.26, S at 3.35, Se at 3.43 Å. The tries that converged had saddles at 0.924, 0.921 and 0.932 eV.

| Path (Å) | x | y | z | Energy (eV) |
| --- | --- | --- | --- | --- |
| 0.00 | 0.175 | 0.611 | 0.216 | 0.581 |
| 0.61 | 0.164 | 0.608 | 0.226 | 0.597 |
| 1.22 | 0.150 | 0.599 | 0.243 | 0.651 |
| 1.83 | 0.175 | 0.565 | 0.276 | 0.921 |
| 2.83 | 0.214 | 0.509 | 0.333 | 0.615 |
| 3.83 | 0.210 | 0.494 | 0.353 | 0.606 |
| 4.85 | 0.188 | 0.484 | 0.371 | 0.683 |
| 5.87 | 0.202 | 0.499 | 0.358 | 0.759 |
| 6.88 | 0.172 | 0.493 | 0.397 | 0.727 |

Hop 9 takes the ion from the site of atom 14 in cell [−1 1 0] to that of atom 13. At the highest image its neighbours are B at 1.83, B at 1.96, B at 2.51, S at 3.06, Se at 3.10, S at 3.11 Å.

| Path (Å) | x | y | z | Energy (eV) |
| --- | --- | --- | --- | --- |
| 0.00 | -0.093 | 1.003 | 0.121 | 0.469 |
| 0.93 | -0.091 | 0.997 | 0.131 | 0.472 |
| 1.87 | -0.070 | 0.974 | 0.158 | 0.571 |
| 2.81 | -0.020 | 0.925 | 0.206 | 0.979 |
| 3.74 | 0.008 | 0.899 | 0.233 | 0.658 |
| 4.71 | 0.042 | 0.931 | 0.280 | 0.272 |
| 5.68 | 0.080 | 0.939 | 0.300 | 0.128 |
| 6.65 | 0.099 | 0.940 | 0.303 | 0.060 |
| 7.61 | 0.115 | 0.941 | 0.304 | 0.000 |

Hop 10 takes the ion from the site of atom 13 in cell [0 0 0] to that of atom 11. At the highest image its neighbours are B at 1.64, Ag at 2.59, Ag at 2.93, B at 2.99, B at 3.02, S at 3.25 Å. The tries that converged had saddles at 1.127, 1.100 and 1.125 eV.

| Path (Å) | x | y | z | Energy (eV) |
| --- | --- | --- | --- | --- |
| 0.00 | 0.136 | 0.937 | 0.298 | 0.725 |
| 1.64 | 0.168 | 0.875 | 0.382 | 0.594 |
| 3.28 | 0.174 | 0.874 | 0.317 | 0.858 |
| 4.89 | 0.227 | 0.777 | 0.235 | 1.100 |
| 5.76 | 0.191 | 0.747 | 0.206 | 0.893 |
| 6.63 | 0.197 | 0.691 | 0.187 | 0.603 |
| 7.50 | 0.201 | 0.655 | 0.183 | 0.463 |
| 8.38 | 0.201 | 0.635 | 0.186 | 0.455 |
| 9.26 | 0.201 | 0.629 | 0.187 | 0.472 |

Hop 11 takes the ion from the site of atom 14 in cell [−1 0 0] to that of atom 12. At the highest image its neighbours are B at 1.81, Ag at 2.52, B at 2.63, Ag at 2.84, Ag at 2.87, Ag at 3.15 Å.

| Path (Å) | x | y | z | Energy (eV) |
| --- | --- | --- | --- | --- |
| 0.00 | -0.088 | 0.012 | 0.057 | 0.968 |
| 1.25 | -0.093 | 0.016 | 0.059 | 0.993 |
| 2.50 | -0.102 | 0.022 | 0.062 | 1.143 |
| 3.74 | -0.136 | 0.123 | 0.058 | 1.418 |
| 4.99 | -0.135 | 0.193 | 0.060 | 1.774 |
| 6.29 | -0.106 | 0.267 | 0.085 | 0.734 |
| 7.58 | -0.032 | 0.309 | 0.117 | 0.372 |
| 8.86 | 0.042 | 0.324 | 0.135 | 0.147 |
| 10.14 | 0.031 | 0.322 | 0.138 | 0.001 |

Hop 15 takes the ion from the site of atom 9 in cell [1 0 0] to that of atom 8. At the highest image its neighbours are S at 2.11, Ag at 2.55, Ag at 2.74, B at 2.78, B at 2.85, Se at 3.53 Å.

| Path (Å) | x | y | z | Energy (eV) |
| --- | --- | --- | --- | --- |
| 0.00 | 1.289 | 0.572 | 0.495 | 0.198 |
| 1.67 | 1.243 | 0.560 | 0.516 | 0.569 |
| 3.34 | 1.157 | 0.578 | 0.582 | 2.115 |
| 5.00 | 1.150 | 0.519 | 0.701 | 2.769 |
| 6.34 | 1.108 | 0.521 | 0.744 | 2.550 |
| 7.68 | 1.091 | 0.500 | 0.752 | 2.510 |
| 9.02 | 1.033 | 0.487 | 0.782 | 1.772 |
| 10.37 | 0.993 | 0.478 | 0.794 | 0.655 |
| 11.71 | 0.998 | 0.476 | 0.795 | 0.583 |

Hop 17 takes the ion from the site of atom 10 in cell [−1 0 0] to that of atom 9. At the highest image its neighbours are B at 1.78, Ag at 2.50, Ag at 2.62, B at 2.69, S at 3.10, S at 3.13 Å.

| Path (Å) | x | y | z | Energy (eV) |
| --- | --- | --- | --- | --- |
| 0.00 | -0.275 | 0.747 | 0.581 | 0.582 |
| 1.61 | -0.266 | 0.713 | 0.573 | 0.683 |
| 3.21 | -0.201 | 0.693 | 0.548 | 1.227 |
| 4.79 | -0.081 | 0.688 | 0.502 | 1.658 |
| 6.63 | 0.002 | 0.669 | 0.513 | 1.465 |
| 8.47 | 0.083 | 0.626 | 0.511 | 1.574 |
| 10.32 | 0.238 | 0.568 | 0.504 | 0.574 |
| 12.18 | 0.289 | 0.572 | 0.493 | 0.285 |
| 14.06 | 0.284 | 0.572 | 0.494 | 0.495 |

Hop 20 takes the ion from the site of atom 10 in cell [0 0 0] to that of atom 7. At the highest image its neighbours are B at 1.73, Ag at 2.43, Ag at 2.92, S at 2.98, Ag at 3.22, Se at 3.32 Å.

| Path (Å) | x | y | z | Energy (eV) |
| --- | --- | --- | --- | --- |
| 0.00 | 0.729 | 0.706 | 0.582 | 0.748 |
| 1.71 | 0.752 | 0.709 | 0.583 | 0.053 |
| 3.41 | 0.799 | 0.764 | 0.610 | 0.375 |
| 5.11 | 0.886 | 0.816 | 0.700 | 0.918 |
| 7.09 | 0.924 | 0.786 | 0.847 | 0.618 |
| 9.08 | 0.961 | 0.713 | 0.899 | 0.516 |
| 11.07 | 0.905 | 0.734 | 0.901 | 0.374 |
| 13.08 | 0.968 | 0.742 | 0.934 | 0.634 |
| 15.07 | 0.951 | 0.744 | 0.933 | 0.496 |

A hop's forward barrier is its saddle less its start, and its backward one the saddle less its end. The last column is the furthest that any other atom ends from where it began, which is large when the hop rearranges its surroundings.

| Hop | Length (Å) | Start (eV) | Saddle (eV) | End (eV) | Forward (eV) | Back (eV) | Steps | Others move (Å) |
| --- | --- | --- | --- | --- | --- | --- | --- | --- |
| 1 | 2.90 | did not converge |  |  |  |  |  |  |
| 2 | 3.01 | did not converge |  |  |  |  |  |  |
| 3 | 3.01 | 0.748 | 1.571 | 0.001 | 0.823 | 1.570 | 153 | 1.31 |
| 4 | 3.04 | 0.582 | 0.598 | 0.470 | 0.017 | 0.128 | 86 | 0.91 |
| 5 | 3.07 | 0.746 | 1.283 | 0.726 | 0.537 | 0.557 | 193 | 1.80 |
| 6 | 3.11 | did not converge |  |  |  |  |  |  |
| 7 | 3.15 | 0.748 | 1.317 | 0.970 | 0.569 | 0.347 | 277 | 0.89 |
| 8 | 3.15 | 0.581 | 0.921 | 0.727 | 0.339 | 0.194 | 223 | 1.32 |
| 9 | 3.16 | 0.469 | 0.979 | 0.000 | 0.510 | 0.979 | 334 | 1.36 |
| 10 | 3.19 | 0.725 | 1.100 | 0.472 | 0.375 | 0.628 | 276 | 1.77 |
| 11 | 3.23 | 0.968 | 1.774 | 0.001 | 0.806 | 1.773 | 131 | 1.46 |
| 12 | 3.26 | did not converge |  |  |  |  |  |  |
| 13 | 3.26 | did not converge |  |  |  |  |  |  |
| 14 | 3.34 | did not converge |  |  |  |  |  |  |
| 15 | 3.54 | 0.198 | 2.769 | 0.583 | 2.571 | 2.186 | 268 | 1.29 |
| 16 | 3.85 | did not converge |  |  |  |  |  |  |
| 17 | 4.07 | 0.582 | 1.658 | 0.495 | 1.076 | 1.163 | 397 | 1.31 |
| 18 | 4.20 | did not converge |  |  |  |  |  |  |
| 19 | 4.26 | did not converge |  |  |  |  |  |  |
| 20 | 4.43 | 0.748 | 0.918 | 0.496 | 0.170 | 0.422 | 237 | 0.92 |
| 21 | 5.08 | did not converge |  |  |  |  |  |  |
| 22 | 5.18 | did not converge |  |  |  |  |  |  |
| 23 | 5.21 | did not converge |  |  |  |  |  |  |
| 24 | 5.25 | did not converge |  |  |  |  |  |  |

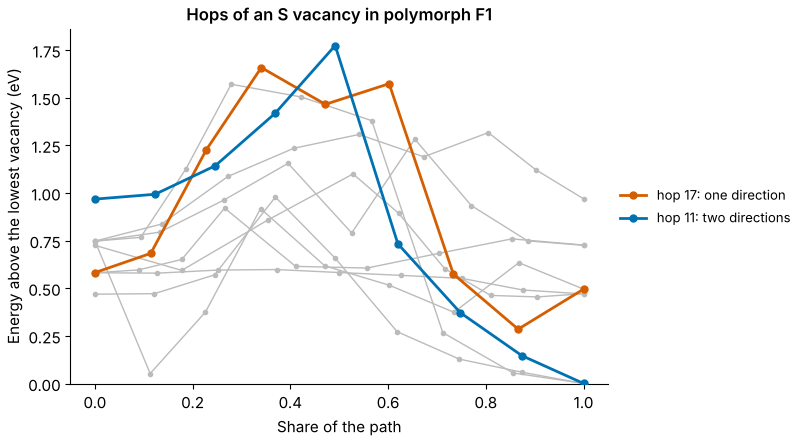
The energy along the ten lowest hops of an S vacancy in polymorph F1, with a point for each image of the band. The coloured ones are those that first open a way across the crystal.

The ends also give a vacancy's energy on each kind of site. Where the lowest and highest differ, the vacancy can relax in more than one way.

| Atoms | Lowest end (eV) | Highest end (eV) |
| --- | --- | --- |
| 14 | 0.000 | 0.001 |
| 8 | 0.198 | 0.198 |
| 13 | 0.469 | 0.472 |
| 10 | 0.495 | 0.496 |
| 9 | 0.581 | 0.583 |
| 11 | 0.725 | 0.727 |
| 7 | 0.746 | 0.748 |
| 12 | 0.968 | 0.970 |

An easy hop may only rattle a vacancy between two sites. So the hops and their copies under the symmetry were added in order of their saddles, until they joined a site to its own image in another cell. That saddle, measured from the lowest vacancy, is the barrier to crossing the crystal.

| Crosses | Barrier (eV) | Set by hop |
| --- | --- | --- |
| along [0 0 1] | 1.658 | 17 |
| within the (1 0 0) planes | 1.774 | 11 |

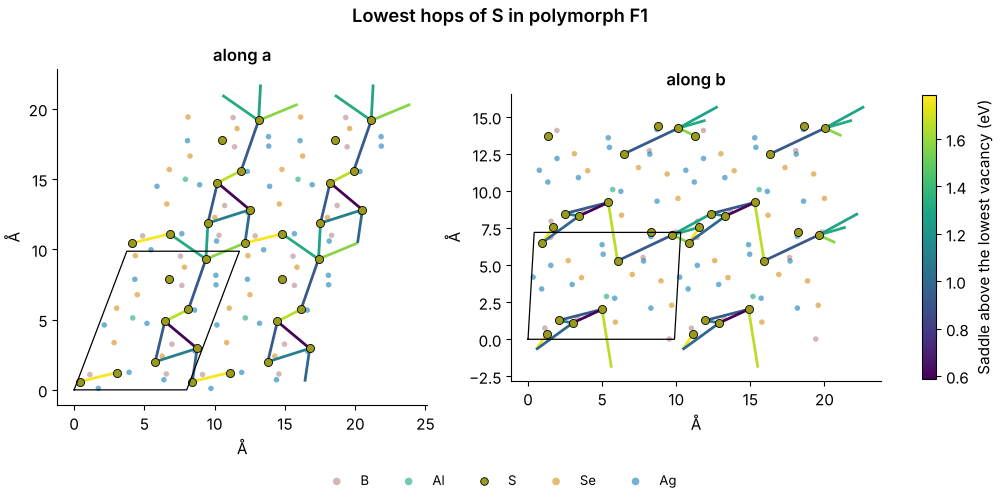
The S sites of polymorph F1 (outlined) and the hops between them whose saddles lie at most 1.77 eV above the lowest vacancy, drawn as straight lines and coloured by that height. They cross the crystal within the (1 0 0) planes. The black outline is the smallest cell (a, b, c = 7.42, 8.23, 10.66 Å; α, β, γ = 68°, 82°, 77°), whose axes needn't be the conventional cell's. Hops that overlap in projection may lie at different depths.

An S vacancy crosses the crystal along [0 0 1] over 1.66 eV and within the (1 0 0) planes over 1.77 eV. The barrier in the third direction isn't known, as the bands that would join the sites that way did not converge. Of the 24 bands, 13 did not converge and are left out, so an easier way may exist.

With no vacancies put in, no diffusion of S through the framework was resolved in 40 ps at up to 1100 K.

### Diffusion of Ag with vacancies

A perfect crystal this small has no vacancies, so 2 of its 80 Ag ions were taken out, the first at random and the rest far from it, and the cell was given a charge of -2. That stands for a doped sample whose dopants don't trap the vacancies. Each run had the lattice of the perfect crystal at its temperature, settled for 10 ps and was followed for 120 ps. D is a sixth of the slope of the mean squared displacement, between a tenth and four tenths of the run, with an error from resampling the ions. A hop is a move of over 1.8 Å in 2 ps. A run counts if under a tenth of the other atoms ended over 2 Å from where they began, and either D is over three times its error with ten ions beyond 2 Å, or over twice its error with five beyond 6 Å.

| Time (ps) | 310 K (Å²) | 510 K (Å²) | 710 K (Å²) | 900 K (Å²) | 1100 K (Å²) |
| --- | --- | --- | --- | --- | --- |
| 0.1 | 0.060 | 0.100 | 0.138 | 0.179 | 0.217 |
| 0.2 | 0.168 | 0.286 | 0.404 | 0.530 | 0.651 |
| 0.3 | 0.263 | 0.462 | 0.672 | 0.905 | 1.131 |
| 0.6 | 0.377 | 0.733 | 1.188 | 1.754 | 2.321 |
| 1.1 | 0.375 | 0.833 | 1.527 | 2.553 | 3.652 |
| 2.0 | 0.369 | 0.958 | 2.006 | 3.756 | 5.656 |
| 3.6 | 0.397 | 1.154 | 2.768 | 5.836 | 9.075 |
| 6.6 | 0.433 | 1.444 | 4.213 | 9.623 | 15.185 |
| 12.0 | 0.451 | 1.895 | 6.929 | 16.384 | 25.931 |
| 18.0 | 0.462 | 2.369 | 9.915 | 23.665 | 37.550 |
| 24.0 | 0.520 | 2.815 | 13.120 | 30.736 | 49.478 |
| 30.0 | 0.563 | 3.311 | 16.373 | 38.512 | 61.612 |
| 36.0 | 0.529 | 3.751 | 19.717 | 45.702 | 73.088 |
| 42.0 | 0.598 | 4.161 | 23.451 | 54.242 | 84.914 |
| 48.0 | 0.661 | 4.419 | 27.058 | 62.384 | 96.676 |

The Nernst–Einstein conductivity is σ = n q² D / kT, which takes the ions to move independently. The second conductivity uses the displacement of all the ions together over 5 ps, which includes their correlations but is noisier, and counts hops that are later undone. Where under two ions went beyond 6 Å, the motion may be only local, and both are upper limits.

| T (K) | Hops | Ions beyond 2 Å | Beyond 6 Å | Other atoms moved (%) | D (cm²/s) | Principal values of D (cm²/s) | σ, independent (S/cm) | σ, together (S/cm) |
| --- | --- | --- | --- | --- | --- | --- | --- | --- |
| 310 | 17 | 2 | 0 | 0 | not resolved |  |  |  |
| 510 | 132 | 49 | 2 | 0 | 1.20e-6 ± 1.99e-7 | 1.65e-6, 1.21e-6, 7.38e-7 | 7.06e-2 | 2.14e-1 ± 4.82e-2 |
| 710 | 507 | 75 | 44 | 0 | 9.33e-6 ± 9.81e-7 | 1.24e-5, 9.88e-6, 5.69e-6 | 3.88e-1 | 5.74e-1 ± 9.36e-2 |
| 900 | 1269 | 78 | 68 | 0 | 2.12e-5 ± 1.47e-6 | 2.52e-5, 2.21e-5, 1.65e-5 | 6.83e-1 | 1.23e0 ± 1.55e-1 |
| 1100 | 1943 | 77 | 70 | 2 | 3.28e-5 ± 2.74e-6 | 4.16e-5, 3.36e-5, 2.31e-5 | 8.43e-1 | 1.60e0 ± 2.89e-1 |

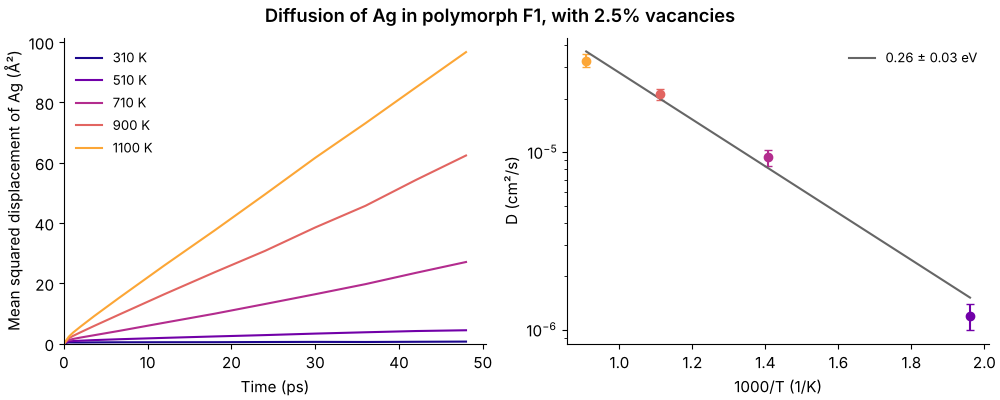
The mean squared displacement of Ag in polymorph F1 with 2.5% of its sites empty, and its diffusion coefficient against inverse temperature in the runs with a resolved D and an intact framework, with the fitted line.

At 1100 K the slope is 1.968 Å²/ps, so D = 1.968/6 Å²/ps = 3.28 × 10⁻⁵ cm²/s. There n = 78/5132 Å³ = 1.52 × 10²² cm⁻³, q = e and kT = 0.0948 eV. So σ = 1.52 × 10²² × 1.602 × 10⁻¹⁹ × 3.28 × 10⁻⁵ / 0.0948 = 8.43 × 10⁻¹ S/cm.

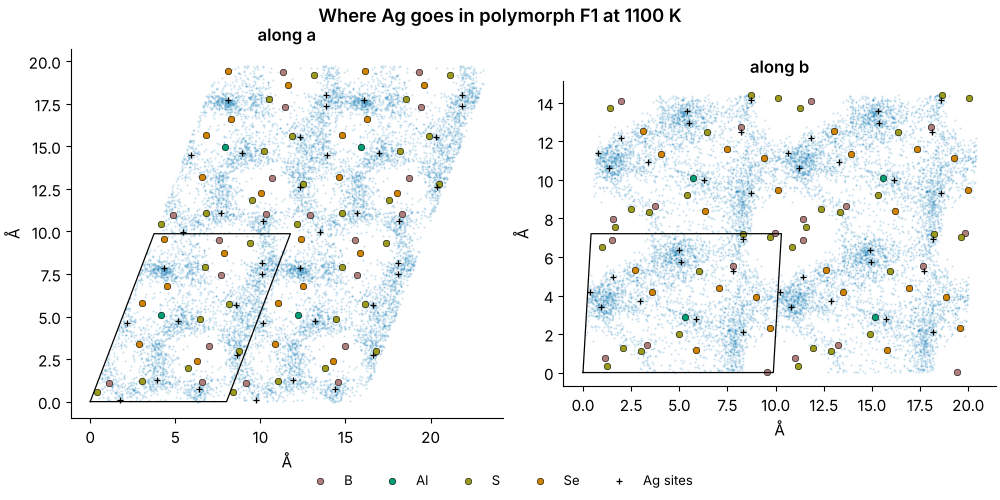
The positions that Ag took in polymorph F1 at 1100 K (small dots), from 40 frames folded into one cell and repeated. Crosses are its sites at rest, and circles the other atoms.

A line through ln D against 1/kT, for the 4 runs that count and have two ions beyond 6 Å, gives D = 5.8 × 10⁻⁴ cm²/s × exp(−0.262 eV / kT), with χ² = 3.3 for each degree of freedom. The line's errors come from those of its points, enlarged if they scatter by more.

With 2 vacancies on 80 Ag sites (2.5%), Ag has a D of 3.3 × 10⁻⁵ cm²/s at 1100 K, which by Nernst and Einstein is a conductivity of 8.4 × 10⁻¹ S/cm. From the runs at 510, 710, 900 and 1100 K the activation energy is 0.26 ± 0.03 eV. That error takes the ions as independent, and so is too small where few vacancies make all the hops. The runs span too little to carry that line further. The number of vacancies was chosen and not calculated. The perfect crystal's D at 1100 K is 3.57 × 10⁻⁵/3.28 × 10⁻⁵ = 109% of that with vacancies at 1100 K. So there much of the motion needs no vacancy put in, and a colder crystal need not follow the same trend.

Further known sources of error: a numerical error that none of the above covers; forms, sites, paths or phases that the search missed.

